# Simulated properties of Ba12Zr2Ti2Si3Ge3Pb2O36, polymorph F1 (part 1 of 4)

The nominal charges in Ba12Zr2Ti2Si3Ge3Pb2O36 are Ba +2, Zr +4, Ti +4, Si +4, Ge +4, Pb +4 and O -2. A structure search gave the polymorphs and their orderings their names. “The learned potential” is the interatomic potential of that search. PET-MAD and PET-OMat are open learned potentials, and are named wherever they're used. Our DFT code, like VASP, is a plane-wave DFT code. These logs supplement a report on the compound, whose other calculations supply the inputs that aren't derived here.

F1-1, one ordering of polymorph F1, as relaxed in r²SCAN+rVV10 with no U, in fractional coordinates:
P1; a 10.023, b 10.153, c 10.263, α 60.7, β 80.9, γ 71.4
Ba 0.873 0.408 0.982
Ba 0.616 0.151 0.998
Ba 0.377 0.559 0.679
Ba 0.112 0.318 0.669
Ba 0.863 0.696 0.337
Ba 0.638 0.467 0.339
Ba 0.387 0.852 0.995
Ba 0.130 0.610 0.984
Ba 0.887 0.013 0.670
Ba 0.635 0.754 0.680
Ba 0.367 0.199 0.337
Ba 0.136 0.971 0.328
Zr 0.001 0.997 0.003
Zr 0.502 0.168 0.664
Ti 0.003 0.334 0.330
Ti 0.497 0.838 0.333
Si 0.501 0.473 0.056
Si 0.766 0.347 0.690
Si 0.006 0.697 0.609
Ge 0.264 0.217 0.983
Ge 0.737 0.801 0.985
Ge 0.239 0.953 0.679
Pb 0.252 0.584 0.333
Pb 0.752 0.085 0.332
O 0.160 0.408 0.887
O 0.386 0.210 0.834
O 0.421 0.421 0.972
O 0.148 0.105 0.998
O 0.116 0.282 0.201
O 0.372 0.084 0.141
O 0.607 0.658 0.460
O 0.860 0.393 0.537
O 0.921 0.568 0.690
O 0.655 0.266 0.670
O 0.675 0.453 0.767
O 0.881 0.204 0.824
O 0.111 0.781 0.163
O 0.378 0.533 0.160
O 0.370 0.745 0.295
O 0.128 0.427 0.371
O 0.127 0.637 0.504
O 0.394 0.388 0.503
O 0.616 0.957 0.837
O 0.843 0.707 0.888
O 0.852 0.896 0.004
O 0.588 0.601 0.975
O 0.629 0.775 0.143
O 0.888 0.515 0.207
O 0.128 0.089 0.524
O 0.383 0.894 0.460
O 0.351 0.069 0.663
O 0.089 0.752 0.689
O 0.118 0.957 0.831
O 0.346 0.763 0.776
O 0.615 0.309 0.172
O 0.885 0.071 0.153
O 0.873 0.207 0.369
O 0.630 0.963 0.298
O 0.618 0.101 0.510
O 0.890 0.861 0.494
Ba has 9 to 11 O at 2.61–3.21 Å (uncounted ones from 3.16); Zr has 6 O at 2.06–2.13 Å; Ti has 4 O at 1.76–2.00 Å; Si has 4 O at 1.60–1.67 Å; Ge has 4 O at 1.73–1.83 Å; Pb has 6 O at 2.13–2.21 Å.
By those neighbours, the Ba polyhedra share corners, edges and faces with one another and form a three-dimensional network; no two Zr share an anion; no two Ti share an anion; no two Si share an anion; no two Ge share an anion; no two Pb share an anion. All the bonds between cations and anions together form a three-dimensional network.

A calculation below may use another cell or other axes, or relax the structure again.

## Charges and bonding of Ba12Zr2Ti2Si3Ge3Pb2O36 in polymorph F1

Values are for ordering F1-1 (P1) alone. It stands for 100% of this polymorph's weight at 300 K, which includes any orderings that have no DFT of their own.

Bader's analysis divides space at the surfaces across which the electron density has no gradient, so that each nucleus has a basin. The basins were found in the density of all electrons, rebuilt from the projector-augmented waves, with the weights of Yu and Trinkle in critic2. The smooth valence density was then added up in them, since a grid can't resolve the cusps at the nuclei.

The cell has 60 atoms, and these vectors in Å, which fix the axes x, y and z and all fractional coordinates: a₁ = (10.0231, -0.0142, 0.0021); a₂ = (3.2452, 9.6208, -0.0032); a₃ = (1.6236, 4.7528, 8.9498). The density is that of r²SCAN+rVV10 in VASP at 600 eV, on a 2×2×2 mesh of k-points, and is tabulated on a grid of 144×150×150 points.

```
       N       E                     dE             d eps       ncg     rms          rms(c)
DAV:   1    -0.968479881098E+03   -0.96848E+03   -0.16276E+01  8128   0.183E+01    0.494E+00
DAV:   2    -0.968367346289E+03    0.11253E+00   -0.13322E+00  9000   0.811E+00    0.383E+00
DAV:   3    -0.968324912328E+03    0.42434E-01   -0.21552E-01  9016   0.303E+00    0.233E+00
DAV:   4    -0.968323117908E+03    0.17944E-02   -0.13607E-01  8328   0.144E+00    0.586E-01
DAV:   5    -0.968318678395E+03    0.44395E-02   -0.52615E-02  8880   0.105E+00    0.361E-01
DAV:   6    -0.968318415539E+03    0.26286E-03   -0.40731E-03  8136   0.303E-01    0.129E-01
DAV:   7    -0.968318382418E+03    0.33121E-04   -0.94842E-04  8736   0.139E-01    0.759E-02
DAV:   8    -0.968318408953E+03   -0.26536E-04   -0.12635E-04  5688   0.599E-02    0.199E-02
DAV:   9    -0.968318403653E+03    0.53004E-05   -0.27334E-05  4008   0.523E-02
   1 F= -.96831840E+03 E0= -.96831840E+03  d E =-.111806E-19
```

This is critic2's table, with the atoms in order of atomic number. Volumes are in bohr³, each of 0.14818 Å³. The last column has the valence electrons in each basin, and the columns cp, ncp and mult, which label the sites, aren't used. Nor are Pop and Lap, the sums of the whole density and its Laplacian, which the cusps spoil.

```
* Integrated atomic properties
# Integrable properties 1 to 4
# Id   cp   ncp   Name  Z   mult     Volume            Pop             Lap          electrons
  1    1    1      O    8   --   9.26751062E+01  9.35643019E+00 -2.73162330E-01  7.29824572E+00
  2    2    2      O    8   --   9.03382174E+01  9.34724314E+00 -3.57673908E+00  7.37749852E+00
  3    3    3      O    8   --   9.96524803E+01  9.58072452E+00 -2.95002202E+00  7.56683125E+00
  4    4    4      O    8   --   9.24433992E+01  9.35297678E+00 -5.47967880E-01  7.38091066E+00
  5    5    5      O    8   --   9.29184183E+01  9.20059465E+00  3.13303868E-01  7.21341750E+00
  6    6    6      O    8   --   9.23661159E+01  9.31185973E+00 -1.29985792E+00  7.34291027E+00
  7    7    7      O    8   --   9.09013049E+01  9.18546908E+00  1.21817075E+01  7.20024841E+00
  8    8    8      O    8   --   9.87870154E+01  9.57851764E+00 -2.61447551E+00  7.57702347E+00
  9    9    9      O    8   --   9.75843604E+01  9.53705749E+00  1.82632511E+00  7.56203236E+00
  10   10   10     O    8   --   9.36423897E+01  9.53180735E+00  1.41011815E+00  7.54950855E+00
  11   11   11     O    8   --   9.96099155E+01  9.64836228E+00  3.77596405E+00  7.56593298E+00
  12   12   12     O    8   --   9.14976036E+01  9.54731367E+00  2.63622089E+00  7.54812122E+00
  13   13   13     O    8   --   9.59963560E+01  9.28682559E+00 -9.43460443E-01  7.29180870E+00
  14   14   14     O    8   --   9.28041821E+01  9.53171020E+00  5.05268559E-01  7.51191801E+00
  15   15   15     O    8   --   9.16642049E+01  9.28211850E+00  5.07091775E+00  7.27181518E+00
  16   16   16     O    8   --   9.28884911E+01  9.24391682E+00  2.33541998E+00  7.27661154E+00
  17   17   17     O    8   --   9.22355728E+01  9.48607850E+00  1.76381008E+00  7.51045252E+00
  18   18   18     O    8   --   9.59639587E+01  9.27563338E+00  1.24082276E-01  7.29438595E+00
  19   19   19     O    8   --   9.04968248E+01  9.35043920E+00 -1.74919302E-01  7.37904847E+00
  20   20   20     O    8   --   9.27987480E+01  9.29075709E+00  1.21969641E+00  7.29926131E+00
  21   21   21     O    8   --   9.19876605E+01  9.36190236E+00 -2.53117371E+00  7.37641598E+00
  22   22   22     O    8   --   9.99016078E+01  9.55797675E+00 -1.95989602E+00  7.56779181E+00
  23   23   23     O    8   --   9.26616567E+01  9.30272903E+00 -1.99755949E+00  7.34079108E+00
  24   24   24     O    8   --   9.35459331E+01  9.26621252E+00  2.98492938E+00  7.22159558E+00
  25   25   25     O    8   --   9.23136156E+01  9.30273486E+00 -1.23232657E+00  7.34106837E+00
  26   26   26     O    8   --   9.24330395E+01  9.30140134E+00 -6.31263083E-01  7.22625512E+00
  27   27   27     O    8   --   9.23909415E+01  9.34042428E+00 -1.76873948E-01  7.37745275E+00
  28   28   28     O    8   --   9.79888343E+01  9.57936656E+00 -1.18014909E+00  7.56502904E+00
  29   29   29     O    8   --   8.98152951E+01  9.37141985E+00 -1.57061154E+00  7.37830389E+00
  30   30   30     O    8   --   9.27912974E+01  9.28040349E+00  3.87633070E+00  7.29695270E+00
  31   31   31     O    8   --   9.32869459E+01  9.50888410E+00 -1.34449436E+01  7.52049613E+00
  32   32   32     O    8   --   9.53021153E+01  9.26126715E+00 -1.30980559E+00  7.28774486E+00
  33   33   33     O    8   --   9.23569929E+01  9.28588717E+00  2.40539990E+00  7.27122857E+00
  34   34   34     O    8   --   9.24540691E+01  9.25747929E+00  1.50528502E+00  7.27618017E+00
  35   35   35     O    8   --   9.55620855E+01  9.28808460E+00 -1.83279650E-01  7.28645813E+00
  36   36   36     O    8   --   9.25335881E+01  9.57206003E+00  3.18981511E+00  7.51911685E+00
  37   37   37     Si   14  --   2.05288518E+01  1.07743119E+01  1.50199556E+00  8.22895438E-01
  38   38   38     Si   14  --   2.06248792E+01  1.05837591E+01  6.37690183E-01  8.18483529E-01
  39   39   39     Si   14  --   2.04445200E+01  1.07852239E+01  1.29702949E+00  8.23260750E-01
  40   40   40     Ti   22  --   5.20580154E+01  1.89532290E+01 -1.47535947E+00  9.80025590E+00
  41   41   41     Ti   22  --   5.10684188E+01  1.91101101E+01  5.81036145E-01  9.79527689E+00
  42   42   42     Ge   32  --   5.15542175E+01  2.87555576E+01 -8.78849751E-01  1.16272666E+01
  43   43   43     Ge   32  --   5.16352953E+01  3.03321985E+01  2.21992461E+00  1.16273743E+01
  44   44   44     Ge   32  --   5.13649502E+01  2.87446215E+01 -1.26274802E+00  1.16262347E+01
  45   45   45     Zr   40  --   6.72461577E+01  3.66438714E+01  9.00344319E-03  9.34377740E+00
  46   46   46     Zr   40  --   6.72102623E+01  3.59929174E+01 -1.18022303E+00  9.34125807E+00
  47   47   47     Ba   56  --   1.57247593E+02  5.24082584E+01  1.01385326E+00  8.38051650E+00
  48   48   48     Ba   56  --   1.47610319E+02  5.22988257E+01 -1.12127389E+00  8.41869559E+00
  49   49   49     Ba   56  --   1.56649282E+02  5.25480940E+01 -1.48187024E+00  8.37857411E+00
  50   50   50     Ba   56  --   1.49049890E+02  5.31676445E+01  9.34825888E+00  8.41402517E+00
  51   51   51     Ba   56  --   1.51322731E+02  5.22520421E+01 -8.61020574E+00  8.40688272E+00
  52   52   52     Ba   56  --   1.50619302E+02  6.55488726E+01  3.48510499E+00  8.40969569E+00
  53   53   53     Ba   56  --   1.48303541E+02  5.27976326E+01  2.79274315E+00  8.41695545E+00
  54   54   54     Ba   56  --   1.56703069E+02  5.25347491E+01 -3.21415080E+00  8.38093327E+00
  55   55   55     Ba   56  --   1.46904224E+02  5.27260784E+01 -4.51001378E+00  8.41982124E+00
  56   56   56     Ba   56  --   1.57702855E+02  5.26995492E+01 -1.55777972E+00  8.37700784E+00
  57   57   57     Ba   56  --   1.50095063E+02  5.28187590E+01 -1.24190035E-01  8.41425365E+00
  58   58   58     Ba   56  --   1.49330902E+02  5.23127498E+01 -9.62691802E-01  8.41552933E+00
  59   59   59     Pb   82  --   8.90566248E+01  7.82262939E+01 -1.77609275E+00  1.38353595E+01
  60   60   60     Pb   82  --   8.88888356E+01  7.81281449E+01 -3.25729866E+00  1.38348000E+01
------------------------------------------------------------------------------------------------
  Sum                            5.82781014E+03  1.36890756E+03 -7.90412180E-11  4.69999997E+02
```

critic2 took 11.6 s, reading the grids included, with 16 threads (Intel(R) Xeon(R) Processor @ 2.80GHz).

The basins hold 470.000 of the cell's 470 valence electrons, and fill 863.59 of its 863.59 Å³. An atom's charge is the valence count that the calculation gives it, less the electrons N in its basin. Its radius is that of a sphere of the basin's volume.

| Site | Atoms | Fractional position | Valence | N | Charge (e) | Volume (Å³) | Radius (Å) |
| --- | --- | --- | --- | --- | --- | --- | --- |
| Ba1 | 1 | 0.873 0.408 0.982 | 10 | 8.380 | +1.620 | 23.30 | 1.77 |
| Ba2 | 1 | 0.616 0.151 0.998 | 10 | 8.419 | +1.581 | 21.87 | 1.73 |
| Ba3 | 1 | 0.377 0.559 0.679 | 10 | 8.379 | +1.621 | 23.21 | 1.77 |
| Ba4 | 1 | 0.112 0.318 0.669 | 10 | 8.414 | +1.586 | 22.09 | 1.74 |
| Ba5 | 1 | 0.863 0.696 0.337 | 10 | 8.407 | +1.593 | 22.42 | 1.75 |
| Ba6 | 1 | 0.638 0.467 0.339 | 10 | 8.410 | +1.590 | 22.32 | 1.75 |
| Ba7 | 1 | 0.387 0.852 0.995 | 10 | 8.417 | +1.583 | 21.98 | 1.74 |
| Ba8 | 1 | 0.130 0.610 0.984 | 10 | 8.381 | +1.619 | 23.22 | 1.77 |
| Ba9 | 1 | 0.887 0.013 0.670 | 10 | 8.420 | +1.580 | 21.77 | 1.73 |
| Ba10 | 1 | 0.635 0.754 0.680 | 10 | 8.377 | +1.623 | 23.37 | 1.77 |
| Ba11 | 1 | 0.367 0.199 0.337 | 10 | 8.414 | +1.586 | 22.24 | 1.74 |
| Ba12 | 1 | 0.136 0.971 0.328 | 10 | 8.415 | +1.585 | 22.13 | 1.74 |
| Zr1 | 1 | 0.001 0.997 0.003 | 12 | 9.344 | +2.656 | 9.96 | 1.33 |
| Zr2 | 1 | 0.502 0.168 0.664 | 12 | 9.341 | +2.659 | 9.96 | 1.33 |
| Ti1 | 1 | 0.003 0.334 0.330 | 12 | 9.800 | +2.200 | 7.71 | 1.23 |
| Ti2 | 1 | 0.497 0.838 0.333 | 12 | 9.795 | +2.205 | 7.57 | 1.22 |
| Si1 | 1 | 0.501 0.473 0.056 | 4 | 0.823 | +3.177 | 3.04 | 0.90 |
| Si2 | 1 | 0.766 0.347 0.690 | 4 | 0.819 | +3.181 | 3.06 | 0.90 |
| Si3 | 1 | 0.006 0.697 0.609 | 4 | 0.823 | +3.177 | 3.03 | 0.90 |
| Ge1 | 1 | 0.264 0.217 0.983 | 14 | 11.627 | +2.373 | 7.64 | 1.22 |
| Ge2 | 1 | 0.737 0.801 0.985 | 14 | 11.627 | +2.373 | 7.65 | 1.22 |
| Ge3 | 1 | 0.239 0.953 0.679 | 14 | 11.626 | +2.374 | 7.61 | 1.22 |
| Pb1 | 1 | 0.252 0.584 0.333 | 16 | 13.835 | +2.165 | 13.20 | 1.47 |
| Pb2 | 1 | 0.752 0.085 0.332 | 16 | 13.835 | +2.165 | 13.17 | 1.47 |
| O1 | 1 | 0.160 0.408 0.887 | 6 | 7.298 | -1.298 | 13.73 | 1.49 |
| O2 | 1 | 0.386 0.210 0.834 | 6 | 7.378 | -1.378 | 13.39 | 1.47 |
| O3 | 1 | 0.421 0.421 0.972 | 6 | 7.567 | -1.567 | 14.77 | 1.52 |
| O4 | 1 | 0.148 0.105 0.998 | 6 | 7.381 | -1.381 | 13.70 | 1.48 |
| O5 | 1 | 0.116 0.282 0.201 | 6 | 7.213 | -1.213 | 13.77 | 1.49 |
| O6 | 1 | 0.372 0.084 0.141 | 6 | 7.343 | -1.343 | 13.69 | 1.48 |
| O7 | 1 | 0.607 0.658 0.460 | 6 | 7.200 | -1.200 | 13.47 | 1.48 |
| O8 | 1 | 0.860 0.393 0.537 | 6 | 7.577 | -1.577 | 14.64 | 1.52 |
| O9 | 1 | 0.921 0.568 0.690 | 6 | 7.562 | -1.562 | 14.46 | 1.51 |
| O10 | 1 | 0.655 0.266 0.670 | 6 | 7.550 | -1.550 | 13.88 | 1.49 |
| O11 | 1 | 0.675 0.453 0.767 | 6 | 7.566 | -1.566 | 14.76 | 1.52 |
| O12 | 1 | 0.881 0.204 0.824 | 6 | 7.548 | -1.548 | 13.56 | 1.48 |
| O13 | 1 | 0.111 0.781 0.163 | 6 | 7.292 | -1.292 | 14.23 | 1.50 |
| O14 | 1 | 0.378 0.533 0.160 | 6 | 7.512 | -1.512 | 13.75 | 1.49 |
| O15 | 1 | 0.370 0.745 0.295 | 6 | 7.272 | -1.272 | 13.58 | 1.48 |
| O16 | 1 | 0.128 0.427 0.371 | 6 | 7.277 | -1.277 | 13.76 | 1.49 |
| O17 | 1 | 0.127 0.637 0.504 | 6 | 7.511 | -1.511 | 13.67 | 1.48 |
| O18 | 1 | 0.394 0.388 0.503 | 6 | 7.294 | -1.294 | 14.22 | 1.50 |
| O19 | 1 | 0.616 0.957 0.837 | 6 | 7.379 | -1.379 | 13.41 | 1.47 |
| O20 | 1 | 0.843 0.707 0.888 | 6 | 7.299 | -1.299 | 13.75 | 1.49 |
| O21 | 1 | 0.852 0.896 0.004 | 6 | 7.376 | -1.376 | 13.63 | 1.48 |
| O22 | 1 | 0.588 0.601 0.975 | 6 | 7.568 | -1.568 | 14.80 | 1.52 |
| O23 | 1 | 0.629 0.775 0.143 | 6 | 7.341 | -1.341 | 13.73 | 1.49 |
| O24 | 1 | 0.888 0.515 0.207 | 6 | 7.222 | -1.222 | 13.86 | 1.49 |
| O25 | 1 | 0.128 0.089 0.524 | 6 | 7.341 | -1.341 | 13.68 | 1.48 |
| O26 | 1 | 0.383 0.894 0.460 | 6 | 7.226 | -1.226 | 13.70 | 1.48 |
| O27 | 1 | 0.351 0.069 0.663 | 6 | 7.378 | -1.378 | 13.69 | 1.48 |
| O28 | 1 | 0.089 0.752 0.689 | 6 | 7.565 | -1.565 | 14.52 | 1.51 |
| O29 | 1 | 0.118 0.957 0.831 | 6 | 7.378 | -1.378 | 13.31 | 1.47 |
| O30 | 1 | 0.346 0.763 0.776 | 6 | 7.297 | -1.297 | 13.75 | 1.49 |
| O31 | 1 | 0.615 0.309 0.172 | 6 | 7.521 | -1.521 | 13.82 | 1.49 |
| O32 | 1 | 0.885 0.071 0.153 | 6 | 7.288 | -1.288 | 14.12 | 1.50 |
| O33 | 1 | 0.873 0.207 0.369 | 6 | 7.271 | -1.271 | 13.69 | 1.48 |
| O34 | 1 | 0.630 0.963 0.298 | 6 | 7.276 | -1.276 | 13.70 | 1.48 |
| O35 | 1 | 0.618 0.101 0.510 | 6 | 7.287 | -1.287 | 14.16 | 1.50 |
| O36 | 1 | 0.890 0.861 0.494 | 6 | 7.519 | -1.519 | 13.71 | 1.48 |

For an error bar the charges were found again in r²SCAN with lighter settings: 500 eV, a 2×2×2 mesh, a grid of 120×120×128 points and no rVV10.

```
* Integrated atomic properties
# Integrable properties 1 to 4
# Id   cp   ncp   Name  Z   mult     Volume            Pop             Lap          electrons
  1    1    1      O    8   --   9.25543096E+01  9.26679068E+00  3.05143155E+00  7.29589634E+00
  2    2    2      O    8   --   9.03588388E+01  9.35998589E+00  3.48684745E+00  7.37765944E+00
  3    3    3      O    8   --   9.96488993E+01  9.50222456E+00 -3.48496150E+00  7.56490616E+00
  4    4    4      O    8   --   9.24192000E+01  9.33778110E+00  1.78108453E+00  7.38046531E+00
  5    5    5      O    8   --   9.28610118E+01  9.21610015E+00  7.21805935E+00  7.21006530E+00
  6    6    6      O    8   --   9.23419875E+01  9.34529299E+00  1.25141926E+02  7.34163530E+00
  7    7    7      O    8   --   9.08403303E+01  9.39063289E+00 -3.81891811E+00  7.19685648E+00
  8    8    8      O    8   --   9.87354650E+01  9.63975896E+00  2.55480208E-01  7.57440001E+00
  9    9    9      O    8   --   9.75231128E+01  9.50071714E+00 -7.42314126E-01  7.55983719E+00
  10   10   10     O    8   --   9.35889200E+01  9.51978590E+00  7.12682529E-01  7.54821657E+00
  11   11   11     O    8   --   9.94122275E+01  9.56053761E+00  2.08075783E+00  7.56174559E+00
  12   12   12     O    8   --   9.14190344E+01  9.51507501E+00 -1.61120139E-02  7.54662963E+00
  13   13   13     O    8   --   9.59531900E+01  9.29564690E+00 -6.87568074E-01  7.29210354E+00
  14   14   14     O    8   --   9.27706675E+01  9.47755230E+00  5.70227585E+01  7.51071047E+00
  15   15   15     O    8   --   9.15875436E+01  9.21966442E+00 -1.40093329E+01  7.27101526E+00
  16   16   16     O    8   --   9.28126530E+01  9.20729612E+00 -2.69841056E-01  7.27598947E+00
  17   17   17     O    8   --   9.22061858E+01  9.46705222E+00  4.08203393E-01  7.50925662E+00
  18   18   18     O    8   --   9.59082247E+01  9.26151278E+00  8.74897896E+01  7.29460326E+00
  19   19   19     O    8   --   9.04325676E+01  9.56305656E+00 -1.36990086E+00  7.37836973E+00
  20   20   20     O    8   --   9.26705172E+01  9.28824175E+00  2.31591565E+00  7.29665493E+00
  21   21   21     O    8   --   9.19847366E+01  9.33082442E+00  1.29947777E+00  7.37601291E+00
  22   22   22     O    8   --   9.98281535E+01  9.55853515E+00 -4.62885399E+00  7.56555606E+00
  23   23   23     O    8   --   9.26465805E+01  9.27808424E+00  2.00412323E-01  7.33943039E+00
  24   24   24     O    8   --   9.34783064E+01  9.16022400E+00 -2.07826176E+00  7.21840505E+00
  25   25   25     O    8   --   9.22913132E+01  9.30396318E+00  6.33847542E+00  7.33987598E+00
  26   26   26     O    8   --   9.23693608E+01  9.35317812E+00 -2.33662919E+01  7.22300156E+00
  27   27   27     O    8   --   9.23636544E+01  9.40346729E+00  1.15817383E+00  7.37693385E+00
  28   28   28     O    8   --   9.79817222E+01  9.57056897E+00 -3.93818922E-01  7.56327691E+00
  29   29   29     O    8   --   8.98231584E+01  9.37719518E+00 -1.42990044E+00  7.37840818E+00
  30   30   30     O    8   --   9.26567761E+01  9.22426402E+00  9.60618945E+00  7.29423301E+00
  31   31   31     O    8   --   9.31655800E+01  9.70685521E+00  1.59348334E+01  7.51845189E+00
  32   32   32     O    8   --   9.53099902E+01  9.24374621E+00  1.81648391E+00  7.28837155E+00
  33   33   33     O    8   --   9.22911848E+01  9.32757616E+00 -7.97271472E+00  7.27058938E+00
  34   34   34     O    8   --   9.23623904E+01  9.21431043E+00  4.76617382E+00  7.27547355E+00
  35   35   35     O    8   --   9.56007647E+01  9.27133494E+00  4.78813559E+00  7.28738416E+00
  36   36   36     O    8   --   9.23973131E+01  9.52548572E+00 -1.50204004E+00  7.51697668E+00
  37   37   37     Si   14  --   2.07554637E+01  1.15301117E+01  3.30880265E+00  8.32651548E-01
  38   38   38     Si   14  --   2.09498217E+01  1.09147322E+01  1.10290482E+00  8.30333455E-01
  39   39   39     Si   14  --   2.06631675E+01  1.05702066E+01  1.26498515E+00  8.32702832E-01
  40   40   40     Ti   22  --   5.22019778E+01  1.91096868E+01  1.75542652E+01  9.80785255E+00
  41   41   41     Ti   22  --   5.12082370E+01  1.89209999E+01  2.67439729E+01  9.80287534E+00
  42   42   42     Ge   32  --   5.17199388E+01  2.84740509E+01 -7.63969220E-01  1.16339912E+01
  43   43   43     Ge   32  --   5.18458105E+01  2.82969672E+01  5.00390911E-01  1.16348138E+01
  44   44   44     Ge   32  --   5.15296464E+01  2.88318335E+01  1.13464171E+00  1.16329175E+01
  45   45   45     Zr   40  --   6.74018790E+01  3.73861416E+01  3.08557040E+00  9.34337641E+00
  46   46   46     Zr   40  --   6.73655966E+01  3.69215495E+01  6.14653702E+00  9.34082326E+00
  47   47   47     Ba   56  --   1.57187199E+02  5.20584196E+01 -9.07342328E-01  8.37819781E+00
  48   48   48     Ba   56  --   1.47616731E+02  5.85613753E+01 -1.94080539E+00  8.41733903E+00
  49   49   49     Ba   56  --   1.56579717E+02  5.45440365E+01 -1.67388116E+01  8.37616425E+00
  50   50   50     Ba   56  --   1.49024011E+02  5.18189382E+01  1.74414458E+00  8.41248433E+00
  51   51   51     Ba   56  --   1.51318907E+02  5.12912017E+01 -2.29174396E+00  8.40541228E+00
  52   52   52     Ba   56  --   1.50604133E+02  5.11489302E+01 -7.89209560E-01  8.40829247E+00
  53   53   53     Ba   56  --   1.48295223E+02  5.08784147E+01 -1.00420402E+00  8.41569512E+00
  54   54   54     Ba   56  --   1.56641861E+02  5.30292183E+01 -8.64876216E+00  8.37861062E+00
  55   55   55     Ba   56  --   1.46895577E+02  5.07481539E+01  3.11330489E+00  8.41837952E+00
  56   56   56     Ba   56  --   1.57687974E+02  5.25309690E+01  8.01736437E-01  8.37502402E+00
  57   57   57     Ba   56  --   1.50066564E+02  1.69536155E+02 -3.28875239E+02  8.41270207E+00
  58   58   58     Ba   56  --   1.49296866E+02  5.18295409E+01 -5.62256376E+00  8.41396973E+00
  59   59   59     Pb   82  --   8.92398255E+01  7.82379986E+01  2.61839772E+01  1.38381157E+01
  60   60   60     Pb   82  --   8.91181441E+01  7.53241619E+01  3.79495532E+00  1.38378790E+01
------------------------------------------------------------------------------------------------
  Sum                            5.82781014E+03  1.47027811E+03  2.82338597E-11  4.70000002E+02
```

critic2 took 6.1 s, reading the grids included, with 16 threads (AMD EPYC).

Then they were found with those settings in the hybrid HSE06.

```
       N       E                     dE             d eps       ncg     rms          rms(c)
DAV:   1    -0.550430323571E+03   -0.55043E+03   -0.17684E+01  7272   0.330E+01    0.657E+00
DAV:   2    -0.550529732145E+03   -0.99409E-01   -0.14600E+00  7632   0.758E+00    0.425E+00
DAV:   3    -0.550493835998E+03    0.35896E-01   -0.23553E-01  7632   0.390E+00    0.323E+00
DAV:   4    -0.550488781181E+03    0.50548E-02   -0.62369E-02  7104   0.193E+00    0.245E+00
DAV:   5    -0.550487129560E+03    0.16516E-02   -0.16577E-02  6192   0.994E-01    0.185E+00
DAV:   6    -0.550486807197E+03    0.32236E-03   -0.52831E-03  3704   0.589E-01    0.139E+00
DAV:   7    -0.550487062542E+03   -0.25534E-03   -0.36003E-03  3680   0.391E-01    0.105E+00
DAV:   8    -0.550487508015E+03   -0.44547E-03   -0.18808E-03  3000   0.319E-01    0.794E-01
DAV:   9    -0.550487863975E+03   -0.35596E-03   -0.10307E-03  2688   0.257E-01    0.598E-01
DAV:  10    -0.550488165202E+03   -0.30123E-03   -0.86764E-04  2672   0.241E-01    0.452E-01
DAV:  11    -0.550488439714E+03   -0.27451E-03   -0.95502E-04  2704   0.215E-01    0.345E-01
DAV:  12    -0.550488711753E+03   -0.27204E-03   -0.64764E-04  2688   0.205E-01    0.264E-01
DAV:  13    -0.550488899613E+03   -0.18786E-03   -0.48485E-04  2496   0.182E-01    0.202E-01
DAV:  14    -0.550489001193E+03   -0.10158E-03   -0.35179E-04  2424   0.167E-01
   1 F= -.55048900E+03 E0= -.55048900E+03  d E =-.867515E-46
```

```
* Integrated atomic properties
# Integrable properties 1 to 4
# Id   cp   ncp   Name  Z   mult     Volume            Pop             Lap          electrons
  1    1    1      O    8   --   9.30704038E+01  9.28490710E+00  2.64222020E+00  7.31414513E+00
  2    2    2      O    8   --   9.07743650E+01  9.37763010E+00  2.43665269E+00  7.39529975E+00
  3    3    3      O    8   --   9.99013512E+01  9.50887383E+00 -3.12909812E+00  7.57164171E+00
  4    4    4      O    8   --   9.28421287E+01  9.35513613E+00  1.71945927E+00  7.39781926E+00
  5    5    5      O    8   --   9.34158773E+01  9.24389979E+00  5.88807037E+00  7.23796317E+00
  6    6    6      O    8   --   9.28002541E+01  9.36464690E+00  1.26830360E+02  7.36104074E+00
  7    7    7      O    8   --   9.13583218E+01  9.41818778E+00 -3.92378121E+00  7.22397932E+00
  8    8    8      O    8   --   9.89072521E+01  9.64595725E+00  1.70917642E-01  7.58062676E+00
  9    9    9      O    8   --   9.77369417E+01  9.50679109E+00 -6.35191548E-01  7.56595606E+00
  10   10   10     O    8   --   9.37978494E+01  9.52718750E+00  7.12301506E-01  7.55566893E+00
  11   11   11     O    8   --   9.96282666E+01  9.56559668E+00  2.02103572E+00  7.56697623E+00
  12   12   12     O    8   --   9.16268516E+01  9.52267675E+00  4.39160356E-02  7.55425232E+00
  13   13   13     O    8   --   9.65931440E+01  9.31717857E+00  2.48894170E-01  7.31343101E+00
  14   14   14     O    8   --   9.31500918E+01  9.48473546E+00  5.15964528E+01  7.51788665E+00
  15   15   15     O    8   --   9.22097781E+01  9.24602028E+00 -1.61983296E+01  7.29700066E+00
  16   16   16     O    8   --   9.34511595E+01  9.23362152E+00 -1.39350547E+00  7.30200290E+00
  17   17   17     O    8   --   9.25705722E+01  9.47397522E+00  5.87525189E-01  7.51613872E+00
  18   18   18     O    8   --   9.65575960E+01  9.28308523E+00  9.59964197E+01  7.31595546E+00
  19   19   19     O    8   --   9.08488951E+01  9.58061783E+00 -3.50285621E+00  7.39603069E+00
  20   20   20     O    8   --   9.31926972E+01  9.30645813E+00  2.04315091E+00  7.31501541E+00
  21   21   21     O    8   --   9.23940269E+01  9.34808807E+00  1.13154116E+00  7.39328237E+00
  22   22   22     O    8   --   1.00076052E+02  9.56494864E+00 -3.85564106E+00  7.57209367E+00
  23   23   23     O    8   --   9.31106774E+01  9.29757141E+00 -3.92223486E-02  7.35894719E+00
  24   24   24     O    8   --   9.40442264E+01  9.18851184E+00 -2.21433400E+00  7.24673144E+00
  25   25   25     O    8   --   9.27455901E+01  9.32350187E+00  6.03559330E+00  7.35937189E+00
  26   26   26     O    8   --   9.29398677E+01  9.38274112E+00 -1.86013012E+01  7.25211198E+00
  27   27   27     O    8   --   9.27699878E+01  9.42067141E+00 -2.00952884E+00  7.39416774E+00
  28   28   28     O    8   --   9.82320628E+01  9.57745267E+00 -1.52107633E-01  7.57022801E+00
  29   29   29     O    8   --   9.02392962E+01  9.39491069E+00 -1.97107897E+00  7.39610094E+00
  30   30   30     O    8   --   9.31656209E+01  9.24236947E+00  9.27398024E+00  7.31243141E+00
  31   31   31     O    8   --   9.35394415E+01  9.71361804E+00  1.45911578E+01  7.52531856E+00
  32   32   32     O    8   --   9.59375078E+01  9.26493209E+00  1.05455861E+00  7.30931464E+00
  33   33   33     O    8   --   9.29178795E+01  9.35400490E+00 -9.03120932E+00  7.29676794E+00
  34   34   34     O    8   --   9.29856765E+01  9.24051413E+00  3.51774448E+00  7.30130513E+00
  35   35   35     O    8   --   9.62320637E+01  9.29258353E+00  3.90939524E+00  7.30841687E+00
  36   36   36     O    8   --   9.27834646E+01  9.53266511E+00 -1.40691313E+00  7.52414683E+00
  37   37   37     Si   14  --   2.09590625E+01  1.15461413E+01  3.15220371E+00  8.47910386E-01
  38   38   38     Si   14  --   2.11299002E+01  1.09298798E+01  9.71076901E-01  8.44733931E-01
  39   39   39     Si   14  --   2.08606189E+01  1.05860910E+01  1.26346551E+00  8.47817558E-01
  40   40   40     Ti   22  --   5.16800981E+01  1.90405995E+01  1.77377820E+01  9.73807942E+00
  41   41   41     Ti   22  --   5.06947904E+01  1.88502636E+01  2.81049089E+01  9.73291288E+00
  42   42   42     Ge   32  --   5.09108903E+01  2.84396331E+01 -1.07568418E+00  1.15991490E+01
  43   43   43     Ge   32  --   5.10351777E+01  2.82626358E+01 -3.02033439E-01  1.16000476E+01
  44   44   44     Ge   32  --   5.07386868E+01  2.87974837E+01  8.15946618E-01  1.15981354E+01
  45   45   45     Zr   40  --   6.68736869E+01  3.73417352E+01  3.31457040E+00  9.29851845E+00
  46   46   46     Zr   40  --   6.68384154E+01  3.68771475E+01  6.29605918E+00  9.29599594E+00
  47   47   47     Ba   56  --   1.56506408E+02  5.20402762E+01 -4.81474641E-01  8.36054778E+00
  48   48   48     Ba   56  --   1.46904134E+02  5.85426503E+01  2.15692981E+00  8.39878841E+00
  49   49   49     Ba   56  --   1.55897103E+02  5.45260443E+01 -1.59819458E+01  8.35859694E+00
  50   50   50     Ba   56  --   1.48310856E+02  5.18000564E+01  2.06765770E+00  8.39389846E+00
  51   51   51     Ba   56  --   1.50588323E+02  5.12727175E+01 -2.24314647E+00  8.38735420E+00
  52   52   52     Ba   56  --   1.49873747E+02  5.11305541E+01 -4.64117078E-01  8.39031678E+00
  53   53   53     Ba   56  --   1.47573917E+02  5.08596908E+01 -8.31776720E-01  8.39730983E+00
  54   54   54     Ba   56  --   1.55947724E+02  5.30111566E+01 -8.36488322E+00  8.36103810E+00
  55   55   55     Ba   56  --   1.46187234E+02  5.07294363E+01  2.90319069E+00  8.39988482E+00
  56   56   56     Ba   56  --   1.57012734E+02  5.25127982E+01  1.49437333E+00  8.35740069E+00
  57   57   57     Ba   56  --   1.49319274E+02  1.69516531E+02 -3.29969887E+02  8.39472348E+00
  58   58   58     Ba   56  --   1.48549253E+02  5.18111754E+01 -5.17157113E+00  8.39599727E+00
  59   59   59     Pb   82  --   8.74922178E+01  7.81900407E+01  2.53350443E+01  1.37904951E+01
  60   60   60     Pb   82  --   8.73786514E+01  7.52769311E+01  4.88606197E+00  1.37907818E+01
------------------------------------------------------------------------------------------------
  Sum                            5.82781014E+03  1.47027794E+03  7.16138260E-12  4.70000002E+02
```

The error bar is the root of the sum of the squares of the two changes in each element's mean. It covers the settings and the choice between these two functionals, and not the choice of how to divide space. The runs have the same k-points, so it doesn't cover those either.

| Element | First run (e) | Lighter settings (e) | HSE06 (e) | ± |
| --- | --- | --- | --- | --- |
| Ba | +1.597 | +1.599 | +1.617 | 0.018 |
| Zr | +2.657 | +2.658 | +2.703 | 0.045 |
| Ti | +2.202 | +2.195 | +2.264 | 0.070 |
| Si | +3.178 | +3.168 | +3.153 | 0.018 |
| Ge | +2.373 | +2.366 | +2.401 | 0.036 |
| Pb | +2.165 | +2.162 | +2.209 | 0.047 |
| O | -1.385 | -1.384 | -1.401 | 0.017 |

Hirshfeld's rule divides space otherwise. It shares the density at each point among the atoms in proportion to their free, neutral densities, and usually gives smaller charges. Here it was applied to the smooth valence density of the first run.

```
* Integrated atomic properties
# Integrable properties 1 to 4
# Id   cp   ncp   Name  Z   mult     Volume            Pop             Lap          electrons
  1    1    1      O    8   --   5.70136300E+01  8.39331484E+00 -2.51240222E+00  6.35169262E+00
  2    2    2      O    8   --   5.31607713E+01  8.28983982E+00 -2.82943970E+00  6.33278826E+00
  3    3    3      O    8   --   5.61417621E+01  8.34741877E+00 -2.93245853E+00  6.32418415E+00
  4    4    4      O    8   --   5.34633977E+01  8.28705427E+00 -2.82929865E+00  6.32816671E+00
  5    5    5      O    8   --   5.71387049E+01  8.33288371E+00 -2.47187777E+00  6.34686348E+00
  6    6    6      O    8   --   5.48873634E+01  8.28176613E+00 -2.68268446E+00  6.32824528E+00
  7    7    7      O    8   --   5.68748953E+01  8.33436250E+00 -2.44786965E+00  6.34978809E+00
  8    8    8      O    8   --   5.49080175E+01  8.31223236E+00 -3.04327165E+00  6.30289718E+00
  9    9    9      O    8   --   5.57645401E+01  8.30847102E+00 -2.91455825E+00  6.32360608E+00
  10   10   10     O    8   --   5.21260053E+01  8.27505169E+00 -3.15352513E+00  6.28583398E+00
  11   11   11     O    8   --   5.66818801E+01  8.41789007E+00 -2.92275532E+00  6.32610158E+00
  12   12   12     O    8   --   5.18565063E+01  8.29715158E+00 -3.15686510E+00  6.29141708E+00
  13   13   13     O    8   --   5.63471073E+01  8.33019214E+00 -2.71325986E+00  6.33276187E+00
  14   14   14     O    8   --   5.27904838E+01  8.31299703E+00 -3.04123138E+00  6.28361412E+00
  15   15   15     O    8   --   5.52946719E+01  8.34857873E+00 -2.62504337E+00  6.33651867E+00
  16   16   16     O    8   --   5.56638962E+01  8.30650022E+00 -2.62704482E+00  6.33755222E+00
  17   17   17     O    8   --   5.25674909E+01  8.26725842E+00 -3.03739776E+00  6.28176429E+00
  18   18   18     O    8   --   5.63500771E+01  8.31835900E+00 -2.71417331E+00  6.33474927E+00
  19   19   19     O    8   --   5.32009753E+01  8.29212502E+00 -2.82622937E+00  6.33345663E+00
  20   20   20     O    8   --   5.70155424E+01  8.32631879E+00 -2.49626435E+00  6.35141164E+00
  21   21   21     O    8   --   5.32627834E+01  8.29892018E+00 -2.81772432E+00  6.32683831E+00
  22   22   22     O    8   --   5.62518657E+01  8.32258846E+00 -2.92896820E+00  6.32313311E+00
  23   23   23     O    8   --   5.50666117E+01  8.27526444E+00 -2.66517809E+00  6.32886072E+00
  24   24   24     O    8   --   5.73929058E+01  8.39685969E+00 -2.48434480E+00  6.35330847E+00
  25   25   25     O    8   --   5.49399766E+01  8.27436887E+00 -2.68180793E+00  6.32792790E+00
  26   26   26     O    8   --   5.68262622E+01  8.42701369E+00 -2.50286542E+00  6.35301134E+00
  27   27   27     O    8   --   5.34245954E+01  8.27893991E+00 -2.82046276E+00  6.32904472E+00
  28   28   28     O    8   --   5.56587221E+01  8.34599682E+00 -2.93841796E+00  6.32240647E+00
  29   29   29     O    8   --   5.30775823E+01  8.31460204E+00 -2.84077736E+00  6.33380041E+00
  30   30   30     O    8   --   5.71445858E+01  8.31921603E+00 -2.50312581E+00  6.35219822E+00
  31   31   31     O    8   --   5.28968341E+01  8.28521238E+00 -3.04263155E+00  6.28721274E+00
  32   32   32     O    8   --   5.61328191E+01  8.30847036E+00 -2.70361261E+00  6.33237691E+00
  33   33   33     O    8   --   5.54613201E+01  8.35161093E+00 -2.62453746E+00  6.33528803E+00
  34   34   34     O    8   --   5.55134194E+01  8.31981420E+00 -2.62813752E+00  6.33678190E+00
  35   35   35     O    8   --   5.62130224E+01  8.33471359E+00 -2.70744879E+00  6.33049178E+00
  36   36   36     O    8   --   5.27166474E+01  8.35047829E+00 -3.05867410E+00  6.28821147E+00
  37   37   37     Si   14  --   9.65318232E+01  1.35540886E+01  5.13479902E+00  3.65544301E+00
  38   38   38     Si   14  --   9.54265806E+01  1.33456356E+01  5.14737245E+00  3.63169678E+00
  39   39   39     Si   14  --   9.52531464E+01  1.35680425E+01  5.15852184E+00  3.65932501E+00
  40   40   40     Ti   22  --   1.17461572E+02  2.06399947E+01  4.05237824E+00  1.14763217E+01
  41   41   41     Ti   22  --   1.15476232E+02  2.08115016E+01  4.11090327E+00  1.14860353E+01
  42   42   42     Ge   32  --   1.06142454E+02  3.05505850E+01  3.33558310E+00  1.33455644E+01
  43   43   43     Ge   32  --   1.06347620E+02  3.21276692E+01  3.27378801E+00  1.33457448E+01
  44   44   44     Ge   32  --   1.05740888E+02  3.05386243E+01  3.35842704E+00  1.33441872E+01
  45   45   45     Zr   40  --   1.45042554E+02  3.86462488E+01  5.44380258E+00  1.13432489E+01
  46   46   46     Zr   40  --   1.45312046E+02  3.79958099E+01  5.44049799E+00  1.13412291E+01
  47   47   47     Ba   56  --   2.10212482E+02  5.35853598E+01  3.98562956E+00  9.55423406E+00
  48   48   48     Ba   56  --   1.96970833E+02  5.34860350E+01  4.11051694E+00  9.60446531E+00
  49   49   49     Ba   56  --   2.09687759E+02  5.37285788E+01  4.00581986E+00  9.55596213E+00
  50   50   50     Ba   56  --   1.98736478E+02  5.43539850E+01  4.10389114E+00  9.59974895E+00
  51   51   51     Ba   56  --   2.01893561E+02  5.34349457E+01  4.04962969E+00  9.58588522E+00
  52   52   52     Ba   56  --   2.01142770E+02  6.67348446E+01  4.09942288E+00  9.58989063E+00
  53   53   53     Ba   56  --   1.98227951E+02  5.39942010E+01  4.16533801E+00  9.61914068E+00
  54   54   54     Ba   56  --   2.09870066E+02  5.37213503E+01  4.04085515E+00  9.56740099E+00
  55   55   55     Ba   56  --   1.95857880E+02  5.39174347E+01  4.13500137E+00  9.61059657E+00
  56   56   56     Ba   56  --   2.10888934E+02  5.38754903E+01  3.98737818E+00  9.55000070E+00
  57   57   57     Ba   56  --   2.00333503E+02  5.40091186E+01  4.09616834E+00  9.60359753E+00
  58   58   58     Ba   56  --   1.99251889E+02  5.35058664E+01  4.11769177E+00  9.60760246E+00
  59   59   59     Pb   82  --   1.42444697E+02  7.96473912E+01  3.28619261E+00  1.52885213E+01
  60   60   60     Pb   82  --   1.42328753E+02  7.95509263E+01  3.28675629E+00  1.52898487E+01
------------------------------------------------------------------------------------------------
  Sum                            5.82781014E+03  1.36890756E+03  1.55079061E-10  4.69999997E+02
```

critic2 took 33.9 s, reading the grids included, with 16 threads (Intel(R) Xeon(R) Processor @ 2.80GHz).

| Element | Valence | Mean N | Hirshfeld charge (e) | Bader charge (e) |
| --- | --- | --- | --- | --- |
| Ba | 10 | 9.587 | +0.413 | +1.597 |
| Zr | 12 | 11.342 | +0.658 | +2.657 |
| Ti | 12 | 11.481 | +0.519 | +2.202 |
| Si | 4 | 3.649 | +0.351 | +3.178 |
| Ge | 14 | 13.345 | +0.655 | +2.373 |
| Pb | 16 | 15.289 | +0.711 | +2.165 |
| O | 6 | 6.326 | -0.326 | -1.385 |

The nominal charges are oxidation states that were assumed with the composition, and not calculated, so they need not be this structure's. Against them the mean Bader charges are Ba +1.60 for +2 (80%), Zr +2.66 for +4 (66%), Ti +2.20 for +4 (55%), Si +3.18 for +4 (79%), Ge +2.37 for +4 (59%), Pb +2.16 for +4 (54%) and O -1.39 for -2 (69%).

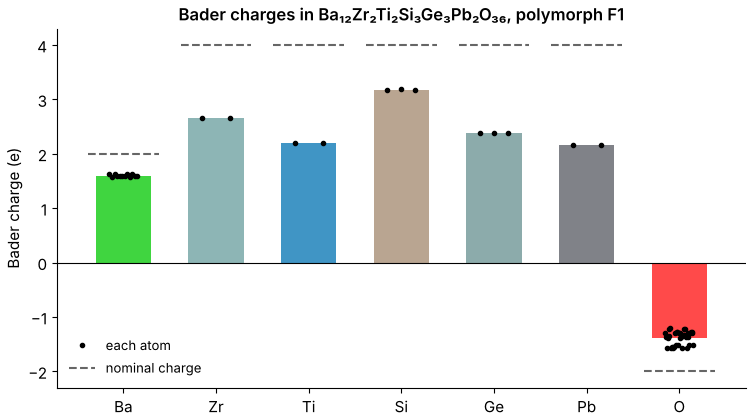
The Bader charge of each atom (dots) and each element's mean (bars), with the assumed nominal charges (dashed).

Neighbours are pairs with no third atom in the sphere that they span, and within 1.2 times either atom's nearest distance, with each distance scaled by the two covalent radii. A contact with under a fifth of the density of the densest one between the same elements is left out, as is one whose line dips twice. Along each pair's straight line the density of all electrons was interpolated, and its least value found. That lies close to the bond critical point of an unbent bond. It is low where closed shells touch, and higher where electrons are shared. Its place divides the distance into two radii.

| Pair | Distance (Å) | In the cell | Least density (e/Å³) | First radius (Å) | Second radius (Å) |
| --- | --- | --- | --- | --- | --- |
| Si3–O9 | 1.602 | 1 | 1.156 | 0.67 | 0.93 |
| Si2–O11 | 1.607 | 1 | 1.147 | 0.67 | 0.93 |
| Si1–O22 | 1.609 | 1 | 1.136 | 0.68 | 0.93 |
| Si1–O3 | 1.609 | 1 | 1.135 | 0.68 | 0.93 |
| Si3–O28 | 1.610 | 1 | 1.133 | 0.68 | 0.93 |
| Si2–O8 | 1.635 | 1 | 1.062 | 0.67 | 0.96 |
| Si3–O17 | 1.663 | 1 | 0.941 | 0.68 | 0.98 |
| Si1–O31 | 1.664 | 1 | 0.941 | 0.68 | 0.98 |
| Si1–O14 | 1.667 | 1 | 0.935 | 0.68 | 0.98 |
| Si2–O10 | 1.669 | 1 | 0.949 | 0.68 | 0.98 |
| Si3–O36 | 1.670 | 1 | 0.927 | 0.68 | 0.99 |
| Si2–O12 | 1.674 | 1 | 0.937 | 0.69 | 0.99 |
| Ge1–O1 | 1.729 | 1 | 1.162 | 0.83 | 0.90 |
| Ge2–O20 | 1.729 | 1 | 1.163 | 0.83 | 0.90 |
| Ge3–O30 | 1.732 | 1 | 1.155 | 0.83 | 0.90 |
| Ge2–O23 | 1.759 | 1 | 1.077 | 0.84 | 0.91 |
| Ge1–O6 | 1.762 | 1 | 1.070 | 0.85 | 0.92 |
| Ge3–O25 | 1.766 | 1 | 1.060 | 0.85 | 0.92 |
| Ge2–O21 | 1.798 | 1 | 0.957 | 0.86 | 0.93 |
| Ge1–O4 | 1.805 | 1 | 0.945 | 0.87 | 0.94 |
| Ge3–O27 | 1.806 | 1 | 0.942 | 0.87 | 0.94 |
| Ge2–O19 | 1.815 | 1 | 0.923 | 0.85 | 0.96 |
| Ge1–O2 | 1.816 | 1 | 0.922 | 0.85 | 0.96 |
| Ge3–O29 | 1.825 | 1 | 0.903 | 0.86 | 0.97 |
| Ti2–O7 | 1.757 | 1 | 1.242 | 0.90 | 0.86 |
| Ti1–O5 | 1.769 | 1 | 1.195 | 0.90 | 0.87 |
| Ti1–O24 | 1.776 | 1 | 1.174 | 0.91 | 0.87 |
| Ti2–O26 | 1.783 | 1 | 1.148 | 0.91 | 0.87 |
| Ti1–O33 | 1.978 | 1 | 0.648 | 0.99 | 0.99 |
| Ti2–O15 | 1.992 | 1 | 0.626 | 1.00 | 1.00 |
| Ti1–O16 | 1.993 | 1 | 0.623 | 1.00 | 1.00 |
| Ti2–O34 | 1.999 | 1 | 0.612 | 1.00 | 1.00 |
| Zr1–O13 | 2.059 | 1 | 0.680 | 1.07 | 0.99 |
| Zr1–O21 | 2.060 | 1 | 0.671 | 1.07 | 0.99 |
| Zr2–O27 | 2.065 | 1 | 0.663 | 1.07 | 0.99 |
| Zr2–O35 | 2.067 | 1 | 0.667 | 1.07 | 0.99 |
| Zr1–O32 | 2.074 | 1 | 0.657 | 1.08 | 1.00 |
| Zr2–O18 | 2.077 | 1 | 0.652 | 1.08 | 1.00 |
| Zr1–O4 | 2.079 | 1 | 0.639 | 1.08 | 1.00 |
| Zr2–O2 | 2.088 | 1 | 0.632 | 1.09 | 1.00 |
| Zr1–O29 | 2.095 | 1 | 0.622 | 1.09 | 1.01 |
| Zr2–O19 | 2.098 | 1 | 0.618 | 1.09 | 1.01 |
| Zr2–O10 | 2.102 | 1 | 0.607 | 1.09 | 1.01 |
| Zr1–O12 | 2.128 | 1 | 0.573 | 1.11 | 1.02 |
| Pb2–O35 | 2.129 | 1 | 0.681 | 1.13 | 1.00 |
| Pb2–O32 | 2.131 | 1 | 0.677 | 1.13 | 1.00 |
| Pb1–O13 | 2.146 | 1 | 0.655 | 1.14 | 1.01 |
| Pb1–O18 | 2.150 | 1 | 0.651 | 1.14 | 1.01 |
| Pb1–O15 | 2.160 | 1 | 0.635 | 1.14 | 1.02 |
| Pb2–O34 | 2.161 | 1 | 0.633 | 1.15 | 1.02 |
| Pb2–O33 | 2.167 | 1 | 0.625 | 1.15 | 1.02 |
| Pb1–O16 | 2.173 | 1 | 0.617 | 1.15 | 1.02 |
| Pb1–O17 | 2.177 | 1 | 0.581 | 1.15 | 1.02 |
| Pb1–O14 | 2.193 | 1 | 0.561 | 1.16 | 1.03 |
| Pb2–O31 | 2.200 | 1 | 0.550 | 1.17 | 1.03 |
| Pb2–O36 | 2.207 | 1 | 0.542 | 1.17 | 1.04 |
| Ba8–O1 | 2.612 | 1 | 0.260 | 1.41 | 1.20 |
| Ba1–O20 | 2.623 | 1 | 0.255 | 1.42 | 1.21 |
| Ba3–O30 | 2.632 | 1 | 0.250 | 1.42 | 1.21 |
| Ba10–O11 | 2.638 | 1 | 0.243 | 1.42 | 1.21 |
| Ba1–O9 | 2.670 | 1 | 0.226 | 1.44 | 1.23 |
| Ba3–O3 | 2.670 | 1 | 0.227 | 1.44 | 1.23 |
| Ba11–O26 | 2.674 | 1 | 0.231 | 1.44 | 1.23 |
| Ba8–O28 | 2.680 | 1 | 0.223 | 1.45 | 1.23 |
| Ba10–O22 | 2.689 | 1 | 0.218 | 1.45 | 1.24 |
| Ba5–O24 | 2.690 | 1 | 0.223 | 1.45 | 1.24 |
| Ba6–O7 | 2.693 | 1 | 0.221 | 1.45 | 1.24 |
| Ba4–O16 | 2.698 | 1 | 0.223 | 1.46 | 1.24 |
| Ba12–O5 | 2.710 | 1 | 0.214 | 1.46 | 1.25 |
| Ba2–O34 | 2.713 | 1 | 0.217 | 1.47 | 1.25 |
| Ba12–O26 | 2.715 | 1 | 0.213 | 1.47 | 1.25 |
| Ba9–O28 | 2.716 | 1 | 0.215 | 1.47 | 1.25 |
| Ba7–O15 | 2.717 | 1 | 0.214 | 1.47 | 1.25 |
| Ba2–O3 | 2.722 | 1 | 0.212 | 1.47 | 1.25 |
| Ba6–O24 | 2.727 | 1 | 0.208 | 1.47 | 1.25 |
| Ba9–O33 | 2.729 | 1 | 0.209 | 1.47 | 1.26 |
| Ba5–O7 | 2.736 | 1 | 0.203 | 1.48 | 1.26 |
| Ba4–O9 | 2.738 | 1 | 0.205 | 1.48 | 1.26 |
| Ba6–O23 | 2.745 | 1 | 0.197 | 1.48 | 1.26 |
| Ba2–O6 | 2.749 | 1 | 0.201 | 1.48 | 1.26 |
| Ba5–O8 | 2.752 | 1 | 0.192 | 1.49 | 1.27 |
| Ba9–O25 | 2.753 | 1 | 0.199 | 1.49 | 1.27 |
| Ba11–O5 | 2.753 | 1 | 0.196 | 1.49 | 1.27 |
| Ba4–O8 | 2.763 | 1 | 0.194 | 1.49 | 1.27 |
| Ba7–O23 | 2.763 | 1 | 0.195 | 1.49 | 1.27 |
| Ba11–O6 | 2.771 | 1 | 0.188 | 1.50 | 1.27 |
| Ba7–O22 | 2.773 | 1 | 0.190 | 1.50 | 1.28 |
| Ba12–O25 | 2.776 | 1 | 0.186 | 1.50 | 1.28 |
| Ba7–O19 | 2.782 | 1 | 0.186 | 1.50 | 1.28 |
| Ba2–O2 | 2.802 | 1 | 0.179 | 1.51 | 1.29 |
| Ba9–O29 | 2.807 | 1 | 0.177 | 1.52 | 1.29 |
| Ba4–O12 | 2.816 | 1 | 0.173 | 1.52 | 1.30 |
| Ba12–O15 | 2.824 | 1 | 0.174 | 1.52 | 1.30 |
| Ba6–O18 | 2.845 | 1 | 0.166 | 1.54 | 1.31 |
| Ba6–O33 | 2.852 | 1 | 0.164 | 1.54 | 1.31 |
| Ba7–O14 | 2.857 | 1 | 0.159 | 1.54 | 1.31 |
| Ba5–O34 | 2.861 | 1 | 0.161 | 1.54 | 1.32 |
| Ba11–O16 | 2.863 | 1 | 0.161 | 1.55 | 1.32 |
| Ba9–O10 | 2.868 | 1 | 0.159 | 1.55 | 1.32 |
| Ba10–O9 | 2.870 | 1 | 0.154 | 1.55 | 1.32 |
| Ba4–O17 | 2.880 | 1 | 0.152 | 1.56 | 1.32 |
| Ba2–O21 | 2.886 | 1 | 0.153 | 1.56 | 1.33 |
| Ba9–O36 | 2.890 | 1 | 0.150 | 1.56 | 1.33 |
| Ba1–O22 | 2.892 | 1 | 0.147 | 1.56 | 1.33 |
| Ba10–O30 | 2.894 | 1 | 0.148 | 1.56 | 1.33 |
| Ba1–O1 | 2.895 | 1 | 0.148 | 1.56 | 1.33 |
| Ba4–O27 | 2.895 | 1 | 0.150 | 1.56 | 1.33 |
| Ba8–O20 | 2.898 | 1 | 0.147 | 1.56 | 1.33 |
| Ba7–O4 | 2.908 | 1 | 0.146 | 1.57 | 1.34 |
| Ba5–O36 | 2.915 | 1 | 0.146 | 1.57 | 1.34 |
| Ba2–O31 | 2.917 | 1 | 0.142 | 1.58 | 1.34 |
| Ba6–O8 | 2.918 | 1 | 0.141 | 1.58 | 1.34 |
| Ba7–O30 | 2.920 | 1 | 0.147 | 1.58 | 1.34 |
| Ba12–O32 | 2.929 | 1 | 0.141 | 1.58 | 1.35 |
| Ba11–O35 | 2.932 | 1 | 0.140 | 1.58 | 1.35 |
| Ba6–O31 | 2.941 | 1 | 0.138 | 1.59 | 1.35 |
| Ba11–O27 | 2.941 | 1 | 0.134 | 1.59 | 1.35 |
| Ba9–O20 | 2.943 | 1 | 0.140 | 1.59 | 1.35 |
| Ba4–O1 | 2.946 | 1 | 0.139 | 1.59 | 1.36 |
| Ba3–O28 | 2.953 | 1 | 0.129 | 1.59 | 1.36 |
| Ba12–O6 | 2.955 | 1 | 0.132 | 1.60 | 1.36 |
| Ba3–O11 | 2.956 | 1 | 0.130 | 1.60 | 1.36 |
| Ba8–O3 | 2.960 | 1 | 0.128 | 1.60 | 1.36 |
| Ba12–O36 | 2.962 | 1 | 0.134 | 1.60 | 1.36 |
| Ba8–O14 | 2.965 | 1 | 0.127 | 1.60 | 1.36 |
| Ba1–O11 | 2.967 | 1 | 0.128 | 1.60 | 1.36 |
| Ba11–O25 | 2.969 | 1 | 0.129 | 1.60 | 1.37 |
| Ba5–O23 | 2.971 | 1 | 0.128 | 1.60 | 1.37 |
| Ba12–O4 | 2.971 | 1 | 0.126 | 1.60 | 1.37 |
| Ba3–O17 | 2.978 | 1 | 0.123 | 1.61 | 1.37 |
| Ba2–O10 | 2.979 | 1 | 0.129 | 1.61 | 1.37 |
| Ba11–O31 | 2.979 | 1 | 0.129 | 1.61 | 1.37 |
| Ba10–O20 | 2.981 | 1 | 0.124 | 1.61 | 1.37 |
| Ba12–O17 | 2.982 | 1 | 0.128 | 1.61 | 1.37 |
| Ba11–O14 | 2.985 | 1 | 0.128 | 1.61 | 1.37 |
| Ba4–O4 | 2.986 | 1 | 0.127 | 1.61 | 1.37 |
| Ba2–O11 | 2.996 | 1 | 0.130 | 1.59 | 1.41 |
| Ba7–O29 | 3.005 | 1 | 0.123 | 1.62 | 1.38 |
| Ba2–O12 | 3.007 | 1 | 0.123 | 1.62 | 1.38 |
| Ba8–O30 | 3.012 | 1 | 0.117 | 1.63 | 1.39 |
| Ba3–O1 | 3.015 | 1 | 0.116 | 1.63 | 1.39 |
| Ba7–O27 | 3.018 | 1 | 0.119 | 1.63 | 1.39 |
| Ba9–O12 | 3.030 | 1 | 0.116 | 1.64 | 1.39 |
| Ba2–O32 | 3.031 | 1 | 0.116 | 1.64 | 1.39 |
| Ba9–O35 | 3.031 | 1 | 0.116 | 1.64 | 1.39 |
| Ba9–O21 | 3.035 | 1 | 0.116 | 1.64 | 1.40 |
| Ba9–O19 | 3.040 | 1 | 0.115 | 1.64 | 1.40 |
| Ba4–O2 | 3.059 | 1 | 0.111 | 1.65 | 1.41 |
| Ba10–O36 | 3.094 | 1 | 0.099 | 1.67 | 1.42 |
| Ba1–O31 | 3.102 | 1 | 0.097 | 1.68 | 1.43 |
| Ba7–O13 | 3.112 | 1 | 0.100 | 1.68 | 1.43 |
| Ba5–O17 | 3.118 | 1 | 0.100 | 1.65 | 1.47 |
| Ba2–O19 | 3.130 | 1 | 0.096 | 1.66 | 1.47 |
| Ba6–O14 | 3.140 | 1 | 0.096 | 1.66 | 1.48 |
| Ba4–O18 | 3.162 | 1 | 0.090 | 1.68 | 1.49 |
| Ba7–O2 | 3.172 | 1 | 0.088 | 1.68 | 1.49 |
| Ba4–O29 | 3.178 | 1 | 0.087 | 1.68 | 1.49 |
| Ba7–Ge3 | 3.316 | 1 | 0.092 | 1.72 | 1.59 |
| Ba4–Ge1 | 3.321 | 1 | 0.091 | 1.73 | 1.59 |
| Ba9–Ge2 | 3.327 | 1 | 0.090 | 1.73 | 1.60 |
| Ba2–Si2 | 3.235 | 1 | 0.101 | 1.71 | 1.52 |
| Ba12–Si3 | 3.316 | 1 | 0.089 | 1.72 | 1.59 |
| Ba5–Si3 | 3.339 | 1 | 0.087 | 1.74 | 1.60 |
| Ba11–Si1 | 3.339 | 1 | 0.087 | 1.74 | 1.60 |
| Ba6–Si1 | 3.373 | 1 | 0.082 | 1.75 | 1.62 |
| Ba5–Ba6 | 3.714 | 1 | 0.048 | 1.86 | 1.86 |
| Ba10–Ba3 | 3.728 | 1 | 0.043 | 1.86 | 1.86 |
| Ba1–Ba10 | 3.740 | 1 | 0.043 | 1.87 | 1.87 |
| Ba1–Ba8 | 3.788 | 1 | 0.041 | 1.89 | 1.89 |
| Ba11–Ba12 | 3.797 | 1 | 0.044 | 1.90 | 1.90 |
| Ba3–Ba8 | 3.816 | 1 | 0.039 | 1.91 | 1.91 |
| Ba1–Ba2 | 4.140 | 1 | 0.026 | 2.07 | 2.07 |
| Ba10–Ba9 | 4.150 | 1 | 0.026 | 2.08 | 2.08 |

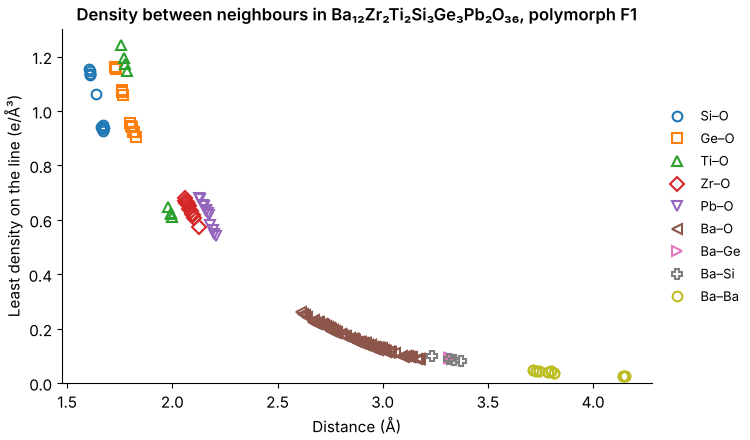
The least electron density on the straight line between each pair of neighbours, against their distance.

This is the density in e/Å³ along the densest contact of each pair of elements, against the share of the way from the first atom to the second.

| Share | Si–O, 1.60 Å | Ge–O, 1.73 Å | Ti–O, 1.76 Å | Zr–O, 2.06 Å | Pb–O, 2.13 Å | Ba–O, 2.61 Å | Ba–Ge, 3.32 Å | Ba–Si, 3.23 Å | Ba–Ba, 3.71 Å |
| --- | --- | --- | --- | --- | --- | --- | --- | --- | --- |
| 0.15 | 36.5 | 64.9 | 18.6 | 37.5 | 57.5 | 29.1 | 10.7 | 12.1 | 6.25 |
| 0.20 | 15.3 | 31.7 | 10.3 | 9.94 | 22.1 | 8.47 | 3 | 3.28 | 2.12 |
| 0.25 | 6.13 | 13.4 | 7.74 | 5.36 | 11.6 | 3.17 | 1.54 | 1.66 | 1.08 |
| 0.30 | 2.65 | 5.63 | 5.19 | 3.56 | 5.83 | 1.78 | 0.855 | 0.938 | 0.519 |
| 0.35 | 1.47 | 2.65 | 3.24 | 2.25 | 2.91 | 1.12 | 0.444 | 0.5 | 0.234 |
| 0.40 | 1.17 | 1.56 | 2.06 | 1.39 | 1.55 | 0.686 | 0.229 | 0.262 | 0.108 |
| 0.45 | 1.2 | 1.21 | 1.46 | 0.903 | 0.949 | 0.425 | 0.129 | 0.148 | 0.0601 |
| 0.50 | 1.39 | 1.18 | 1.25 | 0.701 | 0.718 | 0.292 | 0.0948 | 0.106 | 0.0479 |
| 0.55 | 1.7 | 1.33 | 1.31 | 0.703 | 0.69 | 0.262 | 0.0969 | 0.103 | 0.0601 |
| 0.60 | 2.14 | 1.65 | 1.62 | 0.875 | 0.813 | 0.322 | 0.125 | 0.126 | 0.109 |
| 0.65 | 2.76 | 2.14 | 2.15 | 1.25 | 1.12 | 0.491 | 0.181 | 0.166 | 0.235 |
| 0.70 | 3.6 | 2.85 | 2.97 | 1.87 | 1.67 | 0.844 | 0.293 | 0.221 | 0.52 |
| 0.75 | 4.68 | 3.84 | 4.13 | 2.86 | 2.56 | 1.54 | 0.557 | 0.29 | 1.08 |
| 0.80 | 5.96 | 5.06 | 5.6 | 4.31 | 3.91 | 2.8 | 1.56 | 0.507 | 2.12 |
| 0.85 | 8.26 | 6.85 | 7.6 | 6.14 | 5.67 | 4.89 | 6.92 | 2.2 | 6.25 |

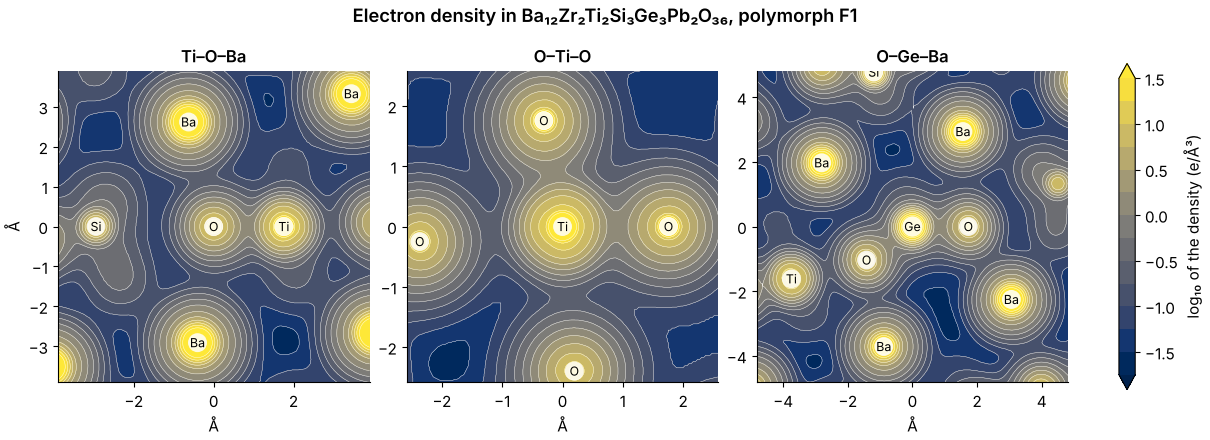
The density of all electrons in planes through Ti–O–Ba, O–Ti–O and O–Ge–Ba, with contours a quarter of a decade apart. Atoms within 0.35 Å of a plane are labelled.

The electron localisation function, ELF, is near 1 where electrons pair, 0.5 in a uniform gas, and near 0 between closed shells. It was found from the smooth valence orbitals on a grid of 60×64×64 points, so it is only qualitative near a nucleus, and means nothing inside the cores. These are its values along the same lines.

| Share | Si–O | Ge–O | Ti–O | Zr–O | Pb–O | Ba–O | Ba–Ge | Ba–Si | Ba–Ba |
| --- | --- | --- | --- | --- | --- | --- | --- | --- | --- |
| 0.25 | 0.36 | 0.03 | 0.80 | 0.86 | 0.18 | 0.87 | 0.90 | 0.90 | 0.90 |
| 0.30 | 0.55 | 0.09 | 0.77 | 0.86 | 0.15 | 0.90 | 0.87 | 0.88 | 0.81 |
| 0.35 | 0.69 | 0.18 | 0.66 | 0.79 | 0.23 | 0.87 | 0.73 | 0.76 | 0.51 |
| 0.40 | 0.77 | 0.28 | 0.47 | 0.58 | 0.31 | 0.75 | 0.38 | 0.44 | 0.14 |
| 0.45 | 0.81 | 0.37 | 0.31 | 0.30 | 0.33 | 0.44 | 0.09 | 0.12 | 0.03 |
| 0.50 | 0.83 | 0.50 | 0.30 | 0.19 | 0.30 | 0.17 | 0.04 | 0.05 | 0.01 |
| 0.55 | 0.85 | 0.64 | 0.45 | 0.26 | 0.33 | 0.12 | 0.05 | 0.05 | 0.03 |
| 0.60 | 0.85 | 0.75 | 0.66 | 0.48 | 0.50 | 0.28 | 0.08 | 0.08 | 0.14 |
| 0.65 | 0.83 | 0.78 | 0.78 | 0.70 | 0.69 | 0.58 | 0.13 | 0.12 | 0.52 |
| 0.70 | 0.80 | 0.76 | 0.81 | 0.80 | 0.79 | 0.80 | 0.16 | 0.15 | 0.81 |
| 0.75 | 0.72 | 0.70 | 0.78 | 0.80 | 0.79 | 0.86 | 0.20 | 0.14 | 0.90 |

| Pair | Mean ELF where the density is least |
| --- | --- |
| Si–O | 0.77 |
| Ge–O | 0.40 |
| Ti–O | 0.24 |
| Zr–O | 0.18 |
| Pb–O | 0.27 |
| Ba–O | 0.07 |
| Ba–Ge | 0.04 |
| Ba–Si | 0.04 |
| Ba–Ba | 0.01 |

Only the outer shell of Si counts in this ELF, which raises it beside that element even where a bond is ionic. A high value there doesn't show covalent bonding.

Its maxima above 0.6 that lie over 0.45 Å from every nucleus mark bonding pairs, lone pairs, or the closed outer shell of an anion or a cation. One this close to a heavy atom can lie inside its core. In a void with almost no density the function is unreliable. Those over 0.5 Å beyond the nearest atom's covalent radius aren't listed. This is the highest beside each site.

| Nearest site | ELF | Fractional position | Distance (Å) | Next nearest | Its distance (Å) |
| --- | --- | --- | --- | --- | --- |
| Ba10 | 0.91 | 0.583 0.703 0.688 | 0.81 | O11 | 2.16 |
| Ba3 | 0.91 | 0.450 0.578 0.688 | 0.84 | O11 | 2.26 |
| Ba1 | 0.91 | 0.817 0.484 0.922 | 0.81 | O20 | 2.20 |
| Ba4 | 0.91 | 0.117 0.250 0.641 | 0.86 | O25 | 2.43 |
| Ba8 | 0.91 | 0.200 0.594 0.938 | 0.80 | O3 | 2.30 |
| Ba7 | 0.91 | 0.400 0.906 0.031 | 0.85 | O23 | 2.40 |
| Ba2 | 0.91 | 0.617 0.062 0.016 | 0.83 | O21 | 2.45 |
| Ba5 | 0.91 | 0.833 0.688 0.422 | 0.85 | O7 | 2.33 |
| Ba9 | 0.91 | 0.883 0.109 0.641 | 0.86 | O10 | 2.41 |
| Ba6 | 0.91 | 0.700 0.500 0.344 | 0.81 | O24 | 2.17 |
| Ba12 | 0.91 | 0.167 0.891 0.406 | 0.82 | O26 | 2.34 |
| Ba11 | 0.91 | 0.450 0.141 0.344 | 0.85 | O34 | 2.28 |
| Zr1 | 0.88 | 0.967 0.062 0.969 | 0.59 | O12 | 1.59 |
| Zr2 | 0.88 | 0.517 0.203 0.688 | 0.58 | O10 | 1.66 |
| O1 | 0.87 | 0.117 0.438 0.922 | 0.62 | Ge1 | 2.10 |
| O20 | 0.87 | 0.883 0.641 0.922 | 0.62 | Ge2 | 2.11 |
| O30 | 0.87 | 0.400 0.734 0.750 | 0.62 | Ge3 | 2.14 |
| O25 | 0.87 | 0.100 0.062 0.500 | 0.59 | Ge3 | 2.10 |
| O23 | 0.87 | 0.583 0.750 0.141 | 0.60 | Ge2 | 2.03 |
| O6 | 0.87 | 0.417 0.109 0.141 | 0.59 | Ge1 | 2.04 |
| O11 | 0.87 | 0.617 0.500 0.750 | 0.61 | Si2 | 2.05 |
| O9 | 0.86 | 0.933 0.500 0.734 | 0.60 | Si3 | 2.08 |
| O3 | 0.86 | 0.383 0.453 0.922 | 0.58 | Si1 | 2.06 |
| O28 | 0.86 | 0.133 0.703 0.734 | 0.60 | Si3 | 1.98 |
| O22 | 0.86 | 0.567 0.672 0.938 | 0.60 | Si1 | 2.05 |
| Ti2 | 0.86 | 0.467 0.891 0.297 | 0.51 | O26 | 1.76 |
| O8 | 0.86 | 0.850 0.453 0.484 | 0.58 | Si2 | 2.03 |
| Ti1 | 0.86 | 0.967 0.344 0.375 | 0.57 | O24 | 1.80 |
| O16 | 0.86 | 0.133 0.391 0.438 | 0.60 | Ba4 | 2.12 |
| O34 | 0.86 | 0.650 0.984 0.234 | 0.60 | Ba2 | 2.18 |
| O15 | 0.86 | 0.350 0.797 0.234 | 0.60 | Ti2 | 2.16 |
| O33 | 0.86 | 0.867 0.172 0.438 | 0.62 | Ba9 | 2.12 |
| O14 | 0.86 | 0.333 0.500 0.172 | 0.60 | Si1 | 1.93 |
| O17 | 0.86 | 0.183 0.641 0.516 | 0.60 | Si3 | 1.94 |
| O7 | 0.86 | 0.633 0.594 0.500 | 0.57 | Ti2 | 2.32 |
| O32 | 0.86 | 0.917 0.109 0.156 | 0.59 | Pb2 | 2.22 |
| O10 | 0.86 | 0.700 0.297 0.688 | 0.71 | Si2 | 0.97 |
| O36 | 0.86 | 0.850 0.844 0.469 | 0.62 | Si3 | 1.97 |
| O35 | 0.86 | 0.583 0.062 0.516 | 0.58 | Zr2 | 2.18 |
| O19 | 0.86 | 0.650 0.969 0.781 | 0.60 | Zr2 | 2.00 |
| O29 | 0.86 | 0.150 0.906 0.891 | 0.62 | Zr1 | 2.01 |
| O12 | 0.86 | 0.833 0.266 0.766 | 0.72 | Si2 | 0.96 |
| O18 | 0.86 | 0.433 0.422 0.500 | 0.59 | Zr2 | 2.23 |
| O13 | 0.86 | 0.067 0.750 0.172 | 0.59 | Zr1 | 2.19 |
| O31 | 0.86 | 0.650 0.328 0.203 | 0.64 | Si1 | 1.95 |
| O5 | 0.86 | 0.150 0.266 0.156 | 0.59 | Ge1 | 2.14 |
| O24 | 0.86 | 0.867 0.578 0.156 | 0.59 | Ge2 | 2.20 |
| O27 | 0.86 | 0.317 0.141 0.641 | 0.63 | Zr2 | 2.03 |
| O4 | 0.86 | 0.100 0.141 0.953 | 0.61 | Zr1 | 1.84 |
| O2 | 0.86 | 0.350 0.266 0.781 | 0.61 | Ge1 | 1.99 |
| O21 | 0.86 | 0.817 0.938 0.031 | 0.61 | Ge2 | 2.06 |
| O26 | 0.85 | 0.350 0.922 0.500 | 0.61 | Ge3 | 2.10 |

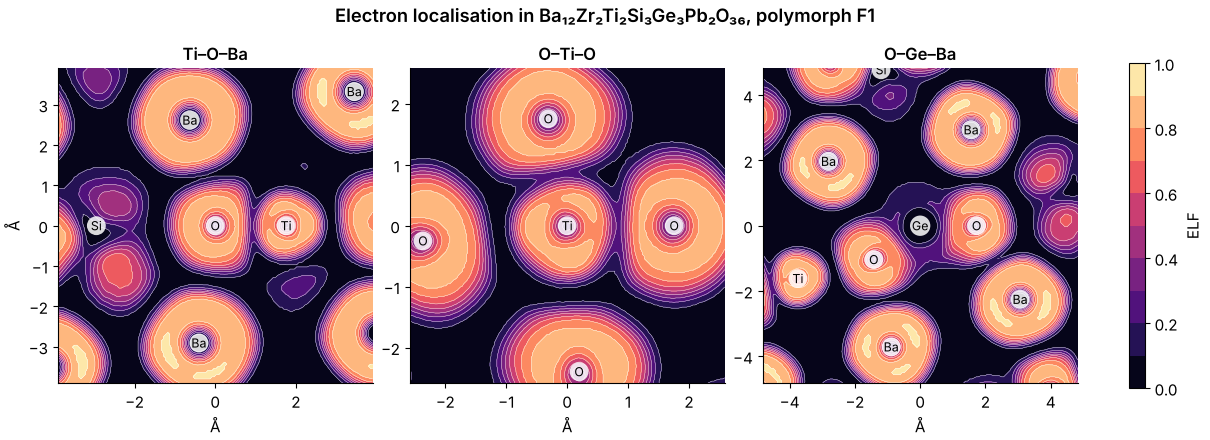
The electron localisation function of the valence electrons in planes through Ti–O–Ba, O–Ti–O and O–Ge–Ba. Atoms within 0.35 Å of a plane are labelled, and values inside their cores mean nothing. Any specks or ragged edges where the density is low are numerical noise.

VASP averages an electron's electrostatic energy in the smooth density over a small sphere round each nucleus. Between atoms of one element, a lower energy tends to bind the core electrons more tightly. It isn't a core level, which also feels exchange and correlation, and the true shape of the atom's own shells inside its sphere. So calculated core levels can split by more or less. These are VASP's values in eV, with the atoms in order of atomic number.

```
 average (electrostatic) potential at core
       1-117.2921       2-118.0428       3-117.1300       4-118.1859       5-117.5281
       6-117.8094       7-117.3529       8-117.4289       9-117.0070      10-118.1407
      11-116.8884      12-118.0380      13-117.9730      14-118.2442      15-117.6834
      16-117.7542      17-118.2154      18-117.9704      19-118.0349      20-117.3012
      21-118.1679      22-117.1398      23-117.7659      24-117.4377      25-117.7788
      26-117.3876      27-118.1554      28-117.1456      29-118.0130      30-117.2710
      31-118.1806      32-117.9886      33-117.7348      34-117.6970      35-117.9902
      36-118.1856      37 -85.7620      38 -85.8216      39 -85.7226      40-103.7083
      41-103.6276      42 -33.8162      43 -33.7839      44 -33.8226      45-108.3930
      46-108.3988      47 -85.6078      48 -85.5485      49 -85.5877      50 -85.5838
      51 -85.6593      52 -85.5974      53 -85.5725      54 -85.5881      55 -85.5198
      56 -85.6149      57 -85.6399      58 -85.5914      59 -55.5250      60 -55.5202
```

| Site | Energy at the core (eV) | Below the element's mean (eV) | Madelung potential of the Bader charges (V) | Of the nominal charges (V) |
| --- | --- | --- | --- | --- |
| Ba1 | -85.608 | +0.02 | -15.03 | -20.23 |
| Ba2 | -85.549 | -0.04 | -13.91 | -17.55 |
| Ba3 | -85.588 | 0.00 | -15.12 | -20.37 |
| Ba4 | -85.584 | -0.01 | -14.11 | -17.88 |
| Ba5 | -85.659 | +0.07 | -14.14 | -18.40 |
| Ba6 | -85.597 | 0.00 | -14.04 | -18.32 |
| Ba7 | -85.573 | -0.02 | -14.10 | -17.72 |
| Ba8 | -85.588 | 0.00 | -15.05 | -20.21 |
| Ba9 | -85.520 | -0.07 | -13.94 | -17.70 |
| Ba10 | -85.615 | +0.02 | -15.22 | -20.49 |
| Ba11 | -85.640 | +0.05 | -13.94 | -17.90 |
| Ba12 | -85.591 | 0.00 | -13.97 | -18.00 |
| Zr1 | -108.393 | 0.00 | -28.20 | -41.68 |
| Zr2 | -108.399 | 0.00 | -28.26 | -41.75 |
| Ti1 | -103.708 | +0.04 | -26.25 | -44.65 |
| Ti2 | -103.628 | -0.04 | -26.38 | -45.24 |
| Si1 | -85.762 | -0.01 | -38.45 | -49.57 |
| Si2 | -85.822 | +0.05 | -38.55 | -49.75 |
| Si3 | -85.723 | -0.05 | -38.48 | -50.04 |
| Ge1 | -33.816 | +0.01 | -28.70 | -45.79 |
| Ge2 | -33.784 | -0.02 | -28.73 | -45.88 |
| Ge3 | -33.823 | +0.02 | -28.78 | -45.89 |
| Pb1 | -55.525 | 0.00 | -23.51 | -39.28 |
| Pb2 | -55.520 | 0.00 | -23.49 | -39.24 |
| O1 | -117.292 | -0.43 | +13.63 | +20.69 |
| O2 | -118.043 | +0.32 | +16.25 | +25.04 |
| O3 | -117.130 | -0.59 | +18.77 | +22.87 |
| O4 | -118.186 | +0.46 | +16.60 | +25.43 |
| O5 | -117.528 | -0.20 | +13.07 | +22.00 |
| O6 | -117.809 | +0.09 | +14.91 | +23.95 |
| O7 | -117.353 | -0.37 | +12.84 | +20.92 |
| O8 | -117.429 | -0.30 | +19.07 | +23.97 |
| O9 | -117.007 | -0.72 | +18.68 | +22.00 |
| O10 | -118.141 | +0.42 | +20.48 | +26.28 |
| O11 | -116.888 | -0.84 | +18.39 | +21.59 |
| O12 | -118.038 | +0.31 | +20.23 | +26.12 |
| O13 | -117.973 | +0.25 | +14.32 | +23.21 |
| O14 | -118.244 | +0.52 | +19.71 | +26.74 |
| O15 | -117.683 | -0.04 | +13.45 | +23.10 |
| O16 | -117.754 | +0.03 | +13.52 | +23.38 |
| O17 | -118.215 | +0.49 | +19.65 | +26.53 |
| O18 | -117.970 | +0.25 | +14.33 | +23.14 |
| O19 | -118.035 | +0.31 | +16.28 | +25.05 |
| O20 | -117.301 | -0.42 | +13.64 | +20.73 |
| O21 | -118.168 | +0.44 | +16.60 | +25.44 |
| O22 | -117.140 | -0.58 | +18.72 | +22.79 |
| O23 | -117.766 | +0.04 | +14.78 | +23.61 |
| O24 | -117.438 | -0.29 | +12.98 | +21.73 |
| O25 | -117.779 | +0.05 | +14.77 | +23.83 |
| O26 | -117.388 | -0.34 | +13.04 | +21.64 |
| O27 | -118.155 | +0.43 | +16.51 | +25.33 |
| O28 | -117.146 | -0.58 | +18.78 | +22.69 |
| O29 | -118.013 | +0.29 | +16.17 | +24.91 |
| O30 | -117.271 | -0.45 | +13.52 | +20.67 |
| O31 | -118.181 | +0.46 | +19.83 | +26.89 |
| O32 | -117.989 | +0.26 | +14.34 | +23.33 |
| O33 | -117.735 | +0.01 | +13.52 | +23.43 |
| O34 | -117.697 | -0.03 | +13.51 | +23.14 |
| O35 | -117.990 | +0.27 | +14.28 | +23.25 |
| O36 | -118.186 | +0.46 | +19.78 | +26.58 |

The Madelung potentials are Ewald sums over point charges at the other nuclei. A higher one binds electrons more tightly, but it leaves out the atom's own charge and the shapes of its neighbours, so it need not follow small shifts. Their energy, E = ½ Σ qV, is -16.90 eV per atom with the Bader charges and -35.91 with the nominal ones.

## Elastic constants of Ba12Zr2Ti2Si3Ge3Pb2O36, polymorph F1

The elastic tensor says how hard the crystal is to deform in each way, and so whether it is mechanically stable, how stiff a polycrystal or a film of it would be, and how fast sound travels in it. It is found here by straining the cell a little, relaxing the atoms and reading the stress.

The values are for this polymorph's structure F1-1.

### The set-up

The calculations are in VASP, with the projector augmented-wave method, plane waves up to 600 eV and r²SCAN+rVV10. The cell has 60 atoms, and its k-mesh is 2×2×2, centred on Γ. There is no spin polarisation or spin–orbit coupling. Every distorted cell keeps that mesh and the same Fourier grids, of which the finer is 144×150×150, so that the errors of the grids cancel between cells. VASP calculates one fixed geometry at a time, which is called a point, and a quasi-Newton optimiser outside it moves the atoms between points, with a first guess at the curvatures that it corrects as it goes. The first point of a run starts from rough orbitals in PBE.

These settings move the minimum a little, so the cell was relaxed again, from where an earlier relaxation had ended, and then the atoms alone. The points' volumes were 863.59, 862.74, 862.74, 862.74, 862.74, 862.74, 862.74, 862.74, 862.74, 862.74, 862.74 and 862.74 Å³. A soft crystal's stress depends strongly on where its atoms sit, so the limit on forces is 3 meV/Å, or 6 after eight points. VASP's input for the last of these points was:

```
ENCUT = 600
PREC = Normal
LASPH = True
GGA_COMPAT = False
LMAXMIX = 6
LREAL = False
ISIF = 2
ALGO = Normal
EDIFF = 3e-06
NELM = 100
NELMIN = 14
NBANDS = 289
ISMEAR = 0
SIGMA = 0.03
NGXF = 144
NGYF = 150
NGZF = 150
NGX = 64
NGY = 64
NGZ = 64
AMIX = 0.4
AMIX_MAG = 0.6
BMIX_MAG = 0.3
AMIN = 0.1
METAGGA = R2SCAN
LUSE_VDW = True
IVDW_NL = 2
BPARAM = 11.95
CPARAM = 0.0093
```

At the first point the electrons settled in these cycles, whose columns are the step, the energy in eV, its change, the change of the band energy, the number of evaluations, and the residuals of the orbitals and of the density:

```
DAV:   1    -0.968482335262E+03   -0.96848E+03   -0.16330E+01  8144   0.183E+01    0.494E+00
DAV:   2    -0.968367146435E+03    0.11519E+00   -0.13363E+00  8976   0.814E+00    0.382E+00
DAV:   3    -0.968324344918E+03    0.42802E-01   -0.21588E-01  9008   0.305E+00    0.234E+00
DAV:   4    -0.968322496992E+03    0.18479E-02   -0.13710E-01  8304   0.144E+00    0.587E-01
DAV:   5    -0.968318079469E+03    0.44175E-02   -0.53377E-02  8888   0.105E+00    0.357E-01
DAV:   6    -0.968317822007E+03    0.25746E-03   -0.40968E-03  8128   0.300E-01    0.133E-01
DAV:   7    -0.968317788268E+03    0.33740E-04   -0.98724E-04  9328   0.139E-01    0.766E-02
DAV:   8    -0.968317818970E+03   -0.30703E-04   -0.15201E-04  8664   0.560E-02    0.263E-02
DAV:   9    -0.968317814178E+03    0.47921E-05   -0.31817E-05  6960   0.337E-02    0.195E-02
DAV:  10    -0.968317812009E+03    0.21693E-05   -0.48246E-06  4136   0.176E-02
```

For each point the next listing has VASP's last cycle, its energy in eV and its stress, and then the largest force. The stress is in kbar, in the order xx, yy, zz, xy, yz, zx, and is positive in compression. Below, stresses are multiplied by −0.1, to be in GPa and positive in tension, and are put in the order xx, yy, zz, yz, xz, xy.

```
point 1
DAV:  10    -0.968317812009E+03    0.21693E-05   -0.48246E-06  4136   0.176E-02
   1 F= -.96831781E+03 E0= -.96831781E+03  d E =-.399120E-16
  in kB      -3.97365    -3.95456    -3.92757    -0.04860     0.00239     0.01439
  largest force 12.0 meV/Å
point 2
DAV:  10    -0.968318281654E+03    0.47392E-06   -0.15129E-05  5360   0.217E-02
   1 F= -.96831828E+03 E0= -.96831828E+03  d E =-.311209E-91
  in kB      -2.65793    -2.63722    -2.59741     0.00180     0.00122     0.00782
  largest force 6.5 meV/Å
point 3
DAV:   5    -0.968318280449E+03   -0.21035E-07   -0.49916E-07  3584   0.540E-03
   1 F= -.96831828E+03 E0= -.96831828E+03  d E =-.329280E-77
  in kB      -2.67508    -2.64604    -2.61417    -0.00013     0.00056     0.00674
  largest force 4.8 meV/Å
point 4
DAV:   7    -0.968318423588E+03   -0.36587E-06   -0.21845E-05  5880   0.195E-02
   1 F= -.96831842E+03 E0= -.96831842E+03  d E =-.240554E-64
  in kB      -2.56455    -2.76075    -2.65213     0.03470     0.06009     0.00270
  largest force 11.3 meV/Å
point 5
DAV:  16    -0.968261553124E+03    0.28476E-05   -0.26865E-06  3776   0.142E-02
   1 F= -.96826155E+03 E0= -.96826155E+03  d E =-.173229E-38
  in kB      -1.10356    -6.81758    -4.33937     0.11656     0.48953     0.23180
  largest force 125.8 meV/Å
point 6
DAV:  14    -0.968317154309E+03   -0.22778E-05   -0.28312E-05  6584   0.208E-02
   1 F= -.96831715E+03 E0= -.96831715E+03  d E =-.890092E-40
  in kB      -2.11232    -3.06259    -2.64609     0.08593     0.31660    -0.07189
  largest force 17.9 meV/Å
point 7
DAV:  14    -0.968318301497E+03    0.20047E-05   -0.42596E-06  3752   0.199E-02
   1 F= -.96831830E+03 E0= -.96831830E+03  d E =-.333123E-38
  in kB      -2.47686    -2.93077    -2.69611     0.02100     0.11044    -0.02507
  largest force 6.8 meV/Å
point 8
DAV:  14    -0.968318356614E+03   -0.38352E-07   -0.30082E-07  3064   0.468E-03
   1 F= -.96831836E+03 E0= -.96831836E+03  d E =-.692068E-37
  in kB      -2.47815    -2.89549    -2.70067     0.03552     0.05235    -0.01365
  largest force 4.1 meV/Å
point 9
DAV:  14    -0.968318397933E+03   -0.38061E-07   -0.45080E-07  3152   0.574E-03
   1 F= -.96831840E+03 E0= -.96831840E+03  d E =-.509677E-36
  in kB      -2.61086    -2.84853    -2.70182     0.00775     0.09370     0.01391
  largest force 5.2 meV/Å
point 10
DAV:  14    -0.968317818517E+03    0.11008E-06   -0.54261E-07  3544   0.571E-03
   1 F= -.96831782E+03 E0= -.96831782E+03  d E =-.278513E-35
  in kB      -2.87178    -2.58929    -2.60107    -0.10024     0.23802     0.06802
  largest force 11.1 meV/Å
point 11
DAV:  14    -0.968318357668E+03   -0.27940E-07   -0.84164E-07  3304   0.771E-03
   1 F= -.96831836E+03 E0= -.96831836E+03  d E =-.466705E-35
  in kB      -2.63241    -2.74054    -2.63607    -0.02680     0.14159     0.01336
  largest force 4.9 meV/Å
point 12
DAV:  14    -0.968318357745E+03   -0.16516E-08   -0.15334E-08  2744   0.100E-03
   1 F= -.96831836E+03 E0= -.96831836E+03  d E =-.104250E-34
  in kB      -2.63582    -2.74356    -2.63854    -0.02688     0.14035     0.01348
  largest force 3.1 meV/Å
```

The last point's cell, and its atoms' positions in Å and forces in eV/Å, follow. The atoms are in the order 36 O, 3 Si, 2 Ti, 3 Ge, 2 Zr, 12 Ba and 2 Pb.

```
  volume of cell :      862.74
      direct lattice vectors                 reciprocal lattice vectors
    10.017377583 -0.001239934  0.000229144     0.099822387 -0.033485957 -0.000266980
     3.228469328  9.624142866 -0.000436882     0.000014122  0.103898116 -0.055160539
     1.617500057  4.750460842  8.948186225    -0.000002556  0.000005930  0.111751805

 POSITION                                       TOTAL-FORCE (eV/Angst)
 -----------------------------------------------------------------------------------
      4.35096      8.13593      7.93737         0.000311     -0.000186     -0.000157
      5.90414      5.99041      7.46478        -0.000829     -0.000525      0.000030
      7.14307      8.67300      8.70349         0.000681     -0.000542     -0.000516
      3.44354      5.73798      8.92543        -0.000350      0.000946      0.000234
      2.39176      3.66371      1.80244         0.000658      0.000336     -0.000087
      4.22289      1.47321      1.26020        -0.000015     -0.000052     -0.000180
      8.94970      8.51817      4.11731         0.000110     -0.000190      0.000319
     10.75578      6.33281      4.80644        -0.000562     -0.000032      0.000039
     12.16938      8.74993      6.17795        -0.000064     -0.000355     -0.000288
      8.51032      5.73739      5.99939        -0.000141      0.000696      0.000330
      9.45932      8.00261      6.86009         0.000690      0.000180      0.000115
     10.82684      5.88793      7.37672        -0.000290     -0.000863     -0.000379
      3.89185      8.28287      1.45326         0.000154      0.000864      0.000628
      5.77520      5.88316      1.43767        -0.002591     -0.000325     -0.001615
      6.58055      8.57412      2.64163         0.000364     -0.000738     -0.000015
      3.26854      5.86713      3.31777        -0.000354      0.000661     -0.000052
      4.13825      8.52859      4.50482         0.001898      0.000310      0.001095
      6.01359      6.12655      4.50160        -0.000111     -0.000849     -0.000627
     10.60900     13.18234      7.48806         0.000355      0.000526      0.000386
     12.16566     11.02028      7.94859        -0.000378      0.000053     -0.000121
     11.42776      8.65021      0.03656         0.000402     -0.000742     -0.000419
      9.41242     10.41853      8.72141         0.000116      0.000403      0.000443
      9.03145      8.13652      1.28135         0.000579      0.000194     -0.000004
     10.89907      5.94142      1.84938        -0.000034     -0.000037     -0.000352
      2.41862      3.34118      4.68500         0.000306      0.000181      0.000106
      7.47291     10.79177      4.11726        -0.000404     -0.000244      0.000060
      4.81015      3.82511      5.93943         0.000383     -0.001051     -0.000470
      4.43165     10.49885      6.16090        -0.000276      0.000405      0.000244
      5.61216     13.15300      7.43724         0.000848      0.000363      0.000069
      7.18860     11.03300      6.94128        -0.000019     -0.000187     -0.000018
      7.44327      3.78074      1.52610        -0.001466      0.001130      0.002357
      9.35574      1.40559      1.37862        -0.000933      0.000005     -0.000823
     10.00894      3.74156      3.30128         0.000028     -0.000424     -0.000201
      9.90417     10.68188      2.66485        -0.000354      0.000620      0.000600
      7.33644      3.39789      4.55757         0.000851     -0.000327      0.000744
     12.49145     10.63401      4.42588         0.000817     -0.000628     -0.001150
      6.64061      4.81368      0.49827         0.000234      0.000067     -0.000133
      9.91479      6.62025      6.17872         0.000073      0.000053     -0.000226
      3.29610      9.60572      5.45117        -0.000227     -0.000103      0.000019
      1.64074      4.77746      2.95332        -0.000262     -0.001024      0.000923
      8.22504      9.64422      2.97884         0.000270      0.001041     -0.000831
      4.93108      6.75147      8.79507        -0.000237     -0.000004     -0.000067
     11.56599     12.39225      8.81253         0.000086      0.000268      0.000042
      6.57312     12.40344      6.07924        -0.000022      0.000198      0.000145
      3.23351      9.61056      0.02268         0.000142     -0.000538     -0.000238
      6.64612      4.76952      5.94166        -0.000260      0.000596     -0.000021
     11.64459      8.58925      8.78858        -0.000123      0.000103     -0.000021
      8.27264      6.20096      8.93009         0.000141      0.000294     -0.000075
      6.68158      8.59978      6.07312         0.000044      0.000184     -0.000034
      3.22958      6.23940      5.99110         0.000047      0.000247      0.000084
     11.44242      8.30211      3.01325        -0.000039     -0.000107     -0.000045
      8.44945      6.10746      3.03305        -0.000081     -0.000077      0.000051
      8.23117     12.92214      8.90088        -0.000039     -0.000457     -0.000193
      4.86782     10.54679      8.80505         0.000181     -0.000152      0.000163
     10.01481      3.30641      5.99454        -0.000112     -0.000195      0.000007
      9.89287     10.48766      6.08017        -0.000064     -0.000102     -0.000138
      4.86303      3.51873      3.00925         0.000051      0.000034     -0.000323
      5.02692     10.90333      2.93899         0.000025      0.000035      0.000368
      4.94652      7.20388      2.97872        -0.000046     -0.000192     -0.000118
      8.34504      2.39348      2.97444        -0.000160      0.000255      0.000333
 -----------------------------------------------------------------------------------
    total drift:                               -0.015029      0.010774     -0.016968
```

This is the unstrained structure of polymorph F1. Reduced by its symmetry, with the conventional cell in Å and degrees and one atom of each site, it is:

```
P1; a 10.017, b 10.151, c 10.259, α 60.7, β 80.9, γ 71.5
Ba 0.872 0.408 0.982
Ba 0.616 0.152 0.998
Ba 0.377 0.559 0.679
Ba 0.112 0.318 0.670
Ba 0.863 0.697 0.337
Ba 0.638 0.467 0.339
Ba 0.387 0.852 0.995
Ba 0.130 0.610 0.984
Ba 0.887 0.013 0.670
Ba 0.635 0.754 0.680
Ba 0.367 0.200 0.336
Ba 0.136 0.971 0.328
Zr 0.001 0.997 0.003
Zr 0.502 0.168 0.664
Ti 0.003 0.333 0.330
Ti 0.497 0.838 0.333
Si 0.502 0.473 0.056
Si 0.766 0.347 0.690
Si 0.006 0.697 0.609
Ge 0.264 0.216 0.983
Ge 0.737 0.802 0.985
Ge 0.239 0.953 0.679
Pb 0.252 0.584 0.333
Pb 0.752 0.085 0.332
O 0.160 0.408 0.887
O 0.387 0.211 0.834
O 0.420 0.421 0.973
O 0.149 0.104 0.997
O 0.116 0.281 0.201
O 0.372 0.084 0.141
O 0.607 0.658 0.460
O 0.860 0.393 0.537
O 0.920 0.568 0.690
O 0.656 0.265 0.670
O 0.674 0.453 0.767
O 0.882 0.205 0.824
O 0.111 0.780 0.162
O 0.379 0.532 0.161
O 0.369 0.745 0.295
O 0.129 0.427 0.371
O 0.126 0.638 0.503
O 0.394 0.388 0.503
O 0.616 0.957 0.837
O 0.843 0.707 0.888
O 0.851 0.897 0.004
O 0.588 0.602 0.975
O 0.629 0.775 0.143
O 0.889 0.515 0.207
O 0.128 0.089 0.524
O 0.383 0.894 0.460
O 0.350 0.070 0.664
O 0.089 0.751 0.689
O 0.118 0.956 0.831
O 0.346 0.764 0.776
O 0.616 0.309 0.171
O 0.886 0.070 0.154
O 0.873 0.207 0.369
O 0.630 0.963 0.298
O 0.617 0.102 0.509
O 0.890 0.861 0.495
Ba has 9 to 11 O at 2.61–3.22 Å; Zr has 6 O at 2.06–2.13 Å; Ti has 4 O at 1.76–2.00 Å; Si has 4 O at 1.60–1.67 Å; Ge has 4 O at 1.73–1.82 Å; Pb has 6 O at 2.13–2.21 Å.
```

Tensors and directions refer to the frame that has x along a and y in the plane of a and b. In it the conventional cell's vectors, in Å, are:

```
a = 10.0174 -0.0012 0.0002
b = 3.2285 9.6241 -0.0004
c = 1.6175 4.7505 8.9482
```

### The strained cells

Hooke's law in Voigt's notation is σ = C ε, where the indices 1 to 6 stand for xx, yy, zz, yz, xz and xy, and a shear is the engineering strain, twice the tensor's entry. The symmetry of this cell leaves 21 independent constants. Each strain gives six stresses, and 6 strains fix them all. Each is taken with both signs, and half the difference of the two stresses is used, which cancels the stress at rest and the term of second order. In each run the first point has the atoms carried along by the strain, and the later ones relax them at a fixed cell. The last geometry is calculated again, from its own orbitals, since the stress settles later than the energy. The forces' change between such repeats is their noise, and can take them a little over the limit.

Strain 1 is ε₁ = 1%.

```
point 1
DAV:  10    -0.968247856913E+03    0.14611E-05   -0.40185E-06  4048   0.171E-02
   1 F= -.96824786E+03 E0= -.96824786E+03  d E =-.112990-109
  in kB     -29.08264   -11.36204   -11.58212    -0.67903     0.21561    -0.01195
  largest force 262.4 meV/Å
point 2
DAV:  12    -0.968266198627E+03   -0.33694E-06   -0.30474E-06  3776   0.123E-02
   1 F= -.96826620E+03 E0= -.96826620E+03  d E =-.832971E-54
  in kB     -22.19176    -7.65221    -8.06298     0.49853     0.03558    -0.15918
  largest force 21.4 meV/Å
point 3
DAV:  11    -0.968265865645E+03    0.70503E-06   -0.18415E-06  3584   0.113E-02
   1 F= -.96826587E+03 E0= -.96826587E+03  d E =-.134225E-41
  in kB     -22.53879    -7.28319    -7.90889     0.41381     0.27526    -0.15402
  largest force 12.5 meV/Å
point 4
DAV:  10    -0.968266334512E+03   -0.13960E-05   -0.27455E-05  6680   0.200E-02
   1 F= -.96826633E+03 E0= -.96826633E+03  d E =-.405365E-36
  in kB     -22.53573    -7.62781    -8.12752     0.43479     0.12667    -0.17659
  largest force 7.0 meV/Å
point 5
DAV:  14    -0.968266099752E+03   -0.70962E-07   -0.64617E-07  3200   0.711E-03
   1 F= -.96826610E+03 E0= -.96826610E+03  d E =-.110756E-29
  in kB     -22.52027    -7.35522    -7.91262     0.41534     0.24860    -0.17457
  largest force 6.6 meV/Å
point 6
DAV:  14    -0.968266292310E+03   -0.32931E-07   -0.42558E-07  3104   0.561E-03
   1 F= -.96826629E+03 E0= -.96826629E+03  d E =-.210009E-25
  in kB     -22.48944    -7.47945    -8.01591     0.44201     0.16301    -0.17343
  largest force 3.4 meV/Å
point 7
DAV:  14    -0.968266317030E+03   -0.55268E-07   -0.34706E-07  2952   0.416E-03
   1 F= -.96826632E+03 E0= -.96826632E+03  d E =-.379147E-24
  in kB     -22.44984    -7.40751    -7.95986     0.46030     0.14543    -0.18347
  largest force 4.9 meV/Å
point 8
DAV:  14    -0.968266356538E+03   -0.15520E-07   -0.21364E-07  2728   0.338E-03
   1 F= -.96826636E+03 E0= -.96826636E+03  d E =-.335439E-23
  in kB     -22.44453    -7.46647    -8.00332     0.46007     0.13666    -0.17402
  largest force 3.1 meV/Å
point 9
DAV:  14    -0.968266440949E+03   -0.47774E-07   -0.48537E-07  3024   0.574E-03
   1 F= -.96826644E+03 E0= -.96826644E+03  d E =-.230966E-22
  in kB     -22.39564    -7.50256    -8.03533     0.47858     0.07242    -0.18533
  largest force 1.2 meV/Å
point 10
DAV:  14    -0.968266441073E+03   -0.30559E-08   -0.20504E-08  2680   0.113E-03
   1 F= -.96826644E+03 E0= -.96826644E+03  d E =-.790285E-22
  in kB     -22.39385    -7.50053    -8.03339     0.47841     0.07233    -0.18558
  largest force 2.4 meV/Å
```

The last point's cell, positions and forces are:

```
  volume of cell :      871.37
      direct lattice vectors                 reciprocal lattice vectors
    10.117551400 -0.001239900  0.000229100     0.098834046 -0.033485956 -0.000266981
     3.260754000  9.624142900 -0.000436900     0.000013982  0.103898115 -0.055160538
     1.633675100  4.750460800  8.948186200    -0.000002530  0.000005930  0.111751805

 POSITION                                       TOTAL-FORCE (eV/Angst)
 -----------------------------------------------------------------------------------
      4.40267      8.13753      7.94446        -0.000410      0.000235      0.000009
      5.95350      5.98978      7.45306        -0.000411      0.000370     -0.000590
      7.23200      8.66579      8.69515         0.000223     -0.000725     -0.000335
      3.47097      5.74256      8.92282        -0.000234      0.000234     -0.000367
      2.41607      3.66422      1.81648         0.000524      0.000181      0.000205
      4.25796      1.46486      1.24760         0.000045     -0.000220     -0.000316
      9.03514      8.52089      4.11614         0.000293      0.000123      0.000440
     10.85277      6.32474      4.80611         0.000559      0.000048     -0.000402
     12.30263      8.74537      6.17075         0.000120     -0.000109     -0.000284
      8.59077      5.74476      5.99677        -0.000187      0.000333     -0.000023
      9.57497      7.99896      6.86171         0.000667     -0.000428     -0.000085
     10.92423      5.86815      7.37112        -0.000540     -0.000254     -0.000616
      3.92989      8.30049      1.46753        -0.000253      0.000941      0.000526
      5.80995      5.88528      1.42092        -0.002242      0.000482     -0.000826
      6.65357      8.56163      2.64123         0.000340     -0.000245     -0.000273
      3.29695      5.87595      3.31735        -0.000400      0.000065      0.000328
      4.20017      8.52310      4.52095         0.001650     -0.000302      0.000621
      6.08045      6.11080      4.48521         0.000193     -0.000824     -0.000553
     10.72280     13.20572      7.49797         0.000341      0.000592      0.000451
     12.26433     11.02595      7.94999        -0.000456      0.000197      0.000231
     11.55295      8.64239      0.04352         0.000276     -0.000382     -0.000006
      9.48951     10.42138      8.72605        -0.000277      0.000078      0.000416
      9.13360      8.14266      1.28335         0.000079     -0.000379      0.000698
     11.01227      5.93611      1.85626         0.000008      0.000003     -0.000512
      2.45137      3.34993      4.69535        -0.000062      0.000063      0.000275
      7.54714     10.78838      4.09973        -0.000356     -0.000325     -0.000167
      4.86778      3.82244      5.94123         0.000059     -0.000262      0.000415
      4.45468     10.50330      6.16917        -0.000084      0.000478      0.000146
      5.67755     13.16033      7.44584         0.000007     -0.000173      0.000636
      7.24766     11.03402      6.93252         0.000066     -0.000332     -0.000090
      7.49950      3.79340      1.54489        -0.000535      0.001096      0.001209
      9.44082      1.41816      1.36720        -0.000539      0.000454     -0.000881
     10.11348      3.73291      3.29940         0.000132     -0.000362     -0.000153
     10.00102     10.68683      2.66652        -0.000062      0.000015      0.000092
      7.42147      3.38645      4.57011         0.000549     -0.000599      0.000829
     12.63314     10.61961      4.40591         0.000271     -0.000971     -0.001000
      6.69984      4.81535      0.50105         0.000050     -0.000019      0.000037
     10.01000      6.61023      6.17924        -0.000059      0.000342      0.000027
      3.33299      9.60167      5.44697         0.000118      0.000097     -0.000033
      1.65719      4.77643      2.96102        -0.000145      0.000876     -0.001118
      8.30911      9.64028      2.97223         0.000523     -0.000748      0.001131
      4.97425      6.73915      8.78548        -0.000119     -0.000054     -0.000107
     11.68833     12.40968      8.81200         0.000282      0.000615     -0.000348
      6.64513     12.42161      6.08935         0.000382     -0.000061      0.000279
      3.26431      9.61402      0.02690        -0.000145     -0.000090     -0.000012
      6.71579      4.76991      5.93757         0.000010     -0.000040     -0.000023
     11.76242      8.59617      8.78752         0.000120     -0.000025     -0.000217
      8.34807      6.20548      8.92887        -0.000010     -0.000703      0.000155
      6.74419      8.60474      6.06903         0.000036     -0.000111     -0.000103
      3.25082      6.23963      5.98886         0.000240     -0.000615     -0.000219
     11.55009      8.30015      3.01632         0.000272     -0.000081     -0.000057
      8.54225      6.10605      3.03167        -0.000232     -0.000000      0.000276
      8.32364     12.92125      8.90410        -0.000137      0.000626      0.000083
      4.91412     10.54490      8.80794        -0.000293      0.000540      0.000179
     10.12234      3.30319      5.99245        -0.000244      0.000314     -0.000194
      9.98849     10.48048      6.08347         0.000162      0.000065      0.000179
      4.90667      3.51717      3.00779         0.000227     -0.000033      0.000448
      5.08429     10.90152      2.93903        -0.000203     -0.000030     -0.000361
      4.99634      7.20285      2.97821        -0.000067      0.000040     -0.000047
      8.42818      2.39257      2.97435        -0.000120     -0.000004     -0.000007
 -----------------------------------------------------------------------------------
    total drift:                               -0.019345      0.044127      0.009987
```

Strain 1 reversed is ε₁ = −1%.

```
point 1
DAV:  10    -0.968242331605E+03    0.17707E-05   -0.56655E-06  4256   0.196E-02
   1 F= -.96824233E+03 E0= -.96824233E+03  d E =-.137036E-26
  in kB      25.41367     6.39517     6.70011     0.88614     0.06366     0.03502
  largest force 273.4 meV/Å
point 2
DAV:  11    -0.968260045539E+03   -0.65003E-06   -0.73194E-06  4488   0.138E-02
   1 F= -.96826005E+03 E0= -.96826005E+03  d E =-.159701-108
  in kB      18.42947     2.56029     3.05832    -0.73357     0.08770     0.18010
  largest force 22.4 meV/Å
point 3
DAV:  11    -0.968259851706E+03    0.28033E-05   -0.31801E-06  3840   0.136E-02
   1 F= -.96825985E+03 E0= -.96825985E+03  d E =-.456181E-88
  in kB      18.78942     2.04690     2.79056    -0.71814     0.06106     0.20337
  largest force 28.0 meV/Å
point 4
DAV:  12    -0.968260367724E+03   -0.48221E-06   -0.26516E-06  3776   0.118E-02
   1 F= -.96826037E+03 E0= -.96826037E+03  d E =-.122497E-80
  in kB      18.83518     2.45578     3.07714    -0.71003     0.16075     0.11995
  largest force 16.5 meV/Å
point 5
DAV:  14    -0.968260356754E+03   -0.48560E-07   -0.99354E-07  3200   0.778E-03
   1 F= -.96826036E+03 E0= -.96826036E+03  d E =-.156965E-73
  in kB      18.87429     2.32136     2.98437    -0.71789     0.13537     0.14952
  largest force 11.2 meV/Å
point 6
DAV:  14    -0.968260443508E+03   -0.70868E-08   -0.34117E-07  2888   0.493E-03
   1 F= -.96826044E+03 E0= -.96826044E+03  d E =-.401065E-69
  in kB      18.73087     2.31864     2.95989    -0.72332     0.12593     0.15394
  largest force 2.7 meV/Å
point 7
DAV:  14    -0.968260443612E+03   -0.25539E-08   -0.19409E-08  2768   0.118E-03
   1 F= -.96826044E+03 E0= -.96826044E+03  d E =-.786486E-65
  in kB      18.73405     2.32266     2.96366    -0.72343     0.12572     0.15397
  largest force 2.9 meV/Å
```

The last point's cell, positions and forces are:

```
  volume of cell :      854.11
      direct lattice vectors                 reciprocal lattice vectors
     9.917203800 -0.001239900  0.000229100     0.100830694 -0.033485956 -0.000266981
     3.196184600  9.624142900 -0.000436900     0.000014264  0.103898115 -0.055160538
     1.601325100  4.750460800  8.948186200    -0.000002581  0.000005930  0.111751805

 POSITION                                       TOTAL-FORCE (eV/Angst)
 -----------------------------------------------------------------------------------
      4.29969      8.13806      7.92959         0.000751      0.000111      0.000755
      5.85120      5.99381      7.47064         0.000194      0.000099     -0.000147
      7.05800      8.67564      8.70789         0.000013      0.000086      0.000061
      3.41399      5.73836      8.92529        -0.000281     -0.000656      0.000538
      2.36879      3.66380      1.79011        -0.000030     -0.000341     -0.000297
      4.18710      1.48066      1.26864         0.000173      0.000526      0.000305
      8.86389      8.51712      4.12281        -0.000148      0.000285      0.000227
     10.65739      6.34085      4.80332         0.000115      0.000179      0.000167
     12.03811      8.75447      6.17829        -0.000230     -0.000044      0.000451
      8.42728      5.73521      5.99791         0.000298     -0.000974      0.001450
      9.35233      8.00502      6.86184        -0.000586     -0.000084     -0.000255
     10.72718      5.89841      7.37672        -0.000288      0.000030      0.000068
      3.85391      8.27772      1.44792        -0.000328     -0.000446      0.000226
      5.72330      5.88396      1.44281        -0.000080      0.000240     -0.000115
      6.51099      8.58241      2.64109        -0.000259      0.000491     -0.000013
      3.23670      5.86265      3.31812         0.000160     -0.000486     -0.000082
      4.09373      8.53143      4.49931        -0.000012     -0.000171      0.000312
      5.94743      6.12982      4.50949         0.000451      0.000317     -0.000082
     10.49831     13.16808      7.48639        -0.000576     -0.000423     -0.000152
     12.05969     11.01464      7.94250         0.000378      0.000254      0.000341
     11.30623      8.65065      0.03502        -0.000921      0.001573     -0.002207
      9.33375     10.41654      8.72260         0.000346      0.000017     -0.000565
      8.93188      8.12964      1.28410        -0.000006     -0.000113      0.000078
     10.78592      5.94583      1.83738         0.000453     -0.000083     -0.000267
      2.38603      3.33446      4.67838        -0.000060     -0.000376     -0.000237
      7.39693     10.79459      4.13222         0.000139      0.000466      0.000437
      4.75352      3.82347      5.94077         0.000223      0.000383     -0.000251
      4.40640     10.49917      6.15526        -0.000179     -0.000185      0.000240
      5.54852     13.14342      7.43445        -0.000127     -0.000095      0.000184
      7.12858     11.02958      6.95048        -0.000659      0.000199     -0.000591
      7.37436      3.77646      1.52160        -0.000373     -0.000095      0.000218
      9.26382      1.40233      1.37995         0.000163      0.000137      0.000250
      9.90356      3.75156      3.30243         0.000255     -0.000177     -0.000235
      9.80788     10.67639      2.66336        -0.000287      0.000408      0.000436
      7.25755      3.39867      4.55616        -0.000082     -0.000211     -0.000059
     12.36247     10.64146      4.43192         0.000389      0.000287     -0.000128
      6.57655      4.81332      0.49703         0.000298      0.000040      0.000553
      9.81985      6.62930      6.17607        -0.000760     -0.000368     -0.000490
      3.26465      9.60903      5.45307         0.000033      0.000416     -0.000756
      1.62288      4.77988      2.94438        -0.000505      0.000289      0.000319
      8.14211      9.64678      2.98598         0.000342      0.000105     -0.000007
      4.88773      6.76589      8.80121        -0.000670     -0.001736     -0.001995
     11.44487     12.37237      8.81747         0.001331     -0.000845      0.000331
      6.49930     12.38433      6.07314         0.000482      0.000724      0.000884
      3.20186      9.60833      0.01891         0.000116     -0.000974      0.000781
      6.57684      4.76695      5.94662         0.000134      0.000178     -0.000461
     11.52801      8.58185      8.78588         0.000284     -0.000046      0.000130
      8.19729      6.19601      8.93068        -0.000221     -0.000331      0.000107
      6.61883      8.59388      6.07582        -0.000163     -0.000014      0.000251
      3.20815      6.23803      5.99208        -0.000191     -0.000241     -0.000436
     11.33396      8.30394      3.01123         0.000233      0.000122     -0.000635
      8.35750      6.10925      3.03492        -0.000086      0.000390      0.000242
      8.13985     12.92481      8.89851         0.000286      0.000261      0.000492
      4.82084     10.55043      8.80338         0.000270      0.000124     -0.000121
      9.90597      3.30898      5.99690         0.000002      0.000109     -0.000154
      9.79542     10.49488      6.07911        -0.000045      0.000136     -0.000109
      4.81799      3.52028      3.01346        -0.000191      0.000251     -0.000261
      4.97118     10.90519      2.93584         0.000125      0.000161      0.000188
      4.89700      7.20467      2.97904        -0.000222     -0.000080     -0.000122
      8.26172      2.39462      2.97432         0.000129      0.000200      0.000208
 -----------------------------------------------------------------------------------
    total drift:                               -0.013397     -0.032253     -0.013363
```

Strain 2 is ε₂ = 1%.

```
point 1
DAV:  10    -0.968247459762E+03    0.18617E-05   -0.72089E-06  4424   0.218E-02
   1 F= -.96824746E+03 E0= -.96824746E+03  d E =-.396869E-97
  in kB     -11.34426   -29.11582   -11.16818     1.19137     0.05985    -0.04641
  largest force 415.3 meV/Å
point 2
DAV:  10    -0.968269861517E+03    0.71074E-06   -0.90991E-06  4616   0.247E-02
   1 F= -.96826986E+03 E0= -.96826986E+03  d E =-.407574E-63
  in kB      -7.52612   -18.67517    -5.86719     0.17132     0.32116    -0.31444
  largest force 73.3 meV/Å
point 3
DAV:  15    -0.968253011223E+03    0.81479E-06   -0.58264E-06  4304   0.153E-02
   1 F= -.96825301E+03 E0= -.96825301E+03  d E =-.438191E-47
  in kB      -6.01835   -16.59789    -5.37501     0.13969     0.15331     0.29286
  largest force 177.3 meV/Å
point 4
DAV:  12    -0.968273767181E+03   -0.12938E-05   -0.23423E-05  6504   0.262E-02
   1 F= -.96827377E+03 E0= -.96827377E+03  d E =-.569183E-39
  in kB      -7.34251   -19.48581    -6.25261     0.45427     0.33558    -0.17252
  largest force 14.4 meV/Å
point 5
DAV:  14    -0.968274143665E+03   -0.10363E-06   -0.10141E-06  3248   0.815E-03
   1 F= -.96827414E+03 E0= -.96827414E+03  d E =-.257912E-35
  in kB      -7.52065   -19.38344    -6.35940     0.39239     0.22608    -0.09538
  largest force 8.9 meV/Å
point 6
DAV:  14    -0.968274192402E+03   -0.65083E-07   -0.62302E-07  3016   0.621E-03
   1 F= -.96827419E+03 E0= -.96827419E+03  d E =-.116405E-33
  in kB      -7.47054   -19.28267    -6.31867     0.39833     0.17840    -0.07197
  largest force 5.2 meV/Å
point 7
DAV:  14    -0.968274174304E+03   -0.28653E-07   -0.35064E-07  3024   0.497E-03
   1 F= -.96827417E+03 E0= -.96827417E+03  d E =-.226219E-32
  in kB      -7.46879   -19.25530    -6.25823     0.37835     0.23952    -0.09464
  largest force 5.0 meV/Å
point 8
DAV:  14    -0.968274185899E+03   -0.19973E-07   -0.18221E-07  2720   0.305E-03
   1 F= -.96827419E+03 E0= -.96827419E+03  d E =-.115328E-31
  in kB      -7.50068   -19.30316    -6.27507     0.39134     0.23071    -0.09203
  largest force 1.9 meV/Å
point 9
DAV:  14    -0.968274185978E+03   -0.29686E-08   -0.23347E-08  2632   0.116E-03
   1 F= -.96827419E+03 E0= -.96827419E+03  d E =-.337701E-31
  in kB      -7.49954   -19.30133    -6.27410     0.39103     0.23058    -0.09160
  largest force 1.3 meV/Å
```

The last point's cell, positions and forces are:

```
  volume of cell :      871.37
      direct lattice vectors                 reciprocal lattice vectors
    10.017377600 -0.001252300  0.000229100     0.099822387 -0.033154412 -0.000266981
     3.228469300  9.720384300 -0.000436900     0.000014122  0.102869421 -0.055160538
     1.617500100  4.797965400  8.948186200    -0.000002555  0.000005872  0.111751805

 POSITION                                       TOTAL-FORCE (eV/Angst)
 -----------------------------------------------------------------------------------
      4.34277      8.19722      7.94983         0.000236     -0.000642      0.000080
      5.91996      6.06349      7.45142        -0.000073      0.000385     -0.000153
      7.14009      8.77737      8.69940         0.000347     -0.000270     -0.000177
      3.45661      5.76772      8.91140         0.000047     -0.000111     -0.000635
      2.38501      3.70640      1.81777         0.000140      0.000304      0.000235
      4.22422      1.49580      1.25387         0.000169     -0.000129      0.000077
      8.95231      8.61216      4.11316         0.000314      0.000336     -0.000084
     10.75993      6.40079      4.80256         0.000008      0.000524     -0.000372
     12.16306      8.85566      6.17978        -0.000040     -0.000004      0.000092
      8.52231      5.76962      5.99482        -0.000054      0.000005     -0.000342
      9.45600      8.05173      6.85471         0.000164     -0.000089      0.000127
     10.83693      5.93683      7.37219         0.000112     -0.000642     -0.000177
      3.88377      8.36780      1.45717         0.000037      0.000512      0.000731
      5.77709      5.94470      1.43634        -0.000664      0.000331     -0.000835
      6.57585      8.66180      2.64242         0.000230     -0.000238      0.000018
      3.27571      5.92098      3.31995        -0.000090      0.000282     -0.000051
      4.13057      8.60971      4.50592         0.000563     -0.000289      0.000817
      6.02172      6.18847      4.49902         0.000052     -0.000477     -0.000503
     10.59949     13.32329      7.48983         0.000112      0.000411      0.000362
     12.16729     11.15764      7.95870        -0.000238      0.000111      0.000030
     11.41699      8.76389      0.04074         0.000061      0.000017      0.000291
      9.41381     10.50500      8.72026         0.000039      0.000053      0.000074
      9.02873      8.20581      1.28521         0.000130     -0.000016      0.000381
     10.90191      5.99078      1.85854        -0.000166     -0.000128      0.000004
      2.41869      3.36425      4.69111         0.000109      0.000311      0.000043
      7.48324     10.89110      4.09958        -0.000043     -0.000208     -0.000165
      4.79779      3.89274      5.95459        -0.000216      0.000158      0.000695
      4.43041     10.58651      6.16304        -0.000310      0.000015     -0.000039
      5.59690     13.27311      7.45209         0.000244     -0.000203      0.000231
      7.19449     11.16441      6.92715        -0.000060      0.000743     -0.000138
      7.43036      3.82222      1.53483        -0.000553      0.000549      0.001070
      9.36826      1.43601      1.37031        -0.000316      0.000406     -0.000523
      9.99903      3.78375      3.30844         0.000175     -0.000051     -0.000027
      9.91593     10.78036      2.65444        -0.000232      0.000224      0.000012
      7.32357      3.41903      4.56270         0.000237     -0.000450      0.000660
     12.49916     10.73582      4.41634         0.000267     -0.000610     -0.001032
      6.63812      4.86280      0.50368         0.000049     -0.000090      0.000007
      9.91782      6.66705      6.17861        -0.000111      0.000151      0.000467
      3.29402      9.70098      5.44502        -0.000029      0.000051     -0.000099
      1.63808      4.82598      2.96253         0.000287      0.000588     -0.001063
      8.23115      9.73725      2.97115        -0.000901     -0.000142      0.000409
      4.93211      6.79922      8.78163        -0.000309      0.000153     -0.000510
     11.56675     12.53961      8.80867        -0.000202     -0.000318     -0.000357
      6.57224     12.55197      6.09623         0.000240     -0.000500      0.000242
      3.23300      9.70964      0.02765         0.000507     -0.000401     -0.000413
      6.64744      4.81784      5.93686        -0.000146      0.000492      0.000511
     11.64587      8.69412      8.79245        -0.000495     -0.000492     -0.000254
      8.27656      6.28421      8.92402        -0.000227     -0.000698      0.000757
      6.67920      8.70034      6.06975         0.000113      0.000240      0.000039
      3.23028      6.31947      5.98905         0.000007      0.000016      0.000351
     11.44085      8.37777      3.01257         0.000052      0.000369      0.000066
      8.45307      6.17287      3.03280        -0.000060      0.000001     -0.000081
      8.23056     13.03628      8.90533         0.000220     -0.000280     -0.000356
      4.86839     10.63705      8.80569         0.000030     -0.000561      0.000109
     10.01279      3.32363      5.99652         0.000093      0.000561     -0.000458
      9.89062     10.57524      6.07994         0.000340     -0.000098      0.000012
      4.85655      3.54681      3.00906        -0.000062     -0.000151      0.000040
      5.03463     11.01720      2.94027        -0.000216      0.000355     -0.000092
      4.94628      7.27596      2.97881        -0.000108     -0.000159      0.000011
      8.34435      2.41716      2.97385         0.000188     -0.000208     -0.000116
 -----------------------------------------------------------------------------------
    total drift:                               -0.017038      0.035241      0.021230
```

Strain 2 reversed is ε₂ = −1%.

```
point 1
DAV:  10    -0.968242981301E+03    0.20984E-05   -0.53552E-06  4080   0.217E-02
   1 F= -.96824298E+03 E0= -.96824298E+03  d E =-.328169E-24
  in kB       6.46907    25.10338     6.35539    -1.37607     0.24554     0.07993
  largest force 440.7 meV/Å
point 2
DAV:  12    -0.968264465181E+03    0.21298E-05   -0.77963E-06  4544   0.222E-02
   1 F= -.96826447E+03 E0= -.96826447E+03  d E =-.550141-130
  in kB       2.47563    14.29533     0.35417    -0.34666    -0.08967     0.20048
  largest force 80.9 meV/Å
point 3
DAV:  14    -0.968252885051E+03   -0.10788E-05   -0.13353E-05  5352   0.197E-02
   1 F= -.96825289E+03 E0= -.96825289E+03  d E =-.351984-110
  in kB       0.83549    12.74638     0.40486    -0.10454     0.25985    -0.31336
  largest force 161.8 meV/Å
point 4
DAV:  13    -0.968269346333E+03    0.26183E-05   -0.55913E-06  4360   0.216E-02
   1 F= -.96826935E+03 E0= -.96826935E+03  d E =-.348294E-92
  in kB       2.79401    15.47858     1.19332    -0.22229    -0.02124     0.12980
  largest force 15.2 meV/Å
point 5
DAV:  17    -0.968269818102E+03   -0.28755E-05   -0.64528E-06  3456   0.159E-02
   1 F= -.96826982E+03 E0= -.96826982E+03  d E =-.107365E-77
  in kB       2.27273    15.03998     0.85621    -0.32402     0.00401     0.08654
  largest force 11.6 meV/Å
point 6
DAV:  14    -0.968269672697E+03   -0.43197E-07   -0.51649E-07  3120   0.559E-03
   1 F= -.96826967E+03 E0= -.96826967E+03  d E =-.226495E-69
  in kB       2.46314    15.19176     0.97749    -0.30836     0.07627     0.16307
  largest force 8.4 meV/Å
point 7
DAV:  14    -0.968269746876E+03   -0.15149E-07   -0.35816E-07  2816   0.500E-03
   1 F= -.96826975E+03 E0= -.96826975E+03  d E =-.122481E-63
  in kB       2.49032    15.21985     1.01816    -0.31257     0.07025     0.13214
  largest force 4.6 meV/Å
point 8
DAV:  14    -0.968269806599E+03   -0.45809E-07   -0.43525E-07  3056   0.569E-03
   1 F= -.96826981E+03 E0= -.96826981E+03  d E =-.656475E-60
  in kB       2.49496    15.28890     1.06153    -0.31004     0.02100     0.07004
  largest force 3.4 meV/Å
point 9
DAV:  14    -0.968269144856E+03   -0.78537E-07   -0.64495E-07  3552   0.704E-03
   1 F= -.96826914E+03 E0= -.96826914E+03  d E =-.142023E-58
  in kB       2.52296    15.38024     1.16653    -0.29040    -0.18443    -0.15020
  largest force 12.3 meV/Å
point 10
DAV:  14    -0.968269802514E+03   -0.37224E-07   -0.53683E-07  3368   0.647E-03
   1 F= -.96826980E+03 E0= -.96826980E+03  d E =-.368762E-56
  in kB       2.47950    15.28358     1.07628    -0.31623    -0.01676     0.02924
  largest force 5.3 meV/Å
point 11
DAV:  14    -0.968269802659E+03   -0.60099E-08   -0.28141E-08  2800   0.146E-03
   1 F= -.96826980E+03 E0= -.96826980E+03  d E =-.499249E-55
  in kB       2.47624    15.28035     1.07328    -0.31630    -0.01549     0.02868
  largest force 2.5 meV/Å
```

The last point's cell, positions and forces are:

```
  volume of cell :      854.11
      direct lattice vectors                 reciprocal lattice vectors
    10.017377600 -0.001227500  0.000229100     0.099822387 -0.033824198 -0.000266981
     3.228469300  9.527901500 -0.000436900     0.000014122  0.104947591 -0.055160538
     1.617500100  4.702956200  8.948186200    -0.000002555  0.000005990  0.111751805

 POSITION                                       TOTAL-FORCE (eV/Angst)
 -----------------------------------------------------------------------------------
      4.35619      8.07567      7.92469         0.000165      0.000202     -0.000718
      5.88633      5.92204      7.47103        -0.000053     -0.001117      0.000232
      7.14794      8.56647      8.70331        -0.000516     -0.000363     -0.000198
      3.42934      5.70886      8.93529        -0.000436     -0.000138     -0.001004
      2.40114      3.62242      1.78924        -0.000029      0.000334     -0.000161
      4.22047      1.44899      1.26137        -0.000651      0.000236     -0.000060
      8.94825      8.42780      4.12641        -0.000156     -0.000310     -0.000331
     10.74937      6.26444      4.80623         0.000342     -0.000629      0.000519
     12.17521      8.64660      6.17043         0.000497     -0.000468     -0.000127
      8.49627      5.70681      6.00028         0.000041      0.001099     -0.000590
      9.46705      7.94997      6.86816         0.000361      0.000688     -0.000214
     10.81607      5.83058      7.37472        -0.001052     -0.000679      0.001045
      3.89907      8.21182      1.46000         0.000656     -0.000361     -0.000463
      5.75824      5.82772      1.42520         0.000199     -0.000803      0.001771
      6.58927      8.48166      2.64168         0.000452     -0.000849     -0.000035
      3.25702      5.81837      3.31426        -0.000495      0.000626      0.000184
      4.16087      8.44122      4.51634        -0.000584      0.000680     -0.001805
      6.00668      6.05069      4.49399        -0.000303      0.000388      0.000359
     10.62034     13.04979      7.49561         0.000541      0.000147     -0.000232
     12.16119     10.88607      7.93445        -0.000107     -0.000195      0.000292
     11.44119      8.53373      0.03772        -0.000144     -0.000793      0.000256
      9.41250     10.32998      8.72796        -0.000795      0.000132      0.000045
      9.03726      8.06688      1.28304        -0.000254      0.000554     -0.000313
     10.89451      5.88999      1.83424        -0.000047      0.000538      0.000171
      2.41874      3.32095      4.68354         0.000375     -0.000093     -0.000358
      7.45898     10.69176      4.13245         0.000071     -0.000469      0.000113
      4.82313      3.75610      5.92838         0.000281      0.000045      0.000918
      4.43319     10.41307      6.16118         0.000183      0.000350      0.000198
      5.62776     13.02815      7.42911         0.000215      0.001069     -0.000503
      7.18524     10.90130      6.95550        -0.000134      0.000220      0.000748
      7.44102      3.74732      1.53213         0.001846     -0.000731     -0.001575
      9.33734      1.38531      1.37681        -0.000134     -0.000217      0.000442
     10.01852      3.69959      3.29246        -0.000086      0.000118     -0.000236
      9.89180     10.58461      2.67596        -0.000083     -0.000202      0.000245
      7.35507      3.36551      4.56354        -0.000087      0.000497     -0.000401
     12.49836     10.52552      4.42165        -0.001825      0.000473      0.001436
      6.63847      4.76626      0.49342        -0.000360     -0.000056     -0.000083
      9.91144      6.57123      6.17621        -0.000140     -0.000260     -0.000395
      3.30350      9.50887      5.45604         0.000394     -0.000079     -0.000041
      1.64182      4.73057      2.94284         0.000131      0.000167      0.000719
      8.22017      9.55033      2.98722         0.000316     -0.000542     -0.000499
      4.92924      6.70336      8.80375         0.000386     -0.000537      0.000392
     11.56730     12.24382      8.82203         0.000584      0.000277      0.000183
      6.57277     12.25513      6.06658        -0.000157      0.000354     -0.000012
      3.23320      9.51299      0.01783         0.000221      0.001685      0.000008
      6.64541      4.71868      5.94742         0.000479     -0.000873      0.000123
     11.64411      8.48585      8.78271        -0.000584     -0.000727     -0.000587
      8.26868      6.11804      8.93539        -0.000292      0.000022      0.000535
      6.68471      8.49839      6.07476         0.000130      0.000475     -0.000481
      3.22846      6.15787      5.99098         0.000357      0.000148      0.000332
     11.44400      8.22591      3.01528        -0.000029     -0.000261      0.000890
      8.44558      6.04304      3.03325        -0.000058      0.000243     -0.000828
      8.23275     12.80933      8.89825        -0.000428      0.000020     -0.000246
      4.86720     10.45702      8.80511        -0.000184     -0.000292      0.000294
     10.01558      3.28755      5.99288         0.000374      0.000014     -0.000389
      9.89415     10.40045      6.08157         0.000164      0.000511      0.000514
      4.86856      3.49033      3.01140         0.000039      0.000195      0.000587
      5.02011     10.78990      2.93537        -0.000050     -0.000373     -0.000844
      4.94688      7.13155      2.97844         0.000302      0.000081      0.000235
      8.34559      2.37003      2.97470         0.000148     -0.000171     -0.000054
 -----------------------------------------------------------------------------------
    total drift:                               -0.015987     -0.031593     -0.022272
```

Strain 3 is ε₃ = 1%.

```
point 1
DAV:  10    -0.968252314103E+03    0.20801E-05   -0.91412E-06  4536   0.236E-02
   1 F= -.96825231E+03 E0= -.96825231E+03  d E =-.561797-117
  in kB     -11.56184   -11.26501   -27.50569     0.58555     0.36033    -0.00073
  largest force 326.7 meV/Å
point 2
DAV:  13    -0.968277193320E+03    0.10827E-05   -0.99455E-06  4528   0.165E-02
   1 F= -.96827719E+03 E0= -.96827719E+03  d E =-.423846E-66
  in kB      -7.86671    -6.32066   -17.91120     0.18607     0.35892    -0.33615
  largest force 29.6 meV/Å
point 3
DAV:  10    -0.968277333950E+03   -0.52242E-06   -0.60960E-06  4016   0.151E-02
   1 F= -.96827733E+03 E0= -.96827733E+03  d E =-.848028E-52
  in kB      -7.74550    -6.08545   -17.78376     0.23298     0.36083    -0.42375
  largest force 9.6 meV/Å
point 4
DAV:   8    -0.968277442628E+03    0.78403E-06   -0.26503E-06  3760   0.150E-02
   1 F= -.96827744E+03 E0= -.96827744E+03  d E =-.490698E-45
  in kB      -7.78005    -6.18556   -18.08987     0.21032     0.43954    -0.38832
  largest force 13.7 meV/Å
point 5
DAV:  18    -0.968253349715E+03   -0.10193E-05   -0.18847E-06  3728   0.887E-03
   1 F= -.96825335E+03 E0= -.96825335E+03  d E =-.706446E-36
  in kB      -8.03565    -7.87188   -21.87348     0.09467     2.02320     0.21556
  largest force 120.1 meV/Å
point 6
DAV:  15    -0.968277328589E+03    0.29132E-05   -0.54193E-06  4328   0.199E-02
   1 F= -.96827733E+03 E0= -.96827733E+03  d E =-.626871E-33
  in kB      -7.83602    -6.31608   -18.33354     0.13093     0.54285    -0.32616
  largest force 6.5 meV/Å
point 7
DAV:  14    -0.968277161267E+03   -0.78820E-07   -0.71128E-07  3016   0.616E-03
   1 F= -.96827716E+03 E0= -.96827716E+03  d E =-.182324E-29
  in kB      -7.90895    -6.36358   -18.39902     0.12954     0.64163    -0.31011
  largest force 6.2 meV/Å
point 8
DAV:  14    -0.968277325572E+03   -0.63366E-07   -0.60501E-07  3096   0.659E-03
   1 F= -.96827733E+03 E0= -.96827733E+03  d E =-.338780E-28
  in kB      -7.86570    -6.33123   -18.30317     0.14701     0.57017    -0.32754
  largest force 5.6 meV/Å
point 9
DAV:  14    -0.968277353003E+03   -0.58331E-07   -0.23214E-07  2872   0.376E-03
   1 F= -.96827735E+03 E0= -.96827735E+03  d E =-.264440E-27
  in kB      -7.90924    -6.34568   -18.25802     0.16371     0.56562    -0.33594
  largest force 6.5 meV/Å
point 10
DAV:  14    -0.968277382292E+03   -0.22992E-07   -0.22368E-07  2840   0.366E-03
   1 F= -.96827738E+03 E0= -.96827738E+03  d E =-.127222E-26
  in kB      -7.86034    -6.32162   -18.22074     0.15641     0.54186    -0.34729
  largest force 2.5 meV/Å
point 11
DAV:  14    -0.968277382364E+03   -0.21391E-08   -0.24037E-08  2624   0.116E-03
   1 F= -.96827738E+03 E0= -.96827738E+03  d E =-.445296E-26
  in kB      -7.85884    -6.32053   -18.21903     0.15674     0.54233    -0.34818
  largest force 2.8 meV/Å
```

The last point's cell, positions and forces are:

```
  volume of cell :      871.37
      direct lattice vectors                 reciprocal lattice vectors
    10.017377600 -0.001239900  0.000231400     0.099822387 -0.033485956 -0.000264338
     3.228469300  9.624142900 -0.000441300     0.000014122  0.103898115 -0.054614394
     1.617500100  4.750460800  9.037668100    -0.000002555  0.000005931  0.110645351

 POSITION                                       TOTAL-FORCE (eV/Angst)
 -----------------------------------------------------------------------------------
      4.34349      8.13428      8.03853        -0.000575     -0.000061      0.000990
      5.91049      5.99792      7.53143         0.000237      0.000657     -0.000768
      7.14786      8.67865      8.78909         0.000358      0.000570      0.000031
      3.44693      5.72583      9.00348         0.000251     -0.000229      0.000443
      2.39447      3.66714      1.84592         0.000165     -0.000561      0.000217
      4.22218      1.47195      1.25394         0.000241      0.000125     -0.000721
      8.95866      8.51674      4.13594        -0.000410      0.000131     -0.000104
     10.75608      6.33035      4.87451         0.000376     -0.000009     -0.000245
     12.17531      8.75634      6.23810         0.000276      0.000968     -0.000692
      8.51316      5.72850      6.07074         0.000097     -0.000867      0.000169
      9.45193      8.00616      6.90991        -0.000282     -0.000479     -0.000390
     10.82868      5.89964      7.45816         0.000631     -0.000175     -0.000051
      3.88972      8.28269      1.46381        -0.000445      0.000809      0.000910
      5.77041      5.87839      1.45597        -0.000258      0.000198     -0.002219
      6.58294      8.56346      2.65433        -0.000301      0.000111     -0.000263
      3.26861      5.87322      3.36623         0.000446      0.000014      0.000317
      4.13883      8.53265      4.54303         0.000619     -0.000352      0.002190
      6.01708      6.12815      4.54990         0.000380     -0.000806     -0.000776
     10.60438     13.17339      7.55560        -0.000317      0.000043      0.000074
     12.17140     11.01920      8.05225         0.000114      0.000814      0.000439
     11.42338      8.66203      0.02882        -0.000267      0.000746     -0.000039
      9.40542     10.41360      8.81110        -0.000300     -0.000394      0.000716
      9.03057      8.13614      1.27757        -0.000425     -0.000753     -0.000110
     10.89607      5.93932      1.89349         0.000253     -0.000043      0.000333
      2.41923      3.33985      4.74938        -0.000174     -0.000376      0.000712
      7.47365     10.78334      4.12834         0.000113      0.000569     -0.000158
      4.80549      3.83963      6.00903        -0.000139      0.000353     -0.000284
      4.42636     10.49338      6.22206        -0.000564     -0.000370      0.000014
      5.60406     13.14767      7.51956        -0.000303     -0.000518      0.000996
      7.19434     11.03619      6.98615         0.000472     -0.000048     -0.000928
      7.44217      3.78086      1.54384        -0.002201      0.001659      0.000312
      9.36140      1.40681      1.39327         0.000164      0.000909     -0.000472
     10.00824      3.73575      3.34882        -0.000323      0.000193      0.000578
      9.90715     10.68495      2.67492         0.000350     -0.000026     -0.000335
      7.33230      3.39872      4.60313        -0.000149     -0.000804      0.000683
     12.48966     10.63392      4.46822         0.002335     -0.001163     -0.000606
      6.63913      4.81253      0.51239        -0.001289     -0.000175      0.001466
      9.91565      6.61637      6.24784         0.000238     -0.000537      0.000275
      3.29638      9.60698      5.49542         0.001081     -0.000016     -0.001166
      1.64059      4.77756      2.99314        -0.000057     -0.000757      0.000849
      8.22953      9.63872      2.99709         0.000229     -0.000724     -0.001619
      4.93426      6.73856      8.87117         0.000774     -0.000676     -0.000083
     11.56323     12.40249      8.89270        -0.001494      0.000951     -0.000826
      6.56818     12.42048      6.15427        -0.000344      0.000572     -0.000048
      3.23220      9.61287      0.02567         0.000013      0.000308     -0.000364
      6.64675      4.77016      5.99938        -0.000018     -0.000018      0.000657
     11.64244      8.58965      8.86839         0.000197      0.000666     -0.000513
      8.27251      6.20814      9.02016        -0.000024      0.000886     -0.000989
      6.68179      8.60221      6.13982         0.000296      0.000138     -0.000406
      3.22719      6.24883      6.04835        -0.000027      0.000258      0.000530
     11.44598      8.29987      3.03590        -0.000619     -0.000878      0.000451
      8.44882      6.10723      3.07068         0.000757      0.000196      0.000108
      8.23124     12.91363      8.99349         0.000131      0.000070     -0.000060
      4.86931     10.54351      8.88472        -0.000348     -0.000113     -0.000030
     10.01437      3.30224      6.05201         0.000021     -0.000520      0.000501
      9.89567     10.48536      6.14892        -0.000163     -0.000140      0.000345
      4.86270      3.51495      3.04786        -0.000352     -0.000416      0.000725
      5.02927     10.90352      2.96133         0.000727      0.000037     -0.000591
      4.94632      7.20299      3.00808        -0.000177      0.000003     -0.000118
      8.34503      2.39366      3.00418        -0.000001      0.000053     -0.000060
 -----------------------------------------------------------------------------------
    total drift:                               -0.014610      0.028560      0.009347
```

Strain 3 reversed is ε₃ = −1%.

```
point 1
DAV:  10    -0.968246738164E+03    0.19176E-05   -0.69709E-06  4296   0.227E-02
   1 F= -.96824674E+03 E0= -.96824674E+03  d E =-.204422E-11
  in kB       6.75848     6.23649    23.56723    -0.76860    -0.08922     0.01706
  largest force 349.7 meV/Å
point 2
DAV:  16    -0.968271787849E+03    0.12634E-05   -0.23326E-06  3584   0.114E-02
   1 F= -.96827179E+03 E0= -.96827179E+03  d E =-.147677E-75
  in kB       3.22208     0.42133    13.56172    -0.03786    -0.26813     0.28854
  largest force 42.6 meV/Å
point 3
DAV:  11    -0.968271435201E+03   -0.54555E-06   -0.26653E-05  6792   0.178E-02
   1 F= -.96827144E+03 E0= -.96827144E+03  d E =-.192606E-59
  in kB       2.72733     1.38092    14.11816     0.09374    -0.05542     0.30119
  largest force 19.2 meV/Å
point 4
DAV:  11    -0.968272471461E+03    0.17161E-05   -0.36536E-06  3936   0.143E-02
   1 F= -.96827247E+03 E0= -.96827247E+03  d E =-.516918E-54
  in kB       3.26106     0.89874    14.13782     0.11656    -0.24479     0.29824
  largest force 7.0 meV/Å
point 5
DAV:  14    -0.968272529310E+03   -0.67135E-07   -0.62896E-07  3048   0.666E-03
   1 F= -.96827253E+03 E0= -.96827253E+03  d E =-.100198E-50
  in kB       3.13260     0.89929    13.94731     0.14844    -0.27399     0.30106
  largest force 4.0 meV/Å
point 6
DAV:  14    -0.968272524989E+03   -0.15076E-07   -0.24881E-07  3016   0.420E-03
   1 F= -.96827252E+03 E0= -.96827252E+03  d E =-.297968E-48
  in kB       3.11108     0.81640    13.91131     0.12562    -0.20450     0.30434
  largest force 3.3 meV/Å
point 7
DAV:  14    -0.968272520384E+03   -0.82291E-08   -0.28593E-07  2920   0.477E-03
   1 F= -.96827252E+03 E0= -.96827252E+03  d E =-.136565E-46
  in kB       3.09473     0.86269    13.94505     0.10066    -0.18268     0.30852
  largest force 4.8 meV/Å
point 8
DAV:  14    -0.968272536549E+03   -0.30108E-07   -0.23305E-07  2824   0.411E-03
   1 F= -.96827254E+03 E0= -.96827254E+03  d E =-.883990E-46
  in kB       3.12124     0.89060    14.00867     0.11007    -0.21175     0.29574
  largest force 2.2 meV/Å
point 9
DAV:  14    -0.968272536624E+03   -0.13533E-08   -0.19992E-08  2624   0.111E-03
   1 F= -.96827254E+03 E0= -.96827254E+03  d E =-.460613E-45
  in kB       3.12125     0.89079    14.00858     0.10991    -0.21237     0.29586
  largest force 1.2 meV/Å
```

The last point's cell, positions and forces are:

```
  volume of cell :      854.11
      direct lattice vectors                 reciprocal lattice vectors
    10.017377600 -0.001239900  0.000226800     0.099822387 -0.033485956 -0.000269678
     3.228469300  9.624142900 -0.000432500     0.000014121  0.103898116 -0.055717716
     1.617500100  4.750460800  8.858704300    -0.000002555  0.000005930  0.112880612

 POSITION                                       TOTAL-FORCE (eV/Angst)
 -----------------------------------------------------------------------------------
      4.35980      8.13975      7.83403        -0.000487      0.000269     -0.000763
      5.89540      5.98255      7.39596         0.000756      0.000353     -0.000341
      7.14094      8.66407      8.61686        -0.000289      0.000361      0.000159
      3.43708      5.75426      8.84374         0.000383     -0.000858     -0.000687
      2.39032      3.66178      1.75993        -0.000542     -0.000036     -0.000324
      4.22089      1.47297      1.26338        -0.000040      0.000423     -0.000080
      8.94251      8.52194      4.09982        -0.000060     -0.000127      0.000188
     10.75366      6.33372      4.73735         0.000257      0.000291     -0.000458
     12.16404      8.74201      6.11333        -0.000427     -0.000315      0.000057
      8.50461      5.75029      5.92710         0.000479     -0.000231     -0.000481
      9.47043      7.99956      6.81117        -0.000777     -0.000193      0.000022
     10.82213      5.87220      7.29281         0.000244     -0.000468      0.000209
      3.89672      8.28988      1.44596        -0.000213     -0.000256      0.000236
      5.77159      5.88827      1.41407         0.000684      0.000699     -0.000137
      6.58123      8.58119      2.63005        -0.000380     -0.000112     -0.000051
      3.26514      5.86519      3.26726         0.000307      0.000357     -0.000252
      4.14429      8.52470      4.46910        -0.000556     -0.000468      0.000233
      6.00856      6.11798      4.45047        -0.000217     -0.000146     -0.000155
     10.61899     13.19389      7.42558         0.000360     -0.000312      0.000048
     12.15795     11.01852      7.84418         0.000559      0.000156      0.000294
     11.43645      8.63206      0.04677        -0.000319      0.000431      0.000386
      9.41952     10.42485      8.63591         0.000452      0.000091     -0.000207
      9.03479      8.13856      1.28754        -0.000293     -0.000141     -0.000085
     10.89885      5.94429      1.80387        -0.000129      0.000248     -0.000105
      2.41968      3.34626      4.62349         0.000306      0.000089      0.000128
      7.46880     10.80095      4.10465         0.000501      0.000057      0.000205
      4.81751      3.80699      5.87308        -0.000216      0.000589      0.000705
      4.43573     10.50711      6.09853         0.000116     -0.000359     -0.000195
      5.62199     13.15798      7.35705        -0.000450     -0.000658      0.000037
      7.18168     11.02842      6.89777         0.000175     -0.000332      0.000645
      7.44037      3.78503      1.51462        -0.000275      0.000059      0.000372
      9.34560      1.40675      1.35958         0.000479     -0.000047     -0.000181
     10.01055      3.74612      3.25261        -0.000061      0.000255      0.000042
      9.89906     10.68156      2.65504         0.000238     -0.000037     -0.000229
      7.34440      3.39348      4.51693        -0.000667     -0.000148      0.000111
     12.49553     10.63107      4.37862         0.000304      0.000199     -0.000312
      6.64050      4.81530      0.48462         0.000041     -0.000020     -0.000397
      9.91306      6.62432      6.10890         0.000050      0.000248      0.000038
      3.29740      9.60409      5.40554        -0.000245      0.000032      0.000207
      1.63932      4.77883      2.91289         0.000883     -0.000008      0.000720
      8.22097      9.64999      2.96087        -0.000789      0.000552     -0.000699
      4.92675      6.76530      8.71556        -0.000122     -0.000109      0.000938
     11.57211     12.37723      8.73754         0.000026     -0.000305      0.000442
      6.57845     12.38606      6.00675        -0.000144      0.000407     -0.000478
      3.23482      9.60856      0.01972         0.000109     -0.000513     -0.000043
      6.64656      4.76673      5.88536        -0.000268      0.001009      0.000570
     11.64610      8.58629      8.70596        -0.000196     -0.000311      0.000224
      8.27184      6.19142      8.84025        -0.000096     -0.000392      0.000359
      6.68095      8.59647      6.00632         0.000106      0.000192      0.000061
      3.23139      6.22799      5.93137        -0.000007      0.000165      0.000144
     11.43995      8.30560      2.99141         0.000005      0.000124     -0.000034
      8.44846      6.10804      2.99575        -0.000022     -0.000022      0.000039
      8.23285     12.93213      8.80983        -0.000025     -0.000292     -0.000245
      4.86739     10.55139      8.72427         0.000137     -0.000315     -0.000061
     10.01492      3.31073      5.93705         0.000039      0.000202     -0.000260
      9.89092     10.49158      6.01351         0.000268     -0.000163     -0.000334
      4.86305      3.52331      2.97108        -0.000146     -0.000349     -0.000226
      5.02426     10.90366      2.91577        -0.000054      0.000378      0.000124
      4.94710      7.20451      2.94924         0.000081     -0.000085      0.000037
      8.34475      2.39362      2.94431         0.000170     -0.000114     -0.000161
 -----------------------------------------------------------------------------------
    total drift:                               -0.004485     -0.017850      0.006199
```

Strain 4 is ε₄ = 1.5%.

```
point 1
DAV:  10    -0.968264158251E+03    0.18086E-05   -0.72282E-06  4368   0.220E-02
   1 F= -.96826416E+03 E0= -.96826416E+03  d E =-.498033E-22
  in kB      -2.39465    -2.60438    -2.03242    -0.23661   -13.57687     1.03756
  largest force 366.7 meV/Å
point 2
DAV:  14    -0.968294413920E+03   -0.70875E-06   -0.15411E-05  5888   0.161E-02
   1 F= -.96829441E+03 E0= -.96829441E+03  d E =-.204475E-74
  in kB      -2.46851    -2.62379    -2.04917    -0.30979    -5.98700    -0.07919
  largest force 23.6 meV/Å
point 3
DAV:   8    -0.968294912933E+03    0.35406E-06   -0.50040E-06  4096   0.189E-02
   1 F= -.96829491E+03 E0= -.96829491E+03  d E =-.100324E-57
  in kB      -2.31520    -2.34323    -1.87379    -0.23836    -5.82705    -0.26660
  largest force 13.6 meV/Å
point 4
DAV:  15    -0.968238820837E+03    0.20671E-05   -0.35381E-06  3904   0.170E-02
   1 F= -.96823882E+03 E0= -.96823882E+03  d E =-.108049E-50
  in kB      -1.35418    -0.70662    -0.94948     0.99386    -4.15079    -1.84684
  largest force 241.1 meV/Å
point 5
DAV:  15    -0.968294364985E+03    0.19048E-05   -0.34880E-06  3896   0.155E-02
   1 F= -.96829436E+03 E0= -.96829436E+03  d E =-.192898E-44
  in kB      -2.25284    -2.18529    -1.82242    -0.16893    -5.65572    -0.39787
  largest force 25.5 meV/Å
point 6
DAV:  14    -0.968294877570E+03   -0.17535E-08   -0.59749E-07  3384   0.654E-03
   1 F= -.96829488E+03 E0= -.96829488E+03  d E =-.957106E-43
  in kB      -2.28980    -2.27946    -1.84095    -0.21863    -5.84184    -0.28546
  largest force 8.1 meV/Å
point 7
DAV:  14    -0.968294919722E+03   -0.37180E-08   -0.28127E-07  3000   0.522E-03
   1 F= -.96829492E+03 E0= -.96829492E+03  d E =-.810911E-42
  in kB      -2.29959    -2.32784    -1.87765    -0.23572    -5.84581    -0.27717
  largest force 6.6 meV/Å
point 8
DAV:  14    -0.968294922159E+03   -0.28769E-07   -0.26397E-07  2800   0.352E-03
   1 F= -.96829492E+03 E0= -.96829492E+03  d E =-.723727E-41
  in kB      -2.29335    -2.29121    -1.86376    -0.23924    -5.86235    -0.23886
  largest force 2.6 meV/Å
point 9
DAV:  14    -0.968294922283E+03   -0.32669E-08   -0.32994E-08  2672   0.125E-03
   1 F= -.96829492E+03 E0= -.96829492E+03  d E =-.480515E-40
  in kB      -2.29455    -2.29198    -1.86497    -0.23936    -5.86257    -0.23865
  largest force 2.8 meV/Å
```

The last point's cell, positions and forces are:

```
  volume of cell :      862.69
      direct lattice vectors                 reciprocal lattice vectors
    10.017377600 -0.001238200  0.000219800     0.099822387 -0.033485838 -0.000015837
     3.228469300  9.624139600  0.071744200     0.000014122  0.104317688 -0.055942921
     1.617500100  4.817572200  8.983814700    -0.000002555 -0.000832255  0.111758047

 POSITION                                       TOTAL-FORCE (eV/Angst)
 -----------------------------------------------------------------------------------
      4.37893      8.18933      7.98256         0.000354      0.001025     -0.001061
      5.90756      6.00964      7.52964        -0.000437     -0.001109      0.000651
      7.14768      8.75409      8.78634        -0.000016     -0.000822     -0.000518
      3.43880      5.80627      8.97985        -0.001329      0.000210      0.001270
      2.39504      3.69835      1.81707         0.001220     -0.000744     -0.000987
      4.22218      1.48372      1.28425         0.000687      0.000363      0.001171
      8.94129      8.52924      4.16509        -0.001013     -0.000482     -0.001114
     10.75481      6.37923      4.86636        -0.000057     -0.000297     -0.000109
     12.16790      8.78146      6.26971         0.001077     -0.000027     -0.000270
      8.51336      5.78036      6.05622         0.000222      0.000826      0.000568
      9.43302      8.06091      6.90706        -0.000458      0.001325      0.000044
     10.82539      5.97384      7.44016        -0.000023      0.001972      0.000267
      3.89283      8.25242      1.48934        -0.001115     -0.000574     -0.000299
      5.82102      5.88020      1.51276        -0.001558      0.000055     -0.000051
      6.56739      8.60867      2.69609        -0.000471     -0.000214     -0.000789
      3.27909      5.87876      3.36783         0.000266      0.000288      0.000709
      4.09011      8.57656      4.53570         0.000782      0.000368     -0.000377
      6.01366      6.20000      4.57423         0.001064      0.000844      0.000278
     10.61352     13.19965      7.56550        -0.000180     -0.002210     -0.000329
     12.19446     11.07099      8.04504         0.000011     -0.000248      0.000056
     11.42312      8.64974      0.08854        -0.000448     -0.001350     -0.000522
      9.41834     10.49923      8.77788        -0.000926     -0.000359      0.000586
      9.03052      8.14304      1.32634         0.000854      0.000194     -0.000437
     10.90215      5.97716      1.90547         0.001263     -0.000009      0.001053
      2.41851      3.37940      4.69762        -0.000515     -0.000190     -0.000926
      7.46669     10.80278      4.20830        -0.001030      0.000316      0.000869
      4.81272      3.87207      5.95620         0.001205      0.000256     -0.001143
      4.42985     10.53110      6.21772         0.000020      0.000714      0.000007
      5.60800     13.23970      7.52050         0.000186      0.001251     -0.000062
      7.16522     11.09228      7.03663        -0.000333     -0.000657      0.000891
      7.48969      3.77658      1.51941        -0.000812      0.000533     -0.000381
      9.35637      1.37406      1.41818        -0.001148     -0.000269     -0.000369
     10.01894      3.75420      3.32106         0.000627     -0.000028     -0.000270
      9.89337     10.71702      2.75471        -0.000465     -0.000165      0.000587
      7.33405      3.47305      4.55589         0.000745      0.000397      0.000188
     12.44414     10.68184      4.54213        -0.000234     -0.000907      0.001137
      6.65735      4.82343      0.53210         0.000314      0.000775      0.000586
      9.90819      6.68075      6.23153         0.000887     -0.000997     -0.001255
      3.28102      9.64082      5.52626        -0.000595     -0.000903     -0.000452
      1.65238      4.79759      2.98691        -0.000773      0.000926     -0.000754
      8.21094      9.67173      3.04915         0.001440     -0.000801      0.000794
      4.93614      6.79933      8.84153         0.001033      0.000666      0.000130
     11.57299     12.43637      8.90772        -0.000367      0.002431      0.001273
      6.56678     12.46956      6.17769         0.000363     -0.002535     -0.000360
      3.22765      9.60967      0.09712         0.000177      0.001386      0.000223
      6.65197      4.81184      5.97864        -0.000337     -0.000185     -0.000346
     11.65429      8.64519      8.86236        -0.000649     -0.000307     -0.000724
      8.27639      6.26785      8.98147        -0.000507     -0.000293      0.000221
      6.67573      8.65575      6.14126        -0.000298     -0.000185      0.000818
      3.22435      6.28506      6.03900         0.000675     -0.000686      0.000463
     11.43754      8.33314      3.06870         0.000047     -0.000244      0.001136
      8.45140      6.12515      3.08495         0.000448     -0.000453     -0.001038
      8.23695     12.98822      8.99526        -0.000898      0.000621     -0.000712
      4.88204     10.60206      8.87670        -0.000240      0.000432     -0.000777
     10.01074      3.35072      6.01888         0.000554      0.000449     -0.000370
      9.88563     10.53917      6.14947         0.000824      0.000097      0.000442
      4.86733      3.53586      3.02883         0.000251     -0.000813      0.001288
      5.02157     10.93233      3.03028        -0.000277      0.000446     -0.001136
      4.94662      7.22632      3.03372        -0.000139     -0.000216      0.000231
      8.34495      2.41674      2.99373         0.000053      0.000114     -0.000001
 -----------------------------------------------------------------------------------
    total drift:                               -0.023264      0.003905     -0.000296
```

Strain 4 reversed is ε₄ = −1.5%.

```
point 1
DAV:  10    -0.968262029468E+03    0.19105E-05   -0.74197E-06  4344   0.223E-02
   1 F= -.96826203E+03 E0= -.96826203E+03  d E =-.284677E-15
  in kB      -2.62332    -2.33099    -2.70678    -0.00044    13.86563    -0.99974
  largest force 366.8 meV/Å
point 2
DAV:  12    -0.968292466170E+03   -0.95258E-06   -0.16486E-05  5632   0.211E-02
   1 F= -.96829247E+03 E0= -.96829247E+03  d E =-.175845-105
  in kB      -2.10046    -2.63485    -2.85840     0.56553     6.14850     0.04305
  largest force 37.7 meV/Å
point 3
DAV:  11    -0.968291885873E+03    0.35814E-06   -0.48941E-06  4328   0.133E-02
   1 F= -.96829189E+03 E0= -.96829189E+03  d E =-.241414E-74
  in kB      -2.45778    -2.25651    -2.68390     0.35283     6.53168     0.32502
  largest force 27.7 meV/Å
point 4
DAV:  11    -0.968293139167E+03    0.19732E-07   -0.13123E-05  5496   0.143E-02
   1 F= -.96829314E+03 E0= -.96829314E+03  d E =-.185600E-63
  in kB      -2.23261    -2.56888    -2.89240     0.54458     6.44017     0.15956
  largest force 7.4 meV/Å
point 5
DAV:  14    -0.968293139774E+03   -0.49266E-07   -0.33582E-07  3008   0.391E-03
   1 F= -.96829314E+03 E0= -.96829314E+03  d E =-.558349E-59
  in kB      -2.31057    -2.51798    -2.89961     0.54066     6.40799     0.19077
  largest force 5.0 meV/Å
point 6
DAV:  14    -0.968293150934E+03   -0.20031E-07   -0.26739E-07  2848   0.396E-03
   1 F= -.96829315E+03 E0= -.96829315E+03  d E =-.120501E-56
  in kB      -2.27302    -2.56269    -2.90600     0.54782     6.40312     0.18473
  largest force 2.3 meV/Å
point 7
DAV:  14    -0.968293150988E+03   -0.13970E-08   -0.19885E-08  2728   0.110E-03
   1 F= -.96829315E+03 E0= -.96829315E+03  d E =-.326886E-55
  in kB      -2.27372    -2.56383    -2.90651     0.54813     6.40326     0.18413
  largest force 2.4 meV/Å
```

The last point's cell, positions and forces are:

```
  volume of cell :      862.69
      direct lattice vectors                 reciprocal lattice vectors
    10.017377600 -0.001241600  0.000238400     0.099822387 -0.033489842 -0.000518155
     3.228469300  9.624146200 -0.072618000     0.000014121  0.103490232 -0.054384361
     1.617500100  4.683349400  8.912557700    -0.000002555  0.000844117  0.111758136

 POSITION                                       TOTAL-FORCE (eV/Angst)
 -----------------------------------------------------------------------------------
      4.32625      8.08120      7.89123        -0.000165      0.000374      0.000201
      5.90003      5.96700      7.40076         0.000520      0.000702     -0.000395
      7.14133      8.59087      8.62204         0.000187      0.000434      0.000351
      3.44604      5.67153      8.87105         0.000192     -0.000226     -0.000131
      2.38858      3.63093      1.78851        -0.000390     -0.000505      0.000099
      4.22265      1.46207      1.23493        -0.000079      0.000094      0.000244
      8.95957      8.50768      4.06792         0.000147     -0.000079      0.000217
     10.75675      6.28519      4.74734         0.000232      0.000168     -0.000214
     12.17201      8.71596      6.08289        -0.000165     -0.000012      0.000487
      8.50675      5.69593      5.94333        -0.000037      0.000008     -0.000349
      9.48662      7.94545      6.81137        -0.000037     -0.000386     -0.000000
     10.82695      5.80354      7.31488        -0.000007     -0.000417     -0.000351
      3.89377      8.31167      1.41405        -0.000065     -0.000019      0.000090
      5.72831      5.88344      1.36382        -0.000190      0.000400     -0.000664
      6.59508      8.53763      2.58689        -0.000120      0.000250      0.000219
      3.25618      5.85820      3.26729         0.000339     -0.000113     -0.000147
      4.18638      8.48359      4.47129         0.000227     -0.000563      0.000761
      6.01201      6.05422      4.43183        -0.000200      0.000180     -0.000171
     10.60788     13.16370      7.41010        -0.000306      0.000521     -0.000150
     12.13676     10.96629      7.85239         0.000218      0.000389     -0.000119
     11.43462      8.64671     -0.01643        -0.000180      0.000219      0.000202
      9.40593     10.33952      8.66828         0.000115      0.000081     -0.000497
      9.03373      8.12957      1.23496        -0.000282     -0.000319     -0.000389
     10.89379      5.90589      1.79341        -0.000398      0.000044      0.000044
      2.41910      3.30492      4.67354         0.000044     -0.000137      0.000047
      7.47761     10.77946      4.02647         0.000322      0.000351     -0.000218
      4.80937      3.77783      5.92260        -0.000205      0.000310      0.000231
      4.43125     10.46718      6.10162        -0.000223     -0.000262     -0.000307
      5.61628     13.07061      7.35338        -0.000433     -0.000555      0.000477
      7.20927     10.97638      6.84642         0.000205     -0.000298      0.000133
      7.39911      3.78509      1.53220        -0.000393      0.000097      0.000659
      9.35189      1.43455      1.33968         0.000504      0.000326     -0.000029
      9.99954      3.72719      3.28095        -0.000360      0.000008      0.000428
      9.91259     10.64978      2.57507         0.000257      0.000046     -0.000371
      7.34049      3.32348      4.56021        -0.000472     -0.000225     -0.000024
     12.53564     10.58622      4.31114         0.000441     -0.000170     -0.000808
      6.62466      4.80366      0.46700        -0.000387      0.000298     -0.000361
      9.92144      6.55989      6.12632         0.000166      0.000238     -0.000388
      3.31039      9.57061      5.37341         0.000504     -0.000233      0.000426
      1.62799      4.75850      2.91985        -0.000665      0.001451      0.000541
      8.23880      9.61730      2.90863         0.001201     -0.001852     -0.000500
      4.92555      6.70055      8.74696         0.000219     -0.000223     -0.000101
     11.56098     12.34495      8.71806         0.000589     -0.001441      0.001771
      6.57931     12.34207      5.98266        -0.000057      0.000378     -0.000355
      3.23905      9.61114     -0.05064        -0.000148      0.000949      0.000108
      6.64141      4.72677      5.90465        -0.000043     -0.001070     -0.000264
     11.63645      8.53071      8.71415         0.000126      0.000184     -0.000239
      8.26938      6.13379      8.87910         0.000085      0.000270     -0.000253
      6.69003      8.54435      6.00591        -0.000102     -0.000118     -0.000208
      3.23455      6.19500      5.94217         0.000136     -0.000265      0.000009
     11.44621      8.27138      2.95676        -0.000259     -0.000275      0.000108
      8.44743      6.09112      2.98204         0.000114      0.000186     -0.000236
      8.22657     12.85482      8.80737        -0.000156      0.000295      0.000093
      4.85265     10.49166      8.73176        -0.000251      0.000152      0.000346
     10.01785      3.26121      5.96995        -0.000115     -0.000163     -0.000025
      9.89868     10.43788      6.01223        -0.000167      0.000147      0.000240
      4.85644      3.50102      2.98926        -0.000042      0.000142      0.000452
      5.03367     10.87617      2.84861         0.000132     -0.000018     -0.000592
      4.94647      7.18156      2.92386        -0.000062      0.000065     -0.000016
      8.34455      2.37043      2.95546        -0.000058      0.000189     -0.000115
 -----------------------------------------------------------------------------------
    total drift:                                0.005084      0.005374     -0.007555
```

Strain 5 is ε₅ = 1.5%.

```
point 1
DAV:  10    -0.968259520987E+03    0.18050E-05   -0.51934E-06  4208   0.197E-02
   1 F= -.96825952E+03 E0= -.96825952E+03  d E =-.113923E-24
  in kB      -2.50888    -2.74344    -2.39916     0.01614     1.15621   -14.62037
  largest force 356.9 meV/Å
point 2
DAV:  12    -0.968282407016E+03    0.37291E-06   -0.29835E-06  3880   0.163E-02
   1 F= -.96828241E+03 E0= -.96828241E+03  d E =-.369356-110
  in kB      -2.54098    -2.34456    -2.47120    -0.02067     0.00647    -8.81010
  largest force 24.2 meV/Å
point 3
DAV:  11    -0.968282595820E+03    0.55854E-06   -0.80260E-06  4360   0.132E-02
   1 F= -.96828260E+03 E0= -.96828260E+03  d E =-.137176E-77
  in kB      -2.44528    -2.74533    -2.81120     0.10283    -0.14830    -8.89546
  largest force 9.3 meV/Å
point 4
DAV:  10    -0.968282738727E+03    0.47046E-06   -0.62738E-06  4008   0.144E-02
   1 F= -.96828274E+03 E0= -.96828274E+03  d E =-.242973E-62
  in kB      -2.53925    -2.56001    -2.74350     0.09093    -0.14385    -8.90149
  largest force 6.1 meV/Å
point 5
DAV:  14    -0.968282743605E+03   -0.26615E-07   -0.23721E-07  2976   0.409E-03
   1 F= -.96828274E+03 E0= -.96828274E+03  d E =-.230667E-46
  in kB      -2.54613    -2.58137    -2.74376     0.07789    -0.14024    -8.86968
  largest force 5.4 meV/Å
point 6
DAV:  14    -0.968282746982E+03   -0.40382E-07   -0.14214E-07  2816   0.314E-03
   1 F= -.96828275E+03 E0= -.96828275E+03  d E =-.113890E-38
  in kB      -2.52779    -2.58708    -2.74261     0.08609    -0.14266    -8.87227
  largest force 2.3 meV/Å
point 7
DAV:  14    -0.968282747098E+03   -0.29322E-08   -0.21544E-08  2720   0.104E-03
   1 F= -.96828275E+03 E0= -.96828275E+03  d E =-.261347E-36
  in kB      -2.52921    -2.58838    -2.74389     0.08647    -0.14262    -8.87234
  largest force 1.3 meV/Å
```

The last point's cell, positions and forces are:

```
  volume of cell :      862.69
      direct lattice vectors                 reciprocal lattice vectors
    10.017379300 -0.001239900  0.075359400     0.099830005 -0.033485956 -0.001015706
     3.228466000  9.624142900  0.023776600     0.000427849  0.103898115 -0.055163747
     1.684611500  4.750460800  8.960317500    -0.000840741  0.000005930  0.111758110

 POSITION                                       TOTAL-FORCE (eV/Angst)
 -----------------------------------------------------------------------------------
      4.42138      8.14613      7.96796        -0.000195     -0.000216      0.000171
      5.96900      5.99858      7.50569         0.000138     -0.000199     -0.000247
      7.21739      8.67000      8.77049         0.000065     -0.000221      0.000147
      3.50551      5.74527      8.93542         0.000258      0.000090      0.000088
      2.42151      3.67033      1.82336        -0.000132     -0.000021     -0.000114
      4.21361      1.47178      1.28552         0.000135      0.000334      0.000425
      8.96481      8.51062      4.18545        -0.000228      0.000297     -0.000147
     10.81214      6.32845      4.87537         0.000025     -0.000206     -0.000206
     12.21005      8.75007      6.28879        -0.000201      0.000133     -0.000192
      8.56093      5.73156      6.04493         0.000023      0.000175     -0.000112
      9.50514      7.99214      6.92411         0.000125     -0.000062      0.000037
     10.87240      5.87599      7.44796        -0.000112      0.000052     -0.000026
      3.90585      8.29509      1.48202        -0.000099     -0.000278     -0.000330
      5.78524      5.88729      1.47881         0.000074      0.000051      0.000397
      6.59528      8.57238      2.69484        -0.000082      0.000027      0.000081
      3.29753      5.87089      3.33810        -0.000114     -0.000184     -0.000183
      4.16534      8.52308      4.53598         0.000122      0.000173     -0.000038
      6.04181      6.11670      4.54747        -0.000003      0.000047      0.000255
     10.67680     13.19389      7.57190        -0.000116     -0.000053     -0.000257
     12.23639     11.03214      8.04544        -0.000222      0.000173     -0.000105
     11.42389      8.65801      0.14231         0.000008      0.000157     -0.000013
      9.48399     10.41857      8.77780         0.000242     -0.000173      0.000224
      9.02166      8.13672      1.35532        -0.000067      0.000332     -0.000007
     10.92792      5.94598      1.93177         0.000100     -0.000074      0.000149
      2.47362      3.34340      4.71146         0.000071      0.000168     -0.000384
      7.48743     10.78506      4.17412         0.000155      0.000144      0.000016
      4.86114      3.81649      5.99307         0.000036      0.000157      0.000023
      4.47076     10.50031      6.17739        -0.000069     -0.000122     -0.000156
      5.65992     13.14374      7.48389        -0.000062      0.000106      0.000241
      7.23055     11.02188      6.99961         0.000146     -0.000095     -0.000204
      7.45968      3.78847      1.58238        -0.000303     -0.000119     -0.000163
      9.36806      1.41718      1.44631         0.000071      0.000039      0.000213
     10.03978      3.74024      3.38080        -0.000096      0.000357      0.000097
      9.91690     10.68061      2.73440        -0.000161      0.000024     -0.000066
      7.36705      3.38744      4.61290        -0.000035      0.000091     -0.000290
     12.51492     10.62669      4.52286         0.000245      0.000145      0.000136
      6.64981      4.81237      0.54800        -0.000346     -0.000268     -0.000121
      9.96546      6.61107      6.24519        -0.000158     -0.000190      0.000189
      3.32944      9.60684      5.47699         0.000259      0.000196      0.000227
      1.66304      4.78640      2.96878        -0.000701      0.000641      0.000189
      8.24719      9.63589      3.04112         0.000394     -0.000420     -0.000416
      4.99388      6.76100      8.83205         0.000109      0.000173     -0.000664
     11.63040     12.40537      8.90050         0.000601     -0.000624      0.000964
      6.62283     12.39238      6.12985         0.000095     -0.000635      0.000564
      3.23237      9.60959      0.04567        -0.000059     -0.000508      0.000164
      6.69293      4.77179      5.99079         0.000021      0.000167     -0.000083
     11.71480      8.59868      8.87964         0.000041      0.000560      0.000222
      8.33700      6.20663      8.98743         0.000069      0.000559     -0.000155
      6.72092      8.59364      6.12345        -0.000053     -0.000287      0.000003
      3.27973      6.23468      6.01323         0.000051      0.000074     -0.000391
     11.46823      8.30393      3.09829         0.000084      0.000025     -0.000315
      8.47068      6.10429      3.09412        -0.000119     -0.000055      0.000228
      8.29418     12.92683      8.96339        -0.000067     -0.000080      0.000466
      4.93665     10.55359      8.84339         0.000216      0.000033     -0.000033
     10.06373      3.30302      6.07093        -0.000005     -0.000349      0.000060
      9.93629     10.47874      6.15538        -0.000025     -0.000453     -0.000172
      4.88215      3.51616      3.04672        -0.000221     -0.000078     -0.000246
      5.05098     10.90637      2.97693         0.000369      0.000302      0.000325
      4.96858      7.20439      3.01506         0.000101     -0.000090     -0.000462
      8.36628      2.39251      3.03682        -0.000397      0.000059     -0.000002
 -----------------------------------------------------------------------------------
    total drift:                                0.003633      0.018117      0.000996
```

Strain 5 reversed is ε₅ = −1.5%.

```
point 1
DAV:  10    -0.968259067372E+03    0.10165E-05   -0.43294E-06  3976   0.173E-02
   1 F= -.96825907E+03 E0= -.96825907E+03  d E =-.158486E-20
  in kB      -2.38508    -2.49933    -2.31532    -0.14320    -0.87745    14.64193
  largest force 357.3 meV/Å
point 2
DAV:  13    -0.968282584009E+03   -0.11628E-05   -0.26826E-05  6432   0.173E-02
   1 F= -.96828258E+03 E0= -.96828258E+03  d E =-.123745E-82
  in kB      -2.06157    -2.53048    -1.67261     0.07427     0.12615     8.69147
  largest force 21.6 meV/Å
point 3
DAV:  11    -0.968282756722E+03    0.11934E-05   -0.10658E-05  4896   0.140E-02
   1 F= -.96828276E+03 E0= -.96828276E+03  d E =-.623697E-64
  in kB      -2.01968    -2.47122    -1.76390     0.07128     0.33581     8.78260
  largest force 13.2 meV/Å
point 4
DAV:  11    -0.968282857488E+03   -0.37244E-06   -0.13137E-05  5528   0.128E-02
   1 F= -.96828286E+03 E0= -.96828286E+03  d E =-.252441E-55
  in kB      -2.04971    -2.52437    -1.78449     0.08578     0.26062     8.76058
  largest force 4.6 meV/Å
point 5
DAV:  14    -0.968282867171E+03   -0.42608E-07   -0.46827E-07  3008   0.567E-03
   1 F= -.96828287E+03 E0= -.96828287E+03  d E =-.428431E-50
  in kB      -2.07275    -2.51802    -1.77254     0.07026     0.29385     8.75937
  largest force 3.3 meV/Å
point 6
DAV:  14    -0.968282865756E+03   -0.22832E-07   -0.23310E-07  2864   0.389E-03
   1 F= -.96828287E+03 E0= -.96828287E+03  d E =-.319223E-47
  in kB      -2.04202    -2.52713    -1.78315     0.08523     0.25366     8.75557
  largest force 2.1 meV/Å
point 7
DAV:  14    -0.968282865831E+03   -0.22919E-08   -0.19424E-08  2792   0.110E-03
   1 F= -.96828287E+03 E0= -.96828287E+03  d E =-.173657E-45
  in kB      -2.04163    -2.52695    -1.78274     0.08539     0.25306     8.75602
  largest force 1.3 meV/Å
```

The last point's cell, positions and forces are:

```
  volume of cell :      862.69
      direct lattice vectors                 reciprocal lattice vectors
    10.017375900 -0.001239900 -0.074901200     0.099826000 -0.033485956  0.000481714
     3.228472600  9.624142900 -0.024650400    -0.000399605  0.103898115 -0.055163536
     1.550388700  4.750460800  8.936054900     0.000835630  0.000005930  0.111758073

 POSITION                                       TOTAL-FORCE (eV/Angst)
 -----------------------------------------------------------------------------------
      4.27621      8.12843      7.91015         0.000141     -0.000498     -0.000039
      5.83777      5.98820      7.41728        -0.000138     -0.000336      0.000232
      7.06989      8.67328      8.63247        -0.000242      0.000294     -0.000143
      3.38193      5.73108      8.91228         0.000045     -0.000205      0.000386
      2.36264      3.65666      1.78619        -0.000090     -0.000089      0.000132
      4.23310      1.47288      1.22991         0.000165      0.000306      0.000239
      8.93534      8.52677      4.05072        -0.000507     -0.000200     -0.000075
     10.69852      6.33519      4.73398        -0.000012     -0.000053      0.000199
     12.12788      8.75223      6.06147        -0.000097      0.000056     -0.000367
      8.45836      5.74346      5.94950        -0.000001      0.000021      0.000168
      9.41644      8.01025      6.79515        -0.000366      0.000061     -0.000332
     10.78060      5.89297      7.29944         0.000251      0.000542      0.000382
      3.87491      8.28352      1.43509        -0.000231     -0.000678     -0.000340
      5.74947      5.88542      1.38278         0.000165     -0.000145      0.000585
      6.56817      8.57299      2.58839        -0.000183      0.000310     -0.000165
      3.23713      5.86585      3.29743         0.000068     -0.000245      0.000081
      4.12413      8.52706      4.48581         0.000016      0.000053     -0.000513
      5.98849      6.12371      4.44544         0.000125      0.000554      0.000280
     10.54292     13.17818      7.41158        -0.000196     -0.000747     -0.000398
     12.09293     11.01051      7.85028         0.000168      0.000033      0.000218
     11.43441      8.64123     -0.06506         0.000041     -0.000023     -0.000048
      9.34129     10.41557      8.67102        -0.000101     -0.000019      0.000354
      9.04331      8.13641      1.21011        -0.000091      0.000237      0.000068
     10.87069      5.93637      1.76340         0.000406      0.000124     -0.000110
      2.36286      3.34085      4.66399        -0.000033     -0.000194     -0.000200
      7.45800     10.79855      4.05632        -0.000164     -0.000057     -0.000067
      4.75884      3.83413      5.88998        -0.000117      0.000303     -0.000332
      4.39219     10.49891      6.14696         0.000310     -0.000135      0.000215
      5.56523     13.15752      7.39740         0.000171      0.000302     -0.000133
      7.15023     11.04260      6.88025        -0.000351      0.000297     -0.000013
      7.40910      3.78066      1.48612        -0.000170     -0.000505     -0.000717
      9.33971      1.40621      1.30054         0.000050     -0.000554      0.000180
      9.97544      3.74552      3.22121        -0.000092     -0.000023     -0.000027
      9.89339     10.68111      2.59462         0.000197      0.000138      0.000062
      7.30819      3.39464      4.51376         0.000028      0.000534     -0.000283
     12.48344     10.63474      4.31458         0.000304      0.000370      0.000438
      6.62570      4.81628      0.44949         0.000108      0.000261      0.000152
      9.86366      6.62677      6.10914         0.000177     -0.000003     -0.000270
      3.26765      9.60299      5.42417        -0.000104     -0.000242     -0.000139
      1.61666      4.77031      2.93867         0.000260      0.001216      0.000317
      8.20454      9.65149      2.91543         0.000566     -0.000994     -0.000394
      4.86823      6.74270      8.75503        -0.000752      0.000168      0.000446
     11.50474     12.38014      8.72783         0.000025     -0.000085     -0.000410
      6.52306     12.41543      6.03308         0.000276     -0.000351      0.000230
      3.23466      9.61373      0.00077        -0.000355      0.000513      0.000645
      6.59995      4.76527      5.89251         0.000500     -0.000816     -0.000504
     11.57569      8.58138      8.69701         0.000193     -0.000534     -0.000654
      8.20801      6.19571      8.87138        -0.000369      0.000073      0.000298
      6.64388      8.60575      6.01985         0.000181      0.000431     -0.000447
      3.17840      6.24288      5.96827         0.000120      0.000213      0.000371
     11.41691      8.29993      2.93133        -0.000340      0.000074      0.000735
      8.42775      6.11157      2.96886         0.000440      0.000165     -0.000824
      8.17011     12.91902      8.83935        -0.000010     -0.000115     -0.000435
      4.79726     10.54080      8.76943        -0.000441     -0.000379      0.000553
      9.96600      3.30835      5.91839         0.000370     -0.000030     -0.000064
      9.84778     10.49585      6.00553        -0.000290      0.000259      0.000456
      4.84308      3.52147      2.97279        -0.000126      0.000182      0.000670
      5.00374     10.90014      2.90073        -0.000028      0.000097     -0.000784
      4.92442      7.20315      2.94227        -0.000014     -0.000025      0.000111
      8.32333      2.39455      2.91208         0.000147      0.000095      0.000024
 -----------------------------------------------------------------------------------
    total drift:                               -0.013649      0.005578     -0.013299
```

Strain 6 is ε₆ = 1.5%.

```
point 1
DAV:  10    -0.968259021054E+03    0.22756E-05   -0.73605E-06  4352   0.230E-02
   1 F= -.96825902E+03 E0= -.96825902E+03  d E =-.894080-144
  in kB      -3.50633    -0.61614    -1.51769   -14.56197     0.02390     0.09953
  largest force 316.8 meV/Å
point 2
DAV:  11    -0.968287802550E+03    0.28329E-05   -0.74864E-06  4392   0.165E-02
   1 F= -.96828780E+03 E0= -.96828780E+03  d E =-.325276E-70
  in kB      -1.29503    -2.15031    -2.25109    -7.31959    -0.31861    -0.04280
  largest force 42.9 meV/Å
point 3
DAV:   8    -0.968288214422E+03   -0.79823E-06   -0.39935E-06  3832   0.187E-02
   1 F= -.96828821E+03 E0= -.96828821E+03  d E =-.254535E-60
  in kB      -1.44246    -2.25249    -2.57120    -7.43505    -0.38657    -0.01863
  largest force 13.6 meV/Å
point 4
DAV:  15    -0.968227249305E+03    0.28406E-05   -0.54067E-06  3888   0.191E-02
   1 F= -.96822725E+03 E0= -.96822725E+03  d E =-.858611E-66
  in kB      -2.08355    -3.23036    -6.41432    -8.09219    -1.56045     0.07476
  largest force 468.1 meV/Å
point 5
DAV:  15    -0.968287602866E+03    0.14467E-05   -0.28739E-06  3776   0.148E-02
   1 F= -.96828760E+03 E0= -.96828760E+03  d E =-.657594E-50
  in kB      -1.32085    -2.03880    -2.67616    -7.61795    -0.57680     0.00778
  largest force 62.2 meV/Å
point 6
DAV:  14    -0.968288210142E+03    0.20242E-07   -0.93884E-07  3488   0.728E-03
   1 F= -.96828821E+03 E0= -.96828821E+03  d E =-.198770E-44
  in kB      -1.37275    -2.15802    -2.60511    -7.50559    -0.46291     0.00115
  largest force 12.7 meV/Å
point 7
DAV:  14    -0.968288237614E+03   -0.51354E-07   -0.28067E-07  2992   0.368E-03
   1 F= -.96828824E+03 E0= -.96828824E+03  d E =-.316227E-41
  in kB      -1.37927    -2.13691    -2.53612    -7.49118    -0.44187    -0.00492
  largest force 8.7 meV/Å
point 8
DAV:  14    -0.968288245209E+03   -0.24585E-07   -0.25103E-07  2824   0.375E-03
   1 F= -.96828825E+03 E0= -.96828825E+03  d E =-.686568E-39
  in kB      -1.35574    -2.18262    -2.52505    -7.47441    -0.45144    -0.02153
  largest force 8.4 meV/Å
point 9
DAV:  14    -0.968288250045E+03   -0.23632E-07   -0.23301E-07  2696   0.389E-03
   1 F= -.96828825E+03 E0= -.96828825E+03  d E =-.441775E-37
  in kB      -1.34630    -2.13471    -2.51018    -7.46612    -0.45159    -0.01230
  largest force 6.1 meV/Å
point 10
DAV:  14    -0.968288254753E+03   -0.20831E-07   -0.17961E-07  2648   0.307E-03
   1 F= -.96828825E+03 E0= -.96828825E+03  d E =-.111054E-35
  in kB      -1.34055    -2.12463    -2.48588    -7.46401    -0.45444    -0.02310
  largest force 4.4 meV/Å
point 11
DAV:  14    -0.968288254833E+03   -0.13606E-08   -0.21686E-08  2624   0.111E-03
   1 F= -.96828825E+03 E0= -.96828825E+03  d E =-.131485E-34
  in kB      -1.34248    -2.12593    -2.48760    -7.46450    -0.45432    -0.02343
  largest force 4.6 meV/Å
```

The last point's cell, positions and forces are:

```
  volume of cell :      862.69
      direct lattice vectors                 reciprocal lattice vectors
    10.017368300  0.073890400  0.000229100     0.100079161 -0.034236550 -0.000266981
     3.300650400  9.648356400 -0.000436900    -0.000765157  0.103903854 -0.055160539
     1.653128600  4.762592100  8.948186200    -0.000002600  0.000005950  0.111751805

 POSITION                                       TOTAL-FORCE (eV/Angst)
 -----------------------------------------------------------------------------------
      4.38807      8.18352      7.95664         0.000023      0.001511      0.000194
      5.93207      6.04670      7.44849         0.000252      0.000824     -0.000207
      7.20944      8.73365      8.69922        -0.000033      0.000039      0.000025
      3.47650      5.77012      8.91788         0.000645      0.000365     -0.000129
      2.42766      3.67625      1.82135        -0.000088      0.000888      0.000835
      4.23033      1.48850      1.24755         0.000445     -0.000710      0.000175
      9.02693      8.58778      4.11225         0.000150      0.001192     -0.000471
     10.79834      6.39581      4.80043         0.000374     -0.000442      0.000278
     12.22993      8.85223      6.16768        -0.001097     -0.000198      0.000945
      8.54082      5.81182      5.98649        -0.000317      0.000068     -0.001064
      9.51173      8.07380      6.84792         0.000484      0.000140     -0.000489
     10.85466      5.94780      7.36710        -0.000797     -0.000538     -0.000636
      3.95821      8.34081      1.47429         0.000618      0.000327      0.000187
      5.79435      5.94826      1.40944        -0.000277     -0.000182     -0.001183
      6.65468      8.61202      2.65218        -0.000167      0.000296      0.000636
      3.30455      5.90122      3.31029         0.000140      0.000017     -0.000583
      4.22649      8.53560      4.53494         0.000079      0.000007      0.000941
      6.05779      6.14363      4.48115        -0.000631     -0.000065     -0.000174
     10.72591     13.28401      7.50126         0.000122      0.000315      0.000476
     12.25564     11.10888      7.95913        -0.000232     -0.000864     -0.000221
     11.50922      8.72578      0.04948        -0.001041     -0.001014      0.000943
      9.48934     10.47561      8.72764         0.000973      0.000245     -0.000683
      9.09844      8.21926      1.28591        -0.000490      0.000508     -0.000096
     10.93394      6.02596      1.85397        -0.000181     -0.001368      0.000588
      2.44526      3.37652      4.69751        -0.000867     -0.000104     -0.000347
      7.54472     10.85561      4.10076        -0.000083     -0.001026     -0.001144
      4.85006      3.85300      5.94615        -0.000643     -0.000465      0.000067
      4.50590     10.52155      6.16718         0.000224      0.000247     -0.000271
      5.72743     13.18552      7.45095        -0.000030     -0.000792      0.000258
      7.29077     11.07194      6.92294         0.000356     -0.001457     -0.000153
      7.44831      3.84630      1.54724        -0.000194      0.000097     -0.000082
      9.35287      1.49541      1.35861        -0.000079      0.000279      0.000288
     10.03720      3.81290      3.29455        -0.000299     -0.000165      0.000228
      9.98263     10.76211      2.66817         0.000151     -0.000032     -0.000005
      7.37579      3.43101      4.57856         0.000235     -0.000064     -0.000372
     12.59399     10.71861      4.40501         0.000145     -0.000005     -0.000004
      6.66803      4.86739      0.49437         0.000154     -0.000168      0.001317
      9.95086      6.68633      6.16889        -0.000211      0.000344      0.000582
      3.37414      9.62438      5.45511        -0.000106      0.000443     -0.001352
      1.67237      4.79245      2.96746        -0.000058     -0.000309     -0.001433
      8.30067      9.70501      2.96650        -0.000690      0.000011      0.001395
      4.96416      6.78634      8.79237        -0.001951     -0.002225      0.001693
     11.67899     12.48834      8.82380         0.001584      0.000847     -0.001537
      6.68289     12.45560      6.08063         0.003596      0.002856     -0.000286
      3.30585      9.63806      0.02132         0.000355      0.000053     -0.000895
      6.68348      4.81681      5.94241        -0.000309     -0.000310      0.000885
     11.71087      8.68186      8.79527        -0.000197     -0.000175     -0.000615
      8.31420      6.26687      8.92977        -0.000260     -0.000514     -0.000319
      6.75212      8.64711      6.06336        -0.000361     -0.000268      0.000547
      3.27025      6.26107      5.98631        -0.000074     -0.000038      0.000472
     11.50795      8.38234      3.02105         0.000378      0.000019      0.000124
      8.49228      6.17932      3.02550        -0.000366     -0.000117      0.000106
      8.33557     12.98497      8.90571         0.000009      0.000271     -0.000301
      4.94325     10.58424      8.81451         0.000329      0.000767     -0.000502
     10.04382      3.37611      5.99287         0.000187      0.000393      0.000448
      9.96709     10.56007      6.07398         0.000102      0.000637      0.000669
      4.89035      3.55108      3.00650         0.000370      0.000101     -0.000140
      5.10710     10.94548      2.94101        -0.000282     -0.000372      0.000159
      5.00067      7.24081      2.97890        -0.000092     -0.000051      0.000135
      8.36252      2.45576      2.97392         0.000025     -0.000067      0.000102
 -----------------------------------------------------------------------------------
    total drift:                               -0.010461      0.019139     -0.006941
```

Strain 6 reversed is ε₆ = −1.5%.

```
point 1
DAV:  10    -0.968259310683E+03    0.26632E-05   -0.53192E-06  4024   0.219E-02
   1 F= -.96825931E+03 E0= -.96825931E+03  d E =-.122804-132
  in kB      -1.14451    -4.45126    -3.53029    14.66728     0.26497    -0.06393
  largest force 329.0 meV/Å
point 2
DAV:  11    -0.968287692225E+03    0.90874E-06   -0.18699E-05  5600   0.167E-02
   1 F= -.96828769E+03 E0= -.96828769E+03  d E =-.785809E-91
  in kB      -3.10508    -2.89958    -2.43592     7.26857     0.50651    -0.02439
  largest force 34.1 meV/Å
point 3
DAV:  11    -0.968285105299E+03    0.81227E-06   -0.19664E-05  6224   0.212E-02
   1 F= -.96828511E+03 E0= -.96828511E+03  d E =-.282936E-70
  in kB      -3.15460    -3.61425    -2.79197     7.27103     0.33572     0.16060
  largest force 67.0 meV/Å
point 4
DAV:  14    -0.968288182259E+03   -0.28486E-05   -0.12599E-05  5112   0.183E-02
   1 F= -.96828818E+03 E0= -.96828818E+03  d E =-.618886E-56
  in kB      -3.34636    -3.42215    -2.64622     7.59235     0.45377    -0.05165
  largest force 7.9 meV/Å
point 5
DAV:  14    -0.968288203163E+03   -0.36613E-07   -0.28037E-07  3032   0.446E-03
   1 F= -.96828820E+03 E0= -.96828820E+03  d E =-.182281E-51
  in kB      -3.24382    -3.27901    -2.58436     7.50354     0.50708     0.00628
  largest force 8.8 meV/Å
point 6
DAV:  14    -0.968288241296E+03   -0.23283E-09   -0.23148E-07  2840   0.396E-03
   1 F= -.96828824E+03 E0= -.96828824E+03  d E =-.568977E-49
  in kB      -3.24557    -3.25516    -2.57906     7.44804     0.47656    -0.00578
  largest force 2.7 meV/Å
point 7
DAV:  14    -0.968288241352E+03   -0.23938E-08   -0.17041E-08  2784   0.101E-03
   1 F= -.96828824E+03 E0= -.96828824E+03  d E =-.767938E-47
  in kB      -3.24888    -3.25858    -2.58223     7.44840     0.47647    -0.00580
  largest force 3.3 meV/Å
```

The last point's cell, positions and forces are:

```
  volume of cell :      862.69
      direct lattice vectors                 reciprocal lattice vectors
    10.017386900 -0.076370200  0.000229100     0.099576843 -0.032739130 -0.000266981
     3.156288200  9.599929400 -0.000436900     0.000793402  0.103904066 -0.055160537
     1.581871600  4.738329500  8.948186200    -0.000002511  0.000005911  0.111751805

 POSITION                                       TOTAL-FORCE (eV/Angst)
 -----------------------------------------------------------------------------------
      4.31086      8.09472      7.92026         0.000287     -0.000135      0.000433
      5.87149      5.94254      7.46894        -0.000148      0.000162      0.000362
      7.08080      8.60660      8.70262        -0.000317      0.000121     -0.000423
      3.40921      5.70986      8.92609        -0.000718     -0.000548     -0.000026
      2.35715      3.65173      1.78913        -0.001314      0.000168      0.000222
      4.21507      1.45617      1.26470         0.000290     -0.000327     -0.000025
      8.87264      8.45107      4.12792         0.000304      0.000977     -0.000106
     10.71201      6.26851      4.80602        -0.000762     -0.000416      0.000543
     12.11104      8.65048      6.18061        -0.000006      0.000045      0.000367
      8.47615      5.66637      6.00381        -0.001384      0.000361     -0.001057
      9.41581      7.92668      6.87440         0.000638     -0.000067     -0.000293
     10.79569      5.81286      7.37612         0.002579      0.001835      0.000934
      3.82312      8.24779      1.44988         0.000694      0.000122     -0.000329
      5.73243      5.82833      1.44481         0.000624     -0.000084      0.000137
      6.51102      8.53144      2.63021         0.000345      0.000233      0.000724
      3.22851      5.83786      3.32581        -0.000422     -0.000250     -0.000831
      4.07465      8.51144      4.49487        -0.000604      0.000298     -0.000319
      5.97181      6.08611      4.50487        -0.000598      0.000167      0.000163
     10.49643     13.09614      7.48804        -0.000928     -0.000051     -0.001046
     12.06870     10.93575      7.93430        -0.000361      0.000098     -0.000291
     11.35071      8.57036      0.03335         0.000774     -0.000109      0.000990
      9.33457     10.35968      8.72168         0.000294     -0.000207      0.000079
      8.96719      8.05376      1.28443         0.000293      0.000261     -0.001029
     10.86533      5.85646      1.83828        -0.001479     -0.001512      0.000173
      2.39100      3.30842      4.68011        -0.000022      0.000240      0.000044
      7.39981     10.72782      4.12814         0.001026     -0.000132     -0.000464
      4.76988      3.79116      5.94075         0.000479      0.000454     -0.000049
      4.35625     10.48193      6.15818         0.000378      0.000086     -0.000054
      5.49794     13.11235      7.43504         0.000031     -0.000284     -0.000206
      7.08670     10.98786      6.95847        -0.000078     -0.000206     -0.000327
      7.41652      3.73033      1.52929         0.000576     -0.000563     -0.000590
      9.35104      1.33517      1.38139        -0.000013     -0.000487      0.000000
      9.97796      3.67370      3.30817         0.000096      0.000184      0.000500
      9.82789     10.59974      2.65972        -0.000370     -0.000426     -0.000805
      7.30377      3.34298      4.55531         0.000010      0.000508     -0.000234
     12.41115     10.53668      4.42342        -0.000398      0.000357      0.000703
      6.60555      4.76293      0.50377        -0.000651     -0.000155      0.000599
      9.87855      6.55019      6.18348         0.001209      0.000092      0.001501
      3.22708      9.58481      5.44466         0.000017     -0.000392     -0.000306
      1.60632      4.76547      2.93942         0.001420      0.000182     -0.000322
      8.15225      9.58137      2.99064        -0.000692     -0.000011     -0.000201
      4.89803      6.71975      8.79145        -0.000567      0.000551     -0.000850
     11.45558     12.29711      8.80863         0.000791     -0.000786      0.001258
      6.45852     12.34731      6.08496        -0.000835     -0.000292      0.000421
      3.16041      9.58625      0.02518        -0.001132     -0.000242     -0.000370
      6.60839      4.71773      5.94098         0.000651      0.000274      0.000773
     11.57966      8.49921      8.77902        -0.000441     -0.000192     -0.000215
      8.23097      6.13587      8.92799        -0.000068     -0.000161      0.000024
      6.61397      8.55038      6.07975         0.000085     -0.000005     -0.000145
      3.18823      6.21425      5.99411        -0.000063      0.000560      0.000450
     11.37726      8.22202      3.00738        -0.000225      0.000425      0.000203
      8.40709      6.03684      3.03988         0.000404     -0.000609     -0.000409
      8.12849     12.86282      8.89704         0.000136     -0.000250     -0.000399
      4.78955     10.51120      8.79811         0.000073     -0.000175      0.000200
      9.98352      3.23481      5.99717        -0.000198      0.000275     -0.000296
      9.81718     10.41370      6.08782         0.000419     -0.000067     -0.000028
      4.83343      3.48692      3.01701         0.000592     -0.000051      0.000044
      4.94933     10.86114      2.93159        -0.000732      0.000042      0.000018
      4.89281      7.16682      2.97822        -0.000161     -0.000003     -0.000058
      8.32737      2.33164      2.97442         0.000173      0.000118      0.000239
 -----------------------------------------------------------------------------------
    total drift:                               -0.033136     -0.016055      0.015286
```

### From the stresses to their changes

With a finite basis, VASP's normal stresses carry an offset, which its energies don't, and which falls as one over the volume. It can be read from any strain that changes the volume, provided that both its cells settled and stayed in the same state. Between the two signs, Simpson's rule gives the work per volume as (σ₊ + 4σ₀ + σ₋)·ε/3, and the excess of that over the rise in energy per volume, divided by the change in relative volume, is the offset.

| strain | work (MPa) | rise in energy (MPa) | change in relative volume | offset (GPa) |
| --- | --- | --- | --- | --- |
| 1 | 4.73 | -1.11 | 0.020 | 0.292 |
| 2 | 5.00 | -0.81 | 0.020 | 0.291 |
| 3 | 4.92 | -0.90 | 0.020 | 0.291 |

Their median, 0.291 GPa, times the unstrained volume over the cell's own, is taken off every normal stress from here on. The values span 0.002 GPa. That leaves the unstrained cell with a stress of -0.027 -0.017 -0.027 -0.014 -0.001 0.003 GPa.

Strain 1. Less the offset, the relaxed stress is 1.951 0.462 0.515 -0.007 0.019 -0.048 GPa, and the opposite strain's -2.167 -0.526 -0.590 -0.013 -0.015 0.072. Half their difference is 2.059 0.494 0.553 0.003 0.017 -0.060 GPa. From the first points, with the atoms clamped, it is 2.728 0.891 0.917 -0.008 0.002 0.078 GPa. The atoms relaxed away from where the strain put them. Taking half the difference between the two signs, the root mean square and the largest shift of each element are, in mÅ: O 14.4 and 21.4; Si 7.3 and 10.5; Ti 8.1 and 8.5; Ge 19.4 and 21.6; Zr 5.3 and 5.6; Ba 8.0 and 11.1; Pb 1.0 and 1.0.

Strain 2. Less the offset, the relaxed stress is 0.462 1.642 0.339 -0.023 0.009 -0.039 GPa, and the opposite strain's -0.542 -1.822 -0.401 0.002 -0.003 0.032. Half their difference is 0.502 1.732 0.370 -0.012 0.006 -0.035 GPa. From the first points, with the atoms clamped, it is 0.894 2.714 0.879 0.009 0.006 -0.128 GPa. The atoms relaxed away from where the strain put them. Taking half the difference between the two signs, the root mean square and the largest shift of each element are, in mÅ: O 19.3 and 35.2; Si 11.9 and 18.6; Ti 10.1 and 10.2; Ge 25.4 and 28.5; Zr 5.5 and 5.7; Ba 15.1 and 22.2; Pb 0.7 and 0.8.

Strain 3. Less the offset, the relaxed stress is 0.498 0.344 1.534 -0.054 0.035 -0.016 GPa, and the opposite strain's -0.606 -0.383 -1.695 0.021 -0.030 -0.011. Half their difference is 0.552 0.363 1.614 -0.038 0.032 -0.002 GPa. From the first points, with the atoms clamped, it is 0.919 0.878 2.557 -0.022 0.001 -0.068 GPa. The atoms relaxed away from where the strain put them. Taking half the difference between the two signs, the root mean square and the largest shift of each element are, in mÅ: O 17.2 and 30.7; Si 9.2 and 9.7; Ti 12.2 and 13.7; Ge 18.9 and 22.2; Zr 3.4 and 3.7; Ba 8.2 and 10.7; Pb 0.7 and 0.9.

Strain 4. Less the offset, the relaxed stress is -0.062 -0.062 -0.105 0.586 0.024 0.024 GPa, and the opposite strain's -0.064 -0.035 0.000 -0.640 -0.018 -0.055. Half their difference is 0.001 -0.014 -0.052 0.613 0.021 0.039 GPa. From the first points, with the atoms clamped, it is -0.011 0.014 -0.034 1.372 -0.102 0.012 GPa. The atoms relaxed away from where the strain put them. Taking half the difference between the two signs, the root mean square and the largest shift of each element are, in mÅ: O 33.8 and 59.9; Si 16.7 and 17.8; Ti 13.8 and 14.9; Ge 19.6 and 21.3; Zr 5.9 and 6.0; Ba 11.3 and 19.4; Pb 1.2 and 1.5.

Strain 5. Less the offset, the relaxed stress is -0.038 -0.032 -0.017 0.014 0.887 -0.009 GPa, and the opposite strain's -0.087 -0.038 -0.113 -0.025 -0.876 -0.009. Half their difference is 0.024 0.003 0.048 0.020 0.881 0.000 GPa. From the first points, with the atoms clamped, it is 0.006 0.012 0.004 -0.102 1.463 -0.008 GPa. The atoms relaxed away from where the strain put them. Taking half the difference between the two signs, the root mean square and the largest shift of each element are, in mÅ: O 16.0 and 23.3; Si 10.0 and 11.1; Ti 8.3 and 8.6; Ge 11.8 and 13.0; Zr 3.5 and 3.9; Ba 6.8 and 10.2; Pb 1.2 and 1.3.

Strain 6. Less the offset, the relaxed stress is -0.157 -0.078 -0.042 0.045 0.002 0.746 GPa, and the opposite strain's 0.034 0.035 -0.033 -0.048 0.001 -0.745. Half their difference is -0.095 -0.057 -0.005 0.047 0.001 0.746 GPa. From the first points, with the atoms clamped, it is 0.118 -0.192 -0.101 0.012 -0.008 1.461 GPa. The atoms relaxed away from where the strain put them. Taking half the difference between the two signs, the root mean square and the largest shift of each element are, in mÅ: O 18.4 and 31.2; Si 11.3 and 16.6; Ti 13.3 and 14.3; Ge 20.1 and 22.1; Zr 2.3 and 2.6; Ba 8.3 and 11.1; Pb 0.6 and 0.7.

### Checks

The energies give a second estimate of each strain's stiffness, ε·Cε/|ε|², which owes nothing to the stresses. It can be much noisier, since the number of plane waves changes in steps with the cell, and so is only a check against gross errors. The sag is the work done on a cell, by the trapezoid rule, less its rise in energy, as a mean over the two signs. It is near zero if the response is linear, and large if the atoms or electrons fell into another state.

| strain | stiffness from the stresses (GPa) | from the energies (GPa) | mean sag (meV/atom) | largest shift of an atom (mÅ) | largest stress that the fit misses (GPa) |
| --- | --- | --- | --- | --- | --- |
| 1 | 205.9 | 204.0 | 0.009 | 29.8 | 0.004 |
| 2 | 173.2 | 172.2 | 0.004 | 35.3 | 0.004 |
| 3 | 161.4 | 161.2 | 0.001 | 31.3 | 0.003 |
| 4 | 40.9 | 40.1 | 0.007 | 61.5 | 0.004 |
| 5 | 58.8 | 58.7 | 0.001 | 30.7 | 0.002 |
| 6 | 49.7 | 49.7 | 0.000 | 45.5 | 0.004 |

To test the k-mesh, strain 1's relaxed cells were calculated again on a 3×3×3 mesh, without relaxing further. Less the offset, the stress came out, in GPa, as:

```
strain 1          1.9516 0.4627 0.5154 -0.0074 0.0184 -0.0480
strain 1 reversed -2.1670 -0.5263 -0.5905 -0.0128 -0.0156 0.0722
```

Divided by the strain's smallest component, 1%, the change in half their difference moves a constant by at most 0.04 GPa.

To test the strain's size, strain 6 was repeated at half of it.

For ε₆ = 0.75%, the points were:

```
point 1
DAV:  10    -0.968303249350E+03    0.17081E-05   -0.32762E-06  3904   0.158E-02
   1 F= -.96830325E+03 E0= -.96830325E+03  d E =-.415074E-24
  in kB      -3.23186    -1.82184    -2.19511    -7.31119     0.08161     0.05369
  largest force 160.3 meV/Å
point 2
DAV:  11    -0.968310607305E+03    0.85419E-06   -0.32035E-06  3848   0.119E-02
   1 F= -.96831061E+03 E0= -.96831061E+03  d E =-.391637E-79
  in kB      -2.02225    -2.58025    -2.56197    -3.64540    -0.13741    -0.02284
  largest force 18.5 meV/Å
point 3
DAV:   7    -0.968310714394E+03    0.21046E-05   -0.16543E-05  5584   0.195E-02
   1 F= -.96831071E+03 E0= -.96831071E+03  d E =-.163759E-61
  in kB      -2.02617    -2.47180    -2.59535    -3.69136    -0.15173    -0.02497
  largest force 6.2 meV/Å
point 4
DAV:  16    -0.968231461578E+03    0.12996E-05   -0.28805E-05  6704   0.197E-02
   1 F= -.96823146E+03 E0= -.96823146E+03  d E =-.447673E-55
  in kB      -1.73784     0.01997    -3.39813    -4.37417    -0.55684    -0.52941
  largest force 335.6 meV/Å
point 5
DAV:  15    -0.968310576565E+03    0.91445E-06   -0.38277E-06  3872   0.152E-02
   1 F= -.96831058E+03 E0= -.96831058E+03  d E =-.485030E-41
  in kB      -1.96547    -2.33557    -2.63587    -3.76519    -0.25451    -0.01053
  largest force 29.4 meV/Å
point 6
DAV:  14    -0.968310703490E+03   -0.59386E-07   -0.57979E-07  3200   0.628E-03
   1 F= -.96831070E+03 E0= -.96831070E+03  d E =-.503425E-38
  in kB      -1.97696    -2.39303    -2.60048    -3.72421    -0.21398    -0.01211
  largest force 9.4 meV/Å
point 7
DAV:  14    -0.968310693971E+03   -0.19500E-07   -0.30819E-07  3032   0.480E-03
   1 F= -.96831069E+03 E0= -.96831069E+03  d E =-.412570E-36
  in kB      -1.94826    -2.45952    -2.66550    -3.68138    -0.25740     0.01471
  largest force 7.0 meV/Å
point 8
DAV:  14    -0.968310699305E+03   -0.15752E-07   -0.16081E-07  2776   0.341E-03
   1 F= -.96831070E+03 E0= -.96831070E+03  d E =-.535075E-35
  in kB      -1.92826    -2.46912    -2.64597    -3.66040    -0.25093     0.01804
  largest force 5.2 meV/Å
point 9
DAV:  14    -0.968310707996E+03   -0.35689E-07   -0.38695E-07  2936   0.496E-03
   1 F= -.96831071E+03 E0= -.96831071E+03  d E =-.253705E-34
  in kB      -1.90590    -2.39808    -2.52729    -3.64330    -0.22352    -0.00145
  largest force 5.7 meV/Å
point 10
DAV:  14    -0.968310708080E+03   -0.21319E-08   -0.21365E-08  2648   0.112E-03
   1 F= -.96831071E+03 E0= -.96831071E+03  d E =-.915145E-34
  in kB      -1.90799    -2.39981    -2.52900    -3.64290    -0.22368    -0.00149
  largest force 4.1 meV/Å
```

For ε₆ = −0.75%, the points were:

```
point 1
DAV:  10    -0.968303883190E+03    0.23732E-05   -0.64248E-06  4304   0.212E-02
   1 F= -.96830388E+03 E0= -.96830388E+03  d E =-.166455-136
  in kB      -2.06797    -3.75130    -3.21408     7.29870     0.20140    -0.02549
  largest force 162.8 meV/Å
point 2
DAV:  12    -0.968310931927E+03   -0.14630E-05   -0.13339E-05  5208   0.133E-02
   1 F= -.96831093E+03 E0= -.96831093E+03  d E =-.140926E-81
  in kB      -2.86966    -2.88659    -2.61123     3.64932     0.25877    -0.00535
  largest force 15.2 meV/Å
point 3
DAV:  14    -0.968310074166E+03    0.15085E-06   -0.98015E-06  4648   0.190E-02
   1 F= -.96831007E+03 E0= -.96831007E+03  d E =-.999105E-63
  in kB      -2.95806    -3.29493    -2.76281     3.73775     0.19331     0.09609
  largest force 32.4 meV/Å
point 4
DAV:  12    -0.968310960489E+03    0.69034E-06   -0.14351E-06  3584   0.108E-02
   1 F= -.96831096E+03 E0= -.96831096E+03  d E =-.145896E-53
  in kB      -2.87118    -3.02392    -2.54676     3.92133     0.26150     0.00893
  largest force 9.7 meV/Å
point 5
DAV:  14    -0.968311003659E+03   -0.44856E-07   -0.30129E-07  3008   0.473E-03
   1 F= -.96831100E+03 E0= -.96831100E+03  d E =-.115559E-46
  in kB      -3.01351    -3.09262    -2.63810     3.81580     0.25800    -0.02143
  largest force 5.2 meV/Å
point 6
DAV:  14    -0.968311016616E+03   -0.50335E-07   -0.44242E-07  2872   0.448E-03
   1 F= -.96831102E+03 E0= -.96831102E+03  d E =-.431206E-42
  in kB      -3.00914    -3.10449    -2.72198     3.69115     0.28056     0.00897
  largest force 4.3 meV/Å
point 7
DAV:  14    -0.968311017904E+03   -0.69958E-07   -0.51103E-07  2880   0.485E-03
   1 F= -.96831102E+03 E0= -.96831102E+03  d E =-.306488E-40
  in kB      -2.98854    -3.08278    -2.68839     3.74734     0.24800    -0.00466
  largest force 5.8 meV/Å
point 8
DAV:  14    -0.968311005770E+03   -0.24345E-07   -0.25795E-07  3000   0.406E-03
   1 F= -.96831101E+03 E0= -.96831101E+03  d E =-.857788E-39
  in kB      -3.01755    -3.08223    -2.63931     3.78589     0.30119    -0.00899
  largest force 3.5 meV/Å
point 9
DAV:  14    -0.968311023852E+03   -0.19420E-07   -0.26685E-07  2808   0.411E-03
   1 F= -.96831102E+03 E0= -.96831102E+03  d E =-.102856E-37
  in kB      -3.00536    -3.10346    -2.70364     3.71357     0.27530    -0.00517
  largest force 2.9 meV/Å
point 10
DAV:  14    -0.968311023977E+03   -0.27794E-08   -0.21078E-08  2624   0.115E-03
   1 F= -.96831102E+03 E0= -.96831102E+03  d E =-.506009E-37
  in kB      -3.00157    -3.10092    -2.70099     3.71364     0.27479    -0.00494
  largest force 1.1 meV/Å
```

Less the offset, the relaxed stress is -0.100 -0.051 -0.038 0.022 0.000 0.364 GPa, and the opposite strain's 0.009 0.019 -0.021 -0.027 0.000 -0.371. Half their difference is -0.055 -0.035 -0.009 0.025 0.000 0.368 GPa. Doubled, that is -0.109 -0.070 -0.017 0.050 0.000 0.736 GPa, against the whole strain's -0.095 -0.057 -0.005 0.047 0.001 0.746. The difference has a part of 0.0133 GPa that is common to the three normal stresses, and at most 0.0100 GPa besides. The first is read as noise in the pressure, which any strain would have, and over a normal strain of 1% it is 1.33 GPa in a constant. The second holds noise as well as any curvature, and over the whole strain's smallest component, 1.5%, it is 0.67 GPa.

### The tensor

A least-squares fit of a tensor with the crystal's symmetry to all these stresses has 15 to spare. It leaves at most 0.38 GPa unexplained in a constant, and a standard deviation of 0.26 GPa. With the atoms relaxed it is, in GPa:

```
   205.9     49.8     55.2      0.1      1.6     -6.2
    49.8    173.2     36.7     -1.0      0.3     -3.7
    55.2     36.7    161.4     -3.6      3.2     -0.3
     0.1     -1.0     -3.6     40.9      1.4      2.9
     1.6      0.3      3.2      1.4     58.8      0.0
    -6.2     -3.7     -0.3      2.9      0.0     49.7
```

With the atoms clamped it is:

```
   272.8     89.2     91.8     -0.8      0.4      7.9
    89.2    271.4     87.9      0.9      0.8    -12.8
    91.8     87.9    255.7     -2.2      0.2     -6.7
    -0.8      0.9     -2.2     91.5     -6.8      0.8
     0.4      0.8      0.2     -6.8     97.5     -0.5
     7.9    -12.8     -6.7      0.8     -0.5     97.4
```

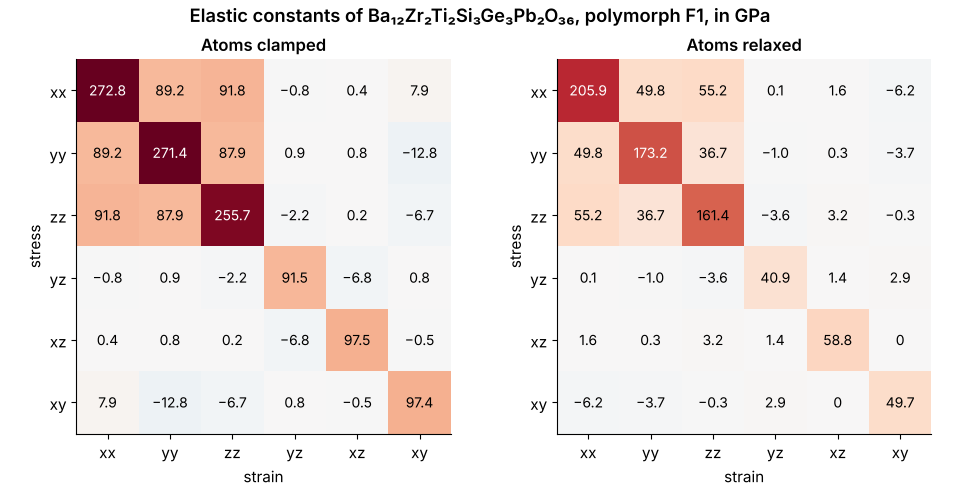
The elastic constants of polymorph F1 in GPa, with the atoms carried along by the strain (left) and after they relax (right). The atoms' own relaxation lowers the six diagonal constants by 25 to 55%.

The error bar of a constant is taken as the root of the summed squares of the fit's scatter, the change with the mesh and the change with the size of the strain, which is √(0.26² + 0.04² + 0.67²) = 0.71 GPa. A constant with an index of 1, 2 or 3 also has the noise in the pressure, which makes √(0.71² + 1.33²) = 1.51 GPa. It covers those alone, as far as the runs here test them. It leaves out the cutoff, the Fourier grids, the limit on forces, the stress left in the unstrained cell, the functional's error and the effect of temperature.

A crystal is mechanically stable if every strain costs energy, which needs all six eigenvalues to be positive in Kelvin's form, where each shear's row and column is multiplied by √2. They are 79.2, 100.1, 116.8, 125.6, 137.7 and 279.9 GPa. It is mechanically stable, since the tensor's least eigenvalue is 79.2 GPa, for a strain in the proportions ε₃ = 0.08, ε₄ = 1, ε₅ = −0.08, ε₆ = −0.31. This tests uniform strains only. The atoms relax within each strained cell's own size and symmetry, so an unstable vibration need not show.

### A polycrystal's moduli

The compliance is the tensor's inverse. In 1/TPa it is:

```
    5.62    -1.26    -1.64    -0.23    -0.06     0.62
   -1.26     6.36    -1.01     0.05     0.05     0.31
   -1.64    -1.01     7.01     0.62    -0.35    -0.28
   -0.23     0.05     0.62    24.64    -0.60    -1.44
   -0.06     0.05    -0.35    -0.60    17.05     0.02
    0.62     0.31    -0.28    -1.44     0.02    20.30
```

Voigt's bound gives every grain the same strain. With A = C₁₁ + C₂₂ + C₃₃ = 540.6, B = C₁₂ + C₁₃ + C₂₃ = 141.7 and D = C₄₄ + C₅₅ + C₆₆ = 149.4 GPa, the bulk modulus is (A + 2B)/9 = 91.6 GPa and the shear modulus (A − B + 3D)/15 = 56.5 GPa. Reuss's bound gives every grain the same stress. The same sums of the compliance are A′ = 18.98, B′ = -3.91 and D′ = 61.99 per TPa, so the bulk modulus is 1/(A′ + 2B′) = 89.6 GPa and the shear modulus 15/(4A′ − 4B′ + 3D′) = 54.0 GPa.

Hill's means of the two bounds are K = 90.6 GPa and G = 55.3 GPa. Young's modulus is then 9KG/(3K + G) = 137.8 GPa, and Poisson's ratio (3K − 2G)/(6K + 2G) = 0.247. The universal index of anisotropy comes from the ratios of the bounds, as 5 × 56.461/54.049 + 91.553/89.597 − 6 = 0.24, where an isotropic solid has 0.

Pugh's ratio K/G is 1.64. The larger it is, the more easily the crystal shears for its resistance to compression.

### How it depends on direction

Written with four indices, C_ijkl is the entry of Voigt's matrix, and S_ijkl is that of the compliance above, halved for each of its two pairs of indices that is a shear. Along a unit vector n, Young's modulus is 1/(S_ijkl n_i n_j n_k n_l), and the linear compressibility, by which a pressure shortens that direction, is S_ijkk n_i n_j. The shear modulus and Poisson's ratio also depend on a second direction at right angles, so the table has their ranges. The squares of the three sound speeds are the eigenvalues of C_ijkl n_j n_l over the density. The directions are those of the conventional cell.

| direction | Young's modulus (GPa) | linear compressibility (1/TPa) | shear modulus (GPa) | Poisson's ratio | sound speeds (km/s) |
| --- | --- | --- | --- | --- | --- |
| [1 0 0] | 178.0 | 2.72 | 49.3 to 58.6 | 0.22 to 0.30 | 2.83, 3.08, 5.77 |
| [0 1 0] | 142.6 | 4.14 | 42.0 to 55.0 | 0.16 to 0.25 | 2.63, 3.00, 5.16 |
| [0 0 1] | 117.1 | 4.43 | 53.7 to 57.1 | 0.17 to 0.31 | 2.97, 3.06, 4.88 |
| [1 1 0] | 130.3 | 3.50 | 52.4 to 67.3 | 0.19 to 0.35 | 2.95, 3.28, 5.21 |
| [1 −1 0] | 142.6 | 3.33 | 44.1 to 66.9 | 0.15 to 0.37 | 2.71, 3.32, 5.31 |
| [1 0 1] | 146.8 | 3.48 | 53.4 to 57.9 | 0.23 to 0.26 | 2.95, 3.10, 5.38 |
| [1 0 −1] | 126.5 | 3.76 | 50.0 to 61.8 | 0.22 to 0.31 | 2.88, 3.16, 5.16 |
| [0 1 1] | 121.3 | 4.33 | 45.8 to 64.0 | 0.15 to 0.33 | 2.74, 3.22, 4.93 |
| [0 1 −1] | 123.2 | 4.17 | 52.3 to 56.4 | 0.18 to 0.31 | 2.98, 3.03, 4.95 |
| [1 1 1] | 129.4 | 3.83 | 49.2 to 66.6 | 0.19 to 0.32 | 2.89, 3.29, 5.10 |
| [1 1 −1] | 137.7 | 3.63 | 48.1 to 61.0 | 0.24 to 0.26 | 2.82, 3.15, 5.26 |
| [1 −1 1] | 140.9 | 3.25 | 55.1 to 62.2 | 0.22 to 0.32 | 3.02, 3.18, 5.34 |
| [1 −1 −1] | 113.7 | 4.12 | 54.2 to 59.3 | 0.19 to 0.35 | 2.96, 3.13, 4.93 |

Over all directions, given as Cartesian unit vectors, Young's modulus runs from 104.8 GPa along (-0.19, 0.65, 0.73) to 179.8 GPa along (1.00, -0.09, 0.02), and the linear compressibility runs from 2.62 per TPa along (0.96, -0.23, 0.13) to 4.48 per TPa along (0.00, 0.49, 0.87). The shear modulus runs from 39.8 to 69.2 GPa, and Poisson's ratio from 0.14 to 0.40.

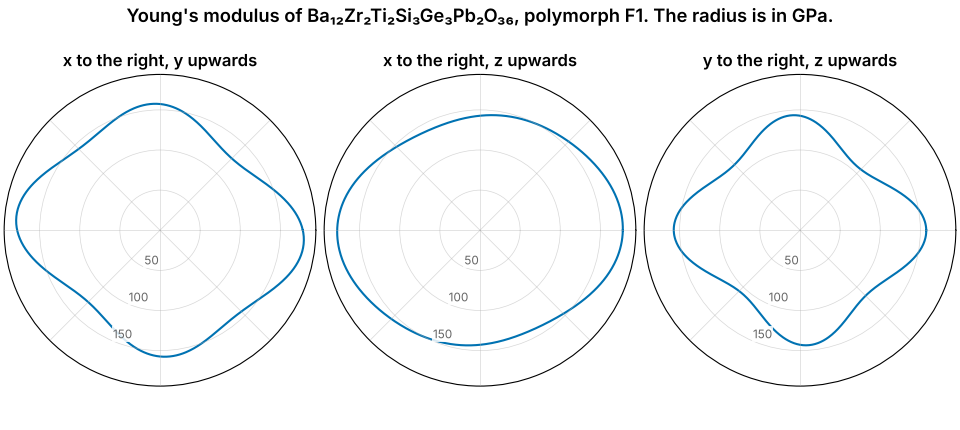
Young's modulus of polymorph F1 along each direction in the three Cartesian planes. An isotropic solid would give three equal circles. Over all directions, in these planes or not, it runs from 104.8 to 179.8 GPa.

### Sound and the Debye temperature

With the standard atomic masses, the cell's 3218.61 u in 862.74 Å³ make a density ρ of 6.195 g/cm³. In a polycrystal the longitudinal speed is √((K + 4G/3)/ρ) = 5.149 km/s and the transverse √(G/ρ) = 2.987 km/s. With these as v_l and v_t, Debye's mean speed is v = [(2/v_t³ + 1/v_l³)/3]^(−1/3) = 3.314 km/s. Averaging the single crystal's own 1/v³ over directions gives 3.299 km/s instead. With 60 atoms in the cell, Debye's wave number is k_D = (6π² N/V)^(1/3) = 1.6029 per Å, and the Debye temperature is ħ k_D v/k_B = 406 K. It governs the lattice's heat capacity at low temperatures, and ignores the optical branches.

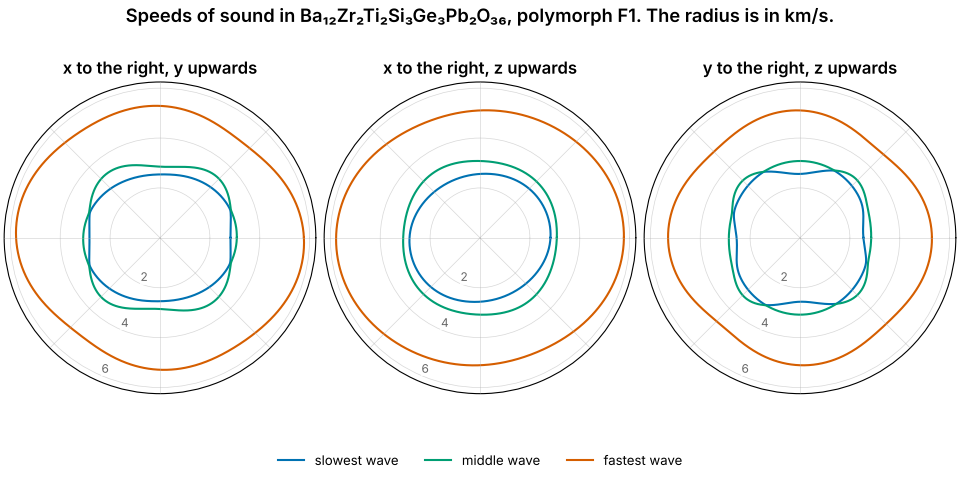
The phase speeds of the three sound waves of polymorph F1 along each direction in the three Cartesian planes. In these planes the slowest falls to 2.54 km/s, and the fastest reaches 5.78 km/s.

For error bars, the working above was repeated on 1,000 tensors. In each, every independent constant was shifted by a Gaussian draw with a standard deviation of 0.71 GPa. The noise in the pressure, 1.33 GPa, was drawn once for all the constants whose indices are both at most 3, and separately for each that has one such index. Half the range that holds the middle 68% of the results gives K = 90.6 ± 1.4 GPa, G = 55.3 ± 0.3 GPa, a Young's modulus of 137.8 ± 0.8 GPa, a Poisson's ratio of 0.247 ± 0.003, a longitudinal speed of 5.15 ± 0.02 km/s, a transverse speed of 2.99 ± 0.01 km/s and a Debye temperature of 406 ± 1 K. These leave out the uncertainty of Hill's mean itself, which the bounds put within ±1.0 GPa for K and ±1.2 GPa for G.

### Films

A film that is held to a substrate has an equal strain e in its plane and no stress on its faces. Its energy per volume is M e², where M is the plane's biaxial modulus, and its strain along the normal is proportional to e. The tensor gives these for the low-index planes:

| plane | biaxial modulus (GPa) | normal strain over e | energy at a misfit of 2% (meV/atom) |
| --- | --- | --- | --- |
| (1 0 0) | 171.0 | -0.55 | 6.1 |
| (0 1 0) | 189.1 | -0.70 | 6.8 |
| (0 0 1) | 213.2 | -0.57 | 7.7 |
| (1 1 0) | 171.7 | -0.73 | 6.2 |
| (1 0 1) | 178.4 | -0.60 | 6.4 |
| (1 0 −1) | 182.8 | -0.66 | 6.6 |
| (1 −1 0) | 168.6 | -0.67 | 6.1 |
| (0 1 1) | 192.2 | -0.73 | 6.9 |
| (0 1 −1) | 186.0 | -0.74 | 6.7 |
| (1 1 1) | 176.7 | -0.67 | 6.3 |
| (1 1 −1) | 190.8 | -0.68 | 6.9 |
| (1 −1 1) | 170.0 | -0.73 | 6.1 |
| (1 −1 −1) | 170.8 | -0.71 | 6.1 |

### How far to trust it

These are the constants of a perfect crystal at 0 K without vibrations. Warming usually softens a crystal, and pores soften a polycrystal much more. No error bar here covers the functional's own error. The cell has no centre of inversion, so a strain may polarise it. These constants are at zero electric field, and the sound speeds leave out the stiffening that such a polarisation would bring.

## Compression and biaxial strain of Ba12Zr2Ti2Si3Ge3Pb2O36, polymorph F1

The elastic constants hold for small strains. These calculations go further, to see how the crystal stiffens under pressure, which of its bonds give way, and what it would cost to hold it to a substrate. They also follow its gap.

The values are for this polymorph's structure F1-1.

### The set-up

The settings and the unstrained structure are those of the elastic constants: VASP with plane waves up to 600 eV and r²SCAN+rVV10, in a cell of 60 atoms with a 2×2×2 k-mesh. There is no spin polarisation or spin–orbit coupling. Normal stresses first have the finite basis's offset taken off, which the strained cells put at 0.291 GPa, with tension positive, times the unstrained volume over the cell's own. The unstrained cell keeps a stress of -0.027 -0.017 -0.027 -0.014 -0.001 0.003 GPa, with tension positive and in the order xx, yy, zz, yz, xz, xy. All pressures, stresses and energies here are counted from the unstrained cell's. A gap is the least over the k-mesh and the two k-points at which an earlier k-mesh had its band edges, so an edge that moved elsewhere, or to another k-point that was equivalent before the strain, would be missed. The k-points are in the calculated cell's reciprocal vectors. A relaxation starts from a guess in the open learned potential PET-OMat, as far as that stays near the start, and DFT takes it to forces under 10 meV/Å, or 20 after eight points. One that doesn't get there may end by repeating its best geometry. For each point the listings have VASP's last cycle, its energy in eV and its stress, and then the largest force. The stress is in kbar, in the order xx, yy, zz, xy, yz, zx, and is positive in compression, so a tenth of the mean of the first three is a pressure in GPa. The unstrained cell's last point was:

```
DAV:  14    -0.968318357745E+03   -0.16516E-08   -0.15334E-08  2744   0.100E-03
   1 F= -.96831836E+03 E0= -.96831836E+03  d E =-.104250E-34
  in kB      -2.63582    -2.74356    -2.63854    -0.02688     0.14035     0.01348
```

The levels, in eV, are:

```
on the mesh  k = 0.0000 0.0000 0.5000  highest filled 4.3147  lowest empty 7.0543
on the mesh  k = 0.0000 0.0000 0.0000  highest filled 4.3035  lowest empty 7.0075
at an edge   k = -0.3333 -0.3333 0.3333  highest filled 4.3165  lowest empty 7.1130
at an edge   k = 0.0000 0.0000 0.0000  highest filled 4.3034  lowest empty 7.0075
```

The gap is 7.0075 − 4.3165 = 2.6910 eV.

### Under pressure

At each pressure the cell and the atoms relax to the least enthalpy, E + PV. The cell keeps its atoms and whatever symmetry it has, so a transition that needs a larger or less symmetric one would not show. Space groups are those found within 0.01 Å.

At a target of 1.50 GPa the points were:

```
point 1
DAV:  10    -0.968126836884E+03    0.22370E-05   -0.59218E-06  4136   0.226E-02
   1 F= -.96812684E+03 E0= -.96812684E+03  d E =-.925951E-27
  in kB      11.36078    11.43588    11.52856    -0.46855     0.37279    -0.16495
  largest force 141.7 meV/Å
point 2
DAV:  15    -0.968190670623E+03    0.19437E-05   -0.42871E-06  4128   0.178E-02
   1 F= -.96819067E+03 E0= -.96819067E+03  d E =-.538444-103
  in kB      11.78159    11.51906    11.72115     0.03899    -0.08736    -0.07771
  largest force 95.5 meV/Å
point 3
DAV:  15    -0.968224365418E+03    0.21441E-05   -0.35954E-06  3896   0.192E-02
   1 F= -.96822437E+03 E0= -.96822437E+03  d E =-.946318-101
  in kB      11.65137    10.75451    10.64152     1.38892    -0.75122     0.23792
  largest force 133.6 meV/Å
point 4
DAV:  13    -0.968237878928E+03    0.22111E-05   -0.42933E-06  4088   0.217E-02
   1 F= -.96823788E+03 E0= -.96823788E+03  d E =-.294815E-91
  in kB      13.16389    11.68205    11.63578     1.18657    -0.04701     0.37060
  largest force 87.8 meV/Å
point 5
DAV:  12    -0.968250542379E+03    0.11707E-05   -0.24631E-05  6456   0.212E-02
   1 F= -.96825054E+03 E0= -.96825054E+03  d E =-.382183E-83
  in kB      12.78388    12.20005    12.33940     0.40708     0.33699     0.02421
  largest force 57.2 meV/Å
point 6
DAV:  11    -0.968254645828E+03   -0.44053E-06   -0.23453E-05  6432   0.172E-02
   1 F= -.96825465E+03 E0= -.96825465E+03  d E =-.202333E-73
  in kB      12.15190    12.39593    12.61742    -0.31355     0.23284    -0.10101
  largest force 53.8 meV/Å
point 7
DAV:  10    -0.968253547524E+03    0.42902E-06   -0.21620E-05  6584   0.207E-02
   1 F= -.96825355E+03 E0= -.96825355E+03  d E =-.158932E-70
  in kB      12.26342    12.08911    12.29008    -0.05931     0.13567    -0.01072
  largest force 48.8 meV/Å
point 8
DAV:   8    -0.968251910526E+03    0.12335E-05   -0.44333E-06  4064   0.140E-02
   1 F= -.96825191E+03 E0= -.96825191E+03  d E =-.257368E-69
  in kB      12.38266    12.07281    12.12457     0.07834     0.16578    -0.02100
  largest force 22.8 meV/Å
point 9
DAV:   8    -0.968253153630E+03    0.18280E-05   -0.47319E-06  4104   0.135E-02
   1 F= -.96825315E+03 E0= -.96825315E+03  d E =-.579968E-67
  in kB      12.31908    12.16019    12.27473     0.01170     0.12910     0.01751
  largest force 18.6 meV/Å
```

The last point's cell, positions and forces are:

```
  volume of cell :      848.95
      direct lattice vectors                 reciprocal lattice vectors
     9.977797249 -0.004195624  0.002815318     0.100208456 -0.033653856 -0.000304523
     3.212961073  9.567004266 -0.002362291     0.000059592  0.104492216 -0.055478777
     1.612070442  4.719683601  8.891080375    -0.000031715  0.000038419  0.112457627

 POSITION                                       TOTAL-FORCE (eV/Angst)
 -----------------------------------------------------------------------------------
      4.33701      8.09833      7.86228         0.002482     -0.005257      0.001356
      5.87303      5.94678      7.42735        -0.002610     -0.000432     -0.001731
      7.10890      8.60305      8.65071         0.003459      0.000065      0.001283
      3.42388      5.72114      8.87640        -0.002315      0.002183      0.000103
      2.38479      3.63520      1.76400        -0.000360      0.001088      0.001495
      4.20626      1.46088      1.26693         0.000575     -0.001250     -0.001861
      8.90713      8.46240      4.11284         0.000733      0.001406     -0.001851
     10.71364      6.29257      4.76190        -0.000953     -0.002166      0.003005
     12.11631      8.68144      6.13667        -0.002501      0.002050     -0.000884
      8.46845      5.71873      5.95346        -0.000756     -0.001743     -0.000349
      9.42649      7.96474      6.83424        -0.001212     -0.001468     -0.001826
     10.78089      5.84487      7.32373        -0.001511     -0.001773      0.001785
      3.87941      8.23962      1.44795        -0.000353      0.005164      0.000719
      5.74502      5.85421      1.41791         0.005541     -0.010237     -0.007308
      6.55419      8.52763      2.63391         0.001059     -0.002775     -0.000655
      3.24833      5.83146      3.28316         0.000325      0.002210     -0.000727
      4.12959      8.47415      4.48145         0.011710     -0.014402      0.000641
      5.98055      6.07735      4.46877        -0.000701     -0.002214     -0.001484
     10.57412     13.09926      7.44937         0.000405      0.003919      0.001599
     12.11863     10.93578      7.87440         0.000243      0.001394     -0.000569
     11.38680      8.57452      0.04473         0.001523      0.002826      0.001048
      9.38686     10.36313      8.66891        -0.008885     -0.004530      0.009239
      8.99240      8.09055      1.28689         0.002261      0.001544     -0.002303
     10.85122      5.91030      1.81005         0.000335     -0.000253      0.000938
      2.40703      3.32764      4.64329         0.000037     -0.000310      0.001436
      7.43257     10.73831      4.12244         0.001924     -0.003794     -0.002384
      4.79757      3.77486      5.89529         0.001891     -0.001012      0.001248
      4.42644     10.44834      6.11604         0.002753      0.008602      0.007066
      5.59583     13.07099      7.37971        -0.000765      0.005112      0.002195
      7.15918     10.94897      6.92358        -0.002542      0.005995     -0.003420
      7.41298      3.75828      1.51921        -0.010391      0.009044     -0.001344
      9.30785      1.39280      1.36913        -0.001887     -0.001641      0.002223
      9.97209      3.72143      3.27067        -0.002563     -0.002238      0.001057
      9.85563     10.61590      2.66236         0.003542      0.001690     -0.002746
      7.31613      3.37234      4.53374         0.001602     -0.001643      0.001448
     12.44328     10.56904      4.40110        -0.004791      0.003306     -0.012210
      6.61363      4.78466      0.48579         0.004441      0.000215      0.007115
      9.87555      6.59204      6.13277         0.001218      0.001078     -0.000675
      3.28625      9.54707      5.42477        -0.005555      0.002101      0.005290
      1.63255      4.75022      2.91901         0.002180      0.000791     -0.005011
      8.18541      9.59009      2.97371        -0.003285      0.001424      0.005135
      4.91110      6.73240      8.75178        -0.001677      0.005989      0.001278
     11.52017     12.28612      8.77084        -0.003355     -0.002719      0.003950
      6.54461     12.29539      6.02278         0.000707     -0.008941     -0.001958
      3.21923      9.55024      0.01491         0.001425      0.000025     -0.002302
      6.61856      4.73448      5.91151        -0.000502     -0.001649     -0.001639
     11.59792      8.52047      8.73406         0.005350     -0.000838     -0.002361
      8.24104      6.14190      8.87658         0.000034     -0.002270      0.000037
      6.65767      8.53295      6.03223        -0.002167      0.000501      0.000887
      3.22149      6.18223      5.95319         0.000203      0.001523     -0.000443
     11.39714      8.25574      2.99950         0.003627      0.001571      0.002786
      8.40907      6.06644      3.01074         0.000875      0.003149      0.001208
      8.19491     12.85676      8.83957         0.001567      0.003171     -0.001533
      4.84859     10.49321      8.75215        -0.002496     -0.000013     -0.003284
      9.97341      3.29353      5.96113         0.000565     -0.000231     -0.000909
      9.85330     10.43610      6.03766         0.000856     -0.000915      0.000290
      4.84826      3.50355      2.98790        -0.002229      0.001037      0.001203
      4.99757     10.83549      2.92036        -0.001853      0.000472     -0.000429
      4.92565      7.16042      2.95932         0.002867     -0.004574     -0.002000
      8.31260      2.37655      2.95763        -0.000101      0.000645     -0.002868
 -----------------------------------------------------------------------------------
    total drift:                               -0.017433     -0.032558     -0.014359
```

The levels, in eV, are:

```
on the mesh  k = 0.0000 0.0000 0.5000  highest filled 4.4722  lowest empty 7.3257
on the mesh  k = 0.0000 0.0000 0.0000  highest filled 4.4613  lowest empty 7.2810
at an edge   k = -0.3333 -0.3333 0.3333  highest filled 4.4762  lowest empty 7.3788
at an edge   k = 0.0000 0.0000 0.0000  highest filled 4.4613  lowest empty 7.2810
```

The gap is 7.2810 − 4.4762 = 2.8048 eV.

At a target of 4.00 GPa the points were:

```
point 1
DAV:  10    -0.967798118989E+03    0.17292E-05   -0.45198E-06  4040   0.195E-02
   1 F= -.96779812E+03 E0= -.96779812E+03  d E =-.179005E-28
  in kB      34.77949    34.71632    34.79973    -0.42819     0.29412    -0.18099
  largest force 123.2 meV/Å
point 2
DAV:  13    -0.967810566265E+03   -0.14498E-05   -0.10672E-05  5016   0.218E-02
   1 F= -.96781057E+03 E0= -.96781057E+03  d E =-.106642E-19
  in kB      36.90799    36.44905    36.46186     0.22902    -0.32172     0.01086
  largest force 103.8 meV/Å
point 3
DAV:  15    -0.967830169805E+03    0.22767E-05   -0.30714E-06  3888   0.160E-02
   1 F= -.96783017E+03 E0= -.96783017E+03  d E =-.106031E-12
  in kB      37.03449    35.79174    35.80563     1.47347    -0.61783     0.18316
  largest force 139.8 meV/Å
point 4
DAV:  12    -0.967844220416E+03    0.77821E-06   -0.21613E-06  3856   0.137E-02
   1 F= -.96784422E+03 E0= -.96784422E+03  d E =-.840964-132
  in kB      38.10016    37.08839    37.22813     0.69159    -0.02581     0.22912
  largest force 48.1 meV/Å
point 5
DAV:  11    -0.967866057323E+03    0.22681E-05   -0.18846E-05  5912   0.211E-02
   1 F= -.96786606E+03 E0= -.96786606E+03  d E =-.262498-120
  in kB      37.31127    37.35924    37.45824     0.07958     0.19410     0.06815
  largest force 48.7 meV/Å
point 6
DAV:  12    -0.967882175866E+03   -0.63235E-06   -0.63298E-06  4480   0.164E-02
   1 F= -.96788218E+03 E0= -.96788218E+03  d E =-.360744-117
  in kB      36.70039    36.98855    37.03268    -0.08124     0.24583    -0.14777
  largest force 54.8 meV/Å
point 7
DAV:  10    -0.967875603920E+03   -0.21875E-06   -0.67610E-06  4288   0.138E-02
   1 F= -.96787560E+03 E0= -.96787560E+03  d E =-.586674-114
  in kB      36.97252    36.98516    37.07734    -0.19517     0.19345    -0.07704
  largest force 36.4 meV/Å
point 8
DAV:   7    -0.967873471676E+03    0.11428E-05   -0.14540E-05  5560   0.200E-02
   1 F= -.96787347E+03 E0= -.96787347E+03  d E =-.364614-112
  in kB      37.29565    37.05388    37.23990    -0.01748     0.15121     0.03353
  largest force 7.3 meV/Å
```

The last point's cell, positions and forces are:

```
  volume of cell :      826.96
      direct lattice vectors                 reciprocal lattice vectors
     9.916730804 -0.000768553  0.012499279     0.100837616 -0.034017801 -0.000450772
     3.196678227  9.475934961 -0.011229543     0.000078662  0.105437672 -0.055925875
     1.612581330  4.663573598  8.794555104    -0.000143215  0.000182979  0.113635949

 POSITION                                       TOTAL-FORCE (eV/Angst)
 -----------------------------------------------------------------------------------
      4.32931      8.03664      7.72895        -0.001261      0.001298     -0.000826
      5.82252      5.86895      7.37899         0.000722      0.000379      0.000428
      7.06394      8.48684      8.57205         0.002334      0.001121      0.001530
      1.78004      1.04223      0.00474         0.000245     -0.002650      0.000228
      2.39100      3.58345      1.68529        -0.000744      0.000964      0.000788
      4.17483      1.43756      1.28723         0.000437     -0.000838      0.001284
      8.85317      8.38124      4.10064        -0.000802      0.000542     -0.001069
     10.65167      6.22800      4.69510         0.000496     -0.000773     -0.000616
     12.03927      8.57071      6.06993         0.003731      0.001007     -0.002102
      8.40673      5.69569      5.88668         0.002008      0.000080     -0.000062
      9.37725      7.91158      6.79042         0.000545      0.000329      0.000610
     10.71216      5.78658      7.24623         0.000438     -0.000746     -0.001096
      3.88354      8.16054      1.41781         0.000596     -0.000607      0.001703
      5.72529      5.79581      1.40604         0.000336     -0.000823     -0.003652
      6.52451      8.45227      2.62508        -0.000715     -0.001115     -0.000571
      3.22271      5.77417      3.21566         0.000102      0.000811      0.000094
      4.11156      8.38826      4.42892        -0.002730      0.003171      0.002297
      5.92707      6.00895      4.42861        -0.001037      0.002368     -0.003196
     10.53986     12.96458      7.37664        -0.000492     -0.001419      0.001303
     12.06009     10.79721      7.75192        -0.000237     -0.000730     -0.001212
     11.33870      8.45256      0.04771        -0.000742     -0.000175     -0.000127
      9.36122     10.27619      8.57952        -0.003296     -0.000960      0.001434
      8.94500      8.03060      1.29160        -0.000952      0.000384      0.000839
     10.78098      5.86117      1.75111        -0.000410     -0.000963      0.001364
      2.40218      3.31150      4.56371         0.000074     -0.000751      0.000268
      7.36257     10.65860      4.14517         0.000262     -0.000359      0.000305
      4.79774      3.67924      5.81438        -0.002975      0.000089     -0.000430
      4.42761     10.36543      6.03052        -0.001954     -0.002290     -0.003111
      5.59731     12.94655      7.25826        -0.000648      0.000425     -0.000885
      7.12279     10.81275      6.89671         0.002649     -0.004382      0.002105
      7.39319      3.71116      1.48324        -0.003445      0.003130      0.001477
      9.22905      1.34674      1.37394        -0.000010      0.001598     -0.000996
      9.93185      3.68076      3.21210         0.000058      0.000093      0.000362
      9.77500     10.52839      2.66594         0.000240     -0.000710     -0.000550
      7.29862      3.36239      4.48045         0.000549     -0.004174      0.001213
     12.35998     10.47393      4.37354         0.003791     -0.002685      0.002060
      6.58395      4.73628      0.46380         0.000359     -0.001990      0.000084
      9.81909      6.55295      6.06265         0.001397      0.001639     -0.001863
      3.27271      9.45082      5.37878         0.000233      0.000112     -0.001176
      1.63246      4.69659      2.85478         0.003214     -0.001138     -0.005317
      8.12639      9.51136      2.96965        -0.000842      0.000456      0.004938
      4.88296      6.71351      8.69410         0.001982      0.006701      0.002225
     11.46631     12.11703      8.69466         0.000575      0.000948      0.000572
      6.52785     12.10593      5.90284        -0.002217      0.003680      0.001617
      4.82270     14.11338      8.78136         0.001047     -0.005088     -0.001861
      6.58089      4.68370      5.86771        -0.001139      0.006755      0.002078
     11.53798      8.40768      8.64495         0.001951     -0.000711     -0.000924
      8.19708      6.03795      8.79408         0.000613     -0.001897      0.000339
      6.62441      8.42176      5.97051         0.001082     -0.001237      0.003559
      3.21774      6.08386      5.88686        -0.000008     -0.002777     -0.000317
     11.33831      8.18594      2.97269        -0.001437     -0.000671     -0.000389
      8.35421      6.00454      2.97645         0.000867     -0.002291      0.003052
      8.15334     12.75077      8.73397         0.002257      0.003959     -0.002170
      4.83492     10.40741      8.65254        -0.004683      0.001551     -0.002803
      9.92176      3.28081      5.90189        -0.002273      0.000302     -0.001215
      9.80656     10.35498      5.96876        -0.001357      0.002060     -0.000493
      4.83637      3.48058      2.95079         0.000899     -0.000373      0.001307
      4.95335     10.72357      2.88376        -0.000202     -0.001118     -0.000858
      4.90234      7.08895      2.92443        -0.000661      0.001041      0.000695
      8.26537      2.35236      2.93174         0.001176     -0.000551     -0.002271
 -----------------------------------------------------------------------------------
    total drift:                               -0.000070      0.041889      0.007225
```

The levels, in eV, are:

```
on the mesh  k = 0.0000 0.0000 0.5000  highest filled 4.7484  lowest empty 7.7771
on the mesh  k = 0.0000 0.0000 0.0000  highest filled 4.7341  lowest empty 7.7376
at an edge   k = -0.3333 -0.3333 0.3333  highest filled 4.7531  lowest empty 7.8177
at an edge   k = 0.0000 0.0000 0.0000  highest filled 4.7340  lowest empty 7.7377
```

The gap is 7.7376 − 4.7531 = 2.9845 eV.

At a target of 7.00 GPa the points were:

```
point 1
DAV:  10    -0.967096278336E+03    0.27465E-05   -0.65863E-06  4128   0.203E-02
   1 F= -.96709628E+03 E0= -.96709628E+03  d E =-.131560E-55
  in kB      63.24447    62.76401    62.58472    -0.09198    -0.02917    -0.18724
  largest force 201.0 meV/Å
point 2
DAV:  15    -0.967006107975E+03    0.24109E-05   -0.12646E-05  5560   0.254E-02
   1 F= -.96700611E+03 E0= -.96700611E+03  d E =-.164859E-20
  in kB      67.23487    66.32928    66.29974     0.56701    -0.31136     0.10300
  largest force 84.1 meV/Å
point 3
DAV:  12    -0.966977020872E+03   -0.19741E-05   -0.12156E-05  5184   0.227E-02
   1 F= -.96697702E+03 E0= -.96697702E+03  d E =-.830926E-39
  in kB      67.66386    66.22248    66.09295     1.46937    -0.26252     0.14807
  largest force 93.1 meV/Å
point 4
DAV:   9    -0.966992296149E+03    0.26375E-05   -0.20866E-05  6064   0.191E-02
   1 F= -.96699230E+03 E0= -.96699230E+03  d E =-.746538E-32
  in kB      67.54202    67.62384    67.63106    -0.01783     0.26888    -0.15415
  largest force 46.4 meV/Å
point 5
DAV:  11    -0.967009257071E+03    0.12853E-05   -0.10767E-05  5152   0.173E-02
   1 F= -.96700926E+03 E0= -.96700926E+03  d E =-.804782E-25
  in kB      67.15733    66.95657    67.31352    -0.06319     0.19084     0.14476
  largest force 28.9 meV/Å
point 6
DAV:  10    -0.967011868551E+03    0.67196E-06   -0.14868E-05  5304   0.201E-02
   1 F= -.96701187E+03 E0= -.96701187E+03  d E =-.759094E-22
  in kB      67.05928    66.91350    67.00407     0.06272     0.10193     0.03218
  largest force 25.0 meV/Å
point 7
DAV:   7    -0.967010342525E+03    0.26983E-05   -0.23159E-05  6448   0.202E-02
   1 F= -.96701034E+03 E0= -.96701034E+03  d E =-.146299E-19
  in kB      67.13639    67.05468    67.08024    -0.03541     0.11126    -0.03828
  largest force 13.7 meV/Å
point 8
DAV:  14    -0.966975852111E+03   -0.16014E-05   -0.26854E-05  6888   0.169E-02
   1 F= -.96697585E+03 E0= -.96697585E+03  d E =-.345233E-14
  in kB      67.88985    68.28712    67.83518    -0.66516     0.29179    -0.51007
  largest force 233.7 meV/Å
point 9
DAV:  14    -0.967008814521E+03   -0.11463E-05   -0.17094E-05  6280   0.148E-02
   1 F= -.96700881E+03 E0= -.96700881E+03  d E =-.524627E-13
  in kB      67.25010    67.22717    67.33540    -0.18846     0.21362    -0.03945
  largest force 38.3 meV/Å
point 10
DAV:   8    -0.967009546063E+03    0.16242E-05   -0.37685E-06  4032   0.173E-02
   1 F= -.96700955E+03 E0= -.96700955E+03  d E =-.198589E-12
  in kB      67.17544    67.10155    67.18148    -0.06745     0.14310    -0.01612
  largest force 36.7 meV/Å
point 11
DAV:  13    -0.967010363497E+03    0.14769E-05   -0.16745E-06  3784   0.114E-02
   1 F= -.96701036E+03 E0= -.96701036E+03  d E =-.431274E-16
  in kB      66.81266    66.27908    66.30985     0.83881    -0.22058     0.21076
  largest force 191.6 meV/Å
point 12
DAV:  12    -0.967014366113E+03   -0.10296E-05   -0.17994E-05  5920   0.174E-02
   1 F= -.96701437E+03 E0= -.96701437E+03  d E =-.116159E-11
  in kB      67.09237    66.98998    67.11829     0.01049     0.12344     0.06055
  largest force 20.3 meV/Å
point 13
DAV:   9    -0.967012898061E+03    0.12372E-06   -0.41596E-06  3976   0.115E-02
   1 F= -.96701290E+03 E0= -.96701290E+03  d E =-.454550E-11
  in kB      67.13477    66.98909    67.12642    -0.02130     0.14486     0.02071
  largest force 7.4 meV/Å
```

The last point's cell, positions and forces are:

```
  volume of cell :      801.77
      direct lattice vectors                 reciprocal lattice vectors
     9.851004095  0.018557269  0.033160244     0.101580310 -0.034601841 -0.000782113
     3.193966714  9.377261955 -0.033757915    -0.000010895  0.106441858 -0.056330783
     1.629510592  4.587798182  8.668723952    -0.000388615  0.000546869  0.115140859

 POSITION                                       TOTAL-FORCE (eV/Angst)
 -----------------------------------------------------------------------------------
      4.32582      7.95901      7.55694        -0.000232      0.000335      0.001051
      5.78191      5.79477      7.31910         0.001190      0.002319     -0.001151
      7.03309      8.35235      8.47487         0.004029      0.001625      0.002141
      1.74160      1.08510      0.01994         0.000775     -0.001273     -0.001240
      2.42836      3.50694      1.57326        -0.000292     -0.000736      0.000560
      4.13676      1.40155      1.31516         0.000618     -0.000331     -0.000302
      8.80733      8.30974      4.07977         0.001054      0.000060      0.001071
     10.59168      6.16138      4.60834         0.000352      0.000672     -0.001212
     11.96574      8.45674      5.97496         0.000789     -0.000455     -0.000188
      8.35044      5.67614      5.80821        -0.000039      0.000626     -0.001209
      9.33931      7.85703      6.73238         0.000502     -0.000588      0.000438
     10.65311      5.72371      7.14625        -0.000282     -0.001345     -0.001217
      3.90533      8.08999      1.38130        -0.001128      0.002602      0.003037
      5.71086      5.75120      1.37249         0.002130     -0.002944     -0.003811
      6.51012      8.37202      2.61885        -0.000509     -0.000616      0.000402
      3.20518      5.71133      3.11415         0.000549      0.000840     -0.000218
      4.11011      8.28005      4.36372         0.002069     -0.002120      0.000556
      5.88209      5.92071      4.36728        -0.000107     -0.002177     -0.003332
     10.53189     12.81735      7.28348        -0.000133      0.001493      0.001071
     12.02889     10.64697      7.59698        -0.000997      0.001019     -0.000083
     11.30288      8.33156      0.04973        -0.000161      0.000167      0.001273
      9.37208     10.17493      8.47135        -0.002062     -0.000427      0.001836
      8.91272      7.98174      1.30199        -0.000286     -0.000996      0.001495
     10.71752      5.80833      1.68455        -0.000774     -0.000047     -0.000659
      2.41329      3.30950      4.45664         0.000419      0.000243      0.001292
      7.27781     10.59212      4.17189         0.000931      0.000960     -0.000339
      4.81503      3.56972      5.71887        -0.000233      0.000519      0.001561
      4.45964     10.26553      5.90371        -0.000968      0.000291      0.000042
      5.62771     12.78148      7.08733        -0.000534     -0.002279      0.001048
      7.12424     10.65712      6.84863         0.000885     -0.001068     -0.000218
      7.36856      3.67326      1.45094        -0.004075      0.006182      0.000102
      9.13610      1.30533      1.37446        -0.000318      0.004477     -0.003384
      9.90717      3.63677      3.12883        -0.000100      0.000388      0.001401
      9.69521     10.44978      2.67727         0.000343     -0.001193     -0.001256
      7.30539      3.35961      4.42530         0.000252     -0.004574      0.004079
     12.30074     10.37626      4.32894        -0.000192     -0.001838     -0.001739
      6.56086      4.69412      0.43167        -0.001707      0.000489      0.004947
      9.77067      6.51306      5.97614        -0.001180     -0.000072      0.001079
      3.27813      9.33633      5.31347         0.000045      0.001087     -0.000466
      1.65255      4.62245      2.77080         0.001123     -0.003688     -0.004125
      8.07626      9.42960      2.95077        -0.001119      0.001371      0.001405
      4.85196      6.70290      8.63368         0.000310     -0.000310     -0.002603
     11.44064     11.92977      8.59379         0.000813      0.001299      0.000627
      6.55565     11.86050      5.71144        -0.000747     -0.000687      0.000391
      4.84928     13.91948      8.59829        -0.000377     -0.001286      0.000895
      6.54871      4.63095      5.82191        -0.000661      0.001627     -0.000261
     11.49126      8.28370      8.52879         0.002666     -0.001321     -0.001884
      6.53297      1.33193      0.02626        -0.000475     -0.001578      0.000065
      6.60306      8.28860      5.89625        -0.000305      0.000399      0.001488
      3.22863      5.96063      5.79590        -0.000987     -0.001152     -0.000194
     11.29301      8.11612      2.93795         0.000080     -0.000248      0.000157
      8.30882      5.94010      2.93477         0.003229     -0.000058      0.001099
      8.13421     12.62892      8.58854         0.000811      0.001535      0.000151
      4.85252     10.30665      8.50807        -0.003461      0.000374     -0.002815
      9.88488      3.27211      5.82539        -0.000165      0.001497     -0.000866
      9.78511     10.27108      5.88084        -0.001505      0.002325     -0.000535
      4.84398      3.46366      2.90094        -0.001369     -0.000715      0.001669
      4.91344     10.59265      2.82283         0.000860      0.000434     -0.000709
      4.89134      7.01088      2.87551         0.000058     -0.001650     -0.002012
      8.22189      2.33179      2.90273         0.000592      0.000516     -0.000402
 -----------------------------------------------------------------------------------
    total drift:                                0.003248      0.001761     -0.017068
```

The levels, in eV, are:

```
on the mesh  k = 0.0000 0.0000 0.5000  highest filled 5.1317  lowest empty 8.2896
on the mesh  k = 0.0000 0.0000 0.0000  highest filled 5.1034  lowest empty 8.2626
at an edge   k = -0.3333 -0.3333 0.3333  highest filled 5.1295  lowest empty 8.3249
at an edge   k = 0.0000 0.0000 0.0000  highest filled 5.1034  lowest empty 8.2626
```

The gap is 8.2626 − 5.1317 = 3.1309 eV.

Together, the points are:

| pressure (GPa) | volume (Å³/atom) | energy (meV/atom) | a, b, c (Å) | space group | gap (eV) | Ba–O (Å) | Ge–O (Å) | Pb–O (Å) | Si–O (Å) | Ti–O (Å) | Zr–O (Å) |
| --- | --- | --- | --- | --- | --- | --- | --- | --- | --- | --- | --- |
| 0.000 | 14.379 | 0.00 | 10.0174, 10.1512, 10.2593 | P1 | 2.691 | 2.9117 | 1.7783 | 2.1655 | 1.6397 | 2.0195 | 2.0827 |
| 1.497 | 14.149 | 1.09 | 9.9778, 10.0921, 10.1944 | P1 | 2.805 | 2.8958 | 1.7787 | 2.1544 | 1.6380 | 2.0115 | 2.0757 |
| 4.000 | 13.783 | 7.41 | 9.9167, 10.0006, 10.0843 | P1 | 2.985 | 2.8716 | 1.7823 | 2.1364 | 1.6356 | 1.9985 | 2.0646 |
| 6.998 | 13.363 | 21.76 | 9.8511, 9.9063, 9.9423 | P1 | 3.131 | 2.8449 | 1.7954 | 2.1169 | 1.6336 | 1.9824 | 2.0537 |

By 7.00 GPa the crystal's lengths have changed by -2.41% on average, and its mean bond lengths by -2.29% for Ba–O, +0.96% for Ge–O, -2.25% for Pb–O, -0.37% for Si–O, -1.84% for Ti–O and -1.39% for Zr–O. The columns of bonds follow the same pairs of atoms at every pressure, those that at rest are within 1.2 times an atom's nearest distance and under 1 Å longer than the sum of the covalent radii, or else under 1.1 times that sum, counting only a cation's distances to anions.

The Birch–Murnaghan equation of third order is P = (3K/2)(x⁷ − x⁵)[1 + (3/4)(K′ − 4)(x² − 1)], with x = (V₀/V)^(1/3). With V₀ held at 14.379 Å³/atom, a fit to 4 points gives K = 92.4 ± 0.2 GPa and K′ = 1.14 ± 0.06, where the error bars are the standard errors of the fit. It returns the pressures 0.000 1.501 3.997 6.998 GPa, and misses none by more than 0.004. A single crystal under pressure has the same stress everywhere, so K should equal Reuss's bound from the elastic tensor, which is 89.6 GPa.

The parabola through the three points nearest to zero pressure gives the gap a slope of +77.6 ± 8.6 meV/GPa. Against the logarithm of the volume the slope, which is the gap's deformation potential, is -7.15 ± 0.91 eV. The error bar is the largest change as further points join the fit.

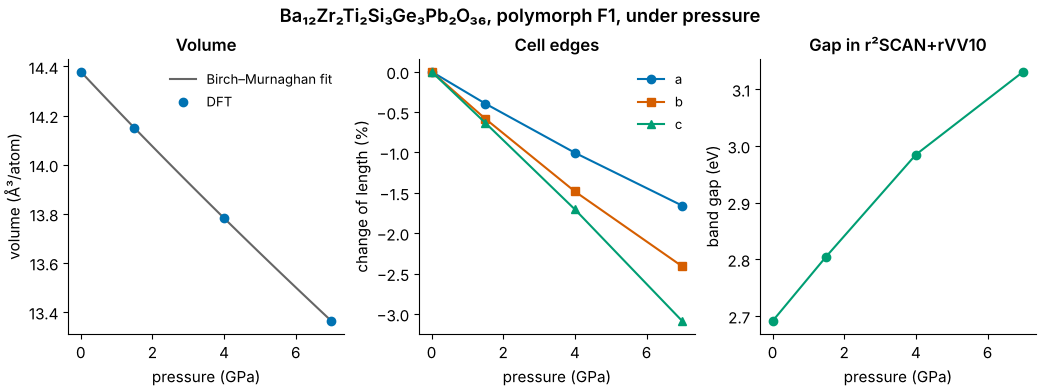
The volume of polymorph F1 against pressure (left), and the change in its cell's edges (middle) and its gap in DFT (right). That is the conventional P1 cell of these runs, whose a, b and c at rest are 10.02, 10.15 and 10.26 Å. At 7.00 GPa the volume is 7.1% smaller than at rest.

### As a strained film

The (1 0 0) planes are the lattice's most widely spaced, with the normal (0.95, -0.32, 0.00), and are the one orientation tried for a film. That plane is stretched or squeezed equally in all directions, as a substrate would hold it, with a positive misfit for a stretch, while the atoms, the thickness and the tilt of the cell's third axis relax. The cell is bulk crystal, with no surface or interface.

At a misfit of -2.0% the points were:

```
point 1
DAV:  10    -0.967779941095E+03    0.29626E-05   -0.48512E-06  4136   0.198E-02
   1 F= -.96777994E+03 E0= -.96777994E+03  d E =-.728364E-33
  in kB      -1.80415    31.33386    31.85402    12.19790     2.21083     0.81395
  largest force 134.4 meV/Å
point 2
DAV:  15    -0.967853768388E+03    0.29695E-05   -0.50500E-06  4440   0.192E-02
   1 F= -.96785377E+03 E0= -.96785377E+03  d E =-.814888-135
  in kB       0.37285    31.10640    32.95021    11.69515     1.93981     0.61524
  largest force 94.5 meV/Å
point 3
DAV:  13    -0.967894866250E+03    0.19817E-05   -0.27946E-05  6456   0.374E-02
   1 F= -.96789487E+03 E0= -.96789487E+03  d E =-.107137-104
  in kB       0.66860    29.24939    33.49130    12.29943     1.60337     0.89422
  largest force 139.6 meV/Å
point 4
DAV:  14    -0.967910479365E+03   -0.70097E-07   -0.17333E-05  5856   0.164E-02
   1 F= -.96791048E+03 E0= -.96791048E+03  d E =-.146179E-90
  in kB       2.15378    30.28298    34.53338    12.34138     0.64436     0.35668
  largest force 94.0 meV/Å
point 5
DAV:  12    -0.967916522826E+03    0.13306E-05   -0.51958E-06  4216   0.120E-02
   1 F= -.96791652E+03 E0= -.96791652E+03  d E =-.392077E-86
  in kB       2.09313    32.30198    35.72701    11.65128     0.18005     0.25559
  largest force 42.0 meV/Å
point 6
DAV:  12    -0.967918629965E+03    0.97480E-06   -0.23098E-06  3744   0.110E-02
   1 F= -.96791863E+03 E0= -.96791863E+03  d E =-.397402E-88
  in kB       0.90922    32.15823    35.43837    11.39010     0.08383     0.02885
  largest force 18.4 meV/Å
point 7
DAV:  12    -0.967918976855E+03    0.19981E-06   -0.20828E-06  3704   0.114E-02
   1 F= -.96791898E+03 E0= -.96791898E+03  d E =-.334697E-88
  in kB       0.80691    31.29274    34.99211    11.73994    -0.27233     0.05195
  largest force 58.6 meV/Å
point 8
DAV:  11    -0.967919266162E+03    0.85498E-06   -0.70428E-06  4560   0.141E-02
   1 F= -.96791927E+03 E0= -.96791927E+03  d E =-.516287E-85
  in kB       1.05939    31.75200    35.12384    11.52860    -0.03505    -0.00432
  largest force 14.2 meV/Å
point 9
DAV:  11    -0.967919500612E+03   -0.15625E-05   -0.28084E-05  6104   0.162E-02
   1 F= -.96791950E+03 E0= -.96791950E+03  d E =-.350031E-84
  in kB       1.24311    31.67898    35.08677    11.59520    -0.16878     0.03169
  largest force 11.4 meV/Å
```

The last point's cell, positions and forces are:

```
  volume of cell :      837.89
      direct lattice vectors                 reciprocal lattice vectors
    10.094169416 -0.101571623  0.007762540     0.098734851 -0.033045024 -0.000354842
     3.157332303  9.433761873 -0.000416921     0.001106152  0.105629553 -0.056260565
     1.589145856  4.654025903  8.769206478    -0.000087348  0.000034274  0.114033043

 POSITION                                       TOTAL-FORCE (eV/Angst)
 -----------------------------------------------------------------------------------
      4.37298      7.97942      7.69863         0.001322     -0.006881      0.002839
      5.87028      5.79501      7.35242         0.000658      0.001170      0.001561
      7.13265      8.39242      8.53798         0.003194      0.003960      0.006533
      1.80590      1.01982      0.00766         0.000802     -0.003812     -0.000877
      2.38008      3.57314      1.68776        -0.001503      0.001460      0.002440
      4.22873      1.40114      1.27924        -0.001217     -0.000506     -0.000030
      8.89762      8.28591      4.10129        -0.004776      0.005727     -0.005507
     10.76331      6.12523      4.68174         0.001134      0.000541      0.001472
     12.19682      8.41952      6.06176         0.005544      0.002543     -0.002418
      8.50495      5.61121      5.87726        -0.000601     -0.003362      0.001030
      9.51143      7.80849      6.79034        -0.001237     -0.001929      0.001226
     10.84432      5.67153      7.22379         0.002074     -0.002120      0.002069
      3.85837      8.11228      1.42675         0.000120     -0.001192      0.000518
      5.75660      5.71540      1.40594         0.008681     -0.005478      0.001526
      6.55351      8.37535      2.60871        -0.002769     -0.001158      0.000997
      3.22115      5.74440      3.21997         0.001458      0.000490     -0.001789
      4.10633      8.36170      4.41820        -0.005865     -0.000164     -0.002693
      5.98500      5.95356      4.40933        -0.001068      0.000813     -0.002233
     10.58272     12.86694      7.36321        -0.001628      0.001825     -0.000377
     12.10928     10.68752      7.71838         0.000542      0.000036     -0.001964
     11.45214      8.32741      0.05053         0.001766      0.004303     -0.000416
      9.38916     10.20993      8.55429        -0.005691     -0.002552      0.003995
      9.03759      7.92651      1.29429         0.000729      0.000710     -0.002641
     10.93133      5.74118      1.74874         0.005518     -0.004721      0.006593
      2.42032      3.28013      4.55125         0.001129      0.000093     -0.000708
      7.39895     10.55806      4.12856         0.001564     -0.001641     -0.002863
      4.84121      3.63907      5.79399        -0.002284      0.003393      0.000868
      4.36609     10.34228      6.03055        -0.002485     -0.001892     -0.003807
      5.55537     12.90914      7.25093        -0.002783      0.001101     -0.000509
      7.08290     10.75427      6.89468        -0.000371      0.004090     -0.003181
      7.48364      3.65062      1.49140        -0.000919      0.003242     -0.007734
      9.38222      1.25668      1.36965         0.002261     -0.001012     -0.003272
     10.07496      3.57215      3.20683         0.000091     -0.000919      0.000032
      9.84159     10.42260      2.66535         0.000314      0.000294      0.000364
      7.39315      3.28935      4.46439        -0.001296     -0.001188      0.002762
     12.47455     10.32620      4.35596        -0.002462     -0.001680      0.005333
      6.65082      4.66684      0.47331        -0.000288      0.000099      0.002245
      9.93604      6.44714      6.05442         0.002031      0.003488     -0.002251
      3.23443      9.41289      5.36149        -0.002220     -0.000549     -0.001605
      1.61403      4.67970      2.85052         0.004788     -0.002851     -0.009957
      8.17274      9.41738      2.96786        -0.002516      0.003587      0.010394
      4.91519      6.64132      8.64995        -0.000068      0.008735     -0.005730
     11.52936     12.01528      8.66159        -0.004957     -0.001056      0.003426
      6.50075     12.06443      5.91755        -0.000305     -0.005585      0.004795
      3.16616      9.41162      0.00976         0.000654     -0.004907      0.002253
      6.65286      4.62000      5.83772         0.000727      0.002897     -0.000650
     11.65703      8.29873      8.62127        -0.002481      0.001874     -0.001354
      8.27539      5.96515      8.76384         0.003005     -0.000476     -0.000189
      6.64555      8.36529      5.95454         0.004071      0.001061      0.002997
      3.20165      6.05612      5.87660         0.000085     -0.000535     -0.001143
     11.44023      8.07185      2.96474        -0.004072     -0.000255      0.000920
      8.45713      5.90698      2.97350         0.005196      0.000364      0.002138
      8.17100     12.66352      8.71378         0.002438      0.001466     -0.001713
      4.80404     10.35429      8.63574        -0.003728     -0.000738     -0.003945
     10.06572      3.18323      5.88186        -0.003488      0.000154     -0.000023
      9.86897     10.24575      5.95853         0.002708     -0.000885      0.000119
      4.87197      3.43405      2.94216         0.001500      0.001591     -0.000432
      4.94756     10.66061      2.88435        -0.001316     -0.002051      0.001356
      4.91635      7.03546      2.92028        -0.001132      0.000363     -0.001854
      8.38789      2.26924      2.92144        -0.000576      0.000621      0.001066
 -----------------------------------------------------------------------------------
    total drift:                                0.016729     -0.019583     -0.013950
```

The levels, in eV, are:

```
on the mesh  k = 0.0000 0.0000 0.5000  highest filled 4.6198  lowest empty 7.5315
on the mesh  k = 0.0000 0.0000 0.0000  highest filled 4.6019  lowest empty 7.4871
at an edge   k = -0.3333 -0.3333 0.3333  highest filled 4.6243  lowest empty 7.5782
at an edge   k = 0.0000 0.0000 0.0000  highest filled 4.6019  lowest empty 7.4872
```

The gap is 7.4871 − 4.6243 = 2.8628 eV.

At a misfit of +2.0% the points were:

```
point 1
DAV:  10    -0.967935126017E+03    0.25513E-05   -0.48521E-06  4024   0.199E-02
   1 F= -.96793513E+03 E0= -.96793513E+03  d E =-.144717-123
  in kB      -3.58861   -26.75505   -32.87094    -9.39604    -1.84643    -0.50267
  largest force 71.0 meV/Å
point 2
DAV:  15    -0.967969331929E+03    0.86419E-06   -0.34796E-06  3840   0.145E-02
   1 F= -.96796933E+03 E0= -.96796933E+03  d E =-.820462E-56
  in kB      -6.17135   -31.55814   -34.77760    -8.76096    -0.24288    -0.50347
  largest force 92.1 meV/Å
point 3
DAV:  11    -0.967972764607E+03    0.14778E-06   -0.24506E-05  6224   0.201E-02
   1 F= -.96797276E+03 E0= -.96797276E+03  d E =-.747887E-37
  in kB      -5.85239   -30.31549   -33.80703    -9.04738    -0.37195    -0.36359
  largest force 13.7 meV/Å
point 4
DAV:  11    -0.967974135346E+03    0.12482E-05   -0.26745E-05  6464   0.190E-02
   1 F= -.96797414E+03 E0= -.96797414E+03  d E =-.457755E-24
  in kB      -5.64202   -30.12730   -33.54391    -9.17005    -0.23092    -0.20870
  largest force 17.0 meV/Å
point 5
DAV:   8    -0.967973882555E+03    0.21167E-05   -0.27916E-06  3840   0.135E-02
   1 F= -.96797388E+03 E0= -.96797388E+03  d E =-.352326E-19
  in kB      -5.58409   -30.14561   -33.64514    -9.23696    -0.24751    -0.17084
  largest force 5.5 meV/Å
```

The last point's cell, positions and forces are:

```
  volume of cell :      887.98
      direct lattice vectors                 reciprocal lattice vectors
     9.955179826  0.109633152 -0.000828835     0.100825463 -0.034075665 -0.000249534
     3.315136090  9.809060562 -0.000523217    -0.001131386  0.102326048 -0.054082187
     1.659119282  4.842280955  9.127115553     0.000009091  0.000002771  0.109560517

 POSITION                                       TOTAL-FORCE (eV/Angst)
 -----------------------------------------------------------------------------------
      4.34749      8.29940      8.19431         0.001017     -0.000436     -0.000186
      5.95397      6.21635      7.55421        -0.002872      0.000081      0.002727
      7.19211      8.93959      8.87432        -0.001072     -0.000065     -0.000743
      3.50266      5.80235      9.03580         0.000205      0.002573      0.000062
      2.42868      3.75250      1.94171        -0.000523      0.000609      0.000069
      4.21139      1.52318      1.22379        -0.000362     -0.000645      0.000874
      9.03348      8.77223      4.14091         0.000508     -0.000228     -0.000371
     10.76260      6.52887      4.92197         0.000368     -0.001043      0.000004
     12.18141      9.07776      6.29185         0.001187     -0.000667     -0.000489
      8.52870      5.87105      6.11053        -0.001244     -0.000463     -0.001552
      9.44267      8.18660      6.92946        -0.000983      0.005195      0.001338
     10.82522      6.08053      7.51525        -0.000068     -0.001847      0.000317
      3.95405      8.49667      1.50357         0.001317     -0.000156      0.000451
      5.77774      6.06982      1.44051        -0.000576      0.000115      0.001525
      6.64301      8.75126      2.68943         0.002232      0.000512      0.000426
      3.31277      6.01411      3.40345        -0.002182     -0.000485     -0.000643
      4.22068      8.67190      4.62147        -0.002077      0.002671     -0.001198
      6.05156      6.25446      4.57216        -0.001085      0.000501     -0.000195
     10.68324     13.52657      7.64196         0.000919      0.000918     -0.000471
     12.24691     11.36293      8.18330         0.001330     -0.003989     -0.001366
     11.44409      8.96604      0.04350         0.001342     -0.000598      0.001996
      9.46398     10.62882      8.90471        -0.000106      0.000712     -0.000721
      9.06326      8.36335      1.28674        -0.000019      0.001255     -0.000277
     10.87498      6.13478      1.95377        -0.000190      0.000821     -0.000292
      2.44097      3.42746      4.83743         0.000332      0.000819     -0.001085
      7.54376     11.03275      4.09355         0.000408     -0.000714     -0.000084
      4.80345      4.00149      6.12271        -0.000099     -0.002184     -0.000485
      4.51310     10.65524      6.28871        -0.000678     -0.001090     -0.000903
      5.70321     13.35777      7.64206         0.001993      0.000401     -0.002324
      7.32410     11.29411      6.98078        -0.000896      0.000214     -0.000159
      7.39747      3.94033      1.59696         0.001744     -0.002454      0.001547
      9.33020      1.58081      1.36747        -0.000715      0.000197      0.000119
      9.96891      3.90116      3.40029         0.001198      0.000548     -0.000072
      9.98206     10.96371      2.67176        -0.001202     -0.000285      0.000041
      7.31064      3.48534      4.68230         0.000288     -0.000285     -0.000242
     12.56366     10.92040      4.47382        -0.000686     -0.000150      0.001860
      6.63901      4.96879      0.53028         0.000583      0.000771     -0.002193
      9.91371      6.78380      6.29770         0.001056     -0.000932     -0.001343
      3.38587      9.78391      5.53788        -0.000335     -0.000042      0.000340
      1.67318      4.87570      3.06880         0.002483     -0.004830      0.000820
      8.29965      9.87466      2.98654        -0.002275      0.002206     -0.001770
      4.96175      6.85861      8.92686         0.000291      0.000395     -0.002455
     11.64711     12.77533      8.98020        -0.001356      0.000899      0.003592
      6.68244     12.72472      6.24727        -0.001017     -0.000840      0.001843
      3.31918      9.80569      0.02617         0.000399     -0.001565     -0.000172
      6.65851      4.91496      6.05339        -0.000710      0.002128      0.000731
     11.66931      8.89086      8.97286        -0.000974     -0.000597      0.001253
      8.29483      6.44335      9.10013         0.001373      0.000445      0.001145
      6.74126      8.82382      6.19209         0.000455      0.002580      0.000306
      3.27346      6.41542      6.09573        -0.000177      0.001639      0.001327
     11.47640      8.53371      3.05663        -0.003060     -0.001062     -0.001142
      8.45946      6.32120      3.10292         0.002429      0.000579      0.000416
      8.32288     13.17370      9.09955        -0.000172     -0.001631     -0.001141
      4.95254     10.73962      8.97767         0.001135     -0.003381     -0.000554
      9.98653      3.42492      6.11032        -0.000734      0.001757      0.000067
      9.94321     10.72477      6.19877         0.000626      0.001431     -0.000524
      4.86812      3.60559      3.08444         0.001545      0.000584     -0.000339
      5.12162     11.14542      2.98425        -0.000353      0.000011      0.000124
      4.99446      7.37073      3.03872         0.000325     -0.000389      0.000124
      8.31832      2.52364      3.03165        -0.000286     -0.000516      0.000046
 -----------------------------------------------------------------------------------
    total drift:                               -0.006459     -0.012272     -0.001937
```

The levels, in eV, are:

```
on the mesh  k = 0.0000 0.0000 0.5000  highest filled 4.0292  lowest empty 6.5753
on the mesh  k = 0.0000 0.0000 0.0000  highest filled 4.0182  lowest empty 6.5274
at an edge   k = -0.3333 -0.3333 0.3333  highest filled 4.0243  lowest empty 6.6528
at an edge   k = 0.0000 0.0000 0.0000  highest filled 4.0183  lowest empty 6.5273
```

The gap is 6.5273 − 4.0292 = 2.4981 eV.

The stress that the unstrained cell keeps does work on any strain, which would favour one sign. So the strain energy is the energy less V₀ σ₀:ε, where ε is the whole strain of the relaxed cell. Together, the points are:

| misfit (%) | energy (meV/atom) | strain energy (meV/atom) | from the elastic tensor (meV/atom) | mean tension in the plane (GPa) | strain along the normal (%) | space group | gap (eV) |
| --- | --- | --- | --- | --- | --- | --- | --- |
| -2.0 | 6.65 | 6.60 | 6.14 | -3.812 | 1.12 | P1 | 2.863 |
| 0.0 | 0.00 | 0.00 | 0.00 | 0.000 | 0.00 | P1 | 2.691 |
| 2.0 | 5.74 | 5.79 | 6.14 | 3.083 | -1.07 | P1 | 2.498 |

The elastic tensor gives this plane a biaxial modulus M of 171.0 GPa, an energy of M e² per volume, and a strain along the normal of -0.55 e. The strain energies depart from that as the response stops being linear.

A strain can split a band edge or change which band it is, so the gap's slope is given for each side, from the unstrained point and the nearest other. For each 1% by which the misfit rises it is -86 meV when squeezed and -96 meV when stretched.

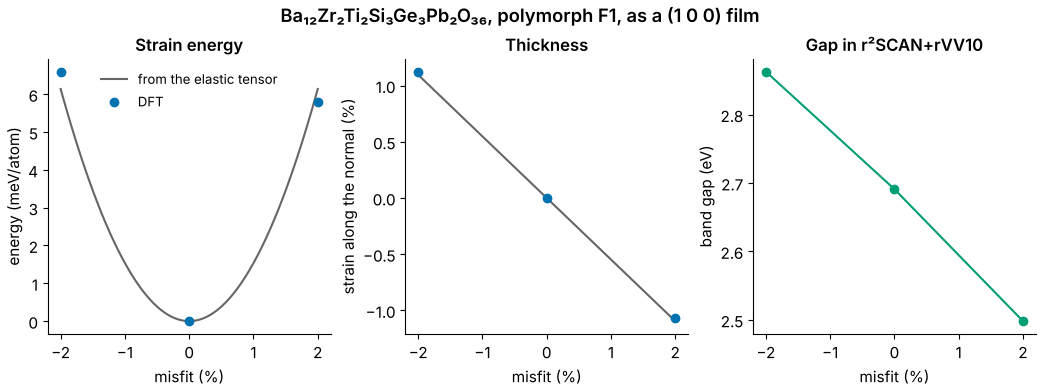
The strain energy of polymorph F1 when its (1 0 0) plane is stretched or squeezed equally in all directions (left), and its strain along the normal (middle) and its gap in DFT (right). The grey lines are what the elastic tensor predicts.

### How far to trust it

The error bars are those of the fits, and leave out the functional's error and the effect of temperature. These runs follow this polymorph alone, in its own cell and symmetry, so they would miss most transitions. These gaps are those of r²SCAN+rVV10, which are usually too small, so their changes mean more than their sizes.

## Ideal strength of Ba12Zr2Ti2Si3Ge3Pb2O36, polymorph F1

The ideal strength is the highest stress that a perfect crystal bears before it gives way. A real one fails at its flaws far sooner, but the ideal strength sets the limit, and shows which bonds go first and whether shear or tension is the easier way to fail.

The values are for this polymorph's structure F1-1.

The settings and the unstrained structure are those of the elastic constants: VASP with plane waves up to 600 eV and r²SCAN+rVV10, in a cell of 60 atoms with a 2×2×2 k-mesh. There is no spin polarisation or spin–orbit coupling. A load is applied in steps, each to the last one's relaxed cell. One strain is imposed, and the other five and the atoms relax until those stresses match the unstrained cell's, to forces under 10 meV/Å, or 20 after eight points. A relaxation starts from a guess in the open learned potential PET-OMat, where that stays near the start. That guess could break a bond too soon, so where the stress falls by over 3% straight after its highest, the step is done again without it. A load ends once its stress has fallen by about 2% from its highest, or after twelve steps, or at a step that doesn't settle. So only the first peak is found, which may be a slip or a change of structure rather than a fracture. The first pull is across the most widely spaced planes. The shear slides the most widely spaced planes along their shortest repeat, in one sense only. The cell keeps whatever symmetry the load leaves it, so a weaker way of failing that breaks that symmetry, or needs a larger cell, would be missed. The numbers of k-points and of points in the Fourier grids stay as they were, so along a stretch the k-mesh gets finer and the grids coarser.

For each point the listings have VASP's last cycle, its energy in eV and its stress, and then the largest force. The stress is in kbar, in the order xx, yy, zz, xy, yz, zx, and is positive in compression. In the tables it is multiplied by −0.1 and resolved on the load. It is the true stress, and the strain is the engineering one. Normal stresses first have the finite basis's offset taken off, which is 0.291 GPa, with tension positive, times the unstrained volume over the cell's own. The unstrained cell keeps a stress of -0.027 -0.017 -0.027 -0.014 -0.001 0.003 GPa, with tension positive and in the order xx, yy, zz, yz, xz, xy. Indices are the conventional cell's, and Cartesian directions refer to the frame that has x along a and y in the plane of a and b. The unstrained cell's last point was:

```
DAV:  14    -0.968318357745E+03   -0.16516E-08   -0.15334E-08  2744   0.100E-03
   1 F= -.96831836E+03 E0= -.96831836E+03  d E =-.104250E-34
  in kB      -2.63582    -2.74356    -2.63854    -0.02688     0.14035     0.01348
```

Gaps are followed on the k-mesh alone, whose points are in the calculated cell's reciprocal vectors, so the true one may be smaller.

The levels, in eV, are:

```
on the mesh  k = 0.0000 0.0000 0.5000  highest filled 4.3147  lowest empty 7.0543
on the mesh  k = 0.0000 0.0000 0.0000  highest filled 4.3035  lowest empty 7.0075
```

The gap is 7.0075 − 4.3147 = 2.6928 eV.

### The pull across (1 0 0)

In Cartesian axes the pull is along (0.95, -0.32, 0.00). Each step adds a strain of 4% to the last cell.

Step 1:

```
point 1
DAV:  10    -0.967629797122E+03    0.28581E-05   -0.72311E-06  4336   0.228E-02
   1 F= -.96762980E+03 E0= -.96762980E+03  d E =-.434083-119
  in kB     -50.05338    -6.39152    -1.08582    16.47074    -0.12299    -0.10367
  largest force 106.7 meV/Å
point 2
DAV:  14    -0.967674113628E+03   -0.27951E-06   -0.20487E-05  6128   0.172E-02
   1 F= -.96767411E+03 E0= -.96767411E+03  d E =-.394675E-40
  in kB     -54.14333    -9.38889    -2.99339    17.10527     0.23144     0.40081
  largest force 140.4 meV/Å
point 3
DAV:  12    -0.967678716164E+03    0.53564E-06   -0.57924E-06  4432   0.122E-02
   1 F= -.96767872E+03 E0= -.96767872E+03  d E =-.316175E-18
  in kB     -52.84553    -8.81966    -2.92530    17.11708     0.24020     0.13217
  largest force 36.5 meV/Å
point 4
DAV:  12    -0.967680477094E+03    0.10479E-05   -0.21016E-06  3824   0.108E-02
   1 F= -.96768048E+03 E0= -.96768048E+03  d E =-.250147E-48
  in kB     -53.00212    -8.26174    -2.58373    17.02106     0.03599     0.07438
  largest force 33.5 meV/Å
point 5
DAV:  12    -0.967681923074E+03    0.12652E-05   -0.20266E-06  3824   0.110E-02
   1 F= -.96768192E+03 E0= -.96768192E+03  d E =-.272104E-46
  in kB     -53.26868    -8.48710    -2.66280    17.18079     0.07360     0.05204
  largest force 15.9 meV/Å
point 6
DAV:  11    -0.967682480840E+03   -0.16876E-05   -0.27138E-05  6464   0.159E-02
   1 F= -.96768248E+03 E0= -.96768248E+03  d E =-.131949E-44
  in kB     -53.34074    -8.58818    -2.67976    17.18525     0.07547     0.18160
  largest force 17.4 meV/Å
point 7
DAV:  11    -0.967682239443E+03   -0.65640E-06   -0.13483E-05  5096   0.135E-02
   1 F= -.96768224E+03 E0= -.96768224E+03  d E =-.289166E-43
  in kB     -53.35675    -8.47176    -2.58180    17.05463     0.07580     0.22953
  largest force 8.7 meV/Å
```

The last point's cell, positions and forces are:

```
  volume of cell :      878.99
      direct lattice vectors                 reciprocal lattice vectors
    10.340532470 -0.190187575 -0.003539098     0.096122073 -0.031788620 -0.000220848
     3.153011305  9.534019321  0.003002527     0.001898831  0.104277149 -0.055747607
     1.577930453  4.709750469  8.863440059     0.000037738 -0.000048017  0.112841808

 POSITION                                       TOTAL-FORCE (eV/Angst)
 -----------------------------------------------------------------------------------
      4.45621      8.02404      7.81122         0.000883     -0.001076      0.001156
      5.97241      5.82478      7.39356         0.000158      0.000852      0.003216
      7.28000      8.44703      8.59364         0.002060      0.003336      0.001306
      3.43002      5.70140      8.84842         0.001482      0.001411      0.000904
      2.37596      3.62244      1.75842        -0.000588      0.001497     -0.000239
      4.30726      1.39968      1.25035        -0.000402     -0.000592      0.000558
      9.01869      8.32967      4.12340         0.000382      0.001831     -0.000112
     10.94990      6.12869      4.74211         0.000060      0.000879      0.001512
     12.46437      8.43034      6.11478        -0.005659     -0.002135      0.006202
      8.67767      5.59112      5.94998         0.002097      0.001016      0.000383
      9.74302      7.79210      6.85468         0.000248     -0.000341      0.000269
     11.06185      5.62463      7.28557        -0.000276      0.002044     -0.001062
      3.85801      8.20772      1.45826        -0.000488     -0.003525      0.001475
      5.79493      5.71819      1.40706         0.003330     -0.005561     -0.002697
      6.63832      8.41267      2.60466         0.001436      0.002306      0.000916
      3.26015      5.79970      3.28687        -0.001126     -0.001591     -0.001050
      4.16153      8.46030      4.47229        -0.000153      0.000028     -0.002202
      6.11039      5.97455      4.43261        -0.001061      0.002240     -0.001555
     10.69564     13.00068      7.45010        -0.000186     -0.002386      0.000480
     12.21422     10.77892      7.81318         0.001420     -0.000980     -0.000633
     11.65141      8.36554      0.03735        -0.001347     -0.000406      0.000263
      9.45412     10.28083      8.64741         0.003466      0.000834     -0.003966
      9.21264      7.92962      1.29573         0.000016     -0.000013     -0.000254
     11.18238      5.69901      1.79969         0.001001      0.000119      0.000694
      2.46343      3.28254      4.62813        -0.000417      0.000396     -0.000735
      7.52985     10.59782      4.09708         0.000824     -0.001941     -0.000984
      4.91155      3.69102      5.87300        -0.001464     -0.001046     -0.001188
      4.31091     10.45255      6.12273         0.002998     -0.000474      0.000911
      5.54927     13.06659      7.35969         0.000272     -0.000554     -0.002121
      7.08762     10.88760      6.92878        -0.000125      0.000718     -0.000991
      7.58846      3.67402      1.55151         0.004136     -0.000662     -0.002858
      9.60603      1.23129      1.34982         0.002266     -0.001611      0.001397
     10.27493      3.53001      3.25895         0.002670      0.001185      0.000024
     10.01507     10.46462      2.65906        -0.003007     -0.001322      0.000117
      7.53814      3.24361      4.53201        -0.002813      0.001702     -0.001009
     12.71447     10.31973      4.34470        -0.007602      0.004020      0.000788
      6.75183      4.67617      0.50608        -0.001767      0.000187      0.001458
     10.13066      6.40833      6.13137        -0.003068      0.000622      0.001708
      3.23351      9.51258      5.38542        -0.000419     -0.000200     -0.000098
      1.61095      4.72844      2.90156         0.001538     -0.005566      0.000391
      8.30485      9.45331      2.97811        -0.003068      0.004144      0.000545
      4.98309      6.62879      8.68986         0.006224     -0.002188     -0.000779
     11.68277     12.15635      8.71853        -0.001011      0.003070     -0.002198
      6.52952     12.27025      6.04346         0.001050      0.001231      0.001069
      3.15300      9.52568      0.03617         0.001444     -0.002312     -0.002010
      6.77776      4.63234      5.87516        -0.002705      0.002908      0.001070
     11.86721      8.34679      8.68917        -0.002692     -0.001361      0.001825
      8.40716      6.02912      8.84040        -0.000537     -0.001781     -0.000231
      6.69884      8.46391      6.01562        -0.001761      0.001013      0.000754
      3.19521      6.15431      5.93913        -0.000198      0.002095      0.001766
     11.62313      8.07621      2.97708         0.000476      0.000320     -0.000772
      8.64346      5.90650      3.01591        -0.000032     -0.000902      0.001289
      8.27123     12.73868      8.81249        -0.000511     -0.001735     -0.001654
      4.82333     10.43687      8.72343        -0.000013     -0.000522     -0.002519
     10.28526      3.11309      5.93394        -0.000160      0.000391      0.000714
     10.00287     10.26476      6.04270         0.003959      0.001105     -0.001273
      4.93159      3.42947      2.98565         0.001568     -0.000078      0.000131
      5.01381     10.75900      2.90318        -0.003901     -0.000109      0.000561
      4.97265      7.08731      2.94887         0.000775     -0.000844      0.000079
      8.56821      2.22810      2.94534         0.000320      0.000316     -0.000741
 -----------------------------------------------------------------------------------
    total drift:                                0.007589      0.038602      0.006907
```

The levels, in eV, are:

```
on the mesh  k = 0.0000 0.0000 0.5000  highest filled 4.1673  lowest empty 6.6846
on the mesh  k = 0.0000 0.0000 0.0000  highest filled 4.1437  lowest empty 6.6321
```

The gap is 6.6321 − 4.1673 = 2.4648 eV.

Step 2:

```
point 1
DAV:  11    -0.965501635202E+03    0.25718E-05   -0.10857E-05  4872   0.160E-02
   1 F= -.96550164E+03 E0= -.96550164E+03  d E =-.168110E-32
  in kB    -130.39082   -45.53113   -33.89700    33.52427     0.31071     0.22896
  largest force 800.3 meV/Å
point 2
DAV:  13    -0.965999352877E+03    0.23003E-05   -0.41567E-06  3792   0.180E-02
   1 F= -.96599935E+03 E0= -.96599935E+03  d E =-.257462E-22
  in kB     -90.04300   -12.24720    -2.46352    27.98804     0.18736     0.08820
  largest force 68.7 meV/Å
point 3
DAV:  10    -0.966004492363E+03    0.35617E-06   -0.19333E-05  5824   0.293E-02
   1 F= -.96600449E+03 E0= -.96600449E+03  d E =-.812087E-14
  in kB     -88.72291   -12.77052    -2.63766    29.02920    -0.15627     0.33403
  largest force 61.7 meV/Å
point 4
DAV:   9    -0.966005120962E+03    0.77974E-06   -0.24378E-05  6768   0.215E-02
   1 F= -.96600512E+03 E0= -.96600512E+03  d E =-.640339-142
  in kB     -88.11061   -12.49554    -2.49982    29.27618     0.04738     0.26441
  largest force 18.0 meV/Å
point 5
DAV:  10    -0.966005724883E+03    0.23010E-06   -0.47721E-06  3888   0.161E-02
   1 F= -.96600572E+03 E0= -.96600572E+03  d E =-.127331-135
  in kB     -88.33441   -12.43599    -2.50919    28.98683     0.04071     0.28348
  largest force 13.0 meV/Å
point 6
DAV:   7    -0.966005876221E+03    0.12559E-05   -0.11500E-05  4944   0.169E-02
   1 F= -.96600588E+03 E0= -.96600588E+03  d E =-.116867-132
  in kB     -88.26558   -12.50345    -2.55955    28.94750     0.02670     0.27907
  largest force 11.6 meV/Å
point 7
DAV:  12    -0.966005634520E+03    0.94557E-06   -0.22218E-06  3840   0.128E-02
   1 F= -.96600563E+03 E0= -.96600563E+03  d E =-.103692-127
  in kB     -87.95993   -12.68380    -2.71028    28.86881    -0.07679     0.26316
  largest force 39.2 meV/Å
point 8
DAV:  11    -0.966006064980E+03   -0.59452E-06   -0.29605E-05  6808   0.182E-02
   1 F= -.96600606E+03 E0= -.96600606E+03  d E =-.164143-126
  in kB     -88.17193   -12.50135    -2.55782    28.99123     0.03481     0.24985
  largest force 8.5 meV/Å
point 9
DAV:   8    -0.966006376556E+03    0.36817E-06   -0.11630E-05  5080   0.267E-02
   1 F= -.96600638E+03 E0= -.96600638E+03  d E =-.325139-124
  in kB     -88.05759   -12.48764    -2.54799    29.03902     0.05120     0.22256
  largest force 15.5 meV/Å
point 10
DAV:  12    -0.966006955254E+03   -0.11938E-06   -0.13002E-06  3584   0.101E-02
   1 F= -.96600696E+03 E0= -.96600696E+03  d E =-.266317-122
  in kB     -87.94155   -12.49962    -2.55092    29.05431     0.02159     0.19666
  largest force 12.9 meV/Å
```

The last point's cell, positions and forces are:

```
  volume of cell :      897.07
      direct lattice vectors                 reciprocal lattice vectors
    10.670653233 -0.393396133 -0.005010451     0.092607423 -0.030039159 -0.000202635
     3.066951658  9.455041977  0.004828370     0.003828068  0.104550684 -0.056252167
     1.534842388  4.672464184  8.788724653     0.000050692 -0.000074564  0.113812940

 POSITION                                       TOTAL-FORCE (eV/Angst)
 -----------------------------------------------------------------------------------
      4.57054      7.91504      7.70852        -0.005012     -0.001388      0.002278
      6.05025      5.66414      7.33437        -0.005270      0.004687      0.000588
      7.43985      8.23926      8.45672        -0.006720     -0.007006     -0.003013
      3.41704      5.66372      8.76673         0.001645     -0.001212     -0.000352
      2.32256      3.58184      1.71473        -0.001611      0.004525      0.007371
      4.38022      1.33944      1.24903        -0.001649     -0.000447     -0.008074
      9.06062      8.12970      4.13920        -0.002723      0.004657     -0.004782
     11.13885      5.92363      4.67768         0.000288     -0.003179     -0.002837
     12.78985      8.09035      6.06173         0.002191     -0.004502     -0.004392
      8.85884      5.43357      5.92438        -0.001082     -0.002211     -0.001503
     10.05177      7.57608      6.84566         0.000042      0.005368      0.004016
     11.31770      5.35860      7.19566         0.000461     -0.001003     -0.001738
      3.81038      8.13870      1.45041        -0.001027      0.002850      0.001498
      5.78595      5.53823      1.37461        -0.000073      0.004725     -0.002678
      6.67899      8.26419      2.57065         0.001647     -0.002941     -0.000316
      3.26036      5.72311      3.25776        -0.001863      0.001831      0.000309
      4.18655      8.40896      4.43557        -0.001964     -0.001895      0.006516
      6.20769      5.81863      4.37590        -0.000252     -0.001905     -0.001343
     10.74902     12.82679      7.43250         0.001522     -0.001956      0.004154
     12.22112     10.54254      7.69005        -0.003325     -0.002984     -0.005506
     11.86104      8.08088      0.01544         0.002813      0.001700      0.001349
      9.47118     10.17005      8.60671        -0.003282      0.002553      0.003992
      9.40564      7.71938      1.32212         0.001800      0.000710     -0.001037
     11.48835      5.45726      1.75078         0.004755     -0.006137      0.006679
      2.52204      3.20756      4.56710         0.002423     -0.001315      0.011124
      7.61197     10.40663      4.08298         0.003696     -0.007383     -0.008549
      5.00850      3.55304      5.82912        -0.002173      0.000444     -0.000136
      4.17760     10.40590      6.10601        -0.001191      0.000638     -0.001175
      5.45788     12.98804      7.28068         0.008570     -0.008711     -0.004041
      6.96658     10.75450      6.91926         0.003003      0.008035     -0.007919
      7.69853      3.56100      1.58750        -0.004337     -0.000070     -0.000064
      9.86160      1.04190      1.31959        -0.001014      0.001905     -0.002495
     10.51964      3.33163      3.22439         0.000347     -0.001798      0.000435
     10.14363     10.22533      2.65986        -0.000423      0.001345     -0.000571
      7.73802      3.08171      4.52417         0.000478     -0.002651      0.002518
     12.95368     10.00477      4.27319         0.007700      0.000246     -0.002175
      6.85211      4.54257      0.52053         0.006269      0.002064      0.007533
     10.35734      6.18663      6.09279         0.001282     -0.004952      0.000057
      3.17322      9.42715      5.32100         0.003696      0.000428     -0.006345
      1.56957      4.68886      2.85309        -0.002106      0.002602     -0.006967
      8.38799      9.25582      2.98198        -0.001524      0.002424      0.004868
      5.03278      6.49926      8.59058         0.004300      0.001243      0.000522
     11.78031     11.93178      8.62908        -0.005891      0.006124      0.002105
      6.47096     12.15050      6.01654        -0.005964      0.002059      0.007004
     13.72566      9.05713      0.03588        -0.003417     -0.000883      0.000947
      6.91230      4.49473      5.82076         0.002779      0.000512     -0.000168
     12.13317      8.09196      8.59289        -0.005607      0.001752     -0.005961
      8.54219      5.88259      8.76030        -0.000441      0.003022      0.002009
      6.69138      8.33375      5.94948         0.000103     -0.001330      0.004261
      3.15737      6.08250      5.89236        -0.001019      0.004399      0.000256
     11.80430      7.85389      2.93485        -0.001816     -0.001121     -0.000430
      8.84441      5.69627      3.00954         0.002218      0.001414      0.000509
      8.29611     12.55559      8.73087         0.004505     -0.005279      0.000060
      4.78501     10.33585      8.66348        -0.003139      0.002139     -0.001769
     10.55594      2.88590      5.88626         0.001398     -0.002720     -0.002028
     10.04786     10.05840      6.02512         0.005600     -0.000260      0.009005
      4.98819      3.34386      2.98536         0.001318     -0.003667     -0.002623
      5.00602     10.61886      2.85444        -0.002421      0.003552      0.000628
      4.99272      6.97277      2.91847         0.001198      0.000075      0.000283
      8.79393      2.05290      2.92468         0.000288      0.000876     -0.001888
 -----------------------------------------------------------------------------------
    total drift:                               -0.006170      0.006682      0.000763
```

The levels, in eV, are:

```
on the mesh  k = 0.0000 0.0000 0.5000  highest filled 4.0255  lowest empty 6.2065
on the mesh  k = 0.0000 0.0000 0.0000  highest filled 4.0148  lowest empty 6.1522
```

The gap is 6.1522 − 4.0255 = 2.1267 eV.

Step 3:

```
point 1
DAV:  12    -0.963508571673E+03    0.15733E-05   -0.36072E-06  3848   0.198E-02
   1 F= -.96350857E+03 E0= -.96350857E+03  d E =-.116461E-39
  in kB    -102.23204   -12.28118    -0.84742    33.18779    -0.42451    -0.27652
  largest force 197.8 meV/Å
point 2
DAV:  13    -0.963580076537E+03   -0.78107E-06   -0.10251E-05  4920   0.170E-02
   1 F= -.96358008E+03 E0= -.96358008E+03  d E =-.401395E-12
  in kB    -105.20734   -14.45509    -2.39993    34.15392    -0.40856     0.26085
  largest force 206.9 meV/Å
point 3
DAV:  13    -0.963598578800E+03   -0.14075E-05   -0.16568E-05  5720   0.158E-02
   1 F= -.96359858E+03 E0= -.96359858E+03  d E =-.757841-125
  in kB    -106.53467   -15.06556    -3.18119    34.60045    -0.25649     0.26042
  largest force 172.4 meV/Å
point 4
DAV:  14    -0.963602747707E+03    0.96705E-07   -0.71040E-06  4456   0.133E-02
   1 F= -.96360275E+03 E0= -.96360275E+03  d E =-.107654-120
  in kB    -110.20395   -15.28970    -3.47892    35.29824    -0.21568     0.13601
  largest force 394.2 meV/Å
point 5
DAV:  12    -0.963601317273E+03    0.43170E-06   -0.41500E-06  4080   0.125E-02
   1 F= -.96360132E+03 E0= -.96360132E+03  d E =-.202676-123
  in kB    -107.68430   -14.26037    -2.40571    36.07741     0.21130     0.61982
  largest force 531.4 meV/Å
point 6
DAV:  13    -0.963609020636E+03   -0.49231E-06   -0.28288E-05  6472   0.232E-02
   1 F= -.96360902E+03 E0= -.96360902E+03  d E =-.644593-113
  in kB    -108.45121   -14.23318    -2.31633    35.89620     0.28004     0.44780
  largest force 211.2 meV/Å
point 7
DAV:  10    -0.963609967395E+03    0.17599E-05   -0.25742E-05  6544   0.251E-02
   1 F= -.96360997E+03 E0= -.96360997E+03  d E =-.808603-111
  in kB    -108.81745   -14.43608    -2.33894    35.62375     0.04217     0.30241
  largest force 129.8 meV/Å
point 8
DAV:   9    -0.963610735069E+03    0.17433E-05   -0.27019E-05  6688   0.201E-02
   1 F= -.96361074E+03 E0= -.96361074E+03  d E =-.133839-104
  in kB    -108.79372   -14.61546    -2.50891    35.63583     0.03428     0.35254
  largest force 9.8 meV/Å
```

The last point's cell, positions and forces are:

```
  volume of cell :      917.83
      direct lattice vectors                 reciprocal lattice vectors
    11.016322466 -0.600072304  0.023097929     0.089230712 -0.028359069 -0.000510411
     2.982802320  9.385600522 -0.018261371     0.005815140  0.104588532 -0.056315760
     1.514830948  4.609466204  8.717031668    -0.000224257  0.000294248  0.114601326

 POSITION                                       TOTAL-FORCE (eV/Angst)
 -----------------------------------------------------------------------------------
      4.64344      7.82128      7.62638        -0.002759      0.000020     -0.001398
      6.16766      5.55957      7.25303        -0.001726     -0.001461     -0.000918
      7.72710      8.11201      8.20015         0.003901      0.002709      0.008631
      3.44031      5.58003      8.64181        -0.000357     -0.000724      0.000341
      2.13939      3.56152      1.69918        -0.000538      0.001126      0.002129
      4.42879      1.35655      1.22476         0.000346      0.001099     -0.001329
      9.17743      7.87721      4.18045        -0.000332      0.000655     -0.000912
     11.38544      5.62732      4.59211         0.000039      0.000616     -0.001351
     13.13068      7.70279      5.86053        -0.001270     -0.000690     -0.003778
      9.10439      5.20853      5.89980        -0.000852      0.000228      0.000238
     10.43455      7.29448      6.80497        -0.001188     -0.000211     -0.000382
     11.64831      5.03046      7.08342         0.001141     -0.000102      0.000363
      3.76694      8.11654      1.44160         0.000065     -0.000450      0.000227
      5.68948      5.34019      1.32011         0.001091      0.000029     -0.000277
      6.77755      8.07397      2.55554        -0.000631     -0.000259     -0.000409
      3.21879      5.67760      3.19820         0.000500      0.000878      0.000475
      4.32920      8.35068      4.40432         0.000726     -0.000900     -0.001045
      6.32398      5.60808      4.31347        -0.000008      0.000108     -0.000148
     10.79587     12.68078      7.46580        -0.000752      0.000512      0.000012
     12.20233     10.32557      7.60044         0.000309      0.000385      0.000381
     12.05679      7.83478      0.00729         0.000113     -0.000196      0.000053
      8.01892      5.48727      0.03868        -0.000986     -0.000317     -0.001732
      9.60115      7.56605      1.38517         0.000295     -0.001389     -0.000224
     11.75055      5.25338      1.69230        -0.000691     -0.000404      0.000544
      2.63239      3.05513      4.54306        -0.000052     -0.000446      0.001016
      7.83440     10.18140      4.03061         0.000653     -0.000935     -0.002322
      5.11506      3.42216      5.85243         0.000061      0.000279      0.000333
      4.02728     10.27967      6.16256        -0.003236      0.002697      0.001707
      5.37615     12.82819      7.21968         0.001388      0.000604      0.000894
      6.93538     10.58442      6.88480         0.000783      0.000673      0.000872
      7.64758      3.42557      1.68681        -0.000751      0.001340     -0.001726
     10.16156      0.90917      1.25472        -0.000895      0.000607      0.000562
     10.67783      3.19592      3.24154        -0.000731     -0.001069     -0.001248
     10.39269      9.91539      2.63026         0.001575      0.000971     -0.000203
      7.90844      2.85202      4.57856        -0.000069      0.000324     -0.000061
     13.40875      9.69723      4.12673         0.000279     -0.001414      0.002068
      6.92204      4.44125      0.57190        -0.004319     -0.005860     -0.002076
     10.64634      5.89189      6.03726        -0.001818      0.001220      0.001531
      3.18217      9.31054      5.20315         0.000885      0.003385      0.000068
     12.45205      4.11926      2.82491         0.003054     -0.004147     -0.003283
      8.57704      8.97665      2.97949        -0.000286      0.002036      0.001772
      5.08483      6.37480      8.46597        -0.000695     -0.000103      0.001609
     11.88778     11.73261      8.57172         0.000985      0.000013     -0.001629
      6.45084     12.00017      6.00900        -0.000216      0.001427     -0.000542
     13.95557      8.79243      0.04478        -0.001567      0.001476      0.000353
      7.08668      4.32815      5.78497         0.001825     -0.000985      0.000552
     12.55138      7.82277      8.41136         0.000360      0.000728     -0.000212
      8.71652      5.77928      8.67483         0.000265     -0.001084      0.000969
      6.68934      8.17228      5.84405         0.001473     -0.002202      0.000299
      3.14946      5.94218      5.81614         0.001050      0.000924      0.001183
     12.02814      7.62962      2.95470        -0.000466      0.000242     -0.001363
      9.02876      5.47140      2.96672         0.001146      0.000139      0.000860
      8.32866     12.41357      8.66596         0.000924     -0.001672      0.000011
      4.79536     10.22897      8.63665        -0.000070     -0.000717      0.000356
     10.85387      2.57227      5.88615        -0.001017     -0.000305      0.000010
      9.96226      9.81393      6.13733         0.003813      0.000268     -0.001698
      5.06601      3.23247      3.05033        -0.003078      0.002163     -0.001036
      5.03193     10.49286      2.74188         0.000540     -0.000768      0.000551
      5.02214      6.84935      2.88015         0.000928     -0.000985      0.000157
      9.04152      1.85990      2.92980         0.000844     -0.000084      0.000181
 -----------------------------------------------------------------------------------
    total drift:                                0.003945      0.012120     -0.005163
```

The levels, in eV, are:

```
on the mesh  k = 0.0000 0.5000 0.0000  highest filled 3.7877  lowest empty 5.7048
on the mesh  k = 0.0000 0.0000 0.0000  highest filled 3.7781  lowest empty 5.5762
```

The gap is 5.5762 − 3.7877 = 1.7885 eV.

Step 4:

```
point 1
DAV:  12    -0.960144142087E+03    0.23854E-05   -0.31305E-06  3872   0.133E-02
   1 F= -.96014414E+03 E0= -.96014414E+03  d E =-.276400E-16
  in kB    -167.19403   -46.99488   -31.20284    48.60060    -0.28330     1.24855
  largest force 930.7 meV/Å
point 2
DAV:  15    -0.960726557367E+03    0.35830E-06   -0.56689E-06  4096   0.190E-02
   1 F= -.96072656E+03 E0= -.96072656E+03  d E =-.253695E-11
  in kB    -124.54218   -16.14126    -2.49669    39.90254    -0.73906     0.62032
  largest force 178.8 meV/Å
point 3
DAV:  14    -0.960785368797E+03    0.64989E-07   -0.12253E-05  5240   0.168E-02
   1 F= -.96078537E+03 E0= -.96078537E+03  d E =-.304795-104
  in kB    -120.59009   -14.12725    -1.14928    38.82689    -0.79698     0.48625
  largest force 246.7 meV/Å
point 4
DAV:  14    -0.960813174147E+03    0.19119E-05   -0.53882E-06  4128   0.178E-02
   1 F= -.96081317E+03 E0= -.96081317E+03  d E =-.115127-110
  in kB    -113.19597   -16.52001    -3.42227    37.70196    -0.75627    -0.66026
  largest force 627.4 meV/Å
point 5
DAV:  14    -0.960809296643E+03   -0.73249E-06   -0.88087E-06  4736   0.144E-02
   1 F= -.96080930E+03 E0= -.96080930E+03  d E =-.452761-106
  in kB    -110.84096   -15.58457    -2.11705    37.45123     0.88452    -0.65340
  largest force 780.5 meV/Å
point 6
DAV:  12    -0.960818263780E+03    0.22591E-05   -0.84936E-06  4360   0.234E-02
   1 F= -.96081826E+03 E0= -.96081826E+03  d E =-.104446E-91
  in kB    -114.30405   -14.66549    -2.06158    38.22352     0.87823    -0.15447
  largest force 466.7 meV/Å
point 7
DAV:  13    -0.960845014335E+03    0.20965E-05   -0.14268E-05  5512   0.194E-02
   1 F= -.96084501E+03 E0= -.96084501E+03  d E =-.184954E-89
  in kB    -112.49095   -14.95826    -2.23959    36.57926    -0.74516    -0.19082
  largest force 274.0 meV/Å
point 8
DAV:  14    -0.960849677018E+03    0.80771E-06   -0.36593E-06  4056   0.128E-02
   1 F= -.96084968E+03 E0= -.96084968E+03  d E =-.246521E-91
  in kB    -109.64568   -14.66135    -2.40505    35.54776     0.26999    -0.59015
  largest force 307.3 meV/Å
point 9
DAV:  11    -0.960860317209E+03   -0.31648E-06   -0.27668E-05  6832   0.239E-02
   1 F= -.96086032E+03 E0= -.96086032E+03  d E =-.381422E-90
  in kB    -109.16035   -15.85273    -2.32554    37.68792     0.40655    -0.04376
  largest force 270.1 meV/Å
point 10
DAV:  15    -0.960871775007E+03    0.98903E-06   -0.22851E-06  3776   0.123E-02
   1 F= -.96087178E+03 E0= -.96087178E+03  d E =-.235616E-90
  in kB    -107.84922   -14.39868    -1.50146    35.86619    -0.20709    -0.22555
  largest force 248.3 meV/Å
point 11
DAV:  13    -0.960906336212E+03   -0.10118E-06   -0.24639E-05  6272   0.183E-02
   1 F= -.96090634E+03 E0= -.96090634E+03  d E =-.211139E-80
  in kB     -99.86235   -11.06226     0.72859    34.72569    -0.69597    -0.12081
  largest force 626.7 meV/Å
point 12
DAV:  11    -0.960906337733E+03   -0.11292E-05   -0.26757E-05  6648   0.201E-02
   1 F= -.96090634E+03 E0= -.96090634E+03  d E =-.661099E-47
  in kB     -99.73178   -10.93306     0.85675    34.72418    -0.69576    -0.12756
  largest force 628.3 meV/Å
point 13
DAV:  12    -0.961028195001E+03    0.16227E-05   -0.61701E-06  4160   0.233E-02
   1 F= -.96102820E+03 E0= -.96102820E+03  d E =-.119452E-17
  in kB     -95.34731   -12.20571    -1.50966    32.50949    -0.98164     1.49974
  largest force 201.9 meV/Å
point 14
DAV:  14    -0.961116105493E+03    0.28607E-06   -0.33810E-06  3928   0.139E-02
   1 F= -.96111611E+03 E0= -.96111611E+03  d E =-.276846-133
  in kB     -85.16997   -12.97609    -3.00786    30.47393    -1.50996     2.15179
  largest force 742.2 meV/Å
point 15
DAV:  14    -0.961137004486E+03    0.91251E-06   -0.48856E-06  4080   0.185E-02
   1 F= -.96113700E+03 E0= -.96113700E+03  d E =-.582215-117
  in kB     -77.99125   -13.03544    -3.49679    24.52610     0.14759     0.71235
  largest force 677.8 meV/Å
point 16
DAV:  14    -0.961134099211E+03    0.92963E-06   -0.29871E-06  3912   0.144E-02
   1 F= -.96113410E+03 E0= -.96113410E+03  d E =-.877837E-81
  in kB     -75.24272   -12.72914    -4.30272    24.41431     0.61552    -0.86338
  largest force 997.1 meV/Å
point 17
DAV:  13    -0.961203631218E+03    0.23164E-05   -0.26356E-05  6128   0.268E-02
   1 F= -.96120363E+03 E0= -.96120363E+03  d E =-.192716E-84
  in kB     -76.39626   -10.57984    -2.68811    25.18468    -0.12409     0.08565
  largest force 263.6 meV/Å
point 18
DAV:  11    -0.961223114547E+03    0.29479E-05   -0.20237E-05  6400   0.238E-02
   1 F= -.96122311E+03 E0= -.96122311E+03  d E =-.741151E-79
  in kB     -77.36265   -11.30584    -2.66513    25.95318     0.03464     0.17359
  largest force 339.4 meV/Å
point 19
DAV:  12    -0.961230176637E+03    0.98168E-06   -0.32879E-06  3776   0.166E-02
   1 F= -.96123018E+03 E0= -.96123018E+03  d E =-.332973E-73
  in kB     -74.12756   -11.27294    -2.31719    25.02825    -0.23526     0.20238
  largest force 762.4 meV/Å
```

The last point's cell, positions and forces are:

```
  volume of cell :      959.81
      direct lattice vectors                 reciprocal lattice vectors
    11.393407246 -0.778774031  0.308005202     0.086019207 -0.026840147 -0.003098197
     2.938013158  9.434284497 -0.158807839     0.008464570  0.102450139 -0.054073067
     1.697646217  4.439194121  8.676517242    -0.002898643  0.002827954  0.114373891

 POSITION                                       TOTAL-FORCE (eV/Angst)
 -----------------------------------------------------------------------------------
      4.84424      7.54732      7.31062        -0.012120      0.005917     -0.001880
      6.55438      5.30991      7.33600         0.014929     -0.010025     -0.022565
      8.16111      8.10374      7.95716         0.018642      0.007587      0.032430
      3.68467      5.36686      8.54476         0.002772     -0.002927     -0.010578
      1.96888      3.65105      1.61033        -0.033046      0.006056     -0.008373
      4.38051      1.65615      1.19879        -0.005360      0.020448     -0.016999
      9.76254      7.69897      4.35257        -0.017147      0.017919     -0.051791
     11.91442      5.28940      4.78925        -0.003590      0.018509      0.003465
     13.50374      7.38239      5.86319        -0.008119      0.016759     -0.004640
      9.64850      4.83023      6.11404        -0.025483      0.003729      0.004634
     10.94498      6.93475      7.02087        -0.007611      0.006759     -0.000661
     12.19789      4.68416      7.27359        -0.004065     -0.006091     -0.000928
      3.52856      8.18913      1.29985        -0.105642      0.053766     -0.068388
      5.51289      5.20592      1.31035         0.023379     -0.029131     -0.010166
      6.48580      7.91985      2.59263         0.100671      0.025319     -0.029524
      3.05084      5.83719      3.10995        -0.157335     -0.010702     -0.028756
      4.41026      8.43579      4.31330        -0.024544      0.014381      0.004096
      7.10656      5.14206      4.48531        -0.111984      0.021810      0.039192
     11.22128     12.58461      7.68168        -0.000906      0.007507     -0.005846
     12.42417     10.09850      7.84560        -0.000171      0.060038      0.033151
     12.27611      7.79380      0.20178        -0.009918      0.006025      0.012214
      7.94445      5.66816      0.24408        -0.035584      0.000386      0.003065
      9.73295      7.47422      1.58548         0.005144      0.006923      0.038716
     11.85333      5.09474      1.88030         0.082810      0.000321      0.033982
      3.04744      2.91667      4.56846         0.022343     -0.008359      0.030904
      8.22100      9.90937      3.63493         0.453166     -0.466601     -0.294515
      5.49964      3.09518      6.04131         0.003072     -0.006807      0.014298
      3.76879     10.16890      6.26577        -0.001379      0.004965      0.019126
      5.53671     12.67815      7.08027         0.017410     -0.012585     -0.010601
      6.96864     10.30729      6.61774        -0.019348      0.083014     -0.048405
      7.57611      3.47035      1.68245        -0.010401     -0.004508     -0.007472
     10.73837      0.81877      1.51931         0.009418     -0.011089     -0.024294
     11.07733      3.01976      3.61306         0.023381      0.024424      0.011630
     11.01593      9.70775      2.61121        -0.094188     -0.058323     -0.025047
      8.44291      2.37236      4.86919        -0.024687      0.039823      0.036055
     13.87619      9.50794      4.28021         0.041683     -0.050373      0.036336
      6.87627      4.51356      0.60398        -0.012755      0.017574     -0.007870
     11.15481      5.53597      6.23151         0.000282     -0.005272      0.010440
      3.19863      9.24322      5.09741         0.002740     -0.001103     -0.011860
     12.64877      4.02307      3.01561         0.072027      0.001842     -0.016792
      9.45202      8.78178      3.01903        -0.507835      0.514087      0.242888
      5.31121      6.20840      8.31667         0.014604     -0.028362      0.043770
     12.28077     11.59162      8.72079         0.018346     -0.075996     -0.058468
      6.71098     11.87569      5.94044         0.046798     -0.077085      0.010858
     11.34509     -0.73797      0.31497         0.010493      0.032330     -0.000035
      7.55114      3.98891      5.95913         0.013120     -0.028086      0.003220
     13.12559      7.61656      8.47539         0.003553     -0.012380     -0.002548
      9.05248      5.78580      8.71098        -0.007346      0.000757      0.002437
      6.93858      7.90852      5.51098        -0.027023      0.022571     -0.030293
      3.18865      5.77732      5.71986         0.041822      0.014392      0.002226
     12.49497      7.32956      3.18032         0.085924     -0.005300      0.006656
      9.24621      5.21389      3.03397         0.003942     -0.045544     -0.045386
      6.99988      7.98566      0.04207         0.004067      0.026033      0.064000
      5.05564      9.92606      8.42263         0.008467     -0.003713     -0.010958
     14.18131     11.69898      6.09744        -0.008705      0.007039      0.002112
     10.22477      9.47877      6.45290         0.023448     -0.006165      0.007830
      5.44212      3.08459      3.20880         0.007968     -0.047292     -0.014544
      5.13676     10.61445      2.56641         0.032928     -0.019541      0.013631
      4.71729      6.96510      2.60788         0.047721     -0.108897      0.115440
      9.68681      1.49784      3.28901         0.019224      0.053245     -0.008619
 -----------------------------------------------------------------------------------
    total drift:                                0.014955     -0.006068      0.011606
```

The levels, in eV, are:

```
on the mesh  k = 0.5000 0.0000 0.5000  highest filled 3.3335  lowest empty 5.3106
on the mesh  k = 0.0000 0.0000 0.0000  highest filled 3.3254  lowest empty 5.2808
```

The gap is 5.2808 − 3.3335 = 1.9473 eV.

The table follows the longest of each kind of bond that the unstrained crystal has, which are the contacts within 1.2 times an atom's nearest distance and under 1 Å longer than the sum of the covalent radii, or else under 1.1 times that sum, counting only a cation's distances to anions. Together, the steps are:

| strain (%) | stress (GPa) | energy (meV/atom) | volume (Å³/atom) | space group | gap on the mesh (eV) | longest Ba–O (Å) | longest Ge–O (Å) | longest Pb–O (Å) | longest Si–O (Å) | longest Ti–O (Å) | longest Zr–O (Å) |
| --- | --- | --- | --- | --- | --- | --- | --- | --- | --- | --- | --- |
| 0.00 | -0.028 | 0.00 | 14.379 | P1 | 2.693 | 3.219 | 1.825 | 2.206 | 1.674 | 2.409 | 2.129 |
| 4.00 | 5.625 | 10.60 | 14.650 | P1 | 2.465 | 3.286 | 1.824 | 2.240 | 1.677 | 2.445 | 2.135 |
| 8.16 | 9.503 | 38.52 | 14.951 | P1 | 2.127 | 3.559 | 1.828 | 2.294 | 1.690 | 2.498 | 2.164 |
| 12.49 | 11.802 | 78.46 | 15.297 | P1 | 1.788 | 3.992 | 1.843 | 2.437 | 1.699 | 2.760 | 2.204 |
| 17.03 | 8.025 | 118.14 | 15.997 | P1 | 1.947 | 4.391 | 1.847 | 3.544 | 1.703 | 3.715 | 2.265 |

At step 4 the atoms were still moving when the relaxation stopped, with a force of 762 meV/Å, so that row is no relaxed state. In the relaxed steps the other five stresses stay within 0.034 GPa of the unstrained cell's. The first step's rise in stress over its strain is 141.3 GPa, where the elastic tensor, calculated separately, gives 170.4 for a very small one. The work of a step is the mean of stress times volume at its two ends, times its logarithmic strain, summed over the components. Up to step 3 that comes to 77.1 meV per atom, against a rise in energy of 78.5.

The stress was at its highest in the last relaxed step, and the next step did not settle, so that stress, 11.80 GPa at a strain of 12.5%, is only a lower bound on this path's strength.

### The shear on (−1 0 0) along [0 1 0]

In Cartesian axes the plane's normal is (-0.95, 0.32, 0.00), and the side that it faces slides along (0.32, 0.95, 0.00). Each step adds a strain of 5.3% to the last cell.

Step 1:

```
point 1
DAV:  10    -0.967894666200E+03    0.24712E-05   -0.60754E-06  4200   0.203E-02
   1 F= -.96789467E+03 E0= -.96789467E+03  d E =-.151386-141
  in kB      14.20215   -19.83193    -2.61419    22.18042     0.06632    -0.01941
  largest force 55.1 meV/Å
point 2
DAV:  15    -0.967903710614E+03    0.28522E-05   -0.55635E-06  4432   0.201E-02
   1 F= -.96790371E+03 E0= -.96790371E+03  d E =-.893372E-83
  in kB      14.44464   -20.28917    -2.88409    22.79092    -0.23246     0.08446
  largest force 110.0 meV/Å
point 3
DAV:  12    -0.967908221536E+03    0.74016E-06   -0.40678E-06  4168   0.121E-02
   1 F= -.96790822E+03 E0= -.96790822E+03  d E =-.577646E-66
  in kB      14.49941   -19.73101    -2.47837    22.61897     0.06523    -0.07753
  largest force 34.3 meV/Å
point 4
DAV:   8    -0.967908691031E+03    0.16647E-05   -0.64235E-06  4312   0.208E-02
   1 F= -.96790869E+03 E0= -.96790869E+03  d E =-.252520E-59
  in kB      14.51130   -19.79440    -2.54818    22.54255     0.08616    -0.01483
  largest force 14.0 meV/Å
point 5
DAV:  15    -0.967873216646E+03    0.25665E-05   -0.38653E-06  4048   0.173E-02
   1 F= -.96787322E+03 E0= -.96787322E+03  d E =-.170321E-59
  in kB      14.05273   -20.99288    -3.70191    22.22769     0.00598     0.36960
  largest force 353.6 meV/Å
point 6
DAV:  14    -0.967908732606E+03   -0.24405E-05   -0.25021E-05  6792   0.153E-02
   1 F= -.96790873E+03 E0= -.96790873E+03  d E =-.324216E-52
  in kB      14.36519   -19.92478    -2.73566    22.52965     0.06522    -0.01523
  largest force 11.3 meV/Å
point 7
DAV:   7    -0.967908837881E+03   -0.18597E-06   -0.30692E-06  3760   0.120E-02
   1 F= -.96790884E+03 E0= -.96790884E+03  d E =-.324584E-51
  in kB      14.51825   -19.80691    -2.59772    22.58062     0.08479    -0.01562
  largest force 12.2 meV/Å
point 8
DAV:  11    -0.967906596224E+03    0.12577E-05   -0.88347E-06  4776   0.131E-02
   1 F= -.96790660E+03 E0= -.96790660E+03  d E =-.169893E-49
  in kB      14.71401   -19.83040    -2.49000    22.85195     0.12155    -0.04822
  largest force 49.4 meV/Å
point 9
DAV:  12    -0.967908817157E+03    0.52297E-06   -0.13399E-06  3592   0.102E-02
   1 F= -.96790882E+03 E0= -.96790882E+03  d E =-.567658E-48
  in kB      14.52853   -19.80081    -2.56287    22.62278     0.10583    -0.02882
  largest force 4.6 meV/Å
```

The last point's cell, positions and forces are:

```
  volume of cell :      864.00
      direct lattice vectors                 reciprocal lattice vectors
     9.886550571 -0.504623146 -0.000530218     0.099444792 -0.033359373 -0.000233662
     3.213617173  9.579786295  0.007835677     0.005237693  0.102674533 -0.055135640
     1.609882261  4.736233968  8.972829158     0.000001302 -0.000091634  0.111495704

 POSITION                                       TOTAL-FORCE (eV/Angst)
 -----------------------------------------------------------------------------------
      4.36005      7.97176      7.92197        -0.000114      0.000332      0.000130
      5.91085      5.77782      7.49215        -0.000454     -0.000004      0.000163
      7.05666      8.42136      8.73417        -0.001340     -0.001325     -0.001509
      3.46929      5.59453      8.93997         0.000385      0.000202     -0.000898
      2.33725      3.61432      1.77273        -0.001235      0.000209     -0.000019
      4.19946      1.34637      1.27987        -0.000297      0.000577     -0.000524
      8.81701      8.18117      4.16033        -0.001093     -0.000814     -0.000724
     10.66540      5.94824      4.82488         0.000186     -0.000478     -0.000579
     12.03883      8.26001      6.22492         0.001083     -0.000810      0.000371
      8.46384      5.32305      6.03175         0.000565      0.000332      0.000344
      9.37759      7.58486      6.91654        -0.000721     -0.000343     -0.000638
     10.76683      5.45611      7.40203        -0.000269      0.000294      0.000500
      3.82940      8.15508      1.44202        -0.000098      0.000135      0.000745
      5.74843      5.63094      1.48485        -0.002008      0.001762      0.000606
      6.48375      8.39803      2.61256         0.000109      0.000621     -0.000582
      3.27155      5.73880      3.36529        -0.000701     -0.000223      0.000725
      4.07826      8.47082      4.48078        -0.002502      0.000513     -0.001632
      5.97412      5.93606      4.54002         0.000278     -0.000673     -0.000308
     10.44191     12.78245      7.50337         0.000171     -0.000694     -0.000779
     12.02266     10.60192      7.94930         0.000616     -0.000226      0.000838
     11.23696      8.24541      0.02840        -0.000502      0.000044     -0.000341
      9.34139     10.09144      8.74320        -0.000087      0.000400     -0.000970
      8.90296      7.71250      1.29909         0.000221      0.000066      0.000519
     10.80893      5.45225      1.83206         0.000695      0.000472      0.000495
      2.37340      3.19614      4.67892         0.000525     -0.000119      0.000290
      7.44539     10.52171      4.16381         0.001439      0.000228      0.000087
      4.69516      3.68594      5.97139        -0.000432     -0.000518      0.000862
      4.44091     10.43503      6.16711         0.000479      0.000892      0.001166
      5.50331     13.02515      7.46589         0.000802      0.000239     -0.000099
      7.09400     10.86602      7.00460         0.000162     -0.000012      0.000244
      7.36386      3.46100      1.53363         0.001597     -0.000634      0.000052
      9.27896      0.95435      1.39175        -0.000056      0.001339     -0.000256
      9.86073      3.33092      3.34987        -0.000766      0.000696      0.000771
      9.83728     10.26849      2.64563         0.001180     -0.000509     -0.000962
      7.20251      3.07513      4.55826        -0.000000     -0.001259     -0.000247
     12.35202     10.13767      4.44436        -0.000709     -0.000679      0.001676
      6.57440      4.53624      0.52593         0.004504     -0.000453      0.000899
      9.85469      6.21370      6.21565        -0.000665      0.001885      0.000755
      3.28552      9.57816      5.44881        -0.002119      0.000187     -0.001800
      1.63604      4.75637      2.92209         0.000916     -0.000110     -0.002222
      8.14635      9.34811      3.03004        -0.000338     -0.000169      0.002183
      4.95687      6.60053      8.80134         0.000677     -0.000905      0.001905
     11.38186     11.95614      8.82532        -0.000241      0.000094     -0.000147
      6.44570     12.21857      6.12524        -0.000576     -0.000165     -0.001543
      3.21676      9.56354      0.03739         0.000607      0.001234      0.000545
      6.56476      4.49449      5.95521        -0.000523     -0.000661     -0.000526
     11.51533      8.12410      8.79225         0.000197     -0.000502     -0.000099
      8.21462      5.87578      8.94664        -0.000266      0.000056     -0.000264
      6.61204      8.39054      6.11741         0.000241      0.000098      0.000811
      3.23564      6.17391      6.02058         0.000412     -0.000497     -0.000183
     11.31002      7.84743      2.99924         0.000052     -0.000317      0.000750
      8.36528      5.73826      3.07268        -0.000061     -0.000012     -0.000241
      8.12619     12.67089      8.92066        -0.000175      0.000040      0.000290
      4.83795     10.42513      8.80765         0.000098      0.000040      0.000477
      9.85964      2.84972      6.02125        -0.000089      0.000079      0.000105
      9.80532     10.11198      6.12546        -0.000683      0.000164     -0.000322
      4.79676      3.33241      3.04595         0.000417     -0.000379      0.000150
      5.00595     10.77601      2.92730        -0.000090      0.000248     -0.001013
      4.90253      7.04765      2.99122         0.000516      0.000263      0.000395
      8.24355      2.00798      2.98232         0.000079     -0.000252     -0.000426
 -----------------------------------------------------------------------------------
    total drift:                               -0.016493      0.013059      0.025473
```

The levels, in eV, are:

```
on the mesh  k = 0.0000 0.5000 0.0000  highest filled 4.2734  lowest empty 6.9687
on the mesh  k = 0.0000 0.0000 0.0000  highest filled 4.2398  lowest empty 6.8817
```

The gap is 6.8817 − 4.2734 = 2.6083 eV.

Step 2:

```
point 1
DAV:  10    -0.966717429997E+03    0.25734E-05   -0.41282E-06  4048   0.169E-02
   1 F= -.96671743E+03 E0= -.96671743E+03  d E =-.314177-141
  in kB      29.58987   -35.52579    -2.98301    42.81579    -0.02090     0.03295
  largest force 46.9 meV/Å
point 2
DAV:  10    -0.966720101856E+03   -0.50015E-07   -0.20684E-05  6160   0.233E-02
   1 F= -.96672010E+03 E0= -.96672010E+03  d E =-.401996E-64
  in kB      29.95682   -35.28692    -2.50883    43.00484    -0.02003    -0.02649
  largest force 9.1 meV/Å
```

The last point's cell, positions and forces are:

```
  volume of cell :      864.59
      direct lattice vectors                 reciprocal lattice vectors
     9.758014154 -1.015583361 -0.001375294     0.099022637 -0.033217747 -0.000230071
     3.188524915  9.505009637  0.004933963     0.010575681  0.101688480 -0.054885729
     1.596537800  4.696902049  9.009724709     0.000009324 -0.000060758  0.111021204

 POSITION                                       TOTAL-FORCE (eV/Angst)
 -----------------------------------------------------------------------------------
      4.36083      7.78739      7.91989         0.001557      0.001915      0.004517
      5.88574      5.52700      7.52104         0.000190     -0.000625     -0.000581
      6.97372      8.10095      8.76145        -0.001169      0.004519     -0.003633
      3.47707      5.44622      8.96717         0.000368      0.001333     -0.001189
      2.28105      3.54898      1.74503        -0.004693     -0.000996     -0.000221
      4.17797      1.20448      1.29273        -0.000318      0.001784     -0.000397
      8.67175      7.80995      4.20576        -0.005455     -0.002061     -0.000674
     10.57119      5.53492      4.85138        -0.000399     -0.000367      0.000186
     11.93759      7.74314      6.29092        -0.001083      0.002090      0.003702
      8.39340      4.89889      6.06202         0.004174     -0.000542      0.000239
      9.30349      7.14211      6.97463        -0.003587     -0.002988     -0.001502
     10.67881      4.97462      7.43120         0.000133      0.000026      0.000239
      3.75911      8.02893      1.43866        -0.001231     -0.000379     -0.003734
      5.68394      5.35528      1.49971         0.005166      0.001354      0.002993
      6.38843      8.18806      2.56477        -0.001701      0.000805      0.000332
      3.25857      5.59332      3.42247         0.001707     -0.000233      0.001694
      4.04562      8.38322      4.48168        -0.005232      0.002478     -0.006547
      5.92398      5.68522      4.56284         0.000984      0.001073      0.002821
     10.27505     12.34246      7.52370         0.000461     -0.001290     -0.002453
     11.86448     10.12539      7.95205         0.000587      0.000163      0.002935
     11.04824      7.78697      0.01590        -0.002079      0.002557     -0.001234
      9.25694      9.71851      8.77368         0.000601     -0.002275     -0.003078
      8.76539      7.26125      1.30896        -0.000461     -0.000210     -0.001038
     10.71706      4.93315      1.80996         0.002232      0.001028      0.000018
      2.31883      3.05164      4.67837        -0.001444      0.000584      0.001169
      7.40210     10.21237      4.20489        -0.001350     -0.001980      0.000196
      4.57820      3.48685      6.00790         0.000786      0.005588      0.000436
      4.46017     10.36998      6.16687         0.005615     -0.002002      0.003522
      5.39513     12.84887      7.49655        -0.002415      0.000206      0.001664
      6.98920     10.63534      7.06979        -0.003970     -0.004956     -0.002750
      7.26951      3.13595      1.55460        -0.002472     -0.001907     -0.000567
      9.19105      0.49295      1.39721         0.000080     -0.000596     -0.000068
      9.70990      2.91370      3.40907        -0.001703      0.001483      0.002315
      9.75856      9.80116      2.61424         0.001626     -0.000678     -0.001560
      7.07724      2.72293      4.57642        -0.000862      0.002578      0.001058
     12.22269      9.58837      4.45020         0.001976      0.001124      0.002842
      6.49779      4.23568      0.54635        -0.002118      0.000941      0.002151
      9.78368      5.77763      6.25516         0.004359      0.001964      0.001834
      3.28833      9.52618      5.44842        -0.001889     -0.003730     -0.006104
      1.62429      4.71659      2.88909        -0.000229     -0.000727      0.003617
      8.05808      9.01246      3.08241         0.000628      0.000827     -0.004452
      4.98180      6.43299      8.82114         0.007180     -0.002401     -0.002100
     11.17682     11.45475      8.84432        -0.002919      0.001995     -0.001214
      6.27869     11.94834      6.15660         0.006694     -0.004376      0.004367
      3.18915      9.48203      0.03321        -0.000650     -0.000384      0.003836
      6.46535      4.18444      5.97982         0.002855      0.001846     -0.001921
     11.37806      7.61018      8.80808        -0.003393     -0.000653      0.000685
      8.14395      5.48691      8.97719         0.000808      0.001732     -0.000588
      6.54951      8.13109      6.16194        -0.004322      0.001829      0.000854
      3.23242      6.05811      6.05785         0.000092      0.000318     -0.000766
     11.17164      7.36459      2.97436         0.001376     -0.001879      0.000204
      8.27572      5.33629      3.11965        -0.001230      0.001434     -0.001789
      8.00352     12.38725      8.93351         0.000165     -0.000657     -0.000277
      4.78325     10.26815      8.82258         0.004403     -0.001268     -0.000400
      9.69937      2.39985      6.05420         0.000712     -0.002675      0.000712
      9.71561      9.69283      6.16955         0.001324     -0.002547      0.000592
      4.72266      3.14059      3.09976        -0.000660     -0.001447     -0.002505
      4.97567     10.60101      2.88617        -0.000370      0.001456      0.002343
      4.85396      6.86358      3.00127         0.000160     -0.001160      0.000115
      8.14138      1.60622      2.99224         0.000408      0.000961     -0.000845
 -----------------------------------------------------------------------------------
    total drift:                               -0.025169      0.008739     -0.001025
```

The levels, in eV, are:

```
on the mesh  k = 0.0000 0.5000 0.0000  highest filled 4.3214  lowest empty 6.7713
on the mesh  k = 0.5000 0.5000 0.0000  highest filled 4.2715  lowest empty 6.6769
```

The gap is 6.6769 − 4.3214 = 2.3555 eV.

Step 3:

```
point 1
DAV:  11    -0.964862968146E+03    0.10453E-05   -0.46584E-06  3928   0.169E-02
   1 F= -.96486297E+03 E0= -.96486297E+03  d E =-.220177E-93
  in kB      42.67637   -49.31551    -2.77379    60.34762    -0.13046     0.13761
  largest force 145.3 meV/Å
point 2
DAV:  10    -0.964868612895E+03    0.24293E-05   -0.20377E-05  5496   0.307E-02
   1 F= -.96486861E+03 E0= -.96486861E+03  d E =-.378994E-34
  in kB      43.24890   -48.76051    -2.44291    60.72010    -0.02037    -0.07187
  largest force 22.2 meV/Å
point 3
DAV:  10    -0.964868691300E+03   -0.20569E-06   -0.91821E-06  4568   0.163E-02
   1 F= -.96486869E+03 E0= -.96486869E+03  d E =-.673218E-48
  in kB      43.28290   -48.54254    -2.53764    60.65967    -0.02134    -0.06523
  largest force 14.6 meV/Å
point 4
DAV:   9    -0.964869013923E+03    0.21477E-05   -0.27502E-05  6456   0.188E-02
   1 F= -.96486901E+03 E0= -.96486901E+03  d E =-.497025E-37
  in kB      43.24881   -48.52814    -2.63055    60.58395    -0.03043    -0.06168
  largest force 7.2 meV/Å
```

The last point's cell, positions and forces are:

```
  volume of cell :      864.84
      direct lattice vectors                 reciprocal lattice vectors
     9.640270281 -1.535170814 -0.000195280     0.098471206 -0.033032744 -0.000256645
     3.150540625  9.391848695 -0.003886896     0.016091436  0.101054830 -0.054440102
     1.577685068  4.632672054  9.065763798     0.000009020  0.000042615  0.110281756

 POSITION                                       TOTAL-FORCE (eV/Angst)
 -----------------------------------------------------------------------------------
      4.37520      7.58182      7.94128        -0.001778     -0.000975      0.000028
      5.84360      5.23257      7.56959         0.001463      0.001057     -0.000972
      6.90424      7.68820      8.80511        -0.000484      0.001839      0.000735
      3.47106      5.30725      9.01777        -0.000114     -0.001404     -0.000340
      2.23245      3.46554      1.72789         0.001256      0.000722      0.000288
      4.15980      1.02877      1.31157         0.000715     -0.001305     -0.000465
      8.51614      7.40117      4.24712         0.001442      0.000338      0.000988
     10.48827      5.09363      4.89274         0.000642     -0.000565     -0.000156
     11.88028      7.17323      6.40315        -0.000990      0.001646     -0.000581
      8.31735      4.45878      6.09606         0.000407     -0.001082      0.000398
      9.23609      6.67342      7.03611         0.000162      0.000375      0.000153
     10.57553      4.45695      7.47572         0.001677      0.001024      0.000265
      3.68565      7.88147      1.42578         0.000313     -0.000293      0.001048
      5.60177      5.03323      1.50477        -0.000199     -0.000608      0.001058
      6.29108      7.93574      2.49913        -0.000872     -0.001265      0.000599
      3.23489      5.43194      3.49769         0.000693      0.000255     -0.000371
      4.01946      8.27489      4.49217        -0.000689     -0.000335     -0.000684
      5.86772      5.39294      4.59346        -0.000288      0.000808     -0.000790
     10.11413     11.84687      7.55789        -0.001271     -0.000675     -0.000431
     11.69232      9.57440      7.97906         0.000798     -0.000074      0.000113
     10.86700      7.25906      0.00045        -0.000827      0.002142     -0.000293
      9.14684      9.30748      8.80283         0.000525     -0.001432      0.000139
      8.62198      6.77984      1.31857         0.000301      0.001920      0.000679
     10.62825      4.36774      1.80605        -0.000298      0.001440     -0.000706
      2.26843      2.93205      4.68116        -0.000535      0.000959      0.000156
      7.32908      9.84911      4.24918        -0.002038     -0.000778     -0.000225
      4.47189      3.23281      6.05409        -0.000091      0.002407     -0.000202
      4.45396     10.29770      6.16774         0.000702     -0.002737     -0.000451
      5.28400     12.63810      7.52885        -0.001392     -0.000684      0.000646
      6.84379     10.34230      7.15054         0.002008     -0.000062     -0.000065
      7.20028      2.79975      1.56860        -0.000679     -0.001010      0.000060
      9.09704      0.00946      1.41270        -0.000726     -0.000038      0.000335
      9.57333      2.46823      3.49060         0.000089      0.000362      0.000084
      9.65647      9.29144      2.57956         0.000072      0.000264      0.000700
      6.96099      2.35895      4.60139         0.000581     -0.000139     -0.000752
     12.06813      8.97195      4.47289         0.000337     -0.000087     -0.000325
      6.42022      3.90355      0.56304        -0.000706     -0.000612     -0.002052
      9.71586      5.31265      6.30365        -0.000516      0.000217      0.000275
      3.27807      9.43312      5.45180         0.001691      0.001118      0.002019
      1.61263      4.64455      2.87510         0.000875     -0.005944     -0.003873
      7.95417      8.63594      3.13315         0.002722     -0.001307      0.001650
      5.02751      6.24816      8.86860         0.000926     -0.000258      0.000302
     10.94548     10.87540      8.88350        -0.003902     -0.001897      0.000483
      6.07297     11.61084      6.18315        -0.001555      0.000134     -0.001283
      3.15324      9.35622      0.01399         0.000445      0.002721      0.001133
      6.36181      3.84649      6.02229        -0.000399      0.002028      0.000648
     11.23592      7.03447      8.86136        -0.000054      0.000938      0.000517
      8.06798      5.02345      9.02412        -0.000344      0.001632     -0.000471
      6.48939      7.82796      6.21415        -0.002075     -0.000060     -0.000328
      3.22210      5.89516      6.11923         0.001894     -0.000380     -0.000660
     11.03185      6.83983      2.92462         0.000228     -0.000486      0.001147
      8.18739      4.90099      3.18921         0.000458      0.000788     -0.000903
      7.86626     12.06176      8.94360        -0.001736      0.001574      0.001745
      4.68920     10.07936      8.85905         0.001773     -0.002191     -0.000418
      9.54295      1.94907      6.11000        -0.000704      0.000425     -0.001535
      9.63576      9.20605      6.20597         0.000046      0.001338      0.001286
      4.64807      2.92894      3.17327         0.000532     -0.000920     -0.000849
      4.92883     10.38106      2.82718         0.000200      0.000694      0.001255
      4.80604      6.64207      3.01362        -0.000805     -0.001198     -0.000785
      8.04180      1.19032      3.00735         0.000091     -0.000366      0.000035
 -----------------------------------------------------------------------------------
    total drift:                               -0.032368      0.012477      0.032734
```

The levels, in eV, are:

```
on the mesh  k = 0.0000 0.0000 0.0000  highest filled 4.4306  lowest empty 6.5208
on the mesh  k = 0.5000 0.5000 0.0000  highest filled 4.3773  lowest empty 6.4440
```

The gap is 6.4440 − 4.4306 = 2.0134 eV.

Step 4:

```
point 1
DAV:  10    -0.962370065279E+03    0.16771E-05   -0.19806E-05  5488   0.222E-02
   1 F= -.96237007E+03 E0= -.96237007E+03  d E =-.175196E-33
  in kB      55.59214   -61.02554    -2.74746    76.77343    -0.06977     0.22151
  largest force 119.6 meV/Å
point 2
DAV:  13    -0.962388940902E+03    0.11155E-05   -0.69672E-06  4216   0.199E-02
   1 F= -.96238894E+03 E0= -.96238894E+03  d E =-.202000E-18
  in kB      55.25588   -61.72747    -3.09265    77.84197    -0.02458    -0.05919
  largest force 242.0 meV/Å
point 3
DAV:  11    -0.962393206117E+03    0.54979E-06   -0.22181E-05  6528   0.240E-02
   1 F= -.96239321E+03 E0= -.96239321E+03  d E =-.180130-130
  in kB      56.11314   -61.09742    -2.53076    77.52573    -0.09382    -0.12770
  largest force 44.9 meV/Å
point 4
DAV:   9    -0.962394237924E+03   -0.38817E-07   -0.11155E-05  4872   0.198E-02
   1 F= -.96239424E+03 E0= -.96239424E+03  d E =-.341860-123
  in kB      56.01375   -60.95533    -2.63986    77.13146    -0.05886    -0.03159
  largest force 24.0 meV/Å
point 5
DAV:   9    -0.962394224565E+03    0.25004E-05   -0.21009E-05  6040   0.196E-02
   1 F= -.96239422E+03 E0= -.96239422E+03  d E =-.179700-113
  in kB      55.75535   -61.22095    -2.65849    77.24185    -0.06515    -0.04927
  largest force 8.7 meV/Å
```

The last point's cell, positions and forces are:

```
  volume of cell :      869.56
      direct lattice vectors                 reciprocal lattice vectors
     9.564810466 -2.064546807 -0.002886483     0.097490771 -0.032703831 -0.000228970
     3.114941578  9.285747986 -0.006467063     0.021652841  0.100390733 -0.054061411
     1.557387174  4.578705862  9.126315474     0.000046178  0.000060795  0.109534864

 POSITION                                       TOTAL-FORCE (eV/Angst)
 -----------------------------------------------------------------------------------
      4.41536      7.39895      7.99313         0.000040      0.001944     -0.000115
      5.81583      4.94318      7.62017         0.001500      0.000004      0.000107
      6.87898      7.27372      8.84845        -0.002767     -0.002077     -0.001734
      3.46915      5.19657      9.07349        -0.000685     -0.001705      0.000180
      2.20136      3.36494      1.73311         0.000942      0.001417      0.000222
      4.15808      0.82137      1.32807         0.001061     -0.001265     -0.000525
      8.37627      7.00731      4.28619         0.000166      0.001274      0.000982
     10.44072      4.65586      4.93227        -0.000685     -0.000151      0.000226
     11.82648      6.55664      6.52446        -0.004686     -0.000531      0.002312
      8.28470      4.01775      6.13837        -0.000139      0.000985     -0.000077
      9.20117      6.19468      7.11534         0.000502      0.000393      0.001033
     10.51560      3.94481      7.52214         0.000249      0.000749     -0.000465
      3.61795      7.76159      1.39333        -0.000427     -0.000299     -0.000422
      5.54221      4.69863      1.51311         0.001966     -0.000492      0.000264
      6.20719      7.68425      2.44321         0.000170     -0.000046      0.000289
      3.23395      5.25190      3.59347         0.001418      0.003234     -0.003274
      3.97784      8.15402      4.52849         0.000918      0.000671      0.000622
      5.85774      5.09779      4.61515         0.000123      0.000793     -0.000512
      9.98287     11.37797      7.60072         0.000590     -0.001186      0.000717
     11.53552      9.00850      8.03978        -0.002026      0.000854     -0.000125
     12.28971     11.29056      9.09149        -0.001190     -0.001488     -0.000212
      9.02091      8.94886      8.80223        -0.002265     -0.001973      0.003568
      8.51798      6.30299      1.33385         0.000713      0.000849     -0.001602
     10.59718      3.76449      1.83645        -0.000286     -0.001076     -0.000663
      2.22011      2.83600      4.67450         0.001449     -0.000935      0.000785
      7.26895      9.49309      4.28363         0.000008     -0.000802     -0.000462
      4.39728      3.03166      6.07929        -0.000892     -0.001406     -0.000342
      4.35384     10.21760      6.20161        -0.000242     -0.002850     -0.001665
      5.19154     12.50297      7.54233        -0.000246     -0.000003      0.000377
      6.66129     10.12434      7.22925        -0.000827     -0.000060     -0.001571
      7.19235      2.48408      1.56130        -0.000114      0.002432     -0.003034
      9.02982     -0.48179      1.42926        -0.001081      0.000493     -0.000109
      9.48826      1.98809      3.58110        -0.000293     -0.000684     -0.000483
      9.56944      8.79666      2.54521        -0.001776      0.000747      0.000963
      6.87835      2.02462      4.61354         0.000642     -0.001199     -0.000202
     11.90241      8.30652      4.50142         0.000260     -0.000357     -0.001145
      6.37517      3.57887      0.57551         0.006407      0.001827     -0.002616
      9.69530      4.84847      6.35728        -0.000899     -0.000424     -0.001663
      3.21917      9.31037      5.47124         0.007555      0.004075      0.001566
      1.62056      4.54062      2.89467        -0.001339      0.002484      0.004159
      7.86847      8.26505      3.17695         0.003603     -0.003885      0.005318
      5.10437      6.06453      8.92177        -0.002723      0.002549      0.002539
     10.72239     10.30489      8.92146        -0.000070     -0.000543      0.001161
      5.91853     11.39446      6.21109        -0.006404      0.002836      0.001294
      3.12095      9.24861     -0.00152        -0.000138      0.000334     -0.002917
      6.30631      3.53109      6.06625        -0.001303     -0.002811     -0.000992
     11.14796      6.41433      8.95899         0.003889     -0.005998      0.000558
      8.01085      4.54647      9.06217        -0.000451      0.000922      0.000074
      6.40426      7.64305      6.26700        -0.003514      0.002047      0.000082
      3.21909      5.76563      6.19904         0.001632     -0.000879     -0.000232
     10.93410      6.29934      2.84180         0.000787     -0.000701     -0.002088
      8.15613      4.45643      3.27797        -0.002043     -0.000654     -0.000274
      7.75356     11.77534      8.96508        -0.000647      0.001556     -0.001888
      4.55340      9.96098      8.89007         0.001076      0.004356      0.002122
      9.41461      1.48263      6.18212        -0.002093      0.001335     -0.000158
      9.63892      8.61518      6.22407         0.002386     -0.002726     -0.000393
      4.60308      2.70012      3.23368        -0.000369     -0.001546      0.001287
      4.88294     10.14879      2.78791        -0.000089     -0.000190     -0.001056
      4.80289      6.37793      3.03849         0.002453     -0.002836      0.001473
      7.96567      0.77255      3.02491         0.000202      0.002616     -0.001267
 -----------------------------------------------------------------------------------
    total drift:                               -0.003440     -0.003170      0.001714
```

The levels, in eV, are:

```
on the mesh  k = 0.0000 0.0000 0.0000  highest filled 4.4971  lowest empty 6.2050
on the mesh  k = 0.5000 0.5000 0.5000  highest filled 4.4596  lowest empty 6.1531
```

The gap is 6.1531 − 4.4971 = 1.6560 eV.

Step 5:

```
point 1
DAV:  11    -0.958732325075E+03    0.27477E-05   -0.10454E-05  4768   0.216E-02
   1 F= -.95873233E+03 E0= -.95873233E+03  d E =-.713775-143
  in kB     106.51138   -94.35558     3.93065   120.51748    -0.98204    -0.89760
  largest force 1496.0 meV/Å
point 2
DAV:  13    -0.959347186040E+03   -0.23824E-06   -0.55622E-06  4088   0.139E-02
   1 F= -.95934719E+03 E0= -.95934719E+03  d E =-.464049E-85
  in kB      75.51186   -71.52434     0.31213    93.33853    -1.49188     0.51378
  largest force 234.2 meV/Å
point 3
DAV:  12    -0.959491590210E+03    0.21420E-05   -0.46483E-06  3912   0.207E-02
   1 F= -.95949159E+03 E0= -.95949159E+03  d E =-.101317E-70
  in kB      64.78394   -63.89200    -0.91974    85.06592    -1.96804     1.18042
  largest force 346.9 meV/Å
point 4
DAV:  12    -0.959642815485E+03    0.28759E-05   -0.82611E-06  4512   0.246E-02
   1 F= -.95964282E+03 E0= -.95964282E+03  d E =-.456424E-69
  in kB      51.11652   -57.41831    -4.27089    76.30277    -1.07453     1.10990
  largest force 349.1 meV/Å
point 5
DAV:  12    -0.959739354267E+03    0.22114E-05   -0.48843E-06  3936   0.228E-02
   1 F= -.95973935E+03 E0= -.95973935E+03  d E =-.405024E-72
  in kB      43.79297   -55.17051    -4.93215    69.27163    -2.48207     1.64852
  largest force 728.3 meV/Å
point 6
DAV:  14    -0.959763204727E+03    0.86242E-06   -0.37754E-06  4056   0.152E-02
   1 F= -.95976320E+03 E0= -.95976320E+03  d E =-.875852E-68
  in kB      40.33741   -57.76985    -9.02485    66.84508     0.23306    -1.26538
  largest force 1261.5 meV/Å
point 7
DAV:  14    -0.959878909083E+03    0.12375E-05   -0.35268E-06  4072   0.135E-02
   1 F= -.95987891E+03 E0= -.95987891E+03  d E =-.371394E-56
  in kB      43.72016   -46.97533    -3.59519    60.66771     2.43280    -0.59483
  largest force 692.6 meV/Å
point 8
DAV:  14    -0.959816172245E+03   -0.97175E-06   -0.20429E-05  6560   0.178E-02
   1 F= -.95981617E+03 E0= -.95981617E+03  d E =-.213198E-47
  in kB      45.90369   -42.86627     0.88716    59.01289    -0.66967    -0.57379
  largest force 1001.9 meV/Å
point 9
DAV:  14    -0.959954708043E+03    0.23207E-05   -0.95452E-06  4768   0.219E-02
   1 F= -.95995471E+03 E0= -.95995471E+03  d E =-.111513E-31
  in kB      42.92806   -47.98811    -3.90079    60.90250     1.40885    -0.59339
  largest force 253.6 meV/Å
point 10
DAV:  14    -0.959984124423E+03    0.18925E-05   -0.30429E-06  3784   0.149E-02
   1 F= -.95998412E+03 E0= -.95998412E+03  d E =-.131663E-25
  in kB      41.00117   -45.47106    -3.96173    57.79018     1.43190    -0.70662
  largest force 447.1 meV/Å
point 11
DAV:  14    -0.959982135589E+03    0.18680E-05   -0.32610E-06  3776   0.179E-02
   1 F= -.95998214E+03 E0= -.95998214E+03  d E =-.981641E-32
  in kB      40.10001   -42.70472    -3.66734    55.02871    -0.67127    -0.80829
  largest force 506.2 meV/Å
point 12
DAV:  14    -0.960006685764E+03    0.23456E-05   -0.39519E-06  4160   0.179E-02
   1 F= -.96000669E+03 E0= -.96000669E+03  d E =-.841100E-29
  in kB      41.48675   -43.93733    -2.60247    57.27733     0.69623    -0.32275
  largest force 189.1 meV/Å
point 13
DAV:  12    -0.960025717283E+03    0.17505E-05   -0.22285E-05  6280   0.291E-02
   1 F= -.96002572E+03 E0= -.96002572E+03  d E =-.737848E-28
  in kB      40.07109   -43.65899    -2.93187    55.66860     0.94077    -0.27035
  largest force 102.9 meV/Å
point 14
DAV:  13    -0.960051740400E+03   -0.23601E-05   -0.29020E-05  6536   0.193E-02
   1 F= -.96005174E+03 E0= -.96005174E+03  d E =-.129411E-29
  in kB      37.54284   -41.15618    -2.91340    52.75693     0.75871    -0.53401
  largest force 156.9 meV/Å
point 15
DAV:  14    -0.960088319721E+03    0.17036E-05   -0.23539E-06  3776   0.151E-02
   1 F= -.96008832E+03 E0= -.96008832E+03  d E =-.492589E-36
  in kB      34.08585   -38.03426    -2.47926    48.46952     0.79677    -1.00530
  largest force 315.1 meV/Å
point 16
DAV:  15    -0.960161344797E+03    0.73196E-08   -0.20568E-05  6296   0.156E-02
   1 F= -.96016134E+03 E0= -.96016134E+03  d E =-.342957E-50
  in kB      28.86227   -31.19462    -2.80330    40.75095     0.66694     0.05896
  largest force 491.0 meV/Å
point 17
DAV:  14    -0.960224407391E+03    0.17525E-05   -0.47436E-06  4104   0.166E-02
   1 F= -.96022441E+03 E0= -.96022441E+03  d E =-.465741E-48
  in kB      26.80663   -29.39418    -4.31472    37.65483     1.95815     0.89429
  largest force 947.9 meV/Å
point 18
DAV:  14    -0.960222507409E+03   -0.37564E-06   -0.62929E-06  4224   0.150E-02
   1 F= -.96022251E+03 E0= -.96022251E+03  d E =-.381965E-50
  in kB      23.91864   -21.80221    -0.24378    32.40767     0.45011     0.50269
  largest force 1018.6 meV/Å
point 19
DAV:  16    -0.960224406421E+03   -0.58418E-06   -0.86965E-06  4720   0.124E-02
   1 F= -.96022441E+03 E0= -.96022441E+03  d E =-.464548E-38
  in kB      26.79761   -29.39748    -4.32597    37.64980     1.96327     0.88958
  largest force 947.4 meV/Å
```

The last point's cell, positions and forces are:

```
  volume of cell :      927.94
      direct lattice vectors                 reciprocal lattice vectors
     9.700920165 -2.634294622  0.103289479     0.094487214 -0.031708753 -0.001385588
     3.235767539  9.646997436 -0.112298040     0.026163875  0.094264219 -0.053189743
     1.686246670  4.629959714  9.034792305    -0.000755013  0.001534166  0.110037949

 POSITION                                       TOTAL-FORCE (eV/Angst)
 -----------------------------------------------------------------------------------
      4.72067      7.43124      7.82019         0.012659      0.047317      0.002462
      5.90918      4.76925      7.50797         0.001691     -0.026042      0.023135
      7.02855      6.93204      8.95822         0.450529      0.224601      0.114860
      3.51577      5.45235      8.90857        -0.052643     -0.003305      0.033410
      2.46658      3.17438      1.74547        -0.015658      0.117901      0.017266
      4.03180      0.46357      1.24363        -0.015918     -0.033655     -0.045746
      8.19998      7.04863      4.44344        -0.011938     -0.047922      0.085804
     10.64213      4.72035      4.97906        -0.042102     -0.037661      0.021267
     12.29190      6.69488      6.75677         0.068545     -0.108424      0.029733
      8.53907      3.64760      6.15485        -0.047575      0.117568     -0.004748
      9.52088      5.79399      7.33084         0.050014      0.037067     -0.015468
     10.84796      3.58548      7.36971         0.025705      0.023788      0.082025
      3.53374      8.41513      1.07671        -0.053176      0.042655     -0.151288
      6.11241      4.06844      1.78567         0.061081     -0.109803     -0.210068
      6.28739      7.56930      2.33305         0.007640     -0.149875      0.058195
      3.71027      5.28333      3.40967        -0.013070      0.083385     -0.049790
      4.14623      8.60844      4.59996        -0.261688      0.202016      0.048731
      6.37251      4.60765      4.53493         0.094639     -0.140053      0.143079
     10.07725     11.62248      7.66829        -0.060133      0.136512     -0.043324
     11.65206      9.16565      7.90600         0.040730     -0.016501      0.012591
     12.49412     11.41913      8.92427         0.063438      0.078854     -0.002992
      8.94318      8.70365      8.39303        -0.515666     -0.545734      0.577752
      8.70639      5.84716      1.42125         0.112238      0.049753     -0.231800
     11.07326      3.13885      2.02489         0.017499     -0.055894      0.039995
      2.41496      3.15896      4.57769        -0.041320      0.129976     -0.225822
      7.25038      9.58557      4.12065        -0.047984      0.076917      0.022150
      4.57737      2.75573      5.91920         0.180030      0.011777      0.114427
      4.43247     10.99470      5.83589         0.169895      0.176727      0.076131
      2.10847      3.55710      7.33364         0.091927     -0.254638     -0.070567
      6.48721     10.74150      7.29433        -0.022484      0.137244      0.043818
      7.61076      2.00598      1.30625        -0.092342      0.123271     -0.229983
      9.08272     -0.93231      1.48002        -0.052831      0.110285      0.087972
      9.82154      1.33783      3.47902        -0.008402     -0.013527     -0.042393
      9.65010      8.72887      2.59542         0.060934      0.027350     -0.008475
      7.17106      1.63430      4.57587         0.067660     -0.104428     -0.104661
     12.09231      8.03929      4.38819         0.028943     -0.129474      0.101685
      6.64613      3.12296      0.51505        -0.049965      0.205468     -0.533151
      9.90133      4.54094      6.40156        -0.060536     -0.052270     -0.090378
      3.39976      9.83105      5.36515         0.208346     -0.343808     -0.155644
      2.02493      4.36724      2.92071         0.089978     -0.232173      0.170122
      7.91897      8.23081      3.21884        -0.021430     -0.061991     -0.059230
      5.30167      6.04733      8.78197        -0.116835     -0.044691      0.033382
     10.91789     10.48451      8.78418         0.053649     -0.051271      0.433815
      6.04299     11.97947      6.04429        -0.187959      0.178195     -0.055832
     11.27413      2.22446      9.02381         0.159057     -0.184006     -0.010591
      6.47197      3.32318      6.12200        -0.115124     -0.075189      0.042869
     10.08132      1.11593      0.07082        -0.059460     -0.072680     -0.027096
      6.45085     -0.29347      0.05859        -0.008333      0.046309      0.051595
      6.67330      8.38236      6.53004         0.036260     -0.106492     -0.050257
      3.39285      6.25351      5.91282         0.021252     -0.018843     -0.051267
     11.19364      6.04122      2.74221        -0.084383      0.005976      0.019333
      8.65479      3.76124      3.21039         0.004576     -0.033130     -0.012691
      7.73489     12.40677      8.78848         0.064515      0.058213      0.043755
      4.26264     10.89973      8.68607         0.014818      0.136096     -0.121180
      9.50793      1.15365      6.13335         0.083949     -0.051657     -0.002123
     10.08357      7.97865      6.23246        -0.197930      0.036848     -0.000591
      4.80749      2.23857      3.20294        -0.035999     -0.060244      0.055883
      4.99694     10.23613      2.61769         0.059495      0.037685      0.052269
      5.66440      5.73020      2.97831        -0.148368      0.364669     -0.065214
      8.13254      0.18307      3.14100         0.039563      0.140962      0.032858
 -----------------------------------------------------------------------------------
    total drift:                               -0.029081     -0.009336      0.005966
```

The levels, in eV, are:

```
on the mesh  k = 0.0000 0.0000 0.0000  highest filled 3.8803  lowest empty 5.2261
```

The gap is 5.2261 − 3.8803 = 1.3458 eV.

The table follows the longest of each kind of bond that the unstrained crystal has, which are the contacts within 1.2 times an atom's nearest distance and under 1 Å longer than the sum of the covalent radii, or else under 1.1 times that sum, counting only a cation's distances to anions. Together, the steps are:

| strain (%) | stress (GPa) | energy (meV/atom) | volume (Å³/atom) | space group | gap on the mesh (eV) | longest Ba–O (Å) | longest Ge–O (Å) | longest Pb–O (Å) | longest Si–O (Å) | longest Ti–O (Å) | longest Zr–O (Å) |
| --- | --- | --- | --- | --- | --- | --- | --- | --- | --- | --- | --- |
| 0.00 | 0.001 | 0.00 | 14.379 | P1 | 2.693 | 3.219 | 1.825 | 2.206 | 1.674 | 2.409 | 2.129 |
| 5.31 | 2.840 | 6.83 | 14.400 | P1 | 2.608 | 3.290 | 1.826 | 2.240 | 1.677 | 2.499 | 2.153 |
| 10.58 | 5.398 | 26.64 | 14.410 | P1 | 2.356 | 3.464 | 1.840 | 2.286 | 1.683 | 2.591 | 2.183 |
| 15.77 | 7.600 | 57.49 | 14.414 | P1 | 2.013 | 3.644 | 1.868 | 2.349 | 1.687 | 2.680 | 2.224 |
| 20.93 | 9.689 | 98.74 | 14.493 | P1 | 1.656 | 3.862 | 1.879 | 2.461 | 1.687 | 2.769 | 2.260 |
| 27.42 | 4.697 | 134.90 | 15.466 | P1 | 1.346 | 4.844 | 1.904 | 3.920 | 1.701 | 3.088 | 2.394 |

At step 5 the atoms were still moving when the relaxation stopped, with a force of 947 meV/Å, so that row is no relaxed state. In the relaxed steps the other five stresses stay within 0.012 GPa of the unstrained cell's. The first step's rise in stress over its strain is 53.5 GPa, where the elastic tensor, calculated separately, gives 54.1 for a very small one. The work of a step is the mean of stress times volume at its two ends, times its logarithmic strain, summed over the components. Up to step 4 that comes to 98.4 meV per atom, against a rise in energy of 98.7.

The stress was at its highest in the last relaxed step, and the next step did not settle, so that stress, 9.69 GPa at a strain of 20.9%, is only a lower bound on this path's strength. By the last relaxed step a new bond has formed, Ge–O, from 2.87 Å at rest to 1.96, so the structure is rearranging and not only stretching. A contact that was no bond at rest counts as a new one once it comes from beyond 1.25 to within 1.15 times its atom's nearest distance at rest, or from beyond 1.5 to within 1.2, if it is then under 1 Å longer than the sum of the covalent radii.

### All the loads

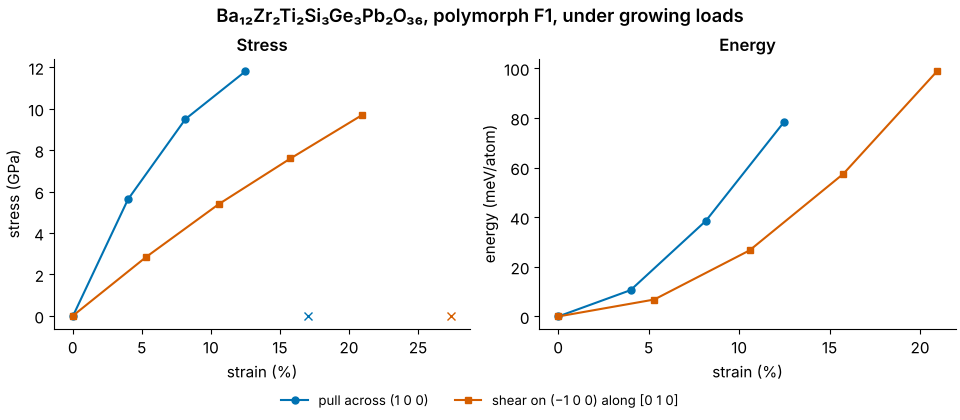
The stress (left) and the energy (right) of polymorph F1 along each load, with the other strains and the atoms relaxed at every step. A curve that ends without a peak gives only a lower bound on its strength. A cross at zero stress marks the strain of a further step, which isn't drawn since its atoms didn't settle.

In the pull across (1 0 0), the atoms were still moving when the last step stopped, with a force of 762 meV/Å. By then the volume had changed by +4.6% in that step and one Ba–O contact had come from 4.21 Å at rest to a bond's 2.90, so the structure may have been changing into another. In the shear on (−1 0 0) along [0 1 0], the atoms were still moving when the last step stopped, with a force of 947 meV/Å. By then the volume had changed by +6.7% in that step and one Ge–O contact had come from 2.87 Å at rest to a bond's 1.90, so the structure may have been changing into another. These strengths are for a perfect crystal at 0 K, with its symmetry kept, and along these loads alone. The weakest direction may be another, and vibrations and flaws would lower them all. Their ranges come from the steps' size alone, and leave out the k-mesh and the functional's error.

## Vibrations at the zone centre, in DFT: polymorph F1 of Ba12Zr2Ti2Si3Ge3Pb2O36

The state of this polymorph that was run is F1-1.

### The relaxed cell

Frequencies are curvatures of the energy at its minimum, and a low one moves a lot with a small error in the structure. So the cell and the atoms were relaxed again with the settings that give the forces: r²SCAN+rVV10 in our DFT code, with projector-augmented waves up to 500 eV and a mesh of 3×3×3 k-points through Γ. All the runs here are without spin polarisation or spin–orbit coupling. Our DFT code's steps follow, between which the energy can also shift slightly as the basis follows the cell. The aim was forces under 0.004 eV/Å and stresses under 0.01 GPa.

| Step | Energy above the lowest (meV/atom) | Largest force component (eV/Å) | Pressure (GPa) |
| --- | --- | --- | --- |
| 1 | 0.112 | 0.1297 | -0.415 |
| 2 | 0.031 | 0.0515 | 0.069 |
| 3 | 0.026 | 0.1420 | 0.021 |
| 4 | 0.001 | 0.0114 | 0.003 |
| 5 | 0.000 | 0.0074 | 0.001 |
| 6 | 0.000 | 0.0027 | 0.000 |

The volume went from 14.393 to 14.357 Å³ per atom. The total energy at rest is -2402.2859 eV per atom, which compares only with runs of the same build and settings. The space group is P1 and the point group 1. The gap on this mesh is 2.72 eV. The primitive cell that it returned, averaged over that symmetry, has these vectors, as rows in Å. They fix the Cartesian axes x, y and z of every tensor below:

```
10.0133   0.0018  -0.0004
 3.2300   9.6203   0.0022
 1.6178   4.7512   8.9440
```

| Atom | Fractional coordinates in the primitive cell |
| --- | --- |
| O1 | 0.15988 0.40707 0.88766 |
| O2 | 0.38648 0.21104 0.83384 |
| O3 | 0.42033 0.42122 0.97247 |
| O4 | 0.14937 0.10408 0.99709 |
| O5 | 0.11555 0.28105 0.20204 |
| O6 | 0.37168 0.08395 0.14009 |
| O7 | 0.60752 0.65785 0.46013 |
| O8 | 0.86060 0.39270 0.53685 |
| O9 | 0.92000 0.56859 0.69018 |
| O10 | 0.65566 0.26569 0.66999 |
| O11 | 0.67451 0.45313 0.76658 |
| O12 | 0.88162 0.20485 0.82408 |
| O13 | 0.11071 0.78073 0.16291 |
| O14 | 0.37841 0.53237 0.16037 |
| O15 | 0.36942 0.74465 0.29529 |
| O16 | 0.12878 0.42701 0.37077 |
| O17 | 0.12677 0.63733 0.50373 |
| O18 | 0.39399 0.38801 0.50266 |
| O19 | 0.61592 0.95698 0.83740 |
| O20 | 0.84282 0.70682 0.88888 |
| O21 | 0.85124 0.89661 0.00439 |
| O22 | 0.58823 0.60141 0.97491 |
| O23 | 0.62905 0.77490 0.14305 |
| O24 | 0.88827 0.51559 0.20671 |
| O25 | 0.12852 0.08837 0.52426 |
| O26 | 0.38359 0.89432 0.45959 |
| O27 | 0.35046 0.06950 0.66423 |
| O28 | 0.08891 0.75087 0.68877 |
| O29 | 0.11798 0.95620 0.83150 |
| O30 | 0.34599 0.76399 0.77512 |
| O31 | 0.61539 0.30859 0.17124 |
| O32 | 0.88619 0.07084 0.15368 |
| O33 | 0.87271 0.20661 0.36904 |
| O34 | 0.63042 0.96320 0.29757 |
| O35 | 0.61761 0.10083 0.50977 |
| O36 | 0.89001 0.86103 0.49401 |
| Si1 | 0.50127 0.47277 0.05580 |
| Si2 | 0.76639 0.34728 0.69016 |
| Si3 | 0.00599 0.69732 0.60911 |
| Ti1 | 0.00276 0.33339 0.33069 |
| Ti2 | 0.49763 0.83784 0.33237 |
| Ge1 | 0.26389 0.21625 0.98231 |
| Ge2 | 0.73748 0.80182 0.98509 |
| Ge3 | 0.23902 0.95366 0.68005 |
| Zr1 | 0.00096 0.99741 0.00271 |
| Zr2 | 0.50226 0.16777 0.66393 |
| Ba1 | 0.87248 0.40793 0.98229 |
| Ba2 | 0.61576 0.15216 0.99768 |
| Ba3 | 0.37730 0.55896 0.67839 |
| Ba4 | 0.11187 0.31791 0.66948 |
| Ba5 | 0.86353 0.69651 0.33673 |
| Ba6 | 0.63801 0.46752 0.33880 |
| Ba7 | 0.38676 0.85160 0.99486 |
| Ba8 | 0.13038 0.60984 0.98430 |
| Ba9 | 0.88738 0.01283 0.67000 |
| Ba10 | 0.63450 0.75444 0.67948 |
| Ba11 | 0.36672 0.19948 0.33632 |
| Ba12 | 0.13602 0.97090 0.32847 |
| Pb1 | 0.25176 0.58419 0.33291 |
| Pb2 | 0.75205 0.08472 0.33237 |

### Displaced cells and force constants

Each atom that symmetry doesn't relate to an earlier one was moved by 0.015 Å, in as many directions as its site's symmetry needs, and in both senses unless symmetry turns one into the other. That takes 360 cells, where there would be 360 without symmetry. Our DFT code returned these energies in eV (at zero smearing) and forces along x, y and z in eV/Å, with the shifts in Å:

```
at rest; energy -144137.155661
O1 0.00020 -0.00059 0.00028
O2 -0.00081 0.00074 0.00099
O3 -0.00077 0.00017 -0.00024
O4 0.00036 0.00009 0.00001
O5 0.00027 -0.00045 -0.00002
O6 -0.00048 0.00054 -0.00013
O7 -0.00003 0.00018 -0.00009
O8 0.00008 0.00004 -0.00026
O9 0.00022 -0.00045 -0.00015
O10 -0.00035 0.00022 -0.00029
O11 0.00022 -0.00012 0.00010
O12 0.00034 -0.00009 0.00063
O13 0.00027 -0.00111 0.00052
O14 -0.00079 0.00097 0.00053
O15 -0.00067 0.00012 -0.00059
O16 0.00043 -0.00044 0.00044
O17 0.00101 -0.00096 -0.00018
O18 -0.00034 0.00088 -0.00034
O19 -0.00023 0.00017 -0.00037
O20 0.00000 0.00010 0.00001
O21 0.00013 -0.00026 0.00035
O22 -0.00043 0.00033 0.00012
O23 -0.00008 0.00040 0.00017
O24 0.00035 -0.00088 0.00077
O25 0.00041 -0.00033 -0.00014
O26 -0.00062 0.00066 0.00066
O27 -0.00051 -0.00021 0.00001
O28 0.00053 -0.00043 0.00003
O29 0.00076 -0.00073 -0.00067
O30 -0.00017 0.00040 -0.00022
O31 0.00004 0.00034 -0.00017
O32 0.00055 -0.00135 -0.00102
O33 -0.00001 -0.00057 -0.00047
O34 -0.00004 0.00032 0.00048
O35 -0.00037 0.00136 0.00092
O36 0.00047 -0.00037 -0.00009
Si1 0.00163 -0.00064 0.00009
Si2 -0.00032 -0.00035 -0.00012
Si3 -0.00195 0.00103 0.00008
Ti1 -0.00103 0.00139 -0.00119
Ti2 0.00160 -0.00061 -0.00015
Ge1 -0.00013 -0.00014 -0.00009
Ge2 -0.00014 -0.00008 -0.00039
Ge3 0.00027 0.00048 0.00014
Zr1 -0.00201 0.00266 0.00070
Zr2 0.00243 -0.00222 -0.00119
Ba1 -0.00010 0.00053 0.00047
Ba2 0.00045 -0.00047 -0.00028
Ba3 0.00064 -0.00035 0.00015
Ba4 -0.00039 0.00006 0.00005
Ba5 0.00014 0.00018 0.00012
Ba6 -0.00001 -0.00055 0.00014
Ba7 0.00064 -0.00022 -0.00001
Ba8 -0.00053 0.00030 -0.00030
Ba9 -0.00062 0.00032 0.00036
Ba10 0.00035 -0.00030 -0.00031
Ba11 -0.00014 -0.00020 -0.00003
Ba12 0.00024 0.00025 0.00002
Pb1 -0.00039 0.00003 -0.00004
Pb2 -0.00058 0.00022 0.00021

O1 moved by 0.01500 0.00000 0.00000; energy -144137.154809
O1 -0.11352 0.10048 -0.05478
O2 0.01265 -0.03270 -0.01053
O3 0.01882 0.00733 0.00752
O4 -0.00028 0.02137 -0.00728
O5 -0.00400 -0.00190 -0.00629
O6 -0.00129 -0.00440 0.00517
O7 0.00227 -0.00058 -0.00080
O8 0.00205 0.00010 0.00010
O9 0.00761 -0.00629 0.01180
O10 0.00330 0.00056 -0.00070
O11 0.00469 -0.00010 0.00104
O12 0.00332 0.00095 0.00151
O13 0.00010 0.00138 -0.00053
O14 -0.00075 0.00316 0.00225
O15 -0.00184 -0.00029 -0.00087
O16 -0.00136 -0.00079 0.00224
O17 -0.00231 -0.00060 0.00147
O18 -0.00181 0.00113 -0.00288
O19 0.00245 -0.00359 0.00088
O20 0.00029 -0.00429 0.00026
O21 0.00189 0.00004 0.00023
O22 0.00518 0.00044 0.00031
O23 0.00103 -0.00083 -0.00003
O24 0.00001 -0.00234 0.00000
O25 -0.00062 0.00078 -0.00057
O26 -0.00055 0.00119 0.00046
O27 -0.00326 -0.00091 -0.00086
O28 -0.00321 -0.00217 0.00047
O29 0.00014 0.00165 0.00032
O30 -0.00025 0.00310 -0.00028
O31 0.00531 -0.00049 0.00146
O32 0.00254 -0.00026 -0.00284
O33 0.00116 -0.00031 -0.00130
O34 0.00183 0.00039 0.00092
O35 0.00150 -0.00125 -0.00128
O36 0.00063 -0.00261 0.00161
Si1 -0.00615 -0.00627 -0.00532
Si2 -0.00532 -0.00073 -0.00128
Si3 0.00383 0.00672 -0.00626
Ti1 -0.00129 0.00223 0.00057
Ti2 -0.00045 0.00192 -0.00159
Ge1 0.07209 -0.08996 0.05321
Ge2 -0.00306 0.00298 -0.00067
Ge3 0.00359 -0.00145 0.00026
Zr1 -0.00835 -0.00392 0.00184
Zr2 -0.00220 0.00670 0.00887
Ba1 -0.00035 0.00491 0.00004
Ba2 -0.00569 0.00173 -0.00165
Ba3 0.00039 -0.00376 0.00641
Ba4 0.00508 -0.00301 -0.00410
Ba5 -0.00108 0.00056 -0.00085
Ba6 -0.00171 0.00031 0.00105
Ba7 0.00254 0.00038 -0.00071
Ba8 0.00619 0.00359 0.00192
Ba9 -0.00142 0.00067 0.00028
Ba10 -0.00310 0.00104 -0.00108
Ba11 0.00092 -0.00132 -0.00197
Ba12 0.00265 -0.00064 0.00137
Pb1 0.00356 -0.00126 0.00000
Pb2 -0.00440 0.00125 0.00141

O1 moved by -0.01500 0.00000 0.00000; energy -144137.154796
O1 0.11531 -0.09989 0.05445
O2 -0.01432 0.03375 0.01238
O3 -0.01997 -0.00685 -0.00789
O4 0.00127 -0.02106 0.00725
O5 0.00462 0.00095 0.00607
O6 0.00030 0.00541 -0.00537
O7 -0.00232 0.00094 0.00060
O8 -0.00188 -0.00003 -0.00063
O9 -0.00729 0.00545 -0.01228
O10 -0.00402 -0.00014 0.00013
O11 -0.00425 -0.00017 -0.00088
O12 -0.00262 -0.00115 -0.00024
O13 0.00044 -0.00359 0.00155
O14 -0.00087 -0.00118 -0.00117
O15 0.00048 0.00052 -0.00032
O16 0.00222 -0.00008 -0.00137
O17 0.00433 -0.00132 -0.00183
O18 0.00112 0.00064 0.00220
O19 -0.00291 0.00395 -0.00163
O20 -0.00026 0.00454 -0.00024
O21 -0.00160 -0.00055 0.00048
O22 -0.00606 0.00030 -0.00007
O23 -0.00119 0.00163 0.00037
O24 0.00074 0.00058 0.00158
O25 0.00143 -0.00144 0.00029
O26 -0.00069 0.00015 0.00086
O27 0.00224 0.00049 0.00088
O28 0.00432 0.00130 -0.00039
O29 0.00139 -0.00310 -0.00163
O30 -0.00010 -0.00228 -0.00016
O31 -0.00524 0.00115 -0.00174
O32 -0.00142 -0.00250 0.00079
O33 -0.00114 -0.00081 0.00038
O34 -0.00193 0.00024 0.00002
O35 -0.00223 0.00397 0.00313
O36 0.00033 0.00187 -0.00180
Si1 0.00946 0.00494 0.00545
Si2 0.00468 0.00007 0.00106
Si3 -0.00777 -0.00466 0.00644
Ti1 -0.00085 0.00061 -0.00294
Ti2 0.00367 -0.00314 0.00131
Ge1 -0.07356 0.08802 -0.05222
Ge2 0.00277 -0.00317 -0.00013
Ge3 -0.00303 0.00241 0.00001
Zr1 0.00417 0.00923 -0.00044
Zr2 0.00710 -0.01117 -0.01129
Ba1 -0.00073 -0.00375 0.00122
Ba2 0.00660 -0.00262 0.00108
Ba3 0.00122 0.00309 -0.00627
Ba4 -0.00596 0.00305 0.00408
Ba5 0.00135 -0.00020 0.00110
Ba6 0.00167 -0.00143 -0.00079
Ba7 -0.00123 -0.00087 0.00068
Ba8 -0.00735 -0.00298 -0.00253
Ba9 0.00017 -0.00003 0.00044
Ba10 0.00380 -0.00166 0.00049
Ba11 -0.00117 0.00091 0.00189
Ba12 -0.00217 0.00114 -0.00130
Pb1 -0.00431 0.00130 -0.00009
Pb2 0.00323 -0.00078 -0.00102

O1 moved by 0.00477 0.01422 0.00000; energy -144137.153621
O1 0.05540 -0.30399 0.10534
O2 -0.02757 0.02377 0.01294
O3 0.01305 -0.00022 0.00398
O4 0.02368 0.04357 -0.01899
O5 -0.00284 -0.00491 0.00472
O6 -0.00403 -0.00036 -0.00436
O7 0.00043 0.00079 -0.00159
O8 0.00163 -0.00062 0.00129
O9 -0.00340 -0.00437 -0.00183
O10 -0.00188 -0.00024 0.00069
O11 0.00153 -0.00210 -0.00016
O12 0.00336 -0.00028 0.00182
O13 0.00203 0.00818 -0.00040
O14 0.00157 0.00291 0.00368
O15 -0.00043 0.00092 -0.00166
O16 0.00075 -0.00006 0.00501
O17 0.00056 -0.00398 -0.00229
O18 -0.00042 -0.00112 0.00294
O19 -0.00281 0.00416 -0.00150
O20 -0.00419 0.00252 -0.00002
O21 0.00304 0.00439 0.00025
O22 0.00142 0.00183 0.00029
O23 -0.00066 0.00152 -0.00022
O24 -0.00144 -0.00122 0.00304
O25 0.00120 0.00130 0.00018
O26 -0.00031 0.00093 -0.00100
O27 0.00119 0.00377 0.00098
O28 -0.00278 0.00783 -0.01145
O29 0.00248 0.00643 0.00019
O30 0.00241 0.00394 -0.00224
O31 0.00243 -0.00147 0.00249
O32 0.00297 -0.00280 -0.00411
O33 -0.00114 -0.00139 -0.00026
O34 0.00010 0.00086 -0.00029
O35 -0.00213 0.00397 0.00375
O36 -0.00172 0.00056 -0.00253
Si1 -0.00375 -0.00345 -0.00339
Si2 -0.00148 0.00273 -0.00084
Si3 0.00557 0.00375 0.00821
Ti1 -0.00045 0.00095 -0.00491
Ti2 0.00238 -0.00281 0.00291
Ge1 -0.05931 0.20279 -0.10203
Ge2 0.00190 -0.00465 -0.00035
Ge3 -0.00200 -0.00567 0.00136
Zr1 -0.02061 -0.01280 0.00343
Zr2 0.00780 -0.01059 -0.01240
Ba1 0.00178 0.00736 -0.00039
Ba2 0.00232 0.00244 0.00090
Ba3 -0.00241 0.00490 0.00471
Ba4 -0.00244 0.00483 -0.00787
Ba5 0.00043 -0.00028 -0.00031
Ba6 0.00011 -0.00067 -0.00083
Ba7 0.00115 -0.00698 0.00088
Ba8 0.00705 0.02454 0.00960
Ba9 0.00055 -0.00327 0.00096
Ba10 0.00005 -0.00101 0.00034
Ba11 -0.00049 0.00126 -0.00193
Ba12 -0.00017 0.00090 0.00503
Pb1 -0.00117 -0.00047 -0.00255
Pb2 -0.00030 0.00115 0.00078

O1 moved by -0.00477 -0.01422 0.00000; energy -144137.153606
O1 -0.06195 0.31127 -0.11341
O2 0.02635 -0.02234 -0.01106
O3 -0.01458 0.00044 -0.00448
O4 -0.02346 -0.04445 0.01958
O5 0.00342 0.00389 -0.00503
O6 0.00303 0.00155 0.00398
O7 -0.00050 -0.00042 0.00141
O8 -0.00148 0.00070 -0.00182
O9 0.00386 0.00338 0.00160
O10 0.00116 0.00069 -0.00126
O11 -0.00109 0.00186 0.00037
O12 -0.00271 0.00015 -0.00059
O13 -0.00146 -0.01033 0.00155
O14 -0.00309 -0.00100 -0.00260
O15 -0.00088 -0.00066 0.00049
O16 0.00010 -0.00085 -0.00412
O17 0.00146 0.00205 0.00197
O18 -0.00025 0.00289 -0.00360
O19 0.00233 -0.00379 0.00074
O20 0.00412 -0.00233 0.00005
O21 -0.00286 -0.00491 0.00046
O22 -0.00226 -0.00119 -0.00006
O23 0.00049 -0.00072 0.00057
O24 0.00213 -0.00060 -0.00144
O25 -0.00038 -0.00194 -0.00049
O26 -0.00093 0.00039 0.00231
O27 -0.00217 -0.00417 -0.00097
O28 0.00380 -0.00856 0.01130
O29 -0.00093 -0.00785 -0.00159
O30 -0.00271 -0.00316 0.00175
O31 -0.00233 0.00214 -0.00285
O32 -0.00189 0.00015 0.00210
O33 0.00114 0.00026 -0.00069
O34 -0.00022 -0.00023 0.00123
O35 0.00139 -0.00125 -0.00191
O36 0.00265 -0.00132 0.00234
Si1 0.00698 0.00221 0.00360
Si2 0.00086 -0.00347 0.00060
Si3 -0.00942 -0.00161 -0.00802
Ti1 -0.00165 0.00196 0.00257
Ti2 0.00084 0.00154 -0.00317
Ge1 0.06568 -0.21241 0.10992
Ge2 -0.00211 0.00449 -0.00045
Ge3 0.00250 0.00663 -0.00101
Zr1 0.01675 0.01806 -0.00203
Zr2 -0.00292 0.00609 0.00997
Ba1 -0.00204 -0.00622 0.00133
Ba2 -0.00137 -0.00341 -0.00148
Ba3 0.00382 -0.00550 -0.00453
Ba4 0.00148 -0.00509 0.00767
Ba5 -0.00012 0.00063 0.00052
Ba6 -0.00014 -0.00043 0.00110
Ba7 0.00006 0.00652 -0.00090
Ba8 -0.00771 -0.02176 -0.00929
Ba9 -0.00176 0.00388 -0.00020
Ba10 0.00064 0.00042 -0.00096
Ba11 0.00022 -0.00163 0.00189
Ba12 0.00062 -0.00043 -0.00499
Pb1 0.00033 0.00052 0.00236
Pb2 -0.00084 -0.00073 -0.00035

O1 moved by 0.00237 0.00695 0.01308; energy -144137.155008
O1 -0.01869 -0.03543 -0.07758
O2 -0.02140 0.02400 0.00168
O3 0.01009 0.00097 -0.00066
O4 0.00390 0.00643 -0.01147
O5 -0.00809 0.00579 0.03045
O6 0.00220 -0.00646 0.00108
O7 0.00014 -0.00083 0.00161
O8 0.00232 0.00034 0.00247
O9 0.00830 -0.00695 0.00468
O10 -0.00161 0.00027 0.00021
O11 0.00026 -0.00075 -0.00135
O12 0.00218 0.00074 -0.00093
O13 0.00117 0.00302 0.00206
O14 0.00070 0.00240 0.00274
O15 -0.00143 -0.00067 0.00033
O16 0.00331 0.00274 0.00651
O17 0.00067 -0.00290 0.00558
O18 -0.00094 0.00098 0.00356
O19 -0.00240 0.00345 -0.00202
O20 -0.00233 0.00137 -0.00189
O21 0.00019 0.00162 -0.00011
O22 0.00044 0.00177 -0.00032
O23 -0.00030 0.00077 -0.00012
O24 -0.00281 0.00257 0.00033
O25 0.00119 0.00048 0.00251
O26 -0.00068 -0.00013 0.00176
O27 0.00034 0.00320 0.00082
O28 -0.00068 -0.00557 -0.00234
O29 0.00200 0.00260 -0.00259
O30 0.00109 0.00038 -0.00252
O31 0.00120 -0.00055 0.00146
O32 0.00084 -0.00222 -0.00182
O33 -0.00342 -0.00242 0.00116
O34 0.00093 0.00035 0.00103
O35 -0.00167 0.00341 0.00375
O36 0.00085 -0.00258 0.00170
Si1 -0.00152 -0.00289 -0.00232
Si2 -0.00130 0.00051 -0.00001
Si3 -0.00213 0.00991 -0.00410
Ti1 0.00411 -0.00829 -0.01040
Ti2 0.00036 0.00227 -0.00330
Ge1 0.01583 -0.01263 0.04460
Ge2 0.00190 -0.00296 0.00144
Ge3 -0.00146 -0.00173 0.00105
Zr1 -0.00542 -0.00264 0.00362
Zr2 0.00747 -0.01043 -0.00921
Ba1 -0.00044 0.00322 0.00756
Ba2 0.00063 0.00126 0.00266
Ba3 0.00526 0.00463 0.00262
Ba4 -0.00489 -0.00144 -0.00491
Ba5 -0.00046 -0.00092 -0.00243
Ba6 0.00106 -0.00124 -0.00171
Ba7 0.00006 -0.00257 0.00170
Ba8 0.00549 0.02076 0.01413
Ba9 -0.00032 -0.00041 0.00061
Ba10 -0.00041 0.00037 0.00055
Ba11 -0.00262 -0.00033 -0.00420
Ba12 0.00138 0.00353 -0.00157
Pb1 -0.00052 -0.00216 -0.00650
Pb2 0.00005 0.00201 -0.00167

O1 moved by -0.00237 -0.00695 -0.01308; energy -144137.155006
O1 0.01985 0.03162 0.07971
O2 0.01986 -0.02246 0.00055
O3 -0.01160 -0.00067 0.00011
O4 -0.00295 -0.00586 0.01147
O5 0.00847 -0.00671 -0.02996
O6 -0.00319 0.00754 -0.00139
O7 -0.00021 0.00120 -0.00180
O8 -0.00223 -0.00024 -0.00299
O9 -0.00797 0.00610 -0.00499
O10 0.00088 0.00016 -0.00077
O11 0.00018 0.00051 0.00156
O12 -0.00152 -0.00091 0.00223
O13 -0.00061 -0.00516 -0.00104
O14 -0.00225 -0.00046 -0.00170
O15 0.00010 0.00092 -0.00152
O16 -0.00242 -0.00360 -0.00568
O17 0.00135 0.00102 -0.00602
O18 0.00030 0.00077 -0.00422
O19 0.00194 -0.00309 0.00127
O20 0.00230 -0.00119 0.00192
O21 0.00007 -0.00211 0.00082
O22 -0.00128 -0.00111 0.00055
O23 0.00013 0.00003 0.00045
O24 0.00346 -0.00430 0.00118
O25 -0.00037 -0.00118 -0.00279
O26 -0.00055 0.00144 -0.00045
O27 -0.00131 -0.00363 -0.00079
O28 0.00174 0.00473 0.00236
O29 -0.00046 -0.00401 0.00129
O30 -0.00140 0.00041 0.00207
O31 -0.00111 0.00122 -0.00183
O32 0.00029 -0.00048 -0.00025
O33 0.00336 0.00125 -0.00209
O34 -0.00102 0.00029 -0.00009
O35 0.00092 -0.00068 -0.00189
O36 0.00008 0.00185 -0.00190
Si1 0.00477 0.00164 0.00252
Si2 0.00070 -0.00123 -0.00027
Si3 -0.00172 -0.00787 0.00426
Ti1 -0.00609 0.01105 0.00803
Ti2 0.00285 -0.00352 0.00304
Ge1 -0.01691 0.01369 -0.04647
Ge2 -0.00215 0.00278 -0.00222
Ge3 0.00198 0.00273 -0.00078
Zr1 0.00123 0.00781 -0.00225
Zr2 -0.00261 0.00594 0.00672
Ba1 0.00014 -0.00212 -0.00663
Ba2 0.00031 -0.00221 -0.00323
Ba3 -0.00391 -0.00529 -0.00244
Ba4 0.00387 0.00105 0.00453
Ba5 0.00076 0.00125 0.00268
Ba6 -0.00107 0.00014 0.00199
Ba7 0.00121 0.00208 -0.00173
Ba8 -0.00630 -0.01878 -0.01444
Ba9 -0.00089 0.00104 0.00011
Ba10 0.00110 -0.00097 -0.00117
Ba11 0.00232 -0.00003 0.00414
Ba12 -0.00091 -0.00301 0.00167
Pb1 -0.00033 0.00219 0.00645
Pb2 -0.00119 -0.00156 0.00212

O2 moved by 0.01500 0.00000 0.00000; energy -144137.154427
O1 0.01369 -0.03333 -0.00828
O2 -0.16337 0.09203 0.11539
O3 -0.00295 0.00498 0.00155
O4 0.03179 0.00735 -0.01843
O5 0.00166 -0.00312 -0.00443
O6 -0.01188 0.00213 -0.00703
O7 -0.00049 0.00123 -0.00105
O8 0.00752 0.00058 -0.00115
O9 0.00262 -0.00302 0.00143
O10 0.01892 -0.00037 -0.00945
O11 0.00358 0.00246 -0.00022
O12 0.00731 -0.00105 0.00259
O13 0.00092 0.00040 -0.00128
O14 -0.00193 0.00294 0.00032
O15 -0.00162 0.00109 -0.00197
O16 -0.00052 -0.00053 0.00216
O17 0.00011 -0.00163 0.00119
O18 -0.00748 0.00599 -0.00682
O19 0.00675 -0.01906 0.00401
O20 0.00275 -0.00355 0.00107
O21 0.00701 0.00004 0.00118
O22 -0.00051 0.00118 0.00028
O23 -0.00068 -0.00032 0.00193
O24 0.00187 -0.00201 0.00100
O25 0.00112 -0.00003 0.00015
O26 -0.00180 0.00216 0.00031
O27 -0.00665 0.00723 0.00760
O28 0.00078 -0.00209 0.00152
O29 0.00224 0.00152 0.00096
O30 -0.00083 0.00240 0.00023
O31 0.00031 0.00260 -0.00028
O32 0.00715 -0.00353 -0.00257
O33 0.00384 0.00055 -0.00153
O34 -0.00258 -0.00179 0.00252
O35 0.00720 -0.01099 -0.01249
O36 0.00257 -0.00281 0.00111
Si1 0.00179 -0.00384 -0.00027
Si2 -0.01405 -0.00463 0.00002
Si3 -0.00327 0.00431 -0.00317
Ti1 -0.00538 0.00288 0.00038
Ti2 0.00663 -0.00287 0.00124
Ge1 0.07664 -0.03417 -0.05317
Ge2 -0.00593 0.00460 -0.00713
Ge3 0.00019 -0.00207 -0.00077
Zr1 -0.02249 -0.00391 0.00181
Zr2 0.03338 -0.00968 -0.01377
Ba1 -0.00624 0.00296 0.00130
Ba2 0.00964 -0.00125 -0.00232
Ba3 0.00648 -0.00465 -0.00039
Ba4 -0.00698 0.00032 -0.00907
Ba5 -0.00155 0.00120 -0.00029
Ba6 -0.00103 -0.00149 0.00242
Ba7 0.00688 -0.00639 0.00125
Ba8 0.00082 0.00452 0.00088
Ba9 -0.00534 0.00270 0.00052
Ba10 0.00060 0.00082 -0.00026
Ba11 0.00302 0.00020 0.00050
Ba12 -0.00015 0.00038 0.00361
Pb1 0.00349 -0.00236 0.00193
Pb2 -0.00556 0.00281 0.00318

O2 moved by -0.01500 0.00000 0.00000; energy -144137.154443
O1 -0.01328 0.03258 0.00889
O2 0.16336 -0.09283 -0.11795
O3 0.00135 -0.00460 -0.00204
O4 -0.03166 -0.00723 0.01897
O5 -0.00110 0.00221 0.00436
O6 0.01093 -0.00110 0.00650
O7 0.00041 -0.00085 0.00085
O8 -0.00739 -0.00049 0.00059
O9 -0.00218 0.00214 -0.00172
O10 -0.01938 0.00073 0.00865
O11 -0.00315 -0.00267 0.00040
O12 -0.00662 0.00087 -0.00133
O13 -0.00036 -0.00264 0.00235
O14 0.00034 -0.00099 0.00075
O15 0.00028 -0.00086 0.00079
O16 0.00142 -0.00035 -0.00131
O17 0.00193 -0.00029 -0.00156
O18 0.00677 -0.00424 0.00636
O19 -0.00728 0.01926 -0.00476
O20 -0.00275 0.00375 -0.00104
O21 -0.00679 -0.00061 -0.00047
O22 -0.00035 -0.00050 -0.00004
O23 0.00050 0.00111 -0.00159
O24 -0.00116 0.00025 0.00054
O25 -0.00028 -0.00064 -0.00042
O26 0.00055 -0.00081 0.00101
O27 0.00578 -0.00755 -0.00754
O28 0.00030 0.00123 -0.00146
O29 -0.00068 -0.00302 -0.00233
O30 0.00051 -0.00159 -0.00069
O31 -0.00024 -0.00189 -0.00005
O32 -0.00602 0.00084 0.00058
O33 -0.00384 -0.00167 0.00059
O34 0.00243 0.00240 -0.00152
O35 -0.00790 0.01376 0.01437
O36 -0.00162 0.00206 -0.00129
Si1 0.00149 0.00252 0.00045
Si2 0.01338 0.00386 -0.00025
Si3 -0.00065 -0.00225 0.00333
Ti1 0.00329 -0.00008 -0.00274
Ti2 -0.00334 0.00158 -0.00151
Ge1 -0.07878 0.03657 0.05768
Ge2 0.00569 -0.00474 0.00635
Ge3 0.00025 0.00303 0.00108
Zr1 0.01853 0.00932 -0.00043
Zr2 -0.02850 0.00448 0.01043
Ba1 0.00602 -0.00194 -0.00035
Ba2 -0.00782 0.00037 0.00227
Ba3 -0.00515 0.00401 0.00067
Ba4 0.00583 -0.00015 0.00907
Ba5 0.00185 -0.00084 0.00054
Ba6 0.00103 0.00038 -0.00214
Ba7 -0.00567 0.00588 -0.00123
Ba8 -0.00189 -0.00389 -0.00146
Ba9 0.00410 -0.00204 0.00021
Ba10 0.00011 -0.00144 -0.00035
Ba11 -0.00329 -0.00058 -0.00057
Ba12 0.00059 0.00013 -0.00359
Pb1 -0.00435 0.00245 -0.00206
Pb2 0.00443 -0.00241 -0.00282

O2 moved by 0.00477 0.01422 0.00000; energy -144137.154864
O1 -0.02721 0.02261 0.01066
O2 0.03464 -0.12392 -0.08273
O3 0.00599 0.00922 0.00646
O4 0.00714 -0.00746 -0.00660
O5 -0.00095 0.00108 0.00400
O6 -0.00245 -0.00784 0.00871
O7 0.00109 -0.00013 -0.00136
O8 0.00053 -0.00056 -0.00039
O9 -0.00124 -0.00003 -0.00204
O10 -0.00323 -0.00705 -0.00321
O11 0.00224 -0.00068 -0.00121
O12 0.00132 -0.00144 0.00042
O13 0.00070 -0.00036 -0.00041
O14 -0.00037 0.00497 0.00212
O15 -0.00124 -0.00120 -0.00241
O16 0.00107 -0.00039 0.00116
O17 0.00022 -0.00170 -0.00210
O18 0.00136 -0.00803 0.00310
O19 -0.01606 0.01614 -0.00535
O20 -0.00267 0.00413 -0.00105
O21 -0.00097 -0.00157 -0.00080
O22 0.00069 0.00378 0.00005
O23 -0.00102 0.00019 -0.00272
O24 -0.00021 -0.00031 0.00087
O25 0.00305 0.00013 0.00191
O26 0.00054 0.00288 0.00096
O27 0.01475 0.02031 0.01470
O28 -0.00081 0.00218 -0.00134
O29 0.00343 -0.00004 -0.00208
O30 0.00177 0.00723 -0.00029
O31 0.00182 0.00018 0.00325
O32 0.00279 -0.00256 -0.00129
O33 -0.00176 -0.00149 0.00057
O34 0.00174 0.00178 0.00297
O35 -0.00686 0.01383 0.01406
O36 -0.00107 0.00155 -0.00102
Si1 -0.00373 -0.00583 -0.00427
Si2 -0.00074 0.00248 0.00144
Si3 0.00024 -0.00091 0.00323
Ti1 0.00011 0.00084 -0.00357
Ti2 -0.00011 0.00243 -0.00033
Ge1 -0.00355 0.04685 0.01850
Ge2 0.00572 -0.00408 0.00708
Ge3 -0.01029 -0.00835 0.00166
Zr1 -0.00561 0.00378 0.00243
Zr2 0.00110 0.03027 0.01441
Ba1 0.00290 -0.00058 -0.00062
Ba2 -0.00035 0.00717 -0.00040
Ba3 -0.00239 -0.00646 0.00583
Ba4 -0.00123 0.00794 0.00107
Ba5 0.00028 0.00026 0.00064
Ba6 0.00044 -0.00001 0.00011
Ba7 -0.00224 -0.00705 0.00843
Ba8 -0.00065 -0.00654 -0.00223
Ba9 0.00134 -0.00031 0.00000
Ba10 -0.00022 -0.00495 -0.00038
Ba11 -0.00123 -0.00168 -0.00529
Ba12 0.00136 0.00003 -0.00009
Pb1 -0.00122 0.00125 -0.00006
Pb2 0.00129 -0.00200 -0.00520

O2 moved by -0.00477 -0.01422 0.00000; energy -144137.154846
O1 0.02721 -0.02368 -0.01005
O2 -0.03666 0.12661 0.08627
O3 -0.00745 -0.00870 -0.00682
O4 -0.00632 0.00776 0.00662
O5 0.00150 -0.00200 -0.00407
O6 0.00145 0.00885 -0.00922
O7 -0.00114 0.00049 0.00115
O8 -0.00037 0.00063 -0.00012
O9 0.00168 -0.00089 0.00175
O10 0.00244 0.00751 0.00268
O11 -0.00178 0.00041 0.00140
O12 -0.00063 0.00127 0.00084
O13 -0.00017 -0.00184 0.00143
O14 -0.00123 -0.00301 -0.00100
O15 -0.00011 0.00144 0.00124
O16 -0.00020 -0.00048 -0.00027
O17 0.00179 -0.00024 0.00173
O18 -0.00203 0.00979 -0.00359
O19 0.01582 -0.01593 0.00465
O20 0.00269 -0.00395 0.00109
O21 0.00126 0.00106 0.00152
O22 -0.00152 -0.00312 0.00019
O23 0.00087 0.00061 0.00307
O24 0.00092 -0.00145 0.00068
O25 -0.00228 -0.00078 -0.00221
O26 -0.00176 -0.00154 0.00029
O27 -0.01602 -0.02110 -0.01504
O28 0.00184 -0.00303 0.00139
O29 -0.00194 -0.00139 0.00078
O30 -0.00212 -0.00642 -0.00014
O31 -0.00171 0.00048 -0.00357
O32 -0.00167 -0.00015 -0.00076
O33 0.00176 0.00036 -0.00150
O34 -0.00185 -0.00116 -0.00203
O35 0.00612 -0.01115 -0.01222
O36 0.00201 -0.00230 0.00083
Si1 0.00694 0.00454 0.00439
Si2 0.00012 -0.00313 -0.00166
Si3 -0.00413 0.00299 -0.00306
Ti1 -0.00219 0.00194 0.00120
Ti2 0.00334 -0.00370 0.00010
Ge1 0.00307 -0.04773 -0.01861
Ge2 -0.00602 0.00391 -0.00790
Ge3 0.01095 0.00933 -0.00140
Zr1 0.00153 0.00145 -0.00105
Zr2 0.00464 -0.03529 -0.01818
Ba1 -0.00314 0.00165 0.00156
Ba2 0.00135 -0.00808 -0.00012
Ba3 0.00378 0.00609 -0.00564
Ba4 0.00038 -0.00782 -0.00103
Ba5 0.00000 0.00011 -0.00040
Ba6 -0.00047 -0.00109 0.00015
Ba7 0.00346 0.00639 -0.00843
Ba8 -0.00038 0.00715 0.00163
Ba9 -0.00257 0.00092 0.00072
Ba10 0.00088 0.00436 -0.00023
Ba11 0.00097 0.00130 0.00526
Ba12 -0.00089 0.00047 0.00018
Pb1 0.00043 -0.00117 -0.00007
Pb2 -0.00245 0.00245 0.00562

O2 moved by 0.00237 0.00695 0.01308; energy -144137.153420
O1 -0.02313 0.02502 -0.00011
O2 0.12044 -0.17235 -0.27456
O3 0.00610 0.01036 0.00312
O4 -0.02046 -0.01030 0.00099
O5 -0.00325 0.00540 0.00670
O6 -0.00068 0.00011 0.05271
O7 0.00167 -0.00336 0.00157
O8 -0.00099 -0.00150 0.00096
O9 -0.00133 -0.00050 -0.00311
O10 -0.01986 -0.00612 -0.00077
O11 0.00014 -0.00188 -0.00307
O12 -0.00103 -0.00026 -0.00402
O13 0.00015 -0.00265 0.00186
O14 -0.00106 0.00388 0.00564
O15 -0.00348 -0.00538 0.00155
O16 0.00372 0.00115 0.00250
O17 0.00187 -0.00356 -0.00113
O18 0.00411 -0.01156 0.02997
O19 -0.01104 0.01283 -0.01536
O20 -0.00230 0.00333 -0.00157
O21 -0.00280 -0.00323 -0.00121
O22 0.00074 0.00206 0.00003
O23 0.00040 -0.00181 -0.00157
O24 -0.00071 -0.00025 0.00163
O25 0.00342 0.00092 0.00263
O26 0.00074 0.00119 0.00616
O27 0.02256 0.02602 0.01099
O28 -0.00003 0.00166 -0.00205
O29 0.00348 -0.00211 -0.00539
O30 0.00163 0.00440 -0.00258
O31 0.00231 0.00066 0.00526
O32 0.00129 -0.00133 0.00119
O33 -0.00446 -0.00180 0.00164
O34 0.00536 0.00353 0.00581
O35 -0.01528 0.02885 0.03037
O36 -0.00185 0.00225 -0.00062
Si1 -0.00305 -0.00561 -0.00486
Si2 0.00755 0.00636 0.00471
Si3 -0.00073 -0.00010 0.00455
Ti1 0.00156 -0.00199 -0.00639
Ti2 -0.00511 0.01160 -0.00971
Ge1 -0.05122 0.06351 0.10835
Ge2 0.00520 -0.00225 0.00753
Ge3 -0.01365 -0.00877 0.00298
Zr1 0.00601 0.01009 0.00408
Zr2 -0.00918 0.02410 0.04437
Ba1 0.00424 -0.00201 0.00003
Ba2 -0.00356 0.00452 0.00848
Ba3 -0.00084 0.00205 0.00870
Ba4 -0.00610 0.00733 0.00610
Ba5 0.00008 0.00106 -0.00092
Ba6 0.00280 0.00137 -0.00380
Ba7 -0.00079 0.00462 0.00717
Ba8 -0.00126 -0.00668 -0.00173
Ba9 0.00287 -0.00187 0.00157
Ba10 0.00023 -0.00477 0.00037
Ba11 -0.00424 -0.00770 -0.01050
Ba12 0.00455 0.00028 -0.00552
Pb1 -0.00553 0.00747 -0.00971
Pb2 0.00378 -0.00630 -0.01204

O2 moved by -0.00237 -0.00695 -0.01308; energy -144137.153400
O1 0.02339 -0.02624 0.00036
O2 -0.11738 0.17347 0.27297
O3 -0.00764 -0.00994 -0.00363
O4 0.02137 0.01049 -0.00115
O5 0.00380 -0.00632 -0.00682
O6 -0.00035 0.00081 -0.05184
O7 -0.00172 0.00368 -0.00171
O8 0.00118 0.00159 -0.00146
O9 0.00178 -0.00044 0.00284
O10 0.01932 0.00674 0.00033
O11 0.00029 0.00165 0.00328
O12 0.00175 0.00009 0.00529
O13 0.00040 0.00046 -0.00086
O14 -0.00052 -0.00191 -0.00466
O15 0.00214 0.00563 -0.00277
O16 -0.00289 -0.00203 -0.00161
O17 0.00014 0.00165 0.00081
O18 -0.00489 0.01365 -0.03120
O19 0.01053 -0.01236 0.01490
O20 0.00230 -0.00313 0.00159
O21 0.00308 0.00271 0.00192
O22 -0.00158 -0.00136 0.00020
O23 -0.00057 0.00261 0.00189
O24 0.00142 -0.00150 -0.00010
O25 -0.00265 -0.00158 -0.00291
O26 -0.00200 0.00010 -0.00479
O27 -0.02412 -0.02698 -0.01108
O28 0.00112 -0.00254 0.00213
O29 -0.00196 0.00068 0.00412
O30 -0.00199 -0.00368 0.00216
O31 -0.00224 0.00004 -0.00569
O32 -0.00014 -0.00140 -0.00328
O33 0.00453 0.00070 -0.00258
O34 -0.00550 -0.00297 -0.00491
O35 0.01479 -0.02665 -0.02909
O36 0.00284 -0.00306 0.00047
Si1 0.00633 0.00432 0.00508
Si2 -0.00824 -0.00709 -0.00498
Si3 -0.00320 0.00220 -0.00444
Ti1 -0.00366 0.00476 0.00404
Ti2 0.00830 -0.01273 0.00936
Ge1 0.04300 -0.05866 -0.09980
Ge2 -0.00548 0.00208 -0.00829
Ge3 0.01436 0.00982 -0.00280
Zr1 -0.01020 -0.00486 -0.00266
Zr2 0.01734 -0.03278 -0.05199
Ba1 -0.00450 0.00308 0.00093
Ba2 0.00495 -0.00540 -0.00867
Ba3 0.00220 -0.00260 -0.00847
Ba4 0.00510 -0.00725 -0.00625
Ba5 0.00020 -0.00069 0.00117
Ba6 -0.00287 -0.00251 0.00412
Ba7 0.00206 -0.00524 -0.00711
Ba8 0.00020 0.00733 0.00117
Ba9 -0.00413 0.00251 -0.00089
Ba10 0.00046 0.00421 -0.00103
Ba11 0.00401 0.00730 0.01049
Ba12 -0.00404 0.00024 0.00559
Pb1 0.00484 -0.00752 0.00972
Pb2 -0.00503 0.00680 0.01258

O3 moved by 0.01500 0.00000 0.00000; energy -144137.153454
O1 0.01938 0.00742 0.00484
O2 -0.00295 0.00850 0.00509
O3 -0.29517 -0.16032 -0.16527
O4 0.00430 0.00406 -0.00092
O5 0.00517 -0.00191 -0.00515
O6 -0.00045 0.00916 -0.00448
O7 -0.00198 0.00155 -0.00057
O8 0.00192 -0.00129 -0.00160
O9 0.00344 -0.00095 0.00032
O10 -0.00220 -0.00121 -0.00091
O11 0.00667 -0.00566 -0.00936
O12 0.00267 -0.00224 0.00124
O13 0.00017 -0.00239 0.00009
O14 -0.01341 0.00289 0.00223
O15 -0.00141 0.00090 0.00006
O16 0.00040 -0.00096 0.00016
O17 0.00188 -0.00082 0.00078
O18 -0.00124 0.00228 0.00054
O19 -0.00054 0.00137 -0.00125
O20 0.00529 0.00019 -0.00006
O21 0.00283 -0.00201 0.00031
O22 0.01732 0.02259 0.00435
O23 0.00055 0.00209 0.00112
O24 0.00343 -0.00153 0.00053
O25 0.00092 -0.00055 -0.00005
O26 -0.00223 0.00144 0.00134
O27 -0.00174 -0.00017 0.00005
O28 0.00264 -0.00162 0.00296
O29 0.00099 -0.00226 -0.00056
O30 -0.00392 -0.00195 0.00042
O31 0.02944 -0.00671 0.04121
O32 0.00339 -0.00443 -0.00207
O33 0.00545 0.00068 0.00057
O34 -0.00282 -0.00215 0.00177
O35 -0.00209 0.00295 0.00497
O36 0.00230 -0.00148 0.00104
Si1 0.23410 0.14216 0.11768
Si2 -0.00187 0.00559 0.00217
Si3 -0.00565 0.00169 -0.00228
Ti1 -0.00702 0.00338 0.00215
Ti2 0.00727 -0.00343 0.00075
Ge1 -0.01121 -0.02026 0.00183
Ge2 -0.00535 -0.00176 0.00015
Ge3 0.00041 0.00137 -0.00061
Zr1 -0.00726 0.00539 0.00167
Zr2 0.00820 -0.00744 -0.00475
Ba1 -0.01034 0.00227 0.00232
Ba2 0.01161 -0.00121 0.00154
Ba3 0.00844 0.00029 0.00075
Ba4 -0.00271 -0.00117 -0.00186
Ba5 -0.00120 0.00108 0.00019
Ba6 -0.00116 -0.00391 -0.00324
Ba7 0.00403 -0.00538 0.00012
Ba8 -0.00416 0.00709 -0.00090
Ba9 -0.00227 0.00171 -0.00041
Ba10 -0.00072 -0.00198 0.00506
Ba11 0.00537 -0.00042 0.00460
Ba12 -0.00148 0.00033 0.00045
Pb1 0.00128 -0.00147 -0.00191
Pb2 -0.00671 0.01058 -0.00922

O3 moved by -0.01500 0.00000 0.00000; energy -144137.153530
O1 -0.01941 -0.00871 -0.00445
O2 0.00135 -0.00712 -0.00316
O3 0.28302 0.14860 0.15408
O4 -0.00359 -0.00391 0.00096
O5 -0.00466 0.00101 0.00515
O6 -0.00047 -0.00815 0.00429
O7 0.00191 -0.00120 0.00039
O8 -0.00177 0.00137 0.00108
O9 -0.00302 0.00004 -0.00064
O10 0.00148 0.00165 0.00035
O11 -0.00620 0.00537 0.00945
O12 -0.00200 0.00206 0.00002
O13 0.00041 0.00017 0.00097
O14 0.01176 -0.00144 -0.00163
O15 0.00003 -0.00072 -0.00124
O16 0.00052 0.00010 0.00072
O17 0.00016 -0.00111 -0.00116
O18 0.00056 -0.00048 -0.00127
O19 0.00008 -0.00101 0.00049
O20 -0.00530 0.00001 0.00007
O21 -0.00261 0.00153 0.00040
O22 -0.01789 -0.02143 -0.00403
O23 -0.00072 -0.00128 -0.00076
O24 -0.00274 -0.00022 0.00104
O25 -0.00009 -0.00013 -0.00022
O26 0.00099 -0.00011 0.00001
O27 0.00071 -0.00028 -0.00004
O28 -0.00156 0.00076 -0.00294
O29 0.00056 0.00080 -0.00079
O30 0.00362 0.00264 -0.00080
O31 -0.02902 0.00727 -0.04069
O32 -0.00228 0.00170 0.00001
O33 -0.00543 -0.00181 -0.00148
O34 0.00270 0.00276 -0.00084
O35 0.00134 -0.00022 -0.00309
O36 -0.00136 0.00073 -0.00124
Si1 -0.22004 -0.13116 -0.10731
Si2 0.00126 -0.00631 -0.00244
Si3 0.00174 0.00038 0.00248
Ti1 0.00494 -0.00063 -0.00457
Ti2 -0.00404 0.00223 -0.00107
Ge1 0.01103 0.02020 -0.00204
Ge2 0.00505 0.00154 -0.00095
Ge3 0.00010 -0.00036 0.00089
Zr1 0.00325 -0.00007 -0.00028
Zr2 -0.00333 0.00298 0.00240
Ba1 0.01013 -0.00121 -0.00137
Ba2 -0.01066 0.00001 -0.00208
Ba3 -0.00719 -0.00102 -0.00048
Ba4 0.00194 0.00131 0.00198
Ba5 0.00148 -0.00072 0.00005
Ba6 0.00116 0.00279 0.00351
Ba7 -0.00273 0.00496 -0.00016
Ba8 0.00267 -0.00619 0.00034
Ba9 0.00104 -0.00109 0.00114
Ba10 0.00144 0.00138 -0.00565
Ba11 -0.00571 -0.00001 -0.00458
Ba12 0.00195 0.00020 -0.00042
Pb1 -0.00217 0.00161 0.00192
Pb2 0.00556 -0.01007 0.00963

O3 moved by 0.00477 0.01422 0.00000; energy -144137.153142
O1 0.01300 -0.00057 0.00277
O2 0.00300 0.01057 0.00849
O3 -0.24763 -0.27349 -0.17231
O4 0.00453 0.00366 -0.00019
O5 0.00270 -0.00320 -0.00267
O6 0.00675 0.01178 -0.00785
O7 -0.00056 0.00122 0.00021
O8 -0.00003 0.00023 0.00098
O9 0.00119 -0.00152 0.00038
O10 -0.00075 0.00098 0.00237
O11 -0.00241 -0.00387 0.00118
O12 -0.00149 0.00040 0.00127
O13 -0.00222 0.00258 -0.00114
O14 -0.00359 0.03699 0.04316
O15 0.00279 0.00600 0.00084
O16 -0.00242 -0.00191 0.00196
O17 0.00131 -0.00075 0.00076
O18 0.00088 -0.00039 0.00572
O19 0.00069 0.00383 -0.00039
O20 0.00200 0.00170 -0.00070
O21 -0.00233 0.00490 0.00033
O22 0.02572 0.01476 0.00483
O23 0.00152 0.00441 0.00065
O24 0.00122 -0.00140 0.00181
O25 -0.00007 0.00056 -0.00121
O26 -0.00067 0.00018 -0.00122
O27 0.00195 0.00371 -0.00045
O28 0.00012 -0.00181 -0.00075
O29 -0.00080 0.00190 0.00029
O30 -0.00337 0.00865 -0.01024
O31 0.00253 -0.01326 0.00599
O32 -0.00062 -0.00187 -0.00227
O33 0.00043 -0.00114 -0.00027
O34 -0.00075 0.00070 -0.00327
O35 -0.00090 0.00219 0.00220
O36 0.00055 -0.00036 -0.00060
Si1 0.21376 0.20559 0.12707
Si2 0.00140 -0.00029 -0.00253
Si3 -0.00214 0.00212 -0.00050
Ti1 -0.00124 0.00428 -0.00012
Ti2 0.00056 -0.00661 0.00320
Ge1 -0.02057 -0.01255 -0.00056
Ge2 -0.00480 -0.00761 -0.00050
Ge3 0.00181 -0.00440 0.00203
Zr1 0.00016 -0.00174 0.00218
Zr2 0.00222 -0.00791 -0.00945
Ba1 -0.00458 0.00491 0.00163
Ba2 0.00223 0.00745 -0.00015
Ba3 0.00334 0.00711 0.00032
Ba4 -0.00146 -0.00114 -0.00254
Ba5 0.00062 -0.00078 0.00006
Ba6 -0.00310 -0.00142 -0.00400
Ba7 0.00006 -0.01051 0.00103
Ba8 0.00574 0.00709 0.00204
Ba9 -0.00018 -0.00063 0.00014
Ba10 -0.00204 0.00044 0.00580
Ba11 0.00111 0.00571 0.00457
Ba12 -0.00106 -0.00020 0.00156
Pb1 0.00645 -0.00946 -0.01148
Pb2 -0.00059 0.00418 -0.00049

O3 moved by -0.00477 -0.01422 0.00000; energy -144137.153216
O1 -0.01278 -0.00052 -0.00228
O2 -0.00471 -0.00928 -0.00666
O3 0.22931 0.26438 0.15893
O4 -0.00384 -0.00348 0.00021
O5 -0.00215 0.00232 0.00262
O6 -0.00784 -0.01091 0.00779
O7 0.00051 -0.00090 -0.00036
O8 0.00018 -0.00014 -0.00150
O9 -0.00077 0.00061 -0.00068
O10 0.00006 -0.00052 -0.00296
O11 0.00277 0.00370 -0.00091
O12 0.00218 -0.00055 -0.00003
O13 0.00274 -0.00479 0.00216
O14 0.00188 -0.03465 -0.04130
O15 -0.00412 -0.00575 -0.00200
O16 0.00326 0.00101 -0.00109
O17 0.00072 -0.00116 -0.00112
O18 -0.00153 0.00215 -0.00636
O19 -0.00114 -0.00351 -0.00037
O20 -0.00196 -0.00152 0.00073
O21 0.00263 -0.00549 0.00038
O22 -0.02603 -0.01392 -0.00448
O23 -0.00168 -0.00362 -0.00030
O24 -0.00051 -0.00036 -0.00026
O25 0.00087 -0.00121 0.00092
O26 -0.00057 0.00115 0.00257
O27 -0.00297 -0.00416 0.00045
O28 0.00096 0.00094 0.00083
O29 0.00233 -0.00337 -0.00162
O30 0.00299 -0.00781 0.00968
O31 -0.00291 0.01396 -0.00676
O32 0.00173 -0.00080 0.00026
O33 -0.00048 -0.00001 -0.00068
O34 0.00068 -0.00005 0.00426
O35 0.00018 0.00050 -0.00043
O36 0.00039 -0.00038 0.00041
Si1 -0.19376 -0.19696 -0.11474
Si2 -0.00204 -0.00050 0.00229
Si3 -0.00177 -0.00007 0.00066
Ti1 -0.00081 -0.00148 -0.00226
Ti2 0.00260 0.00543 -0.00359
Ge1 0.02059 0.01234 0.00039
Ge2 0.00449 0.00747 -0.00029
Ge3 -0.00126 0.00540 -0.00178
Zr1 -0.00419 0.00705 -0.00078
Zr2 0.00260 0.00355 0.00718
Ba1 0.00439 -0.00385 -0.00070
Ba2 -0.00093 -0.00927 -0.00036
Ba3 -0.00209 -0.00785 -0.00001
Ba4 0.00070 0.00126 0.00265
Ba5 -0.00034 0.00114 0.00017
Ba6 0.00307 0.00036 0.00427
Ba7 0.00124 0.01006 -0.00105
Ba8 -0.00696 -0.00639 -0.00264
Ba9 -0.00106 0.00127 0.00060
Ba10 0.00274 -0.00102 -0.00640
Ba11 -0.00145 -0.00617 -0.00453
Ba12 0.00157 0.00070 -0.00154
Pb1 -0.00719 0.00949 0.01137
Pb2 -0.00053 -0.00388 0.00100

O3 moved by 0.00237 0.00695 0.01308; energy -144137.152780
O1 0.01317 0.00107 -0.00092
O2 0.00260 0.01109 0.00482
O3 -0.26676 -0.24424 -0.26540
O4 0.00303 0.00286 -0.00139
O5 -0.00043 -0.00188 -0.00168
O6 0.00045 0.00228 -0.00516
O7 -0.00126 -0.00007 0.00366
O8 -0.00070 0.00159 0.00249
O9 0.00058 -0.00127 0.00022
O10 -0.00032 0.00294 0.00199
O11 -0.01011 0.00253 0.00498
O12 -0.00172 0.00214 -0.00066
O13 -0.00249 0.00265 -0.00139
O14 -0.00010 0.05614 0.04291
O15 0.00272 0.00595 0.00311
O16 -0.00250 -0.00032 0.00274
O17 0.00361 -0.00022 0.00275
O18 0.00149 0.00244 0.00765
O19 0.00007 0.00214 -0.00049
O20 0.00078 0.00075 -0.00085
O21 -0.00123 0.00210 -0.00005
O22 0.00897 0.00454 -0.00725
O23 0.00084 0.00231 -0.00001
O24 0.00077 -0.00031 0.00053
O25 0.00039 -0.00131 0.00143
O26 -0.00217 -0.00183 0.00322
O27 -0.00053 0.00005 0.00200
O28 0.00300 -0.00269 0.00000
O29 0.00135 -0.00121 -0.00174
O30 -0.00102 -0.00647 -0.00166
O31 0.03797 -0.01168 0.02633
O32 0.00148 -0.00395 -0.00315
O33 0.00300 -0.00038 0.00144
O34 -0.00154 -0.00233 -0.00070
O35 -0.00107 0.00271 0.00563
O36 0.00152 -0.00164 0.00130
Si1 0.21164 0.18427 0.18293
Si2 0.00253 -0.00612 -0.00355
Si3 -0.00444 0.00236 -0.00180
Ti1 -0.00099 0.00143 -0.00163
Ti2 0.00118 -0.00160 -0.00215
Ge1 -0.01141 -0.00960 0.00789
Ge2 -0.00208 -0.00329 0.00029
Ge3 -0.00065 0.00314 -0.00130
Zr1 -0.00138 0.00057 0.00551
Zr2 0.00313 -0.00930 -0.00997
Ba1 -0.00358 0.00272 0.00454
Ba2 0.00252 0.00370 0.00766
Ba3 0.00255 0.00378 0.01531
Ba4 -0.00157 -0.00161 -0.00246
Ba5 0.00063 -0.00036 -0.00095
Ba6 -0.00381 -0.00438 -0.00466
Ba7 -0.00018 -0.00641 0.00380
Ba8 0.00304 0.00483 0.00792
Ba9 -0.00094 0.00023 -0.00068
Ba10 0.00243 0.00309 0.00094
Ba11 0.00584 0.00664 -0.00902
Ba12 -0.00057 0.00111 -0.00085
Pb1 0.00704 -0.01284 -0.01631
Pb2 -0.00478 0.01116 -0.00818

O3 moved by -0.00237 -0.00695 -0.01308; energy -144137.152870
O1 -0.01295 -0.00221 0.00153
O2 -0.00429 -0.00981 -0.00286
O3 0.24611 0.23039 0.25694
O4 -0.00231 -0.00267 0.00142
O5 0.00100 0.00099 0.00160
O6 -0.00135 -0.00111 0.00491
O7 0.00125 0.00043 -0.00387
O8 0.00085 -0.00151 -0.00301
O9 -0.00017 0.00037 -0.00050
O10 -0.00036 -0.00251 -0.00254
O11 0.01064 -0.00275 -0.00474
O12 0.00238 -0.00231 0.00193
O13 0.00298 -0.00482 0.00237
O14 -0.00146 -0.05291 -0.04102
O15 -0.00400 -0.00562 -0.00433
O16 0.00332 -0.00059 -0.00188
O17 -0.00166 -0.00169 -0.00314
O18 -0.00215 -0.00076 -0.00828
O19 -0.00051 -0.00183 -0.00023
O20 -0.00078 -0.00057 0.00090
O21 0.00146 -0.00262 0.00075
O22 -0.01002 -0.00410 0.00734
O23 -0.00100 -0.00154 0.00032
O24 -0.00006 -0.00144 0.00099
O25 0.00043 0.00065 -0.00170
O26 0.00095 0.00321 -0.00191
O27 -0.00052 -0.00052 -0.00198
O28 -0.00197 0.00188 0.00010
O29 0.00018 -0.00027 0.00040
O30 0.00072 0.00721 0.00136
O31 -0.03740 0.01217 -0.02658
O32 -0.00038 0.00124 0.00110
O33 -0.00300 -0.00075 -0.00237
O34 0.00147 0.00299 0.00162
O35 0.00034 -0.00001 -0.00381
O36 -0.00059 0.00091 -0.00150
Si1 -0.18934 -0.17213 -0.17392
Si2 -0.00319 0.00541 0.00329
Si3 0.00059 -0.00034 0.00194
Ti1 -0.00107 0.00138 -0.00072
Ti2 0.00195 0.00032 0.00192
Ge1 0.01121 0.00934 -0.00823
Ge2 0.00182 0.00318 -0.00108
Ge3 0.00119 -0.00214 0.00156
Zr1 -0.00260 0.00474 -0.00408
Zr2 0.00169 0.00500 0.00759
Ba1 0.00341 -0.00171 -0.00361
Ba2 -0.00158 -0.00484 -0.00824
Ba3 -0.00159 -0.00453 -0.01678
Ba4 0.00083 0.00174 0.00255
Ba5 -0.00034 0.00072 0.00121
Ba6 0.00374 0.00331 0.00498
Ba7 0.00144 0.00602 -0.00379
Ba8 -0.00424 -0.00416 -0.00856
Ba9 -0.00029 0.00040 0.00138
Ba10 -0.00173 -0.00371 -0.00164
Ba11 -0.00610 -0.00699 0.00909
Ba12 0.00106 -0.00065 0.00092
Pb1 -0.00770 0.01289 0.01623
Pb2 0.00365 -0.01074 0.00864

O4 moved by 0.01500 0.00000 0.00000; energy -144137.153073
O1 -0.00072 0.02450 -0.00900
O2 0.03117 -0.00277 -0.02709
O3 0.00315 0.00327 0.00045
O4 -0.34642 -0.17759 0.01763
O5 -0.00462 0.00497 0.00521
O6 0.04071 0.00796 0.02810
O7 0.00287 -0.00210 0.00087
O8 0.00058 -0.00037 0.00276
O9 -0.00167 0.00000 -0.00074
O10 0.00858 0.00041 0.00044
O11 0.00395 -0.00319 0.00094
O12 0.01716 -0.00776 0.01935
O13 -0.00636 0.01913 -0.01739
O14 -0.00214 0.00209 0.00215
O15 -0.00414 -0.00316 0.00149
O16 0.00065 0.00233 -0.00035
O17 -0.00014 -0.00101 -0.00241
O18 -0.00063 0.00152 -0.00312
O19 0.00660 -0.00336 0.00244
O20 0.00173 0.00241 0.00160
O21 0.03840 0.02002 0.00126
O22 0.00217 -0.00263 0.00030
O23 0.00671 -0.00088 -0.00173
O24 -0.00022 0.00104 -0.00042
O25 -0.00129 0.00021 0.00249
O26 -0.00040 -0.00035 0.00269
O27 -0.00492 -0.00332 -0.00089
O28 -0.00069 0.00254 -0.00129
O29 -0.00512 0.01707 0.01638
O30 -0.00287 0.00291 -0.00023
O31 0.00353 -0.00215 0.00163
O32 0.02492 -0.01701 -0.02669
O33 -0.00228 -0.00343 -0.00112
O34 0.01046 0.00152 0.00139
O35 0.00247 -0.00142 -0.00142
O36 -0.00039 0.00057 -0.00227
Si1 -0.00102 -0.00111 -0.00313
Si2 -0.01072 0.00583 -0.01022
Si3 0.00072 -0.00070 0.00300
Ti1 0.00340 -0.00195 -0.00405
Ti2 -0.00644 0.00958 -0.00884
Ge1 0.14350 0.07793 -0.00798
Ge2 -0.01502 -0.00608 -0.00237
Ge3 0.01016 -0.00340 -0.00740
Zr1 0.05849 0.02484 0.00248
Zr2 -0.00794 0.01177 0.01379
Ba1 0.00243 0.00857 -0.00148
Ba2 -0.01524 0.00258 0.00018
Ba3 -0.00209 -0.00380 0.00310
Ba4 0.01115 0.00230 0.00076
Ba5 -0.00277 -0.00125 0.00381
Ba6 -0.00173 0.00017 0.00040
Ba7 0.00715 0.00529 -0.00049
Ba8 0.00025 -0.00941 -0.00223
Ba9 -0.00303 -0.00162 -0.00334
Ba10 -0.00124 0.00046 -0.00050
Ba11 -0.00103 -0.00476 -0.00431
Ba12 0.01186 0.00111 -0.00140
Pb1 0.00753 -0.00509 0.00669
Pb2 -0.00919 0.00675 0.01010

O4 moved by -0.01500 0.00000 0.00000; energy -144137.153091
O1 0.00082 -0.02576 0.00956
O2 -0.03228 0.00432 0.02860
O3 -0.00474 -0.00291 -0.00096
O4 0.34129 0.17208 -0.01669
O5 0.00516 -0.00602 -0.00538
O6 -0.04091 -0.00670 -0.02769
O7 -0.00293 0.00244 -0.00104
O8 -0.00038 0.00045 -0.00333
O9 0.00213 -0.00095 0.00047
O10 -0.00932 0.00002 -0.00106
O11 -0.00353 0.00300 -0.00075
O12 -0.01671 0.00777 -0.01847
O13 0.00723 -0.02145 0.01863
O14 0.00055 -0.00015 -0.00111
O15 0.00276 0.00342 -0.00270
O16 0.00020 -0.00322 0.00128
O17 0.00215 -0.00090 0.00207
O18 -0.00008 0.00027 0.00242
O19 -0.00713 0.00369 -0.00323
O20 -0.00174 -0.00231 -0.00159
O21 -0.03897 -0.02095 -0.00055
O22 -0.00302 0.00332 -0.00007
O23 -0.00697 0.00165 0.00211
O24 0.00095 -0.00285 0.00199
O25 0.00209 -0.00089 -0.00280
O26 -0.00090 0.00169 -0.00134
O27 0.00387 0.00291 0.00092
O28 0.00177 -0.00343 0.00135
O29 0.00695 -0.01859 -0.01788
O30 0.00254 -0.00212 -0.00022
O31 -0.00347 0.00288 -0.00201
O32 -0.02418 0.01472 0.02522
O33 0.00236 0.00234 0.00019
O34 -0.01064 -0.00093 -0.00041
O35 -0.00320 0.00413 0.00324
O36 0.00139 -0.00136 0.00213
Si1 0.00429 -0.00020 0.00334
Si2 0.01014 -0.00663 0.01011
Si3 -0.00467 0.00280 -0.00287
Ti1 -0.00559 0.00482 0.00173
Ti2 0.00972 -0.01076 0.00848
Ge1 -0.13103 -0.06782 0.00644
Ge2 0.01489 0.00606 0.00160
Ge3 -0.00962 0.00436 0.00771
Zr1 -0.06964 -0.02412 -0.00101
Zr2 0.01287 -0.01619 -0.01610
Ba1 -0.00283 -0.00741 0.00242
Ba2 0.01619 -0.00359 -0.00075
Ba3 0.00342 0.00308 -0.00281
Ba4 -0.01199 -0.00219 -0.00082
Ba5 0.00304 0.00165 -0.00363
Ba6 0.00170 -0.00127 -0.00012
Ba7 -0.00560 -0.00607 0.00046
Ba8 -0.00132 0.01012 0.00166
Ba9 0.00178 0.00230 0.00412
Ba10 0.00194 -0.00106 -0.00012
Ba11 0.00080 0.00433 0.00424
Ba12 -0.01137 -0.00059 0.00161
Pb1 -0.00830 0.00514 -0.00681
Pb2 0.00804 -0.00639 -0.00979

O4 moved by 0.00477 0.01422 0.00000; energy -144137.153329
O1 0.02027 0.04520 -0.01976
O2 0.01617 -0.01037 -0.01514
O3 0.00426 0.00344 0.00108
O4 -0.27879 -0.23588 0.02361
O5 -0.00206 0.00990 0.01128
O6 0.02442 -0.00497 0.01704
O7 0.00160 -0.00125 -0.00040
O8 -0.00028 -0.00006 0.00138
O9 -0.00172 0.00105 -0.00310
O10 0.00314 -0.00054 -0.00008
O11 0.00169 -0.00203 0.00002
O12 0.00635 -0.00940 0.01055
O13 0.00289 0.02248 -0.02030
O14 -0.00143 0.00473 0.00116
O15 -0.00476 -0.00287 -0.00311
O16 0.00303 0.00368 -0.00122
O17 0.00122 -0.00188 -0.00420
O18 -0.00013 0.00084 -0.00203
O19 0.00219 -0.00242 0.00311
O20 0.00085 0.00537 0.00098
O21 0.03242 0.01746 0.00125
O22 -0.00145 0.00485 0.00032
O23 0.00222 -0.00015 -0.00273
O24 -0.00077 0.00279 -0.00039
O25 0.00011 -0.00058 0.00452
O26 -0.00025 -0.00023 0.00212
O27 -0.00479 -0.00300 0.00223
O28 0.00030 0.00447 -0.00207
O29 0.00566 0.02356 0.02204
O30 -0.00174 0.00535 0.00140
O31 0.00124 0.00000 0.00093
O32 0.00808 -0.01631 -0.01328
O33 -0.00262 -0.00243 0.00049
O34 0.00493 0.00014 0.00139
O35 0.00085 0.00011 0.00055
O36 -0.00029 0.00062 -0.00160
Si1 -0.00069 -0.00478 -0.00215
Si2 -0.00494 0.00339 -0.00486
Si3 -0.00049 -0.00129 0.00526
Ti1 0.00340 -0.00500 -0.00721
Ti2 -0.00082 0.00880 -0.00472
Ge1 0.11789 0.11073 -0.01130
Ge2 -0.00925 -0.00749 -0.00229
Ge3 0.00862 -0.00554 -0.01237
Zr1 0.03795 0.04321 0.00153
Zr2 -0.00132 0.00827 0.00532
Ba1 0.01000 -0.00438 0.00027
Ba2 -0.00858 0.00308 0.00031
Ba3 -0.00403 -0.00327 0.00446
Ba4 0.00610 0.00818 0.00387
Ba5 -0.00234 -0.00080 0.00409
Ba6 0.00016 -0.00136 0.00091
Ba7 0.00681 0.00444 0.00054
Ba8 -0.00291 -0.01504 -0.00330
Ba9 -0.00336 -0.00109 -0.00373
Ba10 0.00065 -0.00141 -0.00096
Ba11 -0.00183 -0.00318 -0.00411
Ba12 0.00573 0.00641 -0.00229
Pb1 0.00434 -0.00668 0.01024
Pb2 -0.00389 0.00314 0.00441

O4 moved by -0.00477 -0.01422 0.00000; energy -144137.153358
O1 -0.01945 -0.04531 0.01965
O2 -0.01783 0.01174 0.01713
O3 -0.00580 -0.00312 -0.00157
O4 0.27142 0.23137 -0.02196
O5 0.00261 -0.01074 -0.01125
O6 -0.02526 0.00584 -0.01719
O7 -0.00167 0.00161 0.00021
O8 0.00044 0.00014 -0.00188
O9 0.00214 -0.00199 0.00280
O10 -0.00385 0.00099 -0.00048
O11 -0.00125 0.00177 0.00017
O12 -0.00554 0.00937 -0.00931
O13 -0.00238 -0.02508 0.02174
O14 -0.00013 -0.00280 -0.00011
O15 0.00345 0.00316 0.00192
O16 -0.00218 -0.00458 0.00217
O17 0.00079 -0.00004 0.00385
O18 -0.00056 0.00093 0.00137
O19 -0.00270 0.00278 -0.00390
O20 -0.00088 -0.00522 -0.00098
O21 -0.03267 -0.01832 -0.00054
O22 0.00059 -0.00417 -0.00008
O23 -0.00244 0.00096 0.00311
O24 0.00146 -0.00455 0.00195
O25 0.00070 -0.00009 -0.00485
O26 -0.00101 0.00156 -0.00081
O27 0.00381 0.00262 -0.00221
O28 0.00075 -0.00533 0.00208
O29 -0.00419 -0.02545 -0.02389
O30 0.00145 -0.00457 -0.00186
O31 -0.00116 0.00067 -0.00127
O32 -0.00678 0.01375 0.01122
O33 0.00260 0.00128 -0.00143
O34 -0.00502 0.00052 -0.00045
O35 -0.00160 0.00261 0.00129
O36 0.00124 -0.00136 0.00139
Si1 0.00393 0.00351 0.00233
Si2 0.00431 -0.00407 0.00460
Si3 -0.00338 0.00335 -0.00506
Ti1 -0.00545 0.00778 0.00482
Ti2 0.00405 -0.01008 0.00443
Ge1 -0.10507 -0.10395 0.00994
Ge2 0.00909 0.00737 0.00152
Ge3 -0.00820 0.00652 0.01278
Zr1 -0.04741 -0.04004 0.00010
Zr2 0.00623 -0.01279 -0.00776
Ba1 -0.01021 0.00557 0.00066
Ba2 0.00952 -0.00406 -0.00088
Ba3 0.00529 0.00259 -0.00414
Ba4 -0.00687 -0.00801 -0.00390
Ba5 0.00265 0.00115 -0.00389
Ba6 -0.00018 0.00026 -0.00065
Ba7 -0.00531 -0.00530 -0.00057
Ba8 0.00183 0.01567 0.00269
Ba9 0.00216 0.00171 0.00450
Ba10 0.00005 0.00081 0.00036
Ba11 0.00155 0.00281 0.00405
Ba12 -0.00524 -0.00586 0.00243
Pb1 -0.00521 0.00678 -0.01043
Pb2 0.00274 -0.00267 -0.00396

O4 moved by 0.00237 0.00695 0.01308; energy -144137.154827
O1 0.00352 0.00586 -0.01141
O2 -0.00876 -0.00526 -0.00255
O3 0.00087 0.00187 -0.00090
O4 -0.11996 -0.09837 -0.05356
O5 -0.00046 0.01159 0.00737
O6 0.03090 0.00292 0.01004
O7 0.00163 -0.00201 0.00126
O8 0.00142 -0.00022 0.00279
O9 -0.00032 -0.00241 -0.00059
O10 0.00119 -0.00003 0.00092
O11 0.00145 -0.00224 0.00009
O12 0.01065 -0.00445 0.00665
O13 -0.00357 0.00127 -0.00809
O14 -0.00098 0.00242 0.00030
O15 -0.00162 -0.00427 -0.00082
O16 0.00222 0.00283 0.00464
O17 -0.00004 -0.00380 0.00068
O18 -0.00056 -0.00005 0.00144
O19 0.00022 0.00020 0.00024
O20 0.00055 0.00266 0.00006
O21 0.01479 0.00770 0.00020
O22 -0.00084 0.00251 -0.00016
O23 0.00108 -0.00064 -0.00212
O24 -0.00052 0.00164 -0.00031
O25 0.00147 0.00206 0.00589
O26 0.00143 0.00015 0.00321
O27 -0.00343 0.00077 0.00294
O28 0.00045 0.00152 0.00126
O29 0.00937 0.02231 0.01371
O30 -0.00172 0.00394 0.00088
O31 0.00009 0.00118 -0.00042
O32 -0.00673 -0.00703 -0.00441
O33 -0.00195 -0.00006 0.00113
O34 0.00286 0.00000 0.00179
O35 -0.00074 0.00260 0.00305
O36 -0.00047 -0.00077 0.00152
Si1 0.00083 -0.00292 0.00032
Si2 -0.00439 0.00421 -0.00477
Si3 -0.00066 0.00249 -0.00045
Ti1 0.00133 -0.00634 -0.00714
Ti2 -0.00241 0.00763 -0.00519
Ge1 0.04691 0.04366 0.02705
Ge2 -0.00426 -0.00363 0.00072
Ge3 0.00517 -0.00647 -0.01146
Zr1 0.01734 0.02178 0.02168
Zr2 0.00477 -0.00237 -0.00447
Ba1 0.00382 -0.00157 0.00420
Ba2 -0.00419 0.00131 0.00413
Ba3 -0.00048 -0.00004 0.00025
Ba4 0.00180 0.00463 -0.00349
Ba5 -0.00056 0.00113 0.00063
Ba6 0.00010 -0.00063 -0.00031
Ba7 0.00381 0.00237 0.00600
Ba8 -0.00172 -0.00587 0.00028
Ba9 -0.00285 -0.00171 -0.00338
Ba10 0.00044 -0.00082 -0.00148
Ba11 -0.00190 -0.00422 -0.00403
Ba12 0.00186 0.00136 -0.00545
Pb1 0.00195 0.00102 0.00080
Pb2 -0.00020 -0.00137 -0.00120

O4 moved by -0.00237 -0.00695 -0.01308; energy -144137.154821
O1 -0.00321 -0.00726 0.01195
O2 0.00708 0.00678 0.00465
O3 -0.00243 -0.00153 0.00041
O4 0.12034 0.09877 0.05412
O5 0.00102 -0.01228 -0.00732
O6 -0.03136 -0.00190 -0.01024
O7 -0.00167 0.00235 -0.00144
O8 -0.00129 0.00031 -0.00330
O9 0.00075 0.00151 0.00031
O10 -0.00192 0.00047 -0.00149
O11 -0.00101 0.00199 0.00012
O12 -0.01004 0.00429 -0.00536
O13 0.00418 -0.00332 0.00901
O14 -0.00060 -0.00047 0.00074
O15 0.00027 0.00446 -0.00038
O16 -0.00132 -0.00368 -0.00381
O17 0.00206 0.00188 -0.00105
O18 -0.00010 0.00180 -0.00211
O19 -0.00068 0.00015 -0.00097
O20 -0.00055 -0.00247 -0.00002
O21 -0.01450 -0.00821 0.00048
O22 -0.00001 -0.00182 0.00040
O23 -0.00124 0.00144 0.00244
O24 0.00121 -0.00336 0.00183
O25 -0.00064 -0.00270 -0.00616
O26 -0.00263 0.00115 -0.00189
O27 0.00248 -0.00119 -0.00292
O28 0.00060 -0.00241 -0.00116
O29 -0.00808 -0.02420 -0.01522
O30 0.00140 -0.00316 -0.00131
O31 0.00000 -0.00050 0.00006
O32 0.00794 0.00423 0.00222
O33 0.00189 -0.00109 -0.00207
O34 -0.00291 0.00065 -0.00085
O35 0.00000 0.00013 -0.00120
O36 0.00138 0.00003 -0.00172
Si1 0.00242 0.00163 -0.00014
Si2 0.00378 -0.00491 0.00451
Si3 -0.00322 -0.00041 0.00058
Ti1 -0.00333 0.00904 0.00473
Ti2 0.00557 -0.00882 0.00490
Ge1 -0.04618 -0.04361 -0.02819
Ge2 0.00396 0.00344 -0.00151
Ge3 -0.00470 0.00748 0.01176
Zr1 -0.02233 -0.01673 -0.01982
Zr2 0.00008 -0.00212 0.00202
Ba1 -0.00404 0.00267 -0.00324
Ba2 0.00509 -0.00225 -0.00470
Ba3 0.00177 -0.00064 0.00002
Ba4 -0.00263 -0.00445 0.00313
Ba5 0.00084 -0.00078 -0.00036
Ba6 -0.00012 -0.00047 0.00059
Ba7 -0.00247 -0.00290 -0.00601
Ba8 0.00066 0.00651 -0.00087
Ba9 0.00166 0.00233 0.00409
Ba10 0.00026 0.00021 0.00085
Ba11 0.00159 0.00381 0.00397
Ba12 -0.00134 -0.00076 0.00604
Pb1 -0.00273 -0.00098 -0.00081
Pb2 -0.00095 0.00184 0.00169

O5 moved by 0.01500 0.00000 0.00000; energy -144137.154696
O1 -0.00415 -0.00241 -0.00740
O2 0.00056 -0.00101 -0.00236
O3 0.00416 0.00109 -0.00247
O4 -0.00453 -0.00072 0.00049
O5 -0.12905 0.08323 0.07992
O6 0.00747 -0.01541 -0.00473
O7 0.00224 -0.00316 0.00098
O8 0.00251 -0.00358 -0.00725
O9 -0.00165 -0.00020 0.00037
O10 0.00231 0.00080 -0.00134
O11 0.00251 -0.00051 -0.00012
O12 0.00011 0.00079 -0.00056
O13 -0.00087 -0.00001 0.00086
O14 0.00136 0.00372 0.00060
O15 -0.00152 -0.00065 -0.00015
O16 -0.01471 0.00662 0.00919
O17 0.00001 -0.00003 -0.00049
O18 0.00055 0.00214 -0.00043
O19 0.00123 -0.00096 0.00043
O20 -0.00038 -0.00163 0.00252
O21 -0.00045 -0.00127 0.00081
O22 0.00273 0.00028 0.00010
O23 0.00238 -0.00291 0.00064
O24 0.01391 -0.02890 0.00639
O25 -0.00524 0.00108 0.00221
O26 -0.00096 -0.00410 0.00152
O27 -0.00023 0.00013 0.00212
O28 -0.00119 0.00001 -0.00187
O29 -0.00036 0.00097 0.00019
O30 0.00002 0.00070 -0.00053
O31 0.00610 -0.00052 0.00054
O32 0.00121 0.00244 0.00146
O33 0.03016 0.00416 -0.01948
O34 0.00330 -0.00140 0.00070
O35 0.00794 0.00042 0.00142
O36 -0.00021 0.00105 -0.00162
Si1 -0.00506 -0.00240 -0.00014
Si2 -0.00332 -0.00041 0.00338
Si3 0.00138 0.00012 0.00161
Ti1 0.08322 -0.05842 -0.07245
Ti2 -0.00277 0.00734 -0.00261
Ge1 0.00444 0.01208 0.01579
Ge2 -0.00302 0.00424 -0.00369
Ge3 0.00188 0.00061 -0.00091
Zr1 0.00205 -0.00025 -0.00124
Zr2 -0.00234 -0.00186 -0.00097
Ba1 -0.00106 -0.00103 -0.00764
Ba2 -0.00399 0.00098 0.00136
Ba3 -0.00018 -0.00013 0.00172
Ba4 0.00254 -0.00044 0.00097
Ba5 0.00091 0.00450 0.00133
Ba6 -0.00721 0.00264 0.00152
Ba7 0.00013 0.00089 0.00007
Ba8 0.00447 -0.00552 0.00322
Ba9 0.00018 -0.00101 0.00389
Ba10 -0.00151 0.00070 -0.00129
Ba11 0.00489 0.00121 -0.00153
Ba12 0.01039 0.00352 -0.00375
Pb1 0.00131 -0.00218 -0.00114
Pb2 -0.01462 -0.00545 -0.00015

O5 moved by -0.01500 0.00000 0.00000; energy -144137.154692
O1 0.00447 0.00129 0.00806
O2 -0.00220 0.00251 0.00435
O3 -0.00567 -0.00073 0.00192
O4 0.00525 0.00092 -0.00046
O5 0.12866 -0.08656 -0.08315
O6 -0.00839 0.01626 0.00443
O7 -0.00228 0.00348 -0.00115
O8 -0.00232 0.00363 0.00665
O9 0.00210 -0.00072 -0.00067
O10 -0.00299 -0.00035 0.00077
O11 -0.00205 0.00025 0.00029
O12 0.00058 -0.00096 0.00180
O13 0.00142 -0.00220 0.00018
O14 -0.00294 -0.00171 0.00044
O15 0.00015 0.00088 -0.00102
O16 0.01543 -0.00754 -0.00837
O17 0.00201 -0.00187 0.00011
O18 -0.00124 -0.00032 -0.00025
O19 -0.00167 0.00129 -0.00116
O20 0.00040 0.00182 -0.00247
O21 0.00072 0.00073 -0.00009
O22 -0.00357 0.00041 0.00013
O23 -0.00253 0.00368 -0.00030
O24 -0.01310 0.02724 -0.00472
O25 0.00597 -0.00169 -0.00269
O26 -0.00032 0.00536 -0.00018
O27 -0.00083 -0.00056 -0.00205
O28 0.00225 -0.00087 0.00192
O29 0.00189 -0.00243 -0.00155
O30 -0.00038 0.00011 0.00007
O31 -0.00597 0.00120 -0.00091
O32 -0.00008 -0.00517 -0.00351
O33 -0.03051 -0.00522 0.01894
O34 -0.00337 0.00198 0.00025
O35 -0.00858 0.00230 0.00050
O36 0.00118 -0.00181 0.00144
Si1 0.00827 0.00107 0.00035
Si2 0.00263 -0.00030 -0.00358
Si3 -0.00530 0.00195 -0.00144
Ti1 -0.08514 0.06378 0.07263
Ti2 0.00597 -0.00848 0.00230
Ge1 -0.00455 -0.01237 -0.01594
Ge2 0.00270 -0.00437 0.00288
Ge3 -0.00123 0.00034 0.00122
Zr1 -0.00610 0.00558 0.00265
Zr2 0.00719 -0.00263 -0.00148
Ba1 0.00059 0.00210 0.00843
Ba2 0.00486 -0.00190 -0.00191
Ba3 0.00148 -0.00057 -0.00141
Ba4 -0.00330 0.00055 -0.00086
Ba5 -0.00064 -0.00409 -0.00107
Ba6 0.00713 -0.00376 -0.00124
Ba7 0.00116 -0.00134 -0.00009
Ba8 -0.00541 0.00616 -0.00388
Ba9 -0.00145 0.00165 -0.00317
Ba10 0.00219 -0.00129 0.00067
Ba11 -0.00406 -0.00165 0.00195
Ba12 -0.00981 -0.00319 0.00384
Pb1 -0.00200 0.00219 0.00102
Pb2 0.01336 0.00596 0.00058

O5 moved by 0.00477 0.01422 0.00000; energy -144137.154573
O1 -0.00254 -0.00508 0.00702
O2 -0.00289 0.00257 0.00548
O3 -0.00059 -0.00184 -0.00103
O4 0.00400 0.00833 0.00756
O5 0.04131 -0.16629 -0.08544
O6 -0.01347 0.00990 0.00335
O7 -0.00237 0.00326 -0.00104
O8 -0.00369 0.00362 0.00786
O9 0.00097 0.00002 0.00087
O10 -0.00146 -0.00006 0.00114
O11 -0.00002 0.00075 0.00163
O12 0.00100 -0.00027 0.00343
O13 0.00144 0.00506 -0.00128
O14 0.00179 0.00062 -0.00096
O15 -0.00220 0.00471 -0.00041
O16 0.01840 0.02597 0.02011
O17 0.00273 0.00580 -0.00097
O18 0.00155 0.00041 0.00249
O19 -0.00082 0.00080 -0.00044
O20 -0.00154 -0.00020 -0.00281
O21 0.00178 0.00243 -0.00030
O22 0.00006 -0.00015 -0.00083
O23 -0.00259 0.00360 -0.00020
O24 -0.02170 0.02537 -0.00503
O25 -0.00009 -0.00576 -0.00452
O26 -0.00507 0.00140 -0.00067
O27 -0.00126 -0.00063 0.00052
O28 0.00070 -0.00100 -0.00298
O29 0.00176 0.00153 -0.00110
O30 0.00041 0.00059 -0.00133
O31 0.00054 -0.00087 -0.00062
O32 0.00499 -0.00058 -0.00092
O33 -0.00271 -0.01893 -0.00819
O34 -0.00119 0.00062 -0.00011
O35 -0.00048 0.00120 0.00173
O36 0.00302 -0.00021 -0.00125
Si1 0.00011 0.00112 0.00140
Si2 0.00227 -0.00069 -0.00534
Si3 -0.00306 0.00053 0.00141
Ti1 -0.03386 0.11114 0.07994
Ti2 0.00709 -0.00710 0.00218
Ge1 0.01192 -0.00663 -0.02162
Ge2 0.00221 -0.00439 0.00341
Ge3 0.00149 0.00018 0.00168
Zr1 -0.00985 -0.00537 -0.00106
Zr2 0.00353 -0.00237 -0.00488
Ba1 -0.00355 0.00789 -0.00212
Ba2 0.00229 -0.00047 -0.00160
Ba3 0.00157 -0.00068 0.00072
Ba4 -0.00185 -0.00090 -0.00628
Ba5 0.00031 -0.00790 -0.00150
Ba6 0.00475 -0.00143 -0.00128
Ba7 0.00125 -0.00336 -0.00050
Ba8 -0.00281 0.00406 0.00750
Ba9 -0.00144 0.00137 0.00113
Ba10 0.00064 -0.00005 0.00024
Ba11 0.00516 0.00920 0.00351
Ba12 0.00414 0.00749 -0.00044
Pb1 -0.01016 -0.01226 0.00059
Pb2 -0.00193 0.00394 0.00215

O5 moved by -0.00477 -0.01422 0.00000; energy -144137.154581
O1 0.00291 0.00399 -0.00634
O2 0.00128 -0.00109 -0.00351
O3 -0.00096 0.00218 0.00055
O4 -0.00330 -0.00829 -0.00770
O5 -0.03771 0.16497 0.08142
O6 0.01269 -0.00884 -0.00362
O7 0.00234 -0.00293 0.00087
O8 0.00388 -0.00356 -0.00846
O9 -0.00056 -0.00094 -0.00114
O10 0.00075 0.00050 -0.00172
O11 0.00047 -0.00099 -0.00143
O12 -0.00034 0.00012 -0.00221
O13 -0.00091 -0.00731 0.00229
O14 -0.00336 0.00129 0.00201
O15 0.00091 -0.00454 -0.00078
O16 -0.01744 -0.02652 -0.01886
O17 -0.00076 -0.00780 0.00068
O18 -0.00221 0.00132 -0.00316
O19 0.00037 -0.00046 -0.00032
O20 0.00155 0.00038 0.00286
O21 -0.00156 -0.00298 0.00100
O22 -0.00091 0.00081 0.00107
O23 0.00244 -0.00283 0.00054
O24 0.02220 -0.02711 0.00671
O25 0.00089 0.00523 0.00405
O26 0.00390 -0.00005 0.00202
O27 0.00024 0.00020 -0.00052
O28 0.00035 0.00015 0.00307
O29 -0.00023 -0.00301 -0.00030
O30 -0.00075 0.00022 0.00088
O31 -0.00046 0.00155 0.00029
O32 -0.00396 -0.00211 -0.00114
O33 0.00280 0.01788 0.00717
O34 0.00111 0.00003 0.00107
O35 -0.00026 0.00151 0.00008
O36 -0.00215 -0.00052 0.00108
Si1 0.00314 -0.00239 -0.00123
Si2 -0.00291 -0.00002 0.00514
Si3 -0.00077 0.00154 -0.00133
Ti1 0.02890 -0.10702 -0.07900
Ti2 -0.00396 0.00591 -0.00249
Ge1 -0.01234 0.00622 0.02157
Ge2 -0.00250 0.00428 -0.00421
Ge3 -0.00091 0.00075 -0.00134
Zr1 0.00595 0.01075 0.00254
Zr2 0.00132 -0.00203 0.00252
Ba1 0.00325 -0.00692 0.00297
Ba2 -0.00139 -0.00048 0.00104
Ba3 -0.00031 -0.00001 -0.00045
Ba4 0.00109 0.00104 0.00638
Ba5 0.00001 0.00830 0.00175
Ba6 -0.00482 0.00036 0.00157
Ba7 0.00001 0.00294 0.00049
Ba8 0.00186 -0.00314 -0.00836
Ba9 0.00021 -0.00076 -0.00039
Ba10 0.00006 -0.00056 -0.00087
Ba11 -0.00526 -0.00974 -0.00349
Ba12 -0.00402 -0.00827 0.00108
Pb1 0.00935 0.01243 -0.00065
Pb2 0.00080 -0.00361 -0.00175

O5 moved by 0.00237 0.00695 0.01308; energy -144137.153649
O1 -0.00646 0.00353 0.03100
O2 -0.00564 0.00661 0.00796
O3 -0.00518 -0.00173 -0.00096
O4 0.00672 0.01285 0.00553
O5 0.09452 -0.18708 -0.22733
O6 -0.01383 0.01355 -0.00114
O7 -0.00227 0.00306 -0.00032
O8 -0.00437 0.00537 0.01000
O9 0.00141 -0.00097 0.00381
O10 -0.00171 0.00072 0.00202
O11 0.00026 0.00176 0.00338
O12 0.00139 0.00047 0.00403
O13 0.00078 0.00306 -0.00337
O14 0.00054 -0.00051 -0.00317
O15 -0.00117 0.00270 -0.00114
O16 0.02523 0.02845 0.01352
O17 0.00175 0.00377 0.00242
O18 0.00180 0.00058 0.00329
O19 -0.00078 0.00054 0.00037
O20 -0.00007 -0.00224 -0.00292
O21 0.00200 0.00188 -0.00053
O22 0.00023 -0.00112 -0.00114
O23 -0.00267 0.00382 -0.00100
O24 -0.01609 0.02116 -0.03390
O25 0.00379 -0.00915 0.01686
O26 -0.00210 -0.00039 -0.00067
O27 0.00085 0.00028 0.00204
O28 0.00125 -0.00259 0.00210
O29 0.00100 0.00044 0.00425
O30 -0.00020 -0.00093 0.00119
O31 -0.00070 0.00041 -0.00360
O32 0.00418 -0.00150 -0.00423
O33 -0.02183 -0.01831 -0.00166
O34 -0.00135 0.00058 -0.00076
O35 -0.00224 0.00199 0.00365
O36 0.00231 -0.00210 0.00109
Si1 0.00316 0.00173 0.00402
Si2 0.00296 -0.00225 -0.00771
Si3 -0.00357 0.00259 -0.00402
Ti1 -0.08045 0.14886 0.19804
Ti2 0.00580 -0.00634 0.00437
Ge1 0.01914 -0.02841 -0.02502
Ge2 0.00192 -0.00366 0.00501
Ge3 -0.00362 0.00342 -0.00655
Zr1 -0.01164 -0.00530 0.00064
Zr2 0.00423 -0.00526 -0.00862
Ba1 -0.01159 0.00765 -0.00292
Ba2 0.00355 -0.00160 -0.00103
Ba3 0.00342 0.00005 -0.00286
Ba4 -0.00346 -0.00386 -0.00981
Ba5 0.00033 -0.00794 -0.00125
Ba6 0.00603 -0.00280 -0.00064
Ba7 0.00155 -0.00322 -0.00024
Ba8 0.00040 0.01270 0.00175
Ba9 0.00018 0.00211 -0.00318
Ba10 0.00047 0.00087 -0.00127
Ba11 0.00852 0.00753 0.01236
Ba12 -0.00212 -0.00252 0.01109
Pb1 -0.01048 -0.01013 0.00272
Pb2 0.00389 0.00686 0.00439

O5 moved by -0.00237 -0.00695 -0.01308; energy -144137.153713
O1 0.00700 -0.00461 -0.03117
O2 0.00406 -0.00517 -0.00600
O3 0.00360 0.00208 0.00050
O4 -0.00606 -0.01289 -0.00559
O5 -0.08594 0.17575 0.21802
O6 0.01303 -0.01257 0.00105
O7 0.00220 -0.00269 0.00012
O8 0.00449 -0.00523 -0.01046
O9 -0.00098 0.00008 -0.00414
O10 0.00098 -0.00030 -0.00259
O11 0.00015 -0.00200 -0.00319
O12 -0.00072 -0.00065 -0.00277
O13 -0.00023 -0.00527 0.00441
O14 -0.00215 0.00242 0.00422
O15 -0.00020 -0.00244 -0.00003
O16 -0.02397 -0.02890 -0.01259
O17 0.00028 -0.00562 -0.00282
O18 -0.00246 0.00116 -0.00397
O19 0.00032 -0.00020 -0.00114
O20 0.00008 0.00246 0.00291
O21 -0.00175 -0.00240 0.00123
O22 -0.00112 0.00179 0.00139
O23 0.00248 -0.00300 0.00135
O24 0.01678 -0.02282 0.03459
O25 -0.00295 0.00837 -0.01703
O26 0.00082 0.00178 0.00199
O27 -0.00187 -0.00072 -0.00206
O28 -0.00018 0.00177 -0.00204
O29 0.00052 -0.00193 -0.00561
O30 -0.00014 0.00173 -0.00164
O31 0.00075 0.00027 0.00327
O32 -0.00307 -0.00121 0.00223
O33 0.02184 0.01690 0.00050
O34 0.00124 0.00007 0.00173
O35 0.00147 0.00072 -0.00185
O36 -0.00135 0.00136 -0.00129
Si1 0.00015 -0.00300 -0.00388
Si2 -0.00356 0.00155 0.00746
Si3 -0.00034 -0.00058 0.00425
Ti1 0.06958 -0.13564 -0.18973
Ti2 -0.00255 0.00507 -0.00472
Ge1 -0.01975 0.02841 0.02506
Ge2 -0.00217 0.00344 -0.00576
Ge3 0.00417 -0.00246 0.00688
Zr1 0.00768 0.01068 0.00073
Zr2 0.00064 0.00088 0.00629
Ba1 0.01126 -0.00662 0.00369
Ba2 -0.00264 0.00064 0.00045
Ba3 -0.00216 -0.00077 0.00318
Ba4 0.00268 0.00402 0.00992
Ba5 -0.00005 0.00824 0.00149
Ba6 -0.00599 0.00170 0.00090
Ba7 -0.00027 0.00279 0.00021
Ba8 -0.00148 -0.01203 -0.00253
Ba9 -0.00141 -0.00147 0.00393
Ba10 0.00024 -0.00150 0.00067
Ba11 -0.00816 -0.00802 -0.01218
Ba12 0.00257 0.00285 -0.01110
Pb1 0.00963 0.01016 -0.00276
Pb2 -0.00505 -0.00645 -0.00399

O6 moved by 0.01500 0.00000 0.00000; energy -144137.154384
O1 -0.00057 -0.00404 0.00531
O2 -0.01223 0.00254 0.00212
O3 -0.00081 0.00787 -0.00330
O4 0.04075 0.01243 0.02138
O5 0.00819 -0.01682 -0.00809
O6 -0.16950 0.04057 -0.12341
O7 0.00352 -0.00590 0.00372
O8 0.00203 -0.00145 -0.00115
O9 0.00209 -0.00114 0.00071
O10 -0.00030 -0.00043 -0.00194
O11 0.00219 0.00059 -0.00157
O12 0.00713 -0.00181 0.00119
O13 0.00114 0.00167 -0.00123
O14 -0.00198 0.00384 0.00147
O15 -0.00480 0.00337 -0.00347
O16 -0.00178 -0.00073 0.00033
O17 0.00123 -0.00025 -0.00040
O18 -0.00114 0.00239 -0.00057
O19 -0.00091 -0.00078 -0.00161
O20 0.00116 -0.00093 -0.00008
O21 0.00707 -0.00032 0.00031
O22 0.00029 0.00176 -0.00004
O23 0.00226 -0.00601 -0.00118
O24 0.00289 -0.00450 0.00224
O25 -0.00115 -0.00071 -0.00116
O26 -0.00647 0.00180 0.00476
O27 -0.00221 0.00001 0.00146
O28 0.00099 -0.00110 0.00017
O29 0.00146 0.00181 0.00123
O30 -0.00119 0.00158 0.00026
O31 0.00209 0.00260 0.00078
O32 0.00751 -0.00372 -0.00319
O33 0.00322 -0.00048 -0.00105
O34 0.01732 -0.00061 0.01213
O35 -0.00010 0.00307 0.00289
O36 0.00475 -0.00132 0.00044
Si1 0.00002 -0.00587 -0.00117
Si2 -0.00376 0.00158 0.00115
Si3 -0.00377 0.00209 -0.00069
Ti1 -0.00566 0.00822 0.00326
Ti2 0.00781 0.01307 -0.01228
Ge1 0.10003 -0.04078 0.10052
Ge2 -0.00375 0.00254 0.00207
Ge3 0.00345 -0.00112 -0.00142
Zr1 -0.02390 -0.00448 0.00116
Zr2 0.00572 -0.00417 -0.00177
Ba1 -0.00484 0.00237 -0.00004
Ba2 0.01054 -0.00036 -0.00184
Ba3 0.00406 -0.00054 0.00062
Ba4 -0.00104 -0.00048 -0.00403
Ba5 -0.00305 0.00240 0.00007
Ba6 -0.00054 0.00042 0.00020
Ba7 0.00648 -0.00501 -0.00061
Ba8 0.00123 0.00198 -0.00009
Ba9 -0.00244 0.00126 0.00091
Ba10 -0.00051 -0.00065 -0.00159
Ba11 0.00757 -0.00126 0.00081
Ba12 0.00094 -0.00060 0.00677
Pb1 0.00165 -0.00280 0.00026
Pb2 -0.01034 -0.00267 -0.00175

O6 moved by -0.01500 0.00000 0.00000; energy -144137.154391
O1 0.00102 0.00288 -0.00483
O2 0.01058 -0.00100 0.00026
O3 -0.00083 -0.00752 0.00281
O4 -0.04088 -0.01256 -0.02198
O5 -0.00767 0.01609 0.00810
O6 0.16999 -0.04162 0.12969
O7 -0.00352 0.00622 -0.00388
O8 -0.00187 0.00153 0.00061
O9 -0.00164 0.00022 -0.00100
O10 -0.00047 0.00085 0.00133
O11 -0.00175 -0.00080 0.00173
O12 -0.00640 0.00164 0.00001
O13 -0.00055 -0.00394 0.00231
O14 0.00039 -0.00189 -0.00040
O15 0.00355 -0.00302 0.00223
O16 0.00267 -0.00015 0.00054
O17 0.00080 -0.00170 0.00003
O18 0.00046 -0.00061 -0.00011
O19 0.00041 0.00113 0.00083
O20 -0.00116 0.00112 0.00011
O21 -0.00684 -0.00026 0.00040
O22 -0.00117 -0.00108 0.00028
O23 -0.00245 0.00677 0.00153
O24 -0.00219 0.00275 -0.00070
O25 0.00199 0.00006 0.00089
O26 0.00516 -0.00041 -0.00356
O27 0.00123 -0.00041 -0.00144
O28 0.00008 0.00024 -0.00010
O29 0.00010 -0.00331 -0.00260
O30 0.00087 -0.00079 -0.00071
O31 -0.00203 -0.00189 -0.00111
O32 -0.00640 0.00103 0.00118
O33 -0.00324 -0.00065 0.00012
O34 -0.01718 0.00120 -0.01097
O35 -0.00067 -0.00031 -0.00101
O36 -0.00383 0.00056 -0.00060
Si1 0.00329 0.00456 0.00138
Si2 0.00314 -0.00229 -0.00132
Si3 -0.00013 0.00000 0.00084
Ti1 0.00357 -0.00544 -0.00563
Ti2 -0.00446 -0.01449 0.01218
Ge1 -0.10208 0.04294 -0.10682
Ge2 0.00352 -0.00267 -0.00285
Ge3 -0.00296 0.00211 0.00172
Zr1 0.01993 0.00991 0.00022
Zr2 -0.00073 -0.00039 -0.00070
Ba1 0.00461 -0.00135 0.00099
Ba2 -0.00834 -0.00063 0.00060
Ba3 -0.00277 -0.00014 -0.00032
Ba4 0.00021 0.00059 0.00415
Ba5 0.00334 -0.00202 0.00017
Ba6 0.00054 -0.00153 0.00007
Ba7 -0.00525 0.00449 0.00054
Ba8 -0.00231 -0.00135 -0.00050
Ba9 0.00121 -0.00063 -0.00018
Ba10 0.00123 0.00003 0.00098
Ba11 -0.00783 0.00091 -0.00078
Ba12 -0.00099 0.00110 -0.00647
Pb1 -0.00251 0.00287 -0.00036
Pb2 0.00920 0.00306 0.00214

O6 moved by 0.00477 0.01422 0.00000; energy -144137.155128
O1 -0.00474 -0.00108 -0.00524
O2 -0.00294 -0.00750 0.00556
O3 0.00750 0.01130 -0.00551
O4 0.02039 -0.00354 0.01239
O5 -0.01228 0.00871 0.00666
O6 -0.01603 -0.06990 0.01830
O7 -0.00370 0.00576 -0.00449
O8 -0.00080 0.00091 0.00022
O9 -0.00059 0.00018 -0.00177
O10 -0.00045 0.00013 -0.00075
O11 0.00076 -0.00031 -0.00131
O12 0.00258 -0.00109 0.00167
O13 0.00228 0.00057 0.00044
O14 -0.00051 0.00667 0.00208
O15 0.00705 0.01447 -0.00933
O16 0.00079 0.00284 0.00103
O17 0.00226 -0.00125 -0.00220
O18 0.00040 0.00442 -0.00082
O19 -0.00120 -0.00023 0.00164
O20 -0.00081 0.00127 0.00019
O21 0.00104 -0.00051 0.00113
O22 0.00131 0.00424 0.00016
O23 -0.00536 0.00613 0.00144
O24 -0.00201 0.00238 -0.00065
O25 -0.00046 -0.00178 0.00121
O26 -0.00132 -0.00519 -0.00455
O27 -0.00050 -0.00047 0.00327
O28 0.00051 0.00032 -0.00144
O29 0.00130 0.00048 0.00108
O30 0.00048 0.00198 -0.00004
O31 0.00311 0.00057 0.00106
O32 0.00258 -0.00302 -0.00167
O33 -0.00132 -0.00173 0.00023
O34 -0.00196 -0.00508 0.00202
O35 0.00104 0.00119 0.00250
O36 0.00135 -0.00037 -0.00097
Si1 -0.00463 -0.00821 -0.00412
Si2 -0.00046 0.00001 0.00056
Si3 -0.00211 0.00040 0.00275
Ti1 0.00357 -0.00389 -0.00500
Ti2 0.01533 -0.00332 0.01580
Ge1 -0.00365 0.04480 -0.02433
Ge2 0.00276 -0.00210 -0.00368
Ge3 0.00040 0.00153 -0.00160
Zr1 -0.01030 0.00041 -0.00046
Zr2 0.00197 -0.00311 -0.00425
Ba1 0.00126 0.00101 0.00069
Ba2 0.00317 0.00696 -0.00248
Ba3 -0.00014 -0.00069 0.00513
Ba4 0.00014 0.00115 -0.00078
Ba5 0.00115 -0.00063 0.00047
Ba6 0.00057 -0.00375 0.00022
Ba7 -0.00097 -0.01130 -0.00705
Ba8 -0.00004 -0.00472 0.00028
Ba9 -0.00059 0.00038 -0.00018
Ba10 0.00074 -0.00040 0.00045
Ba11 0.00237 0.01086 0.00099
Ba12 -0.00182 0.00722 0.00250
Pb1 -0.00606 -0.00736 0.00102
Pb2 -0.00244 0.00326 -0.00054

O6 moved by -0.00477 -0.01422 0.00000; energy -144137.155118
O1 0.00507 -0.00010 0.00572
O2 0.00125 0.00908 -0.00315
O3 -0.00891 -0.01078 0.00486
O4 -0.01950 0.00397 -0.01236
O5 0.01270 -0.00963 -0.00670
O6 0.01418 0.07117 -0.02092
O7 0.00370 -0.00549 0.00438
O8 0.00096 -0.00083 -0.00072
O9 0.00102 -0.00110 0.00149
O10 -0.00027 0.00030 0.00020
O11 -0.00032 0.00005 0.00152
O12 -0.00189 0.00092 -0.00040
O13 -0.00176 -0.00274 0.00055
O14 -0.00107 -0.00472 -0.00103
O15 -0.00854 -0.01449 0.00832
O16 0.00006 -0.00370 -0.00014
O17 -0.00026 -0.00065 0.00185
O18 -0.00105 -0.00269 0.00023
O19 0.00075 0.00060 -0.00241
O20 0.00082 -0.00107 -0.00017
O21 -0.00074 0.00002 -0.00043
O22 -0.00213 -0.00358 0.00008
O23 0.00526 -0.00538 -0.00112
O24 0.00272 -0.00414 0.00220
O25 0.00126 0.00111 -0.00148
O26 0.00005 0.00656 0.00583
O27 -0.00050 0.00008 -0.00321
O28 0.00055 -0.00118 0.00149
O29 0.00022 -0.00190 -0.00239
O30 -0.00084 -0.00119 -0.00044
O31 -0.00299 0.00007 -0.00140
O32 -0.00146 0.00030 -0.00040
O33 0.00131 0.00058 -0.00116
O34 0.00184 0.00574 -0.00112
O35 -0.00177 0.00155 -0.00062
O36 -0.00040 -0.00038 0.00077
Si1 0.00782 0.00692 0.00426
Si2 -0.00018 -0.00070 -0.00083
Si3 -0.00177 0.00166 -0.00259
Ti1 -0.00562 0.00669 0.00264
Ti2 -0.01205 0.00199 -0.01597
Ge1 0.00407 -0.04583 0.02533
Ge2 -0.00307 0.00192 0.00292
Ge3 0.00017 -0.00058 0.00187
Zr1 0.00618 0.00479 0.00188
Zr2 0.00292 -0.00146 0.00169
Ba1 -0.00150 0.00007 0.00026
Ba2 -0.00218 -0.00792 0.00188
Ba3 0.00144 0.00002 -0.00483
Ba4 -0.00094 -0.00103 0.00082
Ba5 -0.00087 0.00098 -0.00022
Ba6 -0.00062 0.00266 0.00004
Ba7 0.00222 0.01076 0.00704
Ba8 -0.00100 0.00532 -0.00086
Ba9 -0.00064 0.00024 0.00090
Ba10 -0.00006 -0.00020 -0.00106
Ba11 -0.00244 -0.01055 -0.00042
Ba12 0.00222 -0.00675 -0.00235
Pb1 0.00534 0.00740 -0.00112
Pb2 0.00126 -0.00278 0.00097

O6 moved by 0.00237 0.00695 0.01308; energy -144137.153978
O1 0.00239 -0.00621 0.00089
O2 -0.00767 0.00689 0.05040
O3 -0.00062 -0.00037 -0.00397
O4 0.03428 0.00586 0.00782
O5 -0.00982 0.00851 0.00038
O6 -0.11565 0.01832 -0.24528
O7 0.00557 -0.00888 0.00542
O8 0.00031 -0.00050 0.00209
O9 0.00103 -0.00168 0.00131
O10 -0.00269 -0.00022 0.00166
O11 0.00020 -0.00167 0.00169
O12 0.00159 -0.00063 0.00258
O13 0.00005 0.00150 -0.00330
O14 -0.00003 0.00334 -0.00149
O15 -0.00462 -0.00391 -0.00397
O16 0.00042 0.00320 0.00152
O17 0.00087 -0.00187 0.00107
O18 0.00130 0.00101 0.00685
O19 -0.00225 0.00320 0.00019
O20 -0.00022 0.00098 -0.00001
O21 0.00232 0.00168 -0.00018
O22 -0.00029 0.00197 -0.00030
O23 -0.00138 0.00149 -0.00337
O24 -0.00114 0.00111 -0.00084
O25 -0.00095 0.00053 0.00338
O26 0.00111 -0.00700 0.01826
O27 0.00195 0.00324 0.00550
O28 0.00051 -0.00112 0.00145
O29 0.00126 0.00170 0.00195
O30 -0.00022 0.00165 0.00253
O31 0.00173 0.00069 -0.00242
O32 0.00266 -0.00360 -0.00627
O33 -0.00188 -0.00120 -0.00004
O34 0.01599 -0.00032 0.00363
O35 -0.00057 0.00601 0.00776
O36 0.00069 -0.00107 0.00176
Si1 0.00051 -0.00243 0.00284
Si2 0.00004 0.00226 -0.00340
Si3 -0.00226 0.00293 -0.00259
Ti1 0.00286 -0.00341 -0.00396
Ti2 -0.00765 0.02386 0.00225
Ge1 0.08543 -0.03309 0.15615
Ge2 0.00089 -0.00293 0.00123
Ge3 0.00045 -0.00218 -0.00605
Zr1 -0.01395 -0.00385 0.00431
Zr2 0.00824 -0.01642 -0.02178
Ba1 -0.00148 0.00245 0.00205
Ba2 0.00046 0.00243 0.01016
Ba3 0.00328 0.00415 -0.00334
Ba4 -0.00334 -0.00008 -0.00587
Ba5 -0.00131 0.00102 0.00115
Ba6 0.00025 -0.00003 0.00045
Ba7 -0.00022 -0.01107 0.00060
Ba8 -0.00003 0.00068 0.00174
Ba9 -0.00012 -0.00056 -0.00163
Ba10 -0.00102 -0.00065 -0.00349
Ba11 0.00155 0.00419 0.00600
Ba12 0.00619 0.00339 0.00368
Pb1 -0.00022 -0.00134 0.00007
Pb2 -0.00475 -0.00194 0.00078

O6 moved by -0.00237 -0.00695 -0.01308; energy -144137.153953
O1 -0.00200 0.00503 -0.00030
O2 0.00623 -0.00545 -0.04968
O3 -0.00099 0.00062 0.00351
O4 -0.03403 -0.00568 -0.00780
O5 0.01034 -0.00947 -0.00054
O6 0.12065 -0.02335 0.25254
O7 -0.00554 0.00916 -0.00552
O8 -0.00015 0.00058 -0.00261
O9 -0.00058 0.00076 -0.00159
O10 0.00203 0.00068 -0.00221
O11 0.00024 0.00142 -0.00147
O12 -0.00093 0.00046 -0.00131
O13 0.00051 -0.00371 0.00435
O14 -0.00155 -0.00138 0.00251
O15 0.00334 0.00428 0.00270
O16 0.00040 -0.00405 -0.00066
O17 0.00115 -0.00004 -0.00144
O18 -0.00197 0.00085 -0.00758
O19 0.00183 -0.00289 -0.00089
O20 0.00022 -0.00078 0.00005
O21 -0.00209 -0.00220 0.00089
O22 -0.00056 -0.00132 0.00053
O23 0.00117 -0.00060 0.00373
O24 0.00183 -0.00286 0.00237
O25 0.00172 -0.00119 -0.00365
O26 -0.00234 0.00817 -0.01661
O27 -0.00299 -0.00369 -0.00544
O28 0.00055 0.00025 -0.00139
O29 0.00026 -0.00315 -0.00326
O30 -0.00012 -0.00086 -0.00296
O31 -0.00163 -0.00002 0.00203
O32 -0.00155 0.00089 0.00422
O33 0.00189 0.00007 -0.00090
O34 -0.01594 0.00089 -0.00268
O35 -0.00011 -0.00333 -0.00594
O36 0.00028 0.00031 -0.00194
Si1 0.00277 0.00119 -0.00259
Si2 -0.00069 -0.00298 0.00312
Si3 -0.00164 -0.00085 0.00274
Ti1 -0.00491 0.00621 0.00162
Ti2 0.01093 -0.02522 -0.00214
Ge1 -0.09187 0.03826 -0.16419
Ge2 -0.00116 0.00276 -0.00209
Ge3 0.00015 0.00317 0.00629
Zr1 0.00994 0.00915 -0.00291
Zr2 -0.00348 0.01207 0.01946
Ba1 0.00126 -0.00140 -0.00110
Ba2 0.00055 -0.00335 -0.01078
Ba3 -0.00199 -0.00487 0.00363
Ba4 0.00260 0.00017 0.00596
Ba5 0.00160 -0.00066 -0.00089
Ba6 -0.00029 -0.00109 -0.00015
Ba7 0.00144 0.01055 -0.00076
Ba8 -0.00103 -0.00006 -0.00233
Ba9 -0.00112 0.00119 0.00234
Ba10 0.00170 0.00007 0.00286
Ba11 -0.00146 -0.00354 -0.00519
Ba12 -0.00583 -0.00288 -0.00352
Pb1 -0.00059 0.00130 -0.00013
Pb2 0.00355 0.00240 -0.00032

O7 moved by 0.01500 0.00000 0.00000; energy -144137.154668
O1 0.00249 -0.00087 0.00023
O2 -0.00126 0.00207 0.00232
O3 -0.00271 0.00026 -0.00137
O4 0.00327 0.00085 0.00098
O5 0.00254 -0.00370 -0.00127
O6 0.00306 -0.00458 0.00836
O7 -0.13252 0.09098 -0.08592
O8 0.00640 -0.01412 0.00512
O9 0.00482 0.00005 0.00200
O10 -0.00466 -0.00053 -0.00046
O11 -0.00374 -0.00232 0.00826
O12 0.00130 -0.00145 0.00360
O13 0.00879 -0.00175 -0.00045
O14 -0.00142 0.00239 0.00203
O15 0.03069 0.00456 0.01967
O16 0.00356 -0.00241 0.00037
O17 0.00700 -0.00198 -0.00097
O18 -0.00011 0.00466 -0.00251
O19 -0.00145 0.00212 -0.00154
O20 0.00049 0.00034 0.00043
O21 0.00086 0.00024 -0.00176
O22 -0.00242 0.00046 0.00211
O23 -0.00554 0.00116 -0.00359
O24 0.00052 -0.00610 0.00018
O25 0.00282 -0.00348 -0.00053
O26 0.01253 -0.02763 -0.00446
O27 -0.00111 -0.00113 -0.00041
O28 0.00370 -0.00072 0.00004
O29 0.00224 -0.00178 -0.00158
O30 -0.00089 -0.00135 -0.00278
O31 -0.00114 0.00135 -0.00040
O32 0.00155 -0.00062 -0.00113
O33 -0.00048 -0.00123 -0.00082
O34 -0.01241 0.01100 -0.00970
O35 -0.00155 0.00295 0.00089
O36 0.00322 0.00227 0.00022
Si1 0.00548 -0.00121 -0.00069
Si2 0.00425 0.00697 -0.01044
Si3 -0.00886 0.00016 -0.00018
Ti1 -0.00522 0.00871 -0.00007
Ti2 0.08316 -0.06552 0.07236
Ge1 -0.00327 0.00012 -0.00313
Ge2 0.00082 0.00005 0.00108
Ge3 -0.00259 0.00487 0.00383
Zr1 -0.00691 0.00254 0.00091
Zr2 0.00666 -0.00574 0.00043
Ba1 -0.00104 0.00093 -0.00096
Ba2 0.00337 -0.00135 -0.00059
Ba3 0.00183 -0.00209 0.00681
Ba4 -0.00456 0.00140 -0.00155
Ba5 0.00589 0.00195 0.00094
Ba6 0.00943 0.00372 0.00381
Ba7 0.00173 -0.00159 -0.00348
Ba8 -0.00243 0.00146 0.00077
Ba9 -0.00138 0.00129 0.00038
Ba10 0.00525 -0.00512 -0.00445
Ba11 0.00109 0.00361 -0.00110
Ba12 -0.00683 0.00330 -0.00119
Pb1 -0.01413 -0.00574 0.00026
Pb2 -0.00022 -0.00267 0.00106

O7 moved by -0.01500 0.00000 0.00000; energy -144137.154675
O1 -0.00209 -0.00032 0.00035
O2 -0.00035 -0.00059 -0.00032
O3 0.00117 0.00007 0.00090
O4 -0.00252 -0.00065 -0.00096
O5 -0.00199 0.00278 0.00121
O6 -0.00398 0.00558 -0.00849
O7 0.13125 -0.09297 0.08869
O8 -0.00626 0.01401 -0.00556
O9 -0.00435 -0.00096 -0.00223
O10 0.00394 0.00098 -0.00011
O11 0.00410 0.00212 -0.00817
O12 -0.00065 0.00130 -0.00234
O13 -0.00814 -0.00044 0.00140
O14 -0.00014 -0.00046 -0.00098
O15 -0.03241 -0.00427 -0.02127
O16 -0.00266 0.00148 0.00051
O17 -0.00494 0.00006 0.00062
O18 -0.00054 -0.00292 0.00183
O19 0.00100 -0.00179 0.00082
O20 -0.00051 -0.00013 -0.00039
O21 -0.00065 -0.00077 0.00242
O22 0.00157 0.00021 -0.00185
O23 0.00527 -0.00031 0.00413
O24 0.00014 0.00427 0.00136
O25 -0.00199 0.00280 0.00026
O26 -0.01362 0.02904 0.00567
O27 0.00011 0.00070 0.00042
O28 -0.00262 -0.00011 0.00002
O29 -0.00071 0.00031 0.00023
O30 0.00057 0.00216 0.00230
O31 0.00124 -0.00066 0.00007
O32 -0.00046 -0.00205 -0.00091
O33 0.00043 0.00010 -0.00011
O34 0.01216 -0.01035 0.01067
O35 0.00081 -0.00023 0.00094
O36 -0.00227 -0.00294 -0.00041
Si1 -0.00224 -0.00007 0.00086
Si2 -0.00477 -0.00774 0.01018
Si3 0.00491 0.00186 0.00031
Ti1 0.00316 -0.00585 -0.00232
Ti2 -0.07945 0.06682 -0.07510
Ge1 0.00293 -0.00038 0.00288
Ge2 -0.00100 -0.00021 -0.00189
Ge3 0.00309 -0.00387 -0.00351
Zr1 0.00288 0.00271 0.00056
Zr2 -0.00182 0.00132 -0.00282
Ba1 0.00085 0.00012 0.00190
Ba2 -0.00247 0.00040 0.00002
Ba3 -0.00090 0.00141 -0.00625
Ba4 0.00376 -0.00125 0.00162
Ba5 -0.00440 -0.00165 -0.00121
Ba6 -0.00936 -0.00499 -0.00358
Ba7 -0.00049 0.00115 0.00345
Ba8 0.00135 -0.00085 -0.00135
Ba9 0.00016 -0.00067 0.00034
Ba10 -0.00442 0.00457 0.00391
Ba11 -0.00138 -0.00396 0.00102
Ba12 0.00725 -0.00282 0.00122
Pb1 0.01323 0.00585 -0.00035
Pb2 -0.00087 0.00306 -0.00060

O7 moved by 0.00477 0.01422 0.00000; energy -144137.154499
O1 0.00021 0.00017 -0.00116
O2 0.00002 0.00053 -0.00223
O3 -0.00010 0.00082 -0.00145
O4 -0.00086 -0.00037 -0.00128
O5 -0.00215 0.00266 0.00106
O6 -0.00507 0.00646 -0.01016
O7 0.04684 -0.17918 0.09620
O8 -0.01199 0.00830 -0.00458
O9 0.00062 -0.00233 0.00034
O10 0.00217 0.00664 -0.00666
O11 -0.00292 -0.00420 -0.00802
O12 -0.00123 0.00137 -0.00337
O13 0.00030 -0.00139 0.00022
O14 0.00106 0.00127 0.00155
O15 -0.00006 -0.01776 0.00838
O16 -0.00033 0.00003 0.00084
O17 0.00183 -0.00223 0.00012
O18 0.00444 0.00253 -0.00120
O19 0.00064 0.00182 0.00066
O20 0.00067 0.00036 0.00135
O21 -0.00087 -0.00084 0.00011
O22 -0.00029 0.00000 0.00336
O23 -0.00120 -0.00474 0.00616
O24 -0.00439 0.00049 0.00181
O25 -0.00217 0.00284 0.00016
O26 -0.02352 0.02781 0.00668
O27 0.00098 0.00233 0.00073
O28 0.00100 -0.00099 0.00090
O29 0.00021 -0.00019 -0.00048
O30 -0.00176 -0.00030 0.00275
O31 0.00218 0.00762 0.00091
O32 0.00259 -0.00183 -0.00388
O33 -0.00180 0.00397 -0.00070
O34 0.02008 0.02797 -0.01953
O35 0.00073 0.00733 0.00281
O36 0.00285 -0.00105 0.00138
Si1 0.00061 -0.00096 -0.00144
Si2 0.00695 -0.00551 0.01566
Si3 -0.00354 0.00282 -0.00094
Ti1 0.00438 -0.00461 -0.00233
Ti2 -0.03801 0.11504 -0.08860
Ge1 0.00285 -0.00088 0.00507
Ge2 0.00151 -0.00060 -0.00267
Ge3 0.00280 -0.00393 -0.00432
Zr1 -0.00098 0.00327 0.00374
Zr2 -0.00390 -0.00970 0.00109
Ba1 0.00075 0.00020 -0.00023
Ba2 -0.00088 -0.00128 0.00559
Ba3 -0.00293 0.00720 0.00378
Ba4 0.00129 -0.00006 0.00128
Ba5 0.00665 0.00902 -0.00377
Ba6 0.00404 0.00665 0.00125
Ba7 -0.00024 0.00080 -0.00123
Ba8 -0.00031 0.00050 -0.00082
Ba9 -0.00009 -0.00252 0.00073
Ba10 -0.00094 0.00621 -0.00586
Ba11 -0.00028 -0.00826 0.00142
Ba12 0.00491 -0.00007 0.00133
Pb1 -0.00280 0.00278 -0.00205
Pb2 -0.01055 -0.01200 -0.00049

O7 moved by -0.00477 -0.01422 0.00000; energy -144137.154492
O1 0.00020 -0.00135 0.00172
O2 -0.00166 0.00097 0.00425
O3 -0.00147 -0.00048 0.00093
O4 0.00160 0.00056 0.00131
O5 0.00270 -0.00358 -0.00113
O6 0.00418 -0.00542 0.01002
O7 -0.04365 0.17887 -0.09205
O8 0.01230 -0.00821 0.00409
O9 -0.00019 0.00142 -0.00065
O10 -0.00288 -0.00631 0.00623
O11 0.00335 0.00406 0.00810
O12 0.00191 -0.00152 0.00464
O13 0.00024 -0.00082 0.00085
O14 -0.00271 0.00070 -0.00052
O15 -0.00121 0.01811 -0.00948
O16 0.00119 -0.00088 0.00003
O17 0.00018 0.00032 -0.00050
O18 -0.00520 -0.00076 0.00054
O19 -0.00109 -0.00150 -0.00135
O20 -0.00066 -0.00016 -0.00132
O21 0.00112 0.00030 0.00063
O22 -0.00058 0.00068 -0.00316
O23 0.00103 0.00567 -0.00564
O24 0.00518 -0.00222 -0.00028
O25 0.00300 -0.00352 -0.00042
O26 0.02206 -0.02647 -0.00545
O27 -0.00202 -0.00278 -0.00070
O28 0.00007 0.00012 -0.00085
O29 0.00133 -0.00127 -0.00085
O30 0.00142 0.00109 -0.00322
O31 -0.00215 -0.00703 -0.00134
O32 -0.00147 -0.00091 0.00182
O33 0.00186 -0.00517 -0.00022
O34 -0.02000 -0.02698 0.02009
O35 -0.00148 -0.00465 -0.00095
O36 -0.00191 0.00027 -0.00156
Si1 0.00271 -0.00033 0.00169
Si2 -0.00772 0.00471 -0.01603
Si3 -0.00036 -0.00074 0.00110
Ti1 -0.00653 0.00741 -0.00006
Ti2 0.03795 -0.11483 0.08449
Ge1 -0.00314 0.00061 -0.00531
Ge2 -0.00177 0.00042 0.00183
Ge3 -0.00226 0.00494 0.00461
Zr1 -0.00305 0.00207 -0.00235
Zr2 0.00886 0.00533 -0.00357
Ba1 -0.00098 0.00087 0.00122
Ba2 0.00178 0.00034 -0.00616
Ba3 0.00412 -0.00800 -0.00338
Ba4 -0.00205 0.00017 -0.00119
Ba5 -0.00618 -0.00882 0.00393
Ba6 -0.00440 -0.00909 -0.00159
Ba7 0.00153 -0.00126 0.00120
Ba8 -0.00076 0.00009 0.00024
Ba9 -0.00117 0.00318 -0.00003
Ba10 0.00180 -0.00642 0.00561
Ba11 0.00004 0.00790 -0.00150
Ba12 -0.00445 0.00060 -0.00130
Pb1 0.00206 -0.00283 0.00200
Pb2 0.00937 0.01256 0.00090

O7 moved by 0.00237 0.00695 0.01308; energy -144137.154730
O1 -0.00040 -0.00141 0.00203
O2 -0.00124 -0.00024 0.00168
O3 -0.00087 0.00089 0.00281
O4 0.00061 -0.00068 0.00089
O5 0.00003 -0.00014 0.00076
O6 0.00063 -0.00181 0.00267
O7 -0.05401 0.02463 -0.14568
O8 0.00087 -0.00372 -0.00473
O9 0.00447 -0.00093 -0.00022
O10 -0.00245 -0.00367 -0.00225
O11 0.00503 -0.01038 0.02132
O12 0.00280 -0.00403 0.00223
O13 0.00209 -0.00181 0.00233
O14 -0.00048 0.00289 0.00273
O15 0.02015 -0.00051 0.00653
O16 0.00044 -0.00047 -0.00012
O17 0.00207 -0.00231 -0.00322
O18 0.00060 0.00179 -0.00367
O19 0.00049 0.00103 0.00498
O20 0.00094 0.00176 0.00312
O21 -0.00192 -0.00104 0.00188
O22 -0.00121 0.00158 0.00548
O23 -0.00460 0.00439 0.02206
O24 -0.00243 0.00077 0.00101
O25 0.00041 -0.00040 -0.00095
O26 -0.00666 0.00599 -0.02754
O27 -0.00056 0.00051 -0.00022
O28 0.00021 0.00046 -0.00028
O29 0.00065 -0.00029 0.00025
O30 -0.00192 0.00289 -0.00025
O31 0.00125 0.00239 0.00302
O32 0.00035 -0.00149 -0.00023
O33 -0.00094 0.00142 -0.00113
O34 -0.00639 -0.00185 -0.00647
O35 0.00030 0.00354 -0.00110
O36 0.00163 0.00054 -0.00225
Si1 0.00213 -0.00210 -0.00488
Si2 -0.00529 0.01591 0.00078
Si3 -0.00473 0.00070 0.00241
Ti1 0.00039 0.00032 0.00039
Ti2 0.04511 -0.04022 0.11622
Ge1 -0.00071 0.00165 -0.00272
Ge2 0.00513 -0.00318 -0.00873
Ge3 0.00073 -0.00065 0.00189
Zr1 -0.00264 0.00507 -0.00277
Zr2 0.00377 -0.00255 0.00042
Ba1 -0.00186 -0.00002 -0.00311
Ba2 0.00188 0.00209 -0.00352
Ba3 0.00801 0.00026 -0.00037
Ba4 -0.00137 0.00115 0.00064
Ba5 -0.00360 0.00198 0.00878
Ba6 0.00577 0.01067 0.01205
Ba7 -0.00097 -0.00104 -0.00449
Ba8 -0.00038 -0.00060 -0.00188
Ba9 -0.00096 -0.00001 0.00067
Ba10 -0.00258 -0.00596 -0.00513
Ba11 -0.00013 -0.00032 0.00039
Ba12 -0.00099 0.00163 0.00085
Pb1 -0.00616 -0.00302 0.00227
Pb2 -0.00048 -0.00207 0.00235

O7 moved by -0.00237 -0.00695 -0.01308; energy -144137.154732
O1 0.00081 0.00021 -0.00144
O2 -0.00040 0.00172 0.00034
O3 -0.00070 -0.00055 -0.00328
O4 0.00014 0.00088 -0.00084
O5 0.00053 -0.00078 -0.00081
O6 -0.00150 0.00279 -0.00275
O7 0.05468 -0.02515 0.14535
O8 -0.00076 0.00387 0.00417
O9 -0.00398 -0.00001 -0.00009
O10 0.00174 0.00411 0.00167
O11 -0.00451 0.00989 -0.02073
O12 -0.00209 0.00382 -0.00097
O13 -0.00155 -0.00041 -0.00126
O14 -0.00115 -0.00092 -0.00166
O15 -0.02155 0.00093 -0.00764
O16 0.00043 -0.00041 0.00099
O17 -0.00004 0.00038 0.00282
O18 -0.00130 0.00001 0.00298
O19 -0.00094 -0.00061 -0.00577
O20 -0.00088 -0.00156 -0.00305
O21 0.00222 0.00054 -0.00115
O22 0.00032 -0.00092 -0.00518
O23 0.00450 -0.00361 -0.02214
O24 0.00317 -0.00251 0.00056
O25 0.00042 -0.00028 0.00066
O26 0.00544 -0.00491 0.02877
O27 -0.00047 -0.00092 0.00022
O28 0.00085 -0.00131 0.00032
O29 0.00088 -0.00115 -0.00158
O30 0.00154 -0.00207 -0.00022
O31 -0.00119 -0.00180 -0.00336
O32 0.00074 -0.00121 -0.00178
O33 0.00097 -0.00258 0.00020
O34 0.00604 0.00216 0.00756
O35 -0.00104 -0.00083 0.00289
O36 -0.00068 -0.00128 0.00201
Si1 0.00118 0.00083 0.00502
Si2 0.00464 -0.01654 -0.00089
Si3 0.00079 0.00136 -0.00221
Ti1 -0.00250 0.00246 -0.00279
Ti2 -0.04252 0.04130 -0.11670
Ge1 0.00040 -0.00191 0.00245
Ge2 -0.00547 0.00298 0.00789
Ge3 -0.00017 0.00162 -0.00155
Zr1 -0.00141 0.00023 0.00411
Zr2 0.00113 -0.00195 -0.00277
Ba1 0.00161 0.00111 0.00402
Ba2 -0.00097 -0.00303 0.00288
Ba3 -0.00678 -0.00096 0.00082
Ba4 0.00060 -0.00101 -0.00054
Ba5 0.00404 -0.00163 -0.00851
Ba6 -0.00608 -0.01303 -0.01224
Ba7 0.00229 0.00055 0.00442
Ba8 -0.00070 0.00120 0.00127
Ba9 -0.00030 0.00062 0.00006
Ba10 0.00345 0.00576 0.00489
Ba11 -0.00013 -0.00002 -0.00045
Ba12 0.00141 -0.00110 -0.00081
Pb1 0.00534 0.00302 -0.00235
Pb2 -0.00059 0.00263 -0.00187

O8 moved by 0.01500 0.00000 0.00000; energy -144137.154141
O1 0.00217 0.00041 0.00204
O2 0.00666 -0.00129 -0.00049
O3 0.00108 -0.00056 -0.00108
O4 0.00081 -0.00046 0.00179
O5 0.00269 -0.00526 -0.00300
O6 0.00147 -0.00104 0.00063
O7 0.00632 -0.01472 0.00762
O8 -0.20238 0.02066 0.14944
O9 0.00067 0.00778 0.00305
O10 0.05263 0.01860 -0.03258
O11 -0.00034 -0.00743 -0.01121
O12 -0.01295 -0.00067 0.00420
O13 0.00076 0.00026 -0.00117
O14 0.00288 -0.00007 -0.00022
O15 0.00228 0.00001 -0.00006
O16 0.01521 -0.00122 -0.01000
O17 0.00343 0.00123 -0.00119
O18 0.00687 -0.00155 0.00220
O19 0.00062 0.00325 -0.00267
O20 -0.00117 0.00125 -0.00032
O21 -0.00189 -0.00028 -0.00108
O22 0.00010 -0.00040 -0.00007
O23 -0.00173 -0.00021 0.00102
O24 -0.00454 -0.00055 -0.00316
O25 0.00277 -0.00658 0.00117
O26 0.00178 -0.00272 -0.00075
O27 0.00658 -0.00028 -0.00001
O28 0.00135 0.00106 0.00022
O29 0.00028 -0.00176 0.00034
O30 0.00097 -0.00070 -0.00014
O31 0.00044 0.00128 0.00007
O32 -0.00036 0.00010 -0.00078
O33 -0.00464 0.00148 0.00175
O34 -0.00221 0.00047 0.00045
O35 0.00039 0.00463 0.00304
O36 -0.00053 0.00256 -0.00103
Si1 -0.00051 0.00065 0.00084
Si2 0.12945 -0.02532 -0.11631
Si3 -0.00414 -0.00396 0.00152
Ti1 0.00447 0.01707 0.01360
Ti2 -0.00252 0.00594 -0.00421
Ge1 -0.00429 0.00177 -0.00067
Ge2 0.00333 -0.00165 0.00135
Ge3 -0.00344 0.00317 -0.00221
Zr1 0.00082 0.00157 0.00066
Zr2 -0.02212 -0.01068 -0.00167
Ba1 0.00359 0.00025 0.00000
Ba2 0.00010 -0.00108 0.00455
Ba3 -0.00441 0.00208 0.00058
Ba4 0.00706 -0.00046 0.00065
Ba5 0.00838 -0.00046 -0.00098
Ba6 0.00212 -0.00118 -0.00760
Ba7 -0.00129 0.00064 -0.00043
Ba8 -0.00129 0.00009 0.00084
Ba9 0.00573 -0.00508 0.00070
Ba10 0.00234 0.00176 -0.00070
Ba11 -0.00326 0.00180 0.00007
Ba12 -0.00038 0.00099 0.00002
Pb1 -0.01010 -0.00229 0.00166
Pb2 0.00188 -0.00288 -0.00030

O8 moved by -0.01500 0.00000 0.00000; energy -144137.154127
O1 -0.00177 -0.00154 -0.00144
O2 -0.00824 0.00277 0.00254
O3 -0.00261 0.00090 0.00058
O4 -0.00015 0.00063 -0.00173
O5 -0.00214 0.00434 0.00293
O6 -0.00243 0.00212 -0.00087
O7 -0.00634 0.01515 -0.00782
O8 0.20467 -0.02197 -0.15836
O9 -0.00033 -0.00866 -0.00333
O10 -0.05438 -0.01863 0.03289
O11 0.00094 0.00718 0.01142
O12 0.01357 0.00066 -0.00365
O13 -0.00025 -0.00241 0.00215
O14 -0.00446 0.00200 0.00124
O15 -0.00362 0.00024 -0.00111
O16 -0.01413 0.00032 0.01068
O17 -0.00143 -0.00310 0.00081
O18 -0.00753 0.00333 -0.00291
O19 -0.00105 -0.00297 0.00196
O20 0.00119 -0.00106 0.00035
O21 0.00218 -0.00021 0.00177
O22 -0.00094 0.00105 0.00028
O23 0.00159 0.00101 -0.00068
O24 0.00518 -0.00116 0.00476
O25 -0.00198 0.00588 -0.00144
O26 -0.00301 0.00403 0.00208
O27 -0.00761 -0.00021 0.00003
O28 -0.00031 -0.00191 -0.00016
O29 0.00120 0.00033 -0.00164
O30 -0.00131 0.00149 -0.00030
O31 -0.00033 -0.00064 -0.00042
O32 0.00147 -0.00280 -0.00129
O33 0.00468 -0.00254 -0.00263
O34 0.00213 0.00015 0.00050
O35 -0.00109 -0.00197 -0.00124
O36 0.00146 -0.00329 0.00083
Si1 0.00374 -0.00190 -0.00064
Si2 -0.13252 0.02641 0.12422
Si3 0.00030 0.00598 -0.00138
Ti1 -0.00634 -0.01436 -0.01608
Ti2 0.00568 -0.00713 0.00388
Ge1 0.00403 -0.00205 0.00040
Ge2 -0.00366 0.00150 -0.00216
Ge3 0.00403 -0.00216 0.00247
Zr1 -0.00468 0.00360 0.00089
Zr2 0.02703 0.00637 -0.00070
Ba1 -0.00377 0.00083 0.00096
Ba2 0.00072 0.00013 -0.00513
Ba3 0.00565 -0.00281 -0.00029
Ba4 -0.00653 0.00050 0.00002
Ba5 -0.00805 0.00090 0.00110
Ba6 -0.00267 0.00005 0.00756
Ba7 0.00257 -0.00107 0.00040
Ba8 0.00023 0.00049 -0.00143
Ba9 -0.00700 0.00561 0.00005
Ba10 -0.00166 -0.00230 0.00008
Ba11 0.00297 -0.00218 -0.00012
Ba12 0.00088 -0.00049 0.00002
Pb1 0.00930 0.00227 -0.00169
Pb2 -0.00311 0.00334 0.00075

O8 moved by 0.00477 0.01422 0.00000; energy -144137.155012
O1 0.00089 -0.00097 0.00150
O2 0.00207 -0.00068 -0.00086
O3 -0.00145 0.00054 0.00108
O4 0.00012 -0.00005 0.00033
O5 -0.00237 0.00274 0.00288
O6 -0.00127 0.00138 -0.00094
O7 -0.01139 0.00813 -0.00611
O8 -0.04515 -0.07627 0.01988
O9 0.00869 0.01044 0.00500
O10 0.03351 -0.00173 -0.01958
O11 -0.01032 -0.00031 0.01320
O12 -0.00417 -0.01012 -0.01358
O13 0.00166 -0.00064 -0.00184
O14 -0.00005 0.00093 0.00117
O15 -0.00178 -0.00100 -0.00124
O16 0.00018 -0.00498 -0.00124
O17 0.00394 -0.00093 -0.00141
O18 0.00222 -0.00095 0.00095
O19 0.00031 0.00199 -0.00247
O20 0.00051 0.00181 -0.00021
O21 0.00030 -0.00005 -0.00293
O22 -0.00055 0.00112 0.00156
O23 -0.00118 -0.00083 -0.00119
O24 -0.00073 -0.00579 0.00418
O25 -0.00417 0.00432 -0.00102
O26 -0.00276 0.00361 0.00200
O27 0.00114 -0.00012 -0.00067
O28 0.00221 0.00336 0.00004
O29 -0.00027 -0.00066 -0.00226
O30 -0.00091 0.00154 -0.00029
O31 0.00105 0.00018 0.00154
O32 0.00118 0.00111 -0.00130
O33 0.00515 0.01097 0.00752
O34 0.00014 0.00367 -0.00014
O35 0.00149 0.00379 0.00168
O36 0.00093 0.00520 -0.00152
Si1 0.00162 -0.00112 -0.00231
Si2 0.01816 0.05860 0.00067
Si3 -0.00848 -0.00558 0.00377
Ti1 0.01318 -0.00049 -0.01733
Ti2 0.00594 -0.00556 0.00343
Ge1 -0.00032 0.00047 -0.00053
Ge2 0.00032 0.00013 0.00182
Ge3 0.00262 -0.00175 0.00264
Zr1 -0.00133 -0.00004 0.00557
Zr2 -0.00909 -0.00629 -0.00051
Ba1 -0.00077 0.00061 -0.00423
Ba2 0.00065 0.00079 0.00139
Ba3 0.00196 0.00054 -0.00008
Ba4 0.00077 0.00773 0.00095
Ba5 0.00327 0.01068 -0.00103
Ba6 -0.00060 0.00657 -0.00258
Ba7 0.00059 -0.00031 0.00060
Ba8 -0.00042 0.00015 -0.00064
Ba9 -0.00149 -0.01250 0.00647
Ba10 0.00132 -0.00608 -0.00118
Ba11 0.00036 -0.00081 -0.00045
Ba12 0.00072 -0.00243 -0.00001
Pb1 -0.00283 0.00260 0.00057
Pb2 -0.00532 -0.00665 -0.00074

O8 moved by -0.00477 -0.01422 0.00000; energy -144137.155014
O1 -0.00049 -0.00023 -0.00095
O2 -0.00369 0.00215 0.00283
O3 -0.00010 -0.00021 -0.00158
O4 0.00059 0.00024 -0.00033
O5 0.00294 -0.00368 -0.00297
O6 0.00031 -0.00030 0.00067
O7 0.01125 -0.00782 0.00594
O8 0.04393 0.07594 -0.01729
O9 -0.00813 -0.01119 -0.00515
O10 -0.03428 0.00245 0.01908
O11 0.01067 0.00000 -0.01293
O12 0.00484 0.01015 0.01434
O13 -0.00110 -0.00155 0.00282
O14 -0.00153 0.00102 -0.00012
O15 0.00044 0.00123 0.00006
O16 0.00069 0.00411 0.00215
O17 -0.00189 -0.00101 0.00104
O18 -0.00287 0.00270 -0.00161
O19 -0.00077 -0.00161 0.00171
O20 -0.00052 -0.00162 0.00027
O21 -0.00002 -0.00044 0.00359
O22 -0.00030 -0.00046 -0.00133
O23 0.00100 0.00162 0.00152
O24 0.00141 0.00406 -0.00261
O25 0.00504 -0.00501 0.00076
O26 0.00153 -0.00230 -0.00067
O27 -0.00212 -0.00028 0.00070
O28 -0.00112 -0.00423 0.00001
O29 0.00180 -0.00077 0.00094
O30 0.00058 -0.00074 -0.00015
O31 -0.00097 0.00051 -0.00190
O32 -0.00005 -0.00385 -0.00083
O33 -0.00527 -0.01231 -0.00860
O34 -0.00025 -0.00302 0.00108
O35 -0.00225 -0.00104 0.00018
O36 0.00001 -0.00593 0.00133
Si1 0.00164 -0.00016 0.00251
Si2 -0.01746 -0.05958 -0.00291
Si3 0.00453 0.00764 -0.00358
Ti1 -0.01527 0.00319 0.01494
Ti2 -0.00273 0.00437 -0.00375
Ge1 0.00005 -0.00073 0.00037
Ge2 -0.00058 -0.00030 -0.00260
Ge3 -0.00210 0.00270 -0.00240
Zr1 -0.00264 0.00521 -0.00398
Zr2 0.01386 0.00177 -0.00190
Ba1 0.00059 0.00047 0.00518
Ba2 0.00021 -0.00174 -0.00190
Ba3 -0.00071 -0.00121 0.00037
Ba4 -0.00142 -0.00762 -0.00086
Ba5 -0.00275 -0.00966 0.00062
Ba6 0.00048 -0.00772 0.00272
Ba7 0.00069 -0.00014 -0.00062
Ba8 -0.00066 0.00045 0.00004
Ba9 0.00023 0.01306 -0.00579
Ba10 -0.00059 0.00548 0.00054
Ba11 -0.00064 0.00040 0.00038
Ba12 -0.00025 0.00295 0.00007
Pb1 0.00202 -0.00252 -0.00065
Pb2 0.00422 0.00708 0.00119

O8 moved by 0.00237 0.00695 0.01308; energy -144137.153507
O1 0.00086 0.00054 0.00283
O2 -0.00014 0.00017 0.00134
O3 -0.00227 0.00188 0.00254
O4 0.00292 0.00063 0.00241
O5 -0.00701 0.01054 0.00757
O6 -0.00162 0.00162 0.00161
O7 -0.00082 -0.00160 -0.00531
O8 0.11787 -0.06564 -0.31770
O9 0.00825 0.01009 0.00065
O10 -0.01100 -0.00842 -0.00730
O11 -0.01478 0.01057 0.01557
O12 0.00174 -0.02063 0.05672
O13 0.00146 -0.00545 0.00551
O14 -0.00039 0.00169 0.00302
O15 0.00010 -0.00048 -0.00074
O16 -0.01380 -0.00433 0.00141
O17 0.00228 -0.00124 -0.00342
O18 -0.00004 0.00139 -0.00449
O19 -0.00042 -0.00074 0.00026
O20 0.00060 0.00059 0.00203
O21 -0.00238 -0.00421 0.00311
O22 -0.00063 0.00202 0.00314
O23 0.00009 -0.00177 0.00279
O24 -0.00302 0.00204 0.01794
O25 -0.00320 0.00387 -0.00456
O26 -0.00121 0.00148 0.00030
O27 -0.00120 -0.00195 -0.00128
O28 0.00196 0.00153 -0.00046
O29 0.00217 -0.00416 -0.00202
O30 -0.00067 0.00073 -0.00047
O31 0.00122 0.00140 0.00300
O32 -0.00025 0.00196 0.00654
O33 0.00935 0.01580 0.00493
O34 0.00016 -0.00049 0.00114
O35 0.00162 0.00082 -0.00245
O36 0.00003 0.00228 -0.00358
Si1 0.00196 -0.00314 -0.00518
Si2 -0.10230 0.06661 0.23114
Si3 -0.00665 -0.00350 0.00626
Ti1 0.02370 -0.02768 -0.01938
Ti2 0.00177 -0.00007 0.00024
Ge1 -0.00023 -0.00271 -0.00441
Ge2 0.00064 0.00280 -0.00429
Ge3 0.00169 0.00097 0.00490
Zr1 -0.00916 0.01532 -0.01761
Zr2 0.00528 0.00104 0.00351
Ba1 -0.00377 -0.00420 -0.00776
Ba2 0.00454 0.00079 -0.00567
Ba3 0.00370 -0.00174 0.00185
Ba4 -0.00131 0.00424 0.01201
Ba5 0.00061 0.00580 0.00541
Ba6 -0.00660 0.00324 0.00151
Ba7 0.00012 0.00059 -0.00148
Ba8 0.00077 0.00062 -0.00365
Ba9 -0.00112 0.00037 0.00804
Ba10 0.00061 -0.00675 0.00140
Ba11 0.00174 -0.00158 0.00050
Ba12 0.00049 -0.00278 0.00006
Pb1 0.00126 0.00454 0.00092
Pb2 -0.00559 -0.00529 -0.00097

O8 moved by -0.00237 -0.00695 -0.01308; energy -144137.153573
O1 -0.00045 -0.00175 -0.00231
O2 -0.00146 0.00129 0.00060
O3 0.00071 -0.00155 -0.00304
O4 -0.00216 -0.00044 -0.00240
O5 0.00769 -0.01165 -0.00778
O6 0.00068 -0.00056 -0.00186
O7 0.00090 0.00177 0.00522
O8 -0.10631 0.06440 0.30226
O9 -0.00775 -0.01093 -0.00095
O10 0.01090 0.00901 0.00634
O11 0.01489 -0.01068 -0.01516
O12 -0.00117 0.01990 -0.05448
O13 -0.00092 0.00323 -0.00445
O14 -0.00121 0.00026 -0.00199
O15 -0.00142 0.00073 -0.00043
O16 0.01481 0.00353 -0.00049
O17 -0.00028 -0.00069 0.00306
O18 -0.00061 0.00036 0.00387
O19 -0.00003 0.00113 -0.00105
O20 -0.00061 -0.00037 -0.00204
O21 0.00261 0.00366 -0.00238
O22 -0.00023 -0.00134 -0.00292
O23 -0.00026 0.00259 -0.00245
O24 0.00378 -0.00379 -0.01683
O25 0.00401 -0.00451 0.00433
O26 -0.00001 -0.00019 0.00102
O27 0.00023 0.00156 0.00129
O28 -0.00089 -0.00237 0.00051
O29 -0.00063 0.00269 0.00065
O30 0.00034 0.00008 0.00001
O31 -0.00115 -0.00073 -0.00336
O32 0.00135 -0.00470 -0.00860
O33 -0.00954 -0.01722 -0.00590
O34 -0.00027 0.00110 -0.00018
O35 -0.00237 0.00194 0.00435
O36 0.00091 -0.00305 0.00341
Si1 0.00130 0.00186 0.00537
Si2 0.08992 -0.06509 -0.21624
Si3 0.00276 0.00559 -0.00608
Ti1 -0.02588 0.03054 0.01676
Ti2 0.00138 -0.00108 -0.00061
Ge1 -0.00007 0.00248 0.00429
Ge2 -0.00089 -0.00300 0.00355
Ge3 -0.00115 -0.00002 -0.00460
Zr1 0.00510 -0.00993 0.01897
Zr2 -0.00062 -0.00559 -0.00594
Ba1 0.00357 0.00525 0.00873
Ba2 -0.00362 -0.00172 0.00514
Ba3 -0.00243 0.00106 -0.00153
Ba4 0.00087 -0.00412 -0.01175
Ba5 -0.00029 -0.00545 -0.00527
Ba6 0.00626 -0.00444 -0.00159
Ba7 0.00116 -0.00105 0.00147
Ba8 -0.00186 -0.00004 0.00309
Ba9 -0.00011 0.00013 -0.00732
Ba10 0.00008 0.00613 -0.00199
Ba11 -0.00203 0.00119 -0.00059
Ba12 -0.00002 0.00332 -0.00005
Pb1 -0.00205 -0.00451 -0.00104
Pb2 0.00451 0.00578 0.00136

O9 moved by 0.01500 0.00000 0.00000; energy -144137.153227
O1 0.00767 -0.00696 0.01169
O2 0.00158 -0.00161 0.00002
O3 0.00245 0.00012 -0.00036
O4 -0.00154 -0.00130 0.00047
O5 -0.00161 0.00099 0.00092
O6 0.00138 -0.00093 0.00124
O7 0.00455 -0.00095 0.00450
O8 0.00060 0.00872 0.00417
O9 -0.32674 -0.16726 0.17297
O10 0.00307 0.00413 0.00077
O11 0.01921 0.00937 -0.00480
O12 -0.00193 0.00582 -0.00220
O13 -0.00167 0.00050 -0.00342
O14 0.00109 -0.00008 -0.00058
O15 0.00509 0.00160 -0.00204
O16 -0.00241 -0.00299 -0.00078
O17 0.03423 -0.01028 -0.04118
O18 0.00246 -0.00231 0.00085
O19 0.00011 -0.00159 -0.00035
O20 -0.00388 -0.00302 -0.00135
O21 -0.00156 -0.00076 0.00039
O22 0.00216 -0.00066 -0.00324
O23 0.00060 0.00001 -0.00001
O24 -0.00147 0.00025 -0.00037
O25 0.00103 0.00118 -0.00100
O26 0.00253 0.00020 0.00127
O27 0.00178 -0.00183 0.00006
O28 0.01689 0.02029 -0.00365
O29 0.00072 0.00029 0.00003
O30 0.00569 0.00031 -0.00035
O31 0.00112 0.00055 -0.00106
O32 -0.00023 0.00031 -0.00191
O33 -0.00091 0.00020 -0.00116
O34 0.00017 -0.00023 0.00097
O35 -0.00065 -0.00027 0.00158
O36 -0.01184 0.00315 -0.00298
Si1 -0.00258 -0.00052 0.00215
Si2 -0.00594 -0.01628 -0.00181
Si3 0.25156 0.15133 -0.12869
Ti1 0.00443 -0.00102 -0.00131
Ti2 -0.00458 0.00109 -0.00369
Ge1 -0.00130 0.00532 -0.00183
Ge2 -0.00009 0.00137 0.00056
Ge3 -0.00525 -0.00094 -0.00051
Zr1 0.00349 -0.00149 0.00343
Zr2 -0.00249 0.00106 -0.00222
Ba1 0.00739 0.00092 -0.00015
Ba2 -0.00182 -0.00146 0.00152
Ba3 -0.00910 0.00097 -0.00177
Ba4 0.01031 0.00010 -0.00161
Ba5 0.00532 -0.00036 -0.00505
Ba6 -0.00177 -0.00044 -0.00017
Ba7 -0.00103 0.00131 0.00102
Ba8 -0.00128 -0.00139 -0.00516
Ba9 0.00294 -0.00461 0.00007
Ba10 -0.00131 0.00322 0.00073
Ba11 -0.00151 0.00074 -0.00023
Ba12 -0.00082 -0.00301 0.00327
Pb1 -0.00581 0.01045 0.01030
Pb2 0.00149 -0.00132 0.00205

O9 moved by -0.01500 0.00000 0.00000; energy -144137.153283
O1 -0.00723 0.00571 -0.01100
O2 -0.00322 0.00308 0.00196
O3 -0.00401 0.00023 -0.00011
O4 0.00226 0.00149 -0.00046
O5 0.00213 -0.00188 -0.00097
O6 -0.00235 0.00202 -0.00150
O7 -0.00462 0.00128 -0.00472
O8 -0.00040 -0.00870 -0.00475
O9 0.31477 0.15328 -0.16158
O10 -0.00377 -0.00372 -0.00136
O11 -0.01916 -0.00978 0.00515
O12 0.00263 -0.00603 0.00348
O13 0.00218 -0.00269 0.00440
O14 -0.00268 0.00203 0.00164
O15 -0.00640 -0.00135 0.00084
O16 0.00325 0.00209 0.00168
O17 -0.03176 0.00815 0.03989
O18 -0.00313 0.00405 -0.00151
O19 -0.00054 0.00193 -0.00037
O20 0.00392 0.00311 0.00132
O21 0.00180 0.00021 0.00032
O22 -0.00300 0.00132 0.00351
O23 -0.00074 0.00077 0.00034
O24 0.00217 -0.00199 0.00191
O25 -0.00022 -0.00181 0.00071
O26 -0.00379 0.00113 0.00004
O27 -0.00282 0.00147 -0.00005
O28 -0.01555 -0.02069 0.00361
O29 0.00081 -0.00172 -0.00136
O30 -0.00605 0.00050 -0.00008
O31 -0.00101 0.00011 0.00072
O32 0.00134 -0.00299 -0.00010
O33 0.00088 -0.00137 0.00024
O34 -0.00022 0.00087 -0.00002
O35 -0.00006 0.00298 0.00024
O36 0.01267 -0.00434 0.00320
Si1 0.00583 -0.00076 -0.00200
Si2 0.00531 0.01569 0.00161
Si3 -0.24276 -0.13598 0.11773
Ti1 -0.00646 0.00380 -0.00106
Ti2 0.00776 -0.00232 0.00343
Ge1 0.00107 -0.00560 0.00167
Ge2 -0.00023 -0.00149 -0.00136
Ge3 0.00579 0.00184 0.00079
Zr1 -0.00749 0.00676 -0.00204
Zr2 0.00736 -0.00549 -0.00017
Ba1 -0.00763 0.00011 0.00117
Ba2 0.00271 0.00052 -0.00210
Ba3 0.01038 -0.00165 0.00207
Ba4 -0.01103 -0.00021 0.00168
Ba5 -0.00510 0.00069 0.00520
Ba6 0.00172 -0.00065 0.00045
Ba7 0.00231 -0.00176 -0.00106
Ba8 0.00024 0.00200 0.00453
Ba9 -0.00415 0.00524 0.00067
Ba10 0.00143 -0.00336 -0.00139
Ba11 0.00123 -0.00116 0.00016
Ba12 0.00134 0.00349 -0.00321
Pb1 0.00503 -0.01032 -0.01036
Pb2 -0.00276 0.00184 -0.00169

O9 moved by 0.00477 0.01422 0.00000; energy -144137.153125
O1 -0.00303 -0.00458 -0.00117
O2 -0.00249 0.00125 0.00044
O3 -0.00022 -0.00075 -0.00061
O4 0.00022 0.00102 -0.00276
O5 -0.00008 0.00040 -0.00056
O6 -0.00054 0.00094 -0.00136
O7 0.00192 -0.00221 0.00188
O8 0.00795 0.01091 0.00673
O9 -0.26229 -0.27054 0.17326
O10 0.00342 0.00361 -0.00017
O11 0.01449 0.00063 -0.00321
O12 0.00318 0.00683 -0.00474
O13 -0.00012 -0.00071 -0.00023
O14 -0.00064 0.00094 0.00102
O15 -0.00038 -0.00052 -0.00074
O16 -0.00025 0.00009 0.00427
O17 0.00196 -0.01422 -0.00400
O18 -0.00130 0.00054 0.00062
O19 -0.00179 0.00275 -0.00138
O20 -0.00353 0.00852 0.01098
O21 0.00227 0.00327 0.00103
O22 -0.00055 -0.00112 0.00086
O23 -0.00060 0.00137 0.00145
O24 0.00020 -0.00123 0.00220
O25 0.00199 0.00377 -0.00059
O26 0.00032 0.00027 -0.00030
O27 -0.00301 0.00481 0.00003
O28 0.02553 0.01281 -0.00411
O29 0.00172 0.00271 -0.00064
O30 0.00174 0.00197 0.00051
O31 0.00036 0.00067 -0.00111
O32 0.00148 -0.00198 -0.00667
O33 0.00300 0.00481 -0.00188
O34 -0.00258 -0.00096 -0.00094
O35 -0.00274 0.00484 0.00238
O36 0.00036 0.03278 -0.04351
Si1 0.00130 0.00024 0.00054
Si2 -0.01427 -0.01015 0.00161
Si3 0.22203 0.20693 -0.13112
Ti1 -0.00242 -0.00376 -0.00348
Ti2 0.00154 0.00181 -0.00093
Ge1 0.00154 -0.00045 0.00252
Ge2 0.00144 -0.00493 -0.00206
Ge3 -0.00462 -0.00711 0.00034
Zr1 -0.00297 -0.00159 0.00715
Zr2 0.00468 -0.00641 -0.00246
Ba1 0.00238 0.00776 0.00015
Ba2 -0.00041 -0.00167 0.00218
Ba3 -0.00312 0.00382 -0.00085
Ba4 0.00139 0.00622 -0.00012
Ba5 0.00117 0.00640 -0.00499
Ba6 -0.00132 -0.00085 -0.00144
Ba7 0.00103 -0.00106 0.00020
Ba8 -0.00274 0.00114 -0.00612
Ba9 -0.00098 -0.01006 -0.00058
Ba10 0.00463 0.00778 -0.00240
Ba11 0.00033 -0.00124 -0.00007
Ba12 -0.00320 -0.00050 0.00413
Pb1 0.00002 0.00344 0.00027
Pb2 0.00659 -0.00947 0.01052

O9 moved by -0.00477 -0.01422 0.00000; energy -144137.153204
O1 0.00335 0.00348 0.00165
O2 0.00088 0.00024 0.00157
O3 -0.00133 0.00109 0.00012
O4 0.00053 -0.00082 0.00281
O5 0.00062 -0.00131 0.00049
O6 -0.00043 0.00016 0.00110
O7 -0.00196 0.00258 -0.00205
O8 -0.00795 -0.01103 -0.00742
O9 0.24561 0.26113 -0.16102
O10 -0.00415 -0.00316 -0.00039
O11 -0.01424 -0.00081 0.00347
O12 -0.00257 -0.00710 0.00608
O13 0.00067 -0.00152 0.00132
O14 -0.00094 0.00100 0.00002
O15 -0.00100 0.00075 -0.00042
O16 0.00113 -0.00094 -0.00344
O17 -0.00040 0.01235 0.00399
O18 0.00063 0.00125 -0.00132
O19 0.00134 -0.00243 0.00064
O20 0.00348 -0.00827 -0.01082
O21 -0.00203 -0.00381 -0.00031
O22 -0.00029 0.00178 -0.00065
O23 0.00044 -0.00057 -0.00110
O24 0.00050 -0.00051 -0.00066
O25 -0.00118 -0.00444 0.00029
O26 -0.00154 0.00104 0.00163
O27 0.00205 -0.00530 -0.00001
O28 -0.02391 -0.01347 0.00406
O29 -0.00019 -0.00418 -0.00067
O30 -0.00203 -0.00118 -0.00095
O31 -0.00026 0.00000 0.00075
O32 -0.00037 -0.00071 0.00458
O33 -0.00300 -0.00593 0.00093
O34 0.00246 0.00157 0.00190
O35 0.00199 -0.00213 -0.00053
O36 0.00050 -0.03319 0.04249
Si1 0.00194 -0.00154 -0.00035
Si2 0.01383 0.00945 -0.00188
Si3 -0.20873 -0.19587 0.11955
Ti1 0.00033 0.00656 0.00116
Ti2 0.00168 -0.00299 0.00062
Ge1 -0.00182 0.00011 -0.00272
Ge2 -0.00172 0.00479 0.00129
Ge3 0.00512 0.00810 -0.00007
Zr1 -0.00106 0.00695 -0.00584
Zr2 0.00016 0.00198 0.00009
Ba1 -0.00261 -0.00674 0.00081
Ba2 0.00131 0.00072 -0.00276
Ba3 0.00440 -0.00451 0.00117
Ba4 -0.00178 -0.00696 0.00017
Ba5 -0.00093 -0.00611 0.00513
Ba6 0.00130 -0.00027 0.00173
Ba7 0.00024 0.00063 -0.00024
Ba8 0.00167 -0.00052 0.00550
Ba9 -0.00023 0.01066 0.00130
Ba10 -0.00409 -0.00831 0.00180
Ba11 -0.00061 0.00084 0.00001
Ba12 0.00368 0.00104 -0.00408
Pb1 -0.00078 -0.00351 -0.00044
Pb2 -0.00769 0.00989 -0.01008

O9 moved by 0.00237 0.00695 0.01308; energy -144137.154948
O1 0.00919 -0.00769 0.00524
O2 -0.00025 -0.00122 -0.00135
O3 -0.00008 0.00007 -0.00033
O4 -0.00023 -0.00199 -0.00036
O5 0.00056 0.00074 0.00321
O6 0.00024 -0.00102 0.00152
O7 0.00276 -0.00115 0.00057
O8 0.00670 0.00908 0.00151
O9 0.02238 -0.02499 -0.09977
O10 0.00117 0.00077 -0.00168
O11 0.00115 -0.00213 -0.00461
O12 0.00084 -0.00037 -0.00263
O13 0.00036 -0.00183 0.00417
O14 -0.00172 0.00221 0.00240
O15 -0.00332 -0.00073 0.00129
O16 0.00120 0.00271 0.00301
O17 -0.03420 -0.00113 0.01771
O18 -0.00227 0.00302 -0.00125
O19 -0.00238 0.00333 -0.00240
O20 -0.00269 0.01620 0.00977
O21 0.00269 0.00348 0.00291
O22 -0.00341 0.00132 0.00085
O23 -0.00049 0.00242 0.00312
O24 0.00182 0.00128 0.00512
O25 0.00102 0.00173 -0.00079
O26 -0.00025 -0.00036 -0.00051
O27 -0.00160 0.00231 -0.00036
O28 0.01602 0.00889 -0.01152
O29 0.00132 0.00087 -0.00075
O30 0.00097 0.00122 -0.00039
O31 -0.00182 -0.00020 0.00181
O32 -0.00016 -0.00427 0.00139
O33 -0.00019 -0.00106 0.00167
O34 0.00044 -0.00120 0.00134
O35 0.00011 0.00102 0.00033
O36 -0.00321 -0.02216 0.00336
Si1 0.00396 -0.00087 -0.00145
Si2 -0.00706 -0.00155 0.00760
Si3 -0.00501 0.01976 0.05917
Ti1 -0.00181 -0.00289 -0.00580
Ti2 0.00128 0.00210 -0.00172
Ge1 -0.00088 0.00547 -0.00093
Ge2 0.00217 -0.00776 -0.00371
Ge3 -0.00242 -0.00363 0.00093
Zr1 -0.00294 0.00410 -0.00010
Zr2 0.00375 -0.00411 0.00253
Ba1 0.00019 0.00367 0.01660
Ba2 0.00052 0.00002 -0.00029
Ba3 0.00029 0.00159 0.00323
Ba4 -0.00031 0.00242 0.00767
Ba5 -0.00505 -0.00120 -0.01314
Ba6 -0.00058 -0.00180 -0.00235
Ba7 0.00142 -0.00100 -0.00083
Ba8 -0.00487 -0.00235 -0.00492
Ba9 -0.00038 -0.00365 0.00325
Ba10 0.00221 0.00246 0.00583
Ba11 -0.00016 -0.00069 -0.00107
Ba12 0.00133 0.00308 -0.00081
Pb1 0.00357 -0.00669 -0.00818
Pb2 -0.00188 0.00434 -0.00512

O9 moved by -0.00237 -0.00695 -0.01308; energy -144137.154965
O1 -0.00872 0.00648 -0.00472
O2 -0.00137 0.00270 0.00332
O3 -0.00148 0.00028 -0.00017
O4 0.00097 0.00218 0.00038
O5 0.00000 -0.00164 -0.00325
O6 -0.00121 0.00211 -0.00177
O7 -0.00285 0.00152 -0.00075
O8 -0.00664 -0.00915 -0.00205
O9 -0.01963 0.02606 0.09609
O10 -0.00190 -0.00034 0.00112
O11 -0.00070 0.00191 0.00479
O12 -0.00017 0.00019 0.00389
O13 0.00020 -0.00039 -0.00312
O14 0.00012 -0.00026 -0.00135
O15 0.00196 0.00097 -0.00246
O16 -0.00030 -0.00357 -0.00212
O17 0.03650 -0.00065 -0.01792
O18 0.00159 -0.00124 0.00057
O19 0.00190 -0.00297 0.00162
O20 0.00266 -0.01571 -0.00958
O21 -0.00240 -0.00396 -0.00222
O22 0.00253 -0.00063 -0.00064
O23 0.00029 -0.00160 -0.00277
O24 -0.00110 -0.00306 -0.00355
O25 -0.00022 -0.00241 0.00053
O26 -0.00099 0.00169 0.00185
O27 0.00058 -0.00275 0.00038
O28 -0.01492 -0.00979 0.01147
O29 0.00021 -0.00235 -0.00060
O30 -0.00131 -0.00042 -0.00007
O31 0.00186 0.00087 -0.00214
O32 0.00126 0.00152 -0.00338
O33 0.00016 -0.00013 -0.00257
O34 -0.00052 0.00185 -0.00037
O35 -0.00083 0.00167 0.00151
O36 0.00416 0.02120 -0.00314
Si1 -0.00067 -0.00043 0.00164
Si2 0.00646 0.00081 -0.00789
Si3 -0.00117 -0.01920 -0.05733
Ti1 -0.00029 0.00572 0.00338
Ti2 0.00195 -0.00335 0.00141
Ge1 0.00062 -0.00577 0.00075
Ge2 -0.00243 0.00759 0.00296
Ge3 0.00299 0.00464 -0.00065
Zr1 -0.00113 0.00122 0.00150
Zr2 0.00112 -0.00032 -0.00487
Ba1 -0.00070 -0.00278 -0.01439
Ba2 0.00038 -0.00097 -0.00028
Ba3 0.00103 -0.00232 -0.00292
Ba4 -0.00037 -0.00263 -0.00754
Ba5 0.00533 0.00150 0.01328
Ba6 0.00058 0.00069 0.00261
Ba7 -0.00013 0.00055 0.00081
Ba8 0.00376 0.00294 0.00436
Ba9 -0.00086 0.00434 -0.00249
Ba10 -0.00161 -0.00305 -0.00642
Ba11 -0.00012 0.00030 0.00099
Ba12 -0.00082 -0.00255 0.00080
Pb1 -0.00433 0.00667 0.00803
Pb2 0.00066 -0.00378 0.00540

O10 moved by 0.01500 0.00000 0.00000; energy -144137.152574
O1 0.00385 -0.00339 -0.00031
O2 0.01820 -0.00856 -0.01972
O3 -0.00259 0.00035 0.00000
O4 0.00930 0.00077 -0.00016
O5 0.00291 -0.00250 -0.00095
O6 -0.00037 0.00042 -0.00277
O7 -0.00432 0.00421 -0.00384
O8 0.05402 0.01808 -0.03232
O9 0.00361 0.00239 -0.00051
O10 -0.41308 -0.19560 -0.02733
O11 0.00217 0.02950 0.01095
O12 0.04418 -0.00036 0.03517
O13 0.00316 -0.00407 0.00311
O14 -0.00130 0.00172 0.00249
O15 -0.00227 -0.00242 -0.00005
O16 0.00942 0.00036 -0.00057
O17 0.00443 -0.00331 -0.00196
O18 0.02106 -0.01250 0.02374
O19 -0.00526 0.01721 -0.01683
O20 -0.00260 0.00248 0.00017
O21 -0.00439 -0.00341 0.00133
O22 -0.00179 0.00271 0.00125
O23 -0.00187 0.00092 -0.00225
O24 0.00080 -0.00205 -0.00078
O25 0.00716 -0.00185 0.00161
O26 -0.00094 0.00237 0.00166
O27 0.03618 0.01912 -0.00107
O28 0.00329 -0.00389 -0.00011
O29 0.00768 -0.00450 -0.00329
O30 0.00156 0.00245 -0.00166
O31 -0.00113 0.00038 0.00172
O32 -0.00002 -0.00049 0.00210
O33 -0.00312 -0.00345 -0.00254
O34 -0.00015 0.00295 0.00137
O35 -0.00625 0.02087 0.01692
O36 -0.00065 0.00067 -0.00154
Si1 0.00422 -0.00209 -0.00207
Si2 0.18823 0.08780 0.01489
Si3 -0.00462 0.00104 0.00283
Ti1 -0.00844 0.00980 0.00588
Ti2 0.00541 -0.00361 0.00234
Ge1 -0.00998 0.00591 0.01005
Ge2 0.00969 -0.00392 0.00653
Ge3 -0.01430 -0.00534 0.00182
Zr1 -0.01300 0.01636 -0.01598
Zr2 0.05623 0.01458 -0.00068
Ba1 -0.00294 -0.00337 -0.00264
Ba2 0.01286 0.00122 -0.00188
Ba3 0.00295 0.00758 0.00145
Ba4 -0.01629 0.00259 -0.00028
Ba5 -0.00062 -0.00456 0.00497
Ba6 0.01220 0.00029 0.00221
Ba7 -0.00184 -0.00193 0.00342
Ba8 -0.00214 0.00126 -0.00025
Ba9 0.00654 0.00665 0.00169
Ba10 0.00151 -0.00937 0.00124
Ba11 -0.00298 -0.00174 -0.00357
Ba12 -0.00158 0.00094 -0.00014
Pb1 -0.00913 0.00687 -0.00848
Pb2 0.00712 -0.00453 -0.00641

O10 moved by -0.01500 0.00000 0.00000; energy -144137.152642
O1 -0.00347 0.00227 0.00087
O2 -0.02011 0.01027 0.02214
O3 0.00108 -0.00004 -0.00051
O4 -0.00860 -0.00059 0.00023
O5 -0.00239 0.00161 0.00090
O6 -0.00054 0.00066 0.00256
O7 0.00428 -0.00400 0.00378
O8 -0.05298 -0.01753 0.03106
O9 -0.00323 -0.00329 0.00023
O10 0.40107 0.18710 0.02455
O11 -0.00216 -0.03003 -0.01089
O12 -0.04287 0.00034 -0.03333
O13 -0.00261 0.00185 -0.00206
O14 -0.00023 0.00018 -0.00149
O15 0.00100 0.00269 -0.00113
O16 -0.00864 -0.00127 0.00142
O17 -0.00244 0.00145 0.00163
O18 -0.02206 0.01463 -0.02496
O19 0.00510 -0.01695 0.01626
O20 0.00261 -0.00230 -0.00015
O21 0.00460 0.00290 -0.00063
O22 0.00096 -0.00207 -0.00102
O23 0.00170 -0.00016 0.00263
O24 -0.00015 0.00032 0.00231
O25 -0.00644 0.00117 -0.00193
O26 -0.00027 -0.00110 -0.00036
O27 -0.03799 -0.01994 0.00110
O28 -0.00224 0.00307 0.00017
O29 -0.00623 0.00303 0.00199
O30 -0.00191 -0.00173 0.00123
O31 0.00122 0.00030 -0.00209
O32 0.00109 -0.00219 -0.00412
O33 0.00307 0.00235 0.00165
O34 0.00004 -0.00233 -0.00048
O35 0.00582 -0.01827 -0.01527
O36 0.00159 -0.00141 0.00137
Si1 -0.00102 0.00085 0.00228
Si2 -0.17101 -0.07550 -0.01241
Si3 0.00074 0.00099 -0.00270
Ti1 0.00647 -0.00700 -0.00822
Ti2 -0.00232 0.00248 -0.00271
Ge1 0.00976 -0.00628 -0.01038
Ge2 -0.00998 0.00376 -0.00735
Ge3 0.01501 0.00645 -0.00155
Zr1 0.00906 -0.01102 0.01731
Zr2 -0.05824 -0.02316 -0.00187
Ba1 0.00279 0.00440 0.00360
Ba2 -0.01204 -0.00218 0.00148
Ba3 -0.00186 -0.00818 -0.00114
Ba4 0.01558 -0.00253 0.00037
Ba5 0.00096 0.00490 -0.00473
Ba6 -0.01225 -0.00136 -0.00212
Ba7 0.00310 0.00153 -0.00351
Ba8 0.00108 -0.00066 -0.00034
Ba9 -0.00751 -0.00635 -0.00096
Ba10 -0.00083 0.00889 -0.00188
Ba11 0.00269 0.00138 0.00357
Ba12 0.00207 -0.00043 0.00018
Pb1 0.00836 -0.00691 0.00850
Pb2 -0.00828 0.00497 0.00687

O10 moved by 0.00477 0.01422 0.00000; energy -144137.153032
O1 0.00170 -0.00207 0.00039
O2 0.00483 -0.00930 -0.00878
O3 -0.00272 0.00142 0.00241
O4 0.00339 -0.00051 0.00008
O5 0.00165 -0.00156 0.00039
O6 -0.00105 0.00062 -0.00143
O7 -0.00211 0.00820 -0.00899
O8 0.03478 -0.00245 -0.01878
O9 0.00503 0.00257 -0.00147
O10 -0.31712 -0.26503 -0.03512
O11 0.03271 0.05822 0.02682
O12 0.01892 -0.01122 0.01586
O13 0.00137 -0.00228 0.00086
O14 -0.00150 0.00201 0.00185
O15 -0.00272 -0.00140 -0.00152
O16 0.00463 -0.00073 -0.00045
O17 0.00209 -0.00119 -0.00137
O18 0.00628 -0.01211 0.01130
O19 0.00549 0.02285 -0.02191
O20 -0.00131 0.00494 -0.00142
O21 -0.00385 -0.00288 -0.00161
O22 -0.00096 0.00444 0.00201
O23 -0.00045 0.00040 -0.00416
O24 0.00100 -0.00188 -0.00025
O25 0.00242 -0.00113 0.00259
O26 -0.00158 0.00389 0.00165
O27 0.02883 0.01567 -0.00095
O28 -0.00042 0.00428 -0.00013
O29 0.00311 -0.00321 -0.00379
O30 0.00049 0.00521 -0.00100
O31 0.00013 -0.00058 0.00341
O32 0.00071 -0.00148 0.00074
O33 -0.00378 -0.00338 0.00197
O34 0.00221 0.00405 0.00220
O35 0.00278 0.02342 0.01924
O36 0.00000 0.00309 -0.00054
Si1 0.00311 -0.00280 -0.00432
Si2 0.14044 0.13432 0.01639
Si3 -0.00464 -0.00300 0.00184
Ti1 -0.00321 0.00937 0.00211
Ti2 0.00516 -0.00619 0.00509
Ge1 -0.00392 0.00320 0.00403
Ge2 0.00789 -0.00609 0.01106
Ge3 -0.00789 -0.00644 0.00157
Zr1 -0.00569 0.01205 -0.00573
Zr2 0.03662 0.03495 -0.00067
Ba1 -0.00518 -0.00271 -0.00428
Ba2 0.00739 0.00731 -0.00502
Ba3 0.01091 -0.00570 0.00049
Ba4 -0.00909 0.00319 -0.00047
Ba5 -0.00151 -0.00298 0.00452
Ba6 0.00593 0.00511 0.00413
Ba7 -0.00200 -0.00147 0.00367
Ba8 -0.00033 -0.00072 0.00041
Ba9 0.00445 0.00720 0.00022
Ba10 -0.00150 -0.01529 0.00241
Ba11 -0.00242 -0.00110 -0.00371
Ba12 0.00037 -0.00046 -0.00076
Pb1 -0.00360 0.00298 -0.00341
Pb2 0.00376 -0.00561 -0.00966

O10 moved by -0.00477 -0.01422 0.00000; energy -144137.153077
O1 -0.00130 0.00088 0.00016
O2 -0.00631 0.01090 0.01078
O3 0.00116 -0.00111 -0.00289
O4 -0.00268 0.00071 -0.00007
O5 -0.00113 0.00068 -0.00043
O6 0.00010 0.00046 0.00115
O7 0.00207 -0.00785 0.00877
O8 -0.03454 0.00226 0.01820
O9 -0.00459 -0.00351 0.00117
O10 0.30458 0.25945 0.03190
O11 -0.03153 -0.05708 -0.02582
O12 -0.01852 0.01093 -0.01478
O13 -0.00085 0.00008 0.00016
O14 -0.00009 -0.00006 -0.00079
O15 0.00137 0.00162 0.00034
O16 -0.00376 -0.00013 0.00134
O17 -0.00008 -0.00073 0.00100
O18 -0.00680 0.01403 -0.01198
O19 -0.00604 -0.02291 0.02166
O20 0.00135 -0.00476 0.00147
O21 0.00414 0.00240 0.00232
O22 0.00010 -0.00377 -0.00173
O23 0.00029 0.00038 0.00455
O24 -0.00031 0.00014 0.00182
O25 -0.00165 0.00049 -0.00289
O26 0.00033 -0.00258 -0.00034
O27 -0.03030 -0.01638 0.00097
O28 0.00148 -0.00514 0.00018
O29 -0.00163 0.00179 0.00250
O30 -0.00085 -0.00445 0.00057
O31 -0.00005 0.00125 -0.00377
O32 0.00039 -0.00123 -0.00281
O33 0.00379 0.00229 -0.00289
O34 -0.00232 -0.00344 -0.00132
O35 -0.00358 -0.02110 -0.01779
O36 0.00096 -0.00386 0.00035
Si1 0.00017 0.00152 0.00446
Si2 -0.12494 -0.12713 -0.01447
Si3 0.00073 0.00508 -0.00168
Ti1 0.00117 -0.00665 -0.00451
Ti2 -0.00195 0.00498 -0.00538
Ge1 0.00366 -0.00344 -0.00420
Ge2 -0.00829 0.00594 -0.01197
Ge3 0.00855 0.00743 -0.00131
Zr1 0.00174 -0.00685 0.00723
Zr2 -0.03658 -0.04117 -0.00196
Ba1 0.00495 0.00379 0.00521
Ba2 -0.00650 -0.00822 0.00457
Ba3 -0.00963 0.00513 -0.00018
Ba4 0.00838 -0.00310 0.00056
Ba5 0.00179 0.00337 -0.00429
Ba6 -0.00596 -0.00618 -0.00394
Ba7 0.00331 0.00102 -0.00374
Ba8 -0.00073 0.00132 -0.00102
Ba9 -0.00543 -0.00706 0.00049
Ba10 0.00219 0.01471 -0.00301
Ba11 0.00217 0.00069 0.00369
Ba12 0.00013 0.00097 0.00081
Pb1 0.00283 -0.00291 0.00331
Pb2 -0.00500 0.00610 0.01021

O10 moved by 0.00237 0.00695 0.01308; energy -144137.154268
O1 0.00058 -0.00031 0.00034
O2 -0.00588 -0.00430 -0.00299
O3 -0.00229 0.00344 0.00201
O4 0.00253 -0.00023 0.00114
O5 0.00003 0.00063 0.00179
O6 -0.00221 0.00062 0.00140
O7 -0.00121 -0.00180 -0.00323
O8 -0.01157 -0.00930 -0.00656
O9 0.00350 0.00082 -0.00225
O10 -0.17781 -0.15295 -0.09962
O11 0.02584 0.04868 0.00850
O12 0.03506 -0.00442 0.01502
O13 0.00182 -0.00365 0.00318
O14 -0.00092 0.00228 0.00332
O15 -0.00116 -0.00201 0.00002
O16 0.00213 -0.00041 0.00077
O17 0.00205 -0.00205 -0.00155
O18 0.01315 -0.00697 0.00836
O19 -0.00392 0.00063 -0.00775
O20 0.00010 0.00144 -0.00046
O21 -0.00132 -0.00397 0.00116
O22 -0.00078 0.00281 0.00301
O23 -0.00146 -0.00219 0.00180
O24 -0.00114 -0.00110 0.00213
O25 0.00140 0.00012 0.00034
O26 -0.00083 0.00174 0.00080
O27 0.01597 0.00885 -0.00128
O28 0.00003 0.00190 -0.00042
O29 0.00293 -0.00352 -0.00340
O30 0.00007 0.00277 -0.00110
O31 0.00117 0.00221 0.00447
O32 0.00107 -0.00041 0.00276
O33 -0.00296 0.00087 0.00189
O34 0.00063 0.00109 0.00610
O35 0.00605 0.02174 0.01172
O36 0.00008 0.00166 -0.00075
Si1 0.00182 -0.00412 -0.00494
Si2 0.08199 0.07703 0.05918
Si3 -0.00363 -0.00069 0.00221
Ti1 0.00090 0.00175 -0.00230
Ti2 0.00336 0.00082 -0.00037
Ge1 -0.00049 -0.00112 -0.00042
Ge2 0.00314 0.00087 0.00000
Ge3 -0.00442 -0.00316 0.00302
Zr1 -0.00855 0.01315 -0.01010
Zr2 0.02022 0.01638 0.02083
Ba1 -0.00399 -0.00306 -0.00401
Ba2 0.00560 0.00312 -0.00818
Ba3 0.00644 -0.00283 0.00415
Ba4 -0.00433 0.00143 0.00415
Ba5 0.00035 0.00154 0.00002
Ba6 0.00361 0.00457 -0.00367
Ba7 0.00019 0.00035 0.00026
Ba8 -0.00043 -0.00015 -0.00073
Ba9 0.00197 0.00368 0.00611
Ba10 -0.00050 -0.00938 0.00304
Ba11 -0.00183 -0.00209 -0.00330
Ba12 0.00026 -0.00045 -0.00119
Pb1 -0.00401 0.00466 -0.00516
Pb2 0.00159 -0.00701 -0.00929

O10 moved by -0.00237 -0.00695 -0.01308; energy -144137.154282
O1 -0.00018 -0.00089 0.00020
O2 0.00438 0.00573 0.00484
O3 0.00071 -0.00307 -0.00251
O4 -0.00177 0.00043 -0.00114
O5 0.00050 -0.00151 -0.00183
O6 0.00121 0.00046 -0.00167
O7 0.00116 0.00210 0.00309
O8 0.01139 0.00932 0.00626
O9 -0.00306 -0.00175 0.00195
O10 0.17279 0.15051 0.09941
O11 -0.02494 -0.04791 -0.00831
O12 -0.03397 0.00418 -0.01376
O13 -0.00127 0.00144 -0.00214
O14 -0.00068 -0.00033 -0.00227
O15 -0.00019 0.00225 -0.00120
O16 -0.00129 -0.00046 0.00012
O17 -0.00004 0.00013 0.00120
O18 -0.01391 0.00881 -0.00903
O19 0.00354 -0.00012 0.00692
O20 -0.00010 -0.00123 0.00048
O21 0.00159 0.00342 -0.00046
O22 -0.00008 -0.00212 -0.00280
O23 0.00131 0.00300 -0.00149
O24 0.00187 -0.00065 -0.00057
O25 -0.00060 -0.00076 -0.00061
O26 -0.00042 -0.00042 0.00053
O27 -0.01703 -0.00930 0.00126
O28 0.00103 -0.00274 0.00048
O29 -0.00140 0.00206 0.00206
O30 -0.00041 -0.00197 0.00066
O31 -0.00109 -0.00152 -0.00483
O32 0.00006 -0.00231 -0.00481
O33 0.00299 -0.00201 -0.00282
O34 -0.00074 -0.00050 -0.00509
O35 -0.00695 -0.01931 -0.00998
O36 0.00088 -0.00243 0.00058
Si1 0.00145 0.00281 0.00513
Si2 -0.07755 -0.07521 -0.06023
Si3 -0.00028 0.00275 -0.00206
Ti1 -0.00297 0.00097 -0.00015
Ti2 -0.00014 -0.00199 0.00003
Ge1 0.00021 0.00089 0.00031
Ge2 -0.00339 -0.00104 -0.00071
Ge3 0.00496 0.00410 -0.00275
Zr1 0.00451 -0.00783 0.01152
Zr2 -0.01654 -0.02128 -0.02282
Ba1 0.00375 0.00411 0.00496
Ba2 -0.00466 -0.00392 0.00819
Ba3 -0.00517 0.00221 -0.00382
Ba4 0.00359 -0.00131 -0.00403
Ba5 -0.00007 -0.00114 0.00019
Ba6 -0.00371 -0.00568 0.00344
Ba7 0.00109 -0.00081 -0.00027
Ba8 -0.00063 0.00075 0.00014
Ba9 -0.00316 -0.00316 -0.00537
Ba10 0.00119 0.00877 -0.00367
Ba11 0.00159 0.00167 0.00322
Ba12 0.00023 0.00096 0.00123
Pb1 0.00324 -0.00461 0.00506
Pb2 -0.00281 0.00748 0.00972

O11 moved by 0.01500 0.00000 0.00000; energy -144137.154751
O1 0.00466 -0.00072 -0.00041
O2 0.00256 0.00171 -0.00023
O3 0.00562 -0.00468 -0.01062
O4 0.00410 0.00038 0.00059
O5 0.00255 -0.00147 0.00018
O6 0.00149 0.00044 -0.00045
O7 -0.00390 -0.00185 0.00721
O8 -0.00061 -0.01084 -0.01141
O9 0.01957 0.00834 -0.00725
O10 0.00195 0.03340 0.01085
O11 -0.12124 0.10379 0.04122
O12 0.01204 -0.04313 0.01370
O13 0.00198 -0.00349 0.00257
O14 -0.00045 -0.00130 -0.00106
O15 0.00053 0.00032 0.00022
O16 0.00258 -0.00036 -0.00019
O17 0.00663 -0.00190 -0.00147
O18 0.00178 0.00150 0.00169
O19 -0.00088 0.00284 -0.00177
O20 -0.00032 0.00285 0.00003
O21 -0.00275 -0.00117 0.00147
O22 -0.00402 -0.00121 -0.00045
O23 -0.00122 0.00145 0.00055
O24 0.00059 -0.00051 0.00107
O25 0.00168 -0.00168 0.00003
O26 -0.00061 -0.00093 0.00121
O27 0.00187 0.00022 0.00010
O28 0.00557 0.00000 -0.00019
O29 0.00375 -0.00450 -0.00179
O30 0.00028 -0.00365 -0.00054
O31 -0.00293 0.00061 -0.00186
O32 -0.00122 -0.00110 0.00155
O33 -0.00136 -0.00122 -0.00026
O34 -0.00192 0.00005 -0.00118
O35 -0.00059 0.00413 0.00240
O36 0.00046 0.00176 -0.00194
Si1 0.00697 0.00532 0.00639
Si2 0.08473 -0.08931 -0.04243
Si3 -0.00942 -0.00329 0.00504
Ti1 -0.00363 0.00459 0.00068
Ti2 0.00113 0.00067 -0.00202
Ge1 -0.00586 -0.00033 0.00134
Ge2 0.00349 -0.00209 -0.00018
Ge3 -0.00307 0.00330 0.00060
Zr1 -0.00720 0.01111 -0.01041
Zr2 -0.00629 -0.00951 -0.00243
Ba1 0.00077 -0.00346 -0.00538
Ba2 0.00577 -0.00435 0.00496
Ba3 -0.00358 0.00438 -0.00139
Ba4 -0.00787 0.00259 0.00137
Ba5 0.00106 -0.00145 0.00295
Ba6 0.00296 -0.00141 -0.00143
Ba7 -0.00028 0.00012 0.00010
Ba8 -0.00372 0.00159 0.00026
Ba9 0.00196 0.00100 0.00128
Ba10 0.00734 0.00133 -0.00168
Ba11 -0.00141 0.00021 0.00080
Ba12 -0.00149 0.00110 -0.00079
Pb1 -0.00434 0.00107 -0.00106
Pb2 0.00375 -0.00123 -0.00015

O11 moved by -0.01500 0.00000 0.00000; energy -144137.154735
O1 -0.00428 -0.00047 0.00099
O2 -0.00417 -0.00027 0.00220
O3 -0.00725 0.00510 0.01030
O4 -0.00338 -0.00020 -0.00057
O5 -0.00201 0.00058 -0.00021
O6 -0.00244 0.00063 0.00020
O7 0.00394 0.00214 -0.00725
O8 0.00066 0.01087 0.01085
O9 -0.01879 -0.00909 0.00684
O10 -0.00238 -0.03290 -0.01138
O11 0.12345 -0.10316 -0.04087
O12 -0.01156 0.04254 -0.01230
O13 -0.00145 0.00129 -0.00155
O14 -0.00112 0.00326 0.00213
O15 -0.00185 -0.00009 -0.00141
O16 -0.00172 -0.00052 0.00107
O17 -0.00464 -0.00004 0.00105
O18 -0.00244 0.00022 -0.00237
O19 0.00043 -0.00249 0.00100
O20 0.00031 -0.00264 0.00000
O21 0.00299 0.00064 -0.00076
O22 0.00320 0.00188 0.00067
O23 0.00105 -0.00066 -0.00020
O24 0.00011 -0.00123 0.00049
O25 -0.00087 0.00103 -0.00030
O26 -0.00059 0.00225 0.00009
O27 -0.00286 -0.00062 -0.00008
O28 -0.00454 -0.00080 0.00024
O29 -0.00223 0.00307 0.00045
O30 -0.00059 0.00451 0.00010
O31 0.00303 0.00005 0.00153
O32 0.00232 -0.00161 -0.00360
O33 0.00135 0.00009 -0.00066
O34 0.00182 0.00057 0.00214
O35 -0.00014 -0.00141 -0.00055
O36 0.00046 -0.00247 0.00172
Si1 -0.00379 -0.00663 -0.00624
Si2 -0.08690 0.08779 0.04160
Si3 0.00559 0.00535 -0.00485
Ti1 0.00159 -0.00184 -0.00310
Ti2 0.00201 -0.00182 0.00170
Ge1 0.00560 0.00010 -0.00154
Ge2 -0.00375 0.00192 -0.00060
Ge3 0.00361 -0.00237 -0.00031
Zr1 0.00321 -0.00583 0.01187
Zr2 0.01100 0.00506 0.00006
Ba1 -0.00066 0.00457 0.00655
Ba2 -0.00500 0.00336 -0.00540
Ba3 0.00421 -0.00498 0.00150
Ba4 0.00711 -0.00242 -0.00126
Ba5 -0.00074 0.00182 -0.00271
Ba6 -0.00300 0.00030 0.00167
Ba7 0.00155 -0.00056 -0.00013
Ba8 0.00266 -0.00101 -0.00088
Ba9 -0.00317 -0.00042 -0.00056
Ba10 -0.00671 -0.00189 0.00107
Ba11 0.00112 -0.00061 -0.00088
Ba12 0.00197 -0.00061 0.00084
Pb1 0.00355 -0.00100 0.00100
Pb2 -0.00489 0.00167 0.00057

O11 moved by 0.00477 0.01422 0.00000; energy -144137.152973
O1 0.00166 -0.00262 0.00042
O2 0.00268 -0.00028 -0.00101
O3 -0.00395 -0.00345 0.00129
O4 -0.00139 -0.00072 -0.00109
O5 0.00063 0.00022 0.00162
O6 0.00081 0.00011 -0.00182
O7 -0.00336 -0.00396 -0.00648
O8 -0.00708 -0.00112 0.00794
O9 0.01545 -0.00007 -0.00500
O10 0.02827 0.05828 0.02469
O11 0.05507 -0.39427 -0.11927
O12 -0.03244 0.03162 -0.01176
O13 -0.00143 0.00149 -0.00241
O14 -0.00320 0.00209 0.00311
O15 -0.00184 -0.00075 -0.00090
O16 0.00034 0.00001 0.00142
O17 0.00327 -0.00295 -0.00292
O18 0.00235 -0.00085 0.00310
O19 0.00161 0.00736 -0.00202
O20 0.00271 0.00422 0.00199
O21 0.00198 0.00386 -0.00097
O22 -0.00402 0.00801 0.01131
O23 0.00073 0.00170 -0.00018
O24 0.00068 -0.00046 0.00287
O25 -0.00040 0.00098 0.00043
O26 -0.00248 0.00086 -0.00136
O27 0.00253 0.00425 0.00008
O28 0.00199 0.00170 -0.00020
O29 -0.00244 0.00384 0.00021
O30 -0.00438 0.00324 -0.00011
O31 -0.00035 -0.00247 0.00228
O32 0.00047 -0.00387 -0.00443
O33 0.00007 0.00022 0.00096
O34 0.00062 0.00095 -0.00371
O35 0.00179 0.01125 0.00230
O36 0.00230 0.00190 -0.00308
Si1 0.00970 0.00211 -0.00804
Si2 -0.05112 0.27572 0.10184
Si3 -0.00734 -0.00188 0.00374
Ti1 0.00010 -0.00103 -0.00484
Ti2 0.00263 -0.00170 0.00379
Ge1 -0.00112 0.00342 0.00113
Ge2 -0.00232 -0.00666 -0.00123
Ge3 0.00250 -0.00458 -0.00016
Zr1 0.00441 -0.00562 0.01414
Zr2 -0.01945 -0.01791 -0.00352
Ba1 -0.00351 0.00589 -0.00411
Ba2 -0.00315 0.00351 0.01016
Ba3 0.00236 0.00667 0.00084
Ba4 0.00230 0.00358 -0.00098
Ba5 -0.00030 0.00233 0.00204
Ba6 -0.00075 0.00038 -0.00598
Ba7 0.00179 -0.00375 -0.00042
Ba8 -0.00086 -0.00075 -0.00096
Ba9 0.00029 -0.00801 -0.00083
Ba10 0.00558 0.01812 -0.00614
Ba11 0.00011 -0.00089 0.00008
Ba12 0.00050 0.00001 0.00090
Pb1 -0.00002 0.00122 -0.00073
Pb2 -0.00157 -0.00046 0.00193

O11 moved by -0.00477 -0.01422 0.00000; energy -144137.152910
O1 -0.00126 0.00145 0.00013
O2 -0.00432 0.00181 0.00304
O3 0.00242 0.00373 -0.00183
O4 0.00210 0.00092 0.00111
O5 -0.00011 -0.00110 -0.00166
O6 -0.00177 0.00097 0.00156
O7 0.00334 0.00416 0.00653
O8 0.00718 0.00146 -0.00828
O9 -0.01491 -0.00096 0.00469
O10 -0.02955 -0.05918 -0.02601
O11 -0.06365 0.41050 0.13085
O12 0.03356 -0.03178 0.01303
O13 0.00196 -0.00369 0.00344
O14 0.00159 -0.00016 -0.00205
O15 0.00051 0.00099 -0.00027
O16 0.00050 -0.00089 -0.00053
O17 -0.00123 0.00102 0.00256
O18 -0.00304 0.00267 -0.00381
O19 -0.00205 -0.00699 0.00133
O20 -0.00266 -0.00403 -0.00191
O21 -0.00169 -0.00435 0.00169
O22 0.00312 -0.00723 -0.01087
O23 -0.00088 -0.00089 0.00054
O24 0.00003 -0.00129 -0.00131
O25 0.00119 -0.00162 -0.00072
O26 0.00122 0.00041 0.00263
O27 -0.00361 -0.00466 -0.00007
O28 -0.00091 -0.00259 0.00026
O29 0.00394 -0.00527 -0.00153
O30 0.00397 -0.00244 -0.00033
O31 0.00043 0.00313 -0.00266
O32 0.00063 0.00118 0.00237
O33 -0.00004 -0.00133 -0.00190
O34 -0.00073 -0.00035 0.00463
O35 -0.00250 -0.00849 -0.00056
O36 -0.00130 -0.00267 0.00287
Si1 -0.00637 -0.00329 0.00819
Si2 0.05920 -0.29364 -0.11281
Si3 0.00341 0.00398 -0.00360
Ti1 -0.00213 0.00374 0.00240
Ti2 0.00054 0.00059 -0.00412
Ge1 0.00086 -0.00371 -0.00132
Ge2 0.00199 0.00648 0.00037
Ge3 -0.00189 0.00554 0.00045
Zr1 -0.00838 0.01086 -0.01268
Zr2 0.02449 0.01343 0.00112
Ba1 0.00346 -0.00470 0.00520
Ba2 0.00389 -0.00473 -0.01051
Ba3 -0.00117 -0.00727 -0.00055
Ba4 -0.00300 -0.00348 0.00107
Ba5 0.00060 -0.00193 -0.00182
Ba6 0.00067 -0.00152 0.00624
Ba7 -0.00048 0.00328 0.00036
Ba8 -0.00022 0.00136 0.00036
Ba9 -0.00159 0.00862 0.00155
Ba10 -0.00461 -0.01673 0.00483
Ba11 -0.00037 0.00048 -0.00012
Ba12 -0.00002 0.00050 -0.00085
Pb1 -0.00075 -0.00119 0.00065
Pb2 0.00037 0.00091 -0.00139

O11 moved by 0.00237 0.00695 0.01308; energy -144137.153394
O1 0.00178 -0.00211 -0.00099
O2 0.00064 -0.00087 -0.00253
O3 -0.01059 0.00211 0.00486
O4 0.00025 -0.00063 -0.00050
O5 0.00029 0.00134 0.00333
O6 -0.00128 -0.00049 0.00132
O7 0.00547 -0.01155 0.02158
O8 -0.01314 0.01457 0.01259
O9 0.00328 -0.00186 -0.00559
O10 0.02309 0.04951 0.00769
O11 0.06111 -0.31390 -0.18839
O12 -0.00509 -0.00159 -0.01195
O13 -0.00013 -0.00077 0.00072
O14 -0.00357 0.00411 0.00468
O15 0.00133 0.00093 0.00070
O16 -0.00079 0.00002 0.00204
O17 0.00207 -0.00200 -0.00126
O18 0.00198 0.00009 0.00216
O19 0.00037 0.00423 -0.00362
O20 0.00145 0.00417 -0.00039
O21 0.00100 0.00024 0.00016
O22 -0.00305 0.01258 0.00869
O23 0.00000 0.00102 0.00228
O24 0.00073 0.00049 0.00432
O25 -0.00024 0.00076 -0.00005
O26 0.00057 -0.00257 -0.00176
O27 0.00226 0.00250 -0.00043
O28 0.00104 0.00012 -0.00062
O29 0.00033 -0.00002 -0.00137
O30 -0.00198 0.00175 -0.00198
O31 -0.00012 -0.00067 0.00669
O32 0.00112 -0.00377 -0.00001
O33 0.00100 0.00136 0.00193
O34 -0.00225 -0.00214 0.00208
O35 0.00083 0.00678 0.00333
O36 0.00113 0.00021 -0.00092
Si1 0.00976 -0.00602 -0.01193
Si2 -0.05999 0.24395 0.15180
Si3 -0.00397 0.00044 0.00134
Ti1 0.00165 -0.00431 -0.00853
Ti2 -0.00219 0.00776 -0.00539
Ge1 -0.00007 0.00261 0.00083
Ge2 -0.00052 -0.00413 -0.00061
Ge3 0.00043 -0.00148 0.00208
Zr1 -0.00175 0.00306 0.00412
Zr2 -0.01511 -0.01261 -0.00040
Ba1 -0.00729 0.00052 -0.00048
Ba2 0.00284 0.00592 0.00283
Ba3 0.00092 0.00400 0.00748
Ba4 0.00261 0.00138 0.00250
Ba5 0.00261 0.00289 -0.00346
Ba6 -0.00237 -0.00297 -0.00798
Ba7 0.00147 -0.00299 -0.00026
Ba8 -0.00028 -0.00125 -0.00022
Ba9 0.00075 -0.00516 0.00146
Ba10 0.00137 0.00272 0.00586
Ba11 0.00070 0.00015 -0.00219
Ba12 -0.00055 0.00065 -0.00088
Pb1 -0.00057 -0.00038 -0.00267
Pb2 -0.00134 0.00131 -0.00407

O11 moved by -0.00237 -0.00695 -0.01308; energy -144137.153327
O1 -0.00135 0.00093 0.00152
O2 -0.00226 0.00236 0.00453
O3 0.00890 -0.00179 -0.00535
O4 0.00046 0.00081 0.00052
O5 0.00028 -0.00225 -0.00336
O6 0.00032 0.00157 -0.00159
O7 -0.00557 0.01208 -0.02198
O8 0.01358 -0.01479 -0.01329
O9 -0.00297 0.00090 0.00530
O10 -0.02422 -0.05004 -0.00818
O11 -0.06808 0.33298 0.19464
O12 0.00545 0.00195 0.01313
O13 0.00066 -0.00141 0.00029
O14 0.00197 -0.00215 -0.00362
O15 -0.00268 -0.00070 -0.00186
O16 0.00168 -0.00088 -0.00116
O17 -0.00004 0.00010 0.00093
O18 -0.00266 0.00170 -0.00284
O19 -0.00084 -0.00392 0.00289
O20 -0.00144 -0.00395 0.00040
O21 -0.00072 -0.00073 0.00054
O22 0.00217 -0.01167 -0.00834
O23 -0.00015 -0.00021 -0.00194
O24 -0.00002 -0.00222 -0.00277
O25 0.00106 -0.00144 -0.00021
O26 -0.00181 0.00389 0.00311
O27 -0.00330 -0.00295 0.00046
O28 0.00003 -0.00100 0.00068
O29 0.00118 -0.00141 0.00005
O30 0.00164 -0.00096 0.00153
O31 0.00018 0.00134 -0.00698
O32 -0.00001 0.00102 -0.00206
O33 -0.00102 -0.00252 -0.00285
O34 0.00216 0.00276 -0.00115
O35 -0.00157 -0.00409 -0.00149
O36 -0.00018 -0.00097 0.00075
Si1 -0.00638 0.00469 0.01205
Si2 0.06721 -0.26367 -0.15832
Si3 0.00008 0.00164 -0.00120
Ti1 -0.00375 0.00712 0.00616
Ti2 0.00539 -0.00898 0.00506
Ge1 -0.00021 -0.00286 -0.00101
Ge2 0.00020 0.00393 -0.00018
Ge3 0.00013 0.00246 -0.00183
Zr1 -0.00220 0.00217 -0.00255
Zr2 0.02009 0.00821 -0.00198
Ba1 0.00737 0.00062 0.00175
Ba2 -0.00200 -0.00689 -0.00326
Ba3 0.00024 -0.00464 -0.00718
Ba4 -0.00337 -0.00126 -0.00244
Ba5 -0.00234 -0.00257 0.00371
Ba6 0.00236 0.00185 0.00828
Ba7 -0.00017 0.00253 0.00024
Ba8 -0.00080 0.00183 -0.00036
Ba9 -0.00201 0.00580 -0.00077
Ba10 -0.00068 -0.00325 -0.00648
Ba11 -0.00098 -0.00054 0.00212
Ba12 0.00103 -0.00013 0.00091
Pb1 -0.00021 0.00040 0.00257
Pb2 0.00017 -0.00082 0.00448

O12 moved by 0.01500 0.00000 0.00000; energy -144137.154176
O1 0.00317 0.00163 0.00070
O2 0.00616 -0.00057 -0.00117
O3 0.00156 -0.00253 -0.00157
O4 0.01740 0.00065 0.00861
O5 0.00002 0.00036 0.00082
O6 0.00628 0.00063 0.00006
O7 0.00096 -0.00182 0.00360
O8 -0.01316 -0.00032 0.00422
O9 -0.00209 0.00336 -0.00118
O10 0.04275 0.00533 0.02831
O11 0.01212 -0.03870 0.01247
O12 -0.19784 0.10639 -0.13327
O13 0.00726 -0.01350 0.01417
O14 0.00128 -0.00144 -0.00057
O15 0.00287 0.00105 0.00037
O16 -0.00144 -0.00251 -0.00179
O17 0.00151 0.00162 -0.00004
O18 0.00613 -0.00143 0.00214
O19 0.00146 0.00298 -0.00234
O20 -0.00075 0.00208 -0.00060
O21 -0.00640 0.00647 -0.00700
O22 -0.00014 -0.00107 -0.00120
O23 0.00055 0.00062 -0.00019
O24 -0.00097 0.00046 0.00079
O25 -0.00025 -0.00121 -0.00197
O26 0.00085 -0.00044 0.00035
O27 0.00680 0.00034 -0.00087
O28 0.00009 0.00063 -0.00018
O29 0.00927 -0.02090 -0.00371
O30 0.00262 -0.00326 -0.00140
O31 -0.00063 -0.00032 -0.00130
O32 -0.00638 0.00378 0.00545
O33 -0.00126 0.00020 0.00109
O34 -0.00086 0.00033 -0.00122
O35 0.00032 0.00328 0.00301
O36 -0.00056 0.00152 0.00030
Si1 0.00031 0.00262 0.00275
Si2 0.10551 -0.04246 0.06227
Si3 -0.00144 -0.00213 0.00028
Ti1 0.00365 0.00035 -0.00170
Ti2 -0.00246 0.00075 -0.00147
Ge1 -0.01241 -0.00355 -0.00032
Ge2 0.00013 -0.00285 0.00099
Ge3 -0.00583 0.00506 0.00723
Zr1 0.02852 -0.00029 0.00865
Zr2 -0.02064 -0.01002 -0.00232
Ba1 0.00528 -0.00423 0.00106
Ba2 -0.00455 -0.00044 0.00959
Ba3 -0.00523 0.00270 -0.00062
Ba4 0.00804 -0.00120 0.00221
Ba5 0.00313 0.00013 -0.00033
Ba6 0.00009 -0.00013 -0.00396
Ba7 -0.00411 0.00176 -0.00017
Ba8 -0.00005 0.00164 -0.00028
Ba9 0.00730 -0.00617 -0.00049
Ba10 0.00140 0.00371 -0.00122
Ba11 -0.00197 0.00078 0.00037
Ba12 -0.00068 -0.00062 -0.00209
Pb1 -0.00596 0.00304 -0.00309
Pb2 0.00327 -0.00214 -0.00224

O12 moved by -0.01500 0.00000 0.00000; energy -144137.154154
O1 -0.00277 -0.00277 -0.00013
O2 -0.00778 0.00204 0.00316
O3 -0.00311 0.00290 0.00108
O4 -0.01647 -0.00052 -0.00838
O5 0.00049 -0.00122 -0.00085
O6 -0.00726 0.00046 -0.00028
O7 -0.00099 0.00214 -0.00376
O8 0.01337 0.00029 -0.00422
O9 0.00248 -0.00425 0.00088
O10 -0.04430 -0.00493 -0.02965
O11 -0.01149 0.03885 -0.01236
O12 0.20103 -0.11003 0.14048
O13 -0.00667 0.01129 -0.01315
O14 -0.00285 0.00338 0.00161
O15 -0.00419 -0.00080 -0.00155
O16 0.00225 0.00161 0.00262
O17 0.00049 -0.00348 -0.00033
O18 -0.00679 0.00321 -0.00288
O19 -0.00188 -0.00268 0.00163
O20 0.00077 -0.00188 0.00064
O21 0.00678 -0.00688 0.00765
O22 -0.00070 0.00173 0.00143
O23 -0.00068 0.00016 0.00053
O24 0.00166 -0.00219 0.00077
O25 0.00103 0.00056 0.00169
O26 -0.00208 0.00175 0.00098
O27 -0.00783 -0.00080 0.00088
O28 0.00095 -0.00147 0.00024
O29 -0.00778 0.01926 0.00238
O30 -0.00296 0.00406 0.00095
O31 0.00074 0.00099 0.00096
O32 0.00745 -0.00652 -0.00768
O33 0.00125 -0.00134 -0.00201
O34 0.00080 0.00028 0.00220
O35 -0.00104 -0.00061 -0.00121
O36 0.00150 -0.00225 -0.00051
Si1 0.00291 -0.00391 -0.00258
Si2 -0.10905 0.04559 -0.06878
Si3 -0.00242 0.00416 -0.00012
Ti1 -0.00561 0.00237 -0.00072
Ti2 0.00563 -0.00193 0.00114
Ge1 0.01211 0.00321 0.00012
Ge2 -0.00052 0.00268 -0.00181
Ge3 0.00641 -0.00407 -0.00696
Zr1 -0.03236 0.00490 -0.00618
Zr2 0.02558 0.00570 -0.00003
Ba1 -0.00543 0.00535 -0.00008
Ba2 0.00500 -0.00043 -0.01001
Ba3 0.00648 -0.00344 0.00093
Ba4 -0.00784 0.00143 -0.00257
Ba5 -0.00283 0.00026 0.00057
Ba6 -0.00018 -0.00098 0.00425
Ba7 0.00539 -0.00217 0.00014
Ba8 -0.00100 -0.00106 -0.00032
Ba9 -0.00859 0.00671 0.00115
Ba10 -0.00071 -0.00427 0.00059
Ba11 0.00170 -0.00118 -0.00044
Ba12 0.00119 0.00111 0.00212
Pb1 0.00520 -0.00302 0.00307
Pb2 -0.00450 0.00262 0.00271

O12 moved by 0.00477 0.01422 0.00000; energy -144137.154731
O1 0.00215 -0.00045 0.00142
O2 0.00051 -0.00073 0.00083
O3 -0.00206 0.00046 0.00150
O4 -0.00163 -0.00663 0.00295
O5 0.00102 -0.00066 0.00096
O6 0.00005 0.00011 -0.00013
O7 -0.00101 0.00141 -0.00394
O8 -0.00479 -0.01009 -0.01536
O9 0.00513 0.00587 -0.00453
O10 0.01325 -0.00904 0.01018
O11 -0.03695 0.03300 -0.01468
O12 0.03962 -0.14383 0.09016
O13 -0.00481 0.00880 -0.01045
O14 -0.00219 0.00264 0.00131
O15 -0.00214 -0.00071 -0.00151
O16 0.00187 0.00057 -0.00204
O17 0.00231 -0.00065 -0.00299
O18 0.00191 -0.00046 0.00040
O19 0.00261 0.00085 0.00065
O20 0.00202 0.00634 -0.00002
O21 0.01312 0.01924 -0.01545
O22 -0.00171 0.00283 0.00152
O23 0.00249 0.00081 -0.00189
O24 0.00138 0.00078 0.00029
O25 -0.00084 -0.00077 0.00259
O26 -0.00122 0.00136 0.00069
O27 -0.00099 -0.00138 0.00101
O28 0.00103 0.00315 0.00020
O29 -0.01420 0.01273 0.00220
O30 -0.00268 0.00400 0.00078
O31 -0.00052 -0.00026 0.00140
O32 0.00153 -0.00868 -0.00107
O33 -0.00054 -0.00183 0.00161
O34 0.00044 0.00043 -0.00017
O35 0.00046 0.00219 0.00197
O36 0.00113 0.00334 -0.00057
Si1 0.00380 -0.00230 -0.00274
Si2 -0.00359 0.07317 -0.02841
Si3 -0.00646 -0.00383 0.00313
Ti1 -0.00229 0.00451 -0.00093
Ti2 0.00266 -0.00125 0.00214
Ge1 -0.00101 0.00206 -0.00131
Ge2 -0.01027 -0.00803 -0.00152
Ge3 0.00565 -0.00293 -0.00637
Zr1 0.00044 0.03043 -0.00835
Zr2 -0.00300 -0.00162 -0.00278
Ba1 -0.00447 -0.00796 -0.00604
Ba2 0.00024 0.00729 -0.00138
Ba3 0.00398 -0.00142 0.00119
Ba4 -0.00210 0.00682 0.00033
Ba5 -0.00095 -0.00141 0.00519
Ba6 0.00124 -0.00054 0.00018
Ba7 0.00210 -0.00068 0.00047
Ba8 -0.00069 -0.00409 -0.00005
Ba9 -0.00153 -0.00433 -0.00684
Ba10 -0.00007 -0.00768 0.00155
Ba11 -0.00003 -0.00016 -0.00054
Ba12 0.00063 0.00051 -0.00024
Pb1 0.00109 -0.00192 0.00428
Pb2 -0.00111 0.00061 -0.00079

O12 moved by -0.00477 -0.01422 0.00000; energy -144137.154723
O1 -0.00173 -0.00075 -0.00086
O2 -0.00211 0.00220 0.00115
O3 0.00052 -0.00013 -0.00199
O4 0.00230 0.00683 -0.00295
O5 -0.00049 -0.00022 -0.00099
O6 -0.00100 0.00097 -0.00014
O7 0.00097 -0.00109 0.00378
O8 0.00491 0.00996 0.01519
O9 -0.00465 -0.00670 0.00416
O10 -0.01380 0.00962 -0.01070
O11 0.03676 -0.03299 0.01476
O12 -0.03852 0.14496 -0.08963
O13 0.00534 -0.01101 0.01144
O14 0.00061 -0.00071 -0.00026
O15 0.00081 0.00094 0.00033
O16 -0.00102 -0.00145 0.00292
O17 -0.00028 -0.00129 0.00261
O18 -0.00256 0.00222 -0.00107
O19 -0.00310 -0.00047 -0.00142
O20 -0.00203 -0.00614 0.00004
O21 -0.01308 -0.02012 0.01655
O22 0.00083 -0.00216 -0.00128
O23 -0.00269 -0.00001 0.00225
O24 -0.00067 -0.00253 0.00132
O25 0.00167 0.00012 -0.00288
O26 -0.00001 -0.00004 0.00063
O27 0.00001 0.00098 -0.00099
O28 0.00006 -0.00403 -0.00015
O29 0.01592 -0.01430 -0.00355
O30 0.00235 -0.00321 -0.00123
O31 0.00060 0.00092 -0.00174
O32 -0.00043 0.00594 -0.00113
O33 0.00052 0.00071 -0.00255
O34 -0.00052 0.00021 0.00110
O35 -0.00121 0.00054 -0.00013
O36 -0.00021 -0.00410 0.00031
Si1 -0.00054 0.00103 0.00291
Si2 0.00246 -0.07450 0.02775
Si3 0.00253 0.00590 -0.00292
Ti1 0.00025 -0.00178 -0.00152
Ti2 0.00054 0.00004 -0.00246
Ge1 0.00074 -0.00228 0.00110
Ge2 0.01011 0.00788 0.00075
Ge3 -0.00513 0.00390 0.00668
Zr1 -0.00385 -0.02539 0.01066
Zr2 0.00776 -0.00291 0.00042
Ba1 0.00433 0.00921 0.00704
Ba2 0.00058 -0.00824 0.00088
Ba3 -0.00273 0.00075 -0.00089
Ba4 0.00147 -0.00667 -0.00029
Ba5 0.00126 0.00180 -0.00498
Ba6 -0.00129 -0.00056 0.00004
Ba7 -0.00082 0.00023 -0.00050
Ba8 -0.00041 0.00470 -0.00056
Ba9 0.00018 0.00455 0.00743
Ba10 0.00079 0.00709 -0.00215
Ba11 -0.00025 -0.00024 0.00047
Ba12 -0.00015 0.00000 0.00030
Pb1 -0.00188 0.00196 -0.00435
Pb2 -0.00004 -0.00014 0.00126

O12 moved by 0.00237 0.00695 0.01308; energy -144137.154271
O1 0.00192 0.00034 -0.00134
O2 0.00156 -0.00074 -0.00365
O3 -0.00086 0.00072 -0.00102
O4 0.01601 0.00040 0.00259
O5 -0.00039 0.00238 0.00248
O6 0.00031 0.00112 0.00131
O7 0.00208 -0.00378 0.00160
O8 0.00113 -0.01859 0.05417
O9 0.00010 -0.00154 -0.00287
O10 0.03601 -0.00019 0.01169
O11 -0.00626 0.00047 -0.01351
O12 -0.09874 0.05090 -0.22191
O13 0.00822 -0.01647 0.01733
O14 -0.00003 0.00025 0.00089
O15 0.00181 0.00028 0.00040
O16 -0.00289 -0.00218 0.00309
O17 0.00043 -0.00123 0.00185
O18 0.00194 -0.00043 0.00220
O19 -0.00003 0.00233 -0.00396
O20 0.00017 0.00248 -0.00243
O21 -0.00823 -0.00747 -0.00216
O22 -0.00103 0.00100 -0.00030
O23 -0.00054 -0.00053 0.00096
O24 -0.00023 0.00067 0.00494
O25 -0.00148 0.00168 0.00090
O26 -0.00026 0.00077 0.00146
O27 0.00159 0.00144 -0.00053
O28 0.00006 0.00184 -0.00006
O29 -0.00272 0.00011 -0.01104
O30 -0.00039 0.00091 -0.00082
O31 -0.00121 0.00223 0.00088
O32 -0.00274 0.00419 0.02653
O33 0.00223 0.00373 0.00395
O34 -0.00262 -0.00127 0.00191
O35 0.00063 0.00375 0.00319
O36 0.00130 0.00067 0.00392
Si1 0.00224 -0.00144 0.00079
Si2 0.05026 -0.00997 0.10734
Si3 -0.00243 0.00037 -0.00046
Ti1 0.00357 -0.00583 -0.00920
Ti2 0.00035 0.00219 -0.00293
Ge1 -0.00712 -0.00380 0.00260
Ge2 0.00368 0.00067 0.00152
Ge3 0.00069 -0.00120 0.00162
Zr1 0.00888 0.01037 0.02876
Zr2 -0.01129 -0.00873 0.00061
Ba1 -0.00234 -0.00932 0.00232
Ba2 0.00514 0.00034 0.00546
Ba3 -0.00030 0.00131 0.00090
Ba4 0.00480 0.00261 0.00862
Ba5 0.00322 0.00612 -0.00552
Ba6 -0.00349 -0.00057 -0.00600
Ba7 -0.00100 0.00116 0.00145
Ba8 -0.00065 0.00034 0.00057
Ba9 0.00003 -0.01060 0.00059
Ba10 0.00048 -0.00067 0.00040
Ba11 0.00002 -0.00105 -0.00164
Ba12 -0.00176 -0.00114 -0.00379
Pb1 -0.00329 0.00463 -0.00667
Pb2 0.00341 -0.00604 -0.00999

O12 moved by -0.00237 -0.00695 -0.01308; energy -144137.154245
O1 -0.00152 -0.00152 0.00188
O2 -0.00317 0.00222 0.00563
O3 -0.00068 -0.00039 0.00050
O4 -0.01512 -0.00023 -0.00255
O5 0.00094 -0.00328 -0.00253
O6 -0.00125 -0.00003 -0.00157
O7 -0.00214 0.00412 -0.00174
O8 -0.00093 0.01923 -0.05575
O9 0.00029 0.00058 0.00260
O10 -0.03712 0.00077 -0.01229
O11 0.00703 -0.00120 0.01383
O12 0.10269 -0.05418 0.22635
O13 -0.00761 0.01418 -0.01616
O14 -0.00154 0.00167 0.00014
O15 -0.00313 -0.00003 -0.00158
O16 0.00376 0.00129 -0.00218
O17 0.00158 -0.00069 -0.00218
O18 -0.00262 0.00220 -0.00287
O19 -0.00043 -0.00199 0.00322
O20 -0.00017 -0.00226 0.00246
O21 0.00851 0.00705 0.00272
O22 0.00016 -0.00034 0.00051
O23 0.00039 0.00132 -0.00064
O24 0.00094 -0.00240 -0.00341
O25 0.00232 -0.00234 -0.00114
O26 -0.00097 0.00055 -0.00011
O27 -0.00263 -0.00186 0.00056
O28 0.00102 -0.00272 0.00013
O29 0.00407 -0.00132 0.00973
O30 0.00004 -0.00008 0.00039
O31 0.00127 -0.00154 -0.00125
O32 0.00381 -0.00686 -0.02809
O33 -0.00222 -0.00484 -0.00488
O34 0.00248 0.00188 -0.00097
O35 -0.00139 -0.00102 -0.00134
O36 -0.00036 -0.00148 -0.00407
Si1 0.00102 0.00016 -0.00057
Si2 -0.05476 0.01330 -0.11151
Si3 -0.00146 0.00174 0.00059
Ti1 -0.00568 0.00861 0.00684
Ti2 0.00285 -0.00338 0.00261
Ge1 0.00681 0.00351 -0.00276
Ge2 -0.00400 -0.00088 -0.00232
Ge3 -0.00012 0.00215 -0.00146
Zr1 -0.01217 -0.00633 -0.02616
Zr2 0.01617 0.00428 -0.00300
Ba1 0.00222 0.01054 -0.00116
Ba2 -0.00438 -0.00130 -0.00588
Ba3 0.00153 -0.00201 -0.00062
Ba4 -0.00551 -0.00246 -0.00858
Ba5 -0.00293 -0.00576 0.00577
Ba6 0.00349 -0.00054 0.00628
Ba7 0.00229 -0.00159 -0.00146
Ba8 -0.00044 0.00023 -0.00115
Ba9 -0.00142 0.01095 -0.00011
Ba10 0.00025 0.00014 -0.00104
Ba11 -0.00030 0.00064 0.00157
Ba12 0.00221 0.00166 0.00381
Pb1 0.00249 -0.00457 0.00657
Pb2 -0.00448 0.00643 0.01038

O13 moved by 0.01500 0.00000 0.00000; energy -144137.154860
O1 0.00002 0.00131 0.00033
O2 -0.00019 0.00099 0.00061
O3 -0.00090 -0.00241 -0.00200
O4 -0.00650 0.00510 -0.00586
O5 -0.00087 0.00117 -0.00010
O6 0.00035 0.00240 -0.00154
O7 0.00842 -0.00264 0.00197
O8 0.00059 0.00130 0.00036
O9 -0.00170 -0.00023 0.00018
O10 0.00254 0.00042 0.00086
O11 0.00195 -0.00249 0.00059
O12 0.00731 -0.00782 0.01258
O13 -0.10705 0.05639 -0.07472
O14 0.00705 -0.01176 -0.00321
O15 0.02848 0.01028 0.00994
O16 -0.00869 -0.00156 -0.00110
O17 -0.00528 0.00319 0.00390
O18 -0.00043 -0.00009 0.00063
O19 0.00625 0.00028 0.00051
O20 0.00189 0.00216 0.00114
O21 0.02565 0.00001 0.01338
O22 0.00242 -0.00149 -0.00145
O23 0.00675 0.00020 -0.00132
O24 0.00079 0.00380 -0.00078
O25 -0.00041 0.00074 0.00132
O26 0.00019 0.00265 0.00212
O27 -0.00088 0.00008 -0.00028
O28 -0.00037 0.00110 0.00139
O29 -0.00660 0.00381 0.00406
O30 -0.00176 0.00085 -0.00091
O31 0.00329 -0.00383 0.00077
O32 0.00532 -0.01692 -0.00618
O33 -0.00119 -0.00170 -0.00060
O34 0.00684 0.00160 -0.00087
O35 0.00034 0.00103 0.00132
O36 -0.00110 -0.00043 -0.00180
Si1 -0.00400 0.00659 0.00520
Si2 -0.00466 0.00274 -0.00366
Si3 0.00271 -0.00295 -0.00078
Ti1 0.00443 -0.00107 0.00065
Ti2 -0.01595 -0.00779 -0.00274
Ge1 0.00039 -0.00153 0.00097
Ge2 -0.01386 -0.00664 -0.00160
Ge3 0.00343 -0.00173 -0.00230
Zr1 0.02733 -0.01065 0.01289
Zr2 -0.00078 -0.00120 -0.00228
Ba1 -0.00005 0.00182 0.00018
Ba2 -0.00403 0.00257 -0.00016
Ba3 0.00016 -0.00027 -0.00183
Ba4 0.00240 0.00037 -0.00129
Ba5 -0.00126 -0.00150 0.00473
Ba6 -0.00451 0.00126 -0.00081
Ba7 -0.00599 0.00005 0.00812
Ba8 0.00464 -0.00325 -0.00053
Ba9 -0.00072 -0.00088 -0.00256
Ba10 -0.00131 0.00032 0.00010
Ba11 -0.00002 0.00091 -0.00059
Ba12 0.00551 -0.00601 -0.00120
Pb1 0.03865 -0.02334 0.03043
Pb2 -0.00504 0.00469 0.00382

O13 moved by -0.01500 0.00000 0.00000; energy -144137.154855
O1 0.00036 -0.00249 0.00024
O2 -0.00147 0.00050 0.00139
O3 -0.00066 0.00274 0.00150
O4 0.00708 -0.00502 0.00594
O5 0.00141 -0.00208 0.00005
O6 -0.00134 -0.00129 0.00125
O7 -0.00851 0.00298 -0.00212
O8 -0.00042 -0.00126 -0.00083
O9 0.00215 -0.00069 -0.00046
O10 -0.00324 0.00002 -0.00143
O11 -0.00149 0.00223 -0.00039
O12 -0.00662 0.00756 -0.01121
O13 0.10699 -0.05802 0.07429
O14 -0.00854 0.01351 0.00420
O15 -0.02922 -0.00988 -0.01084
O16 0.00957 0.00067 0.00199
O17 0.00727 -0.00507 -0.00425
O18 -0.00030 0.00189 -0.00136
O19 -0.00668 0.00007 -0.00130
O20 -0.00187 -0.00198 -0.00111
O21 -0.02566 -0.00044 -0.01297
O22 -0.00326 0.00213 0.00167
O23 -0.00690 0.00059 0.00165
O24 -0.00007 -0.00562 0.00234
O25 0.00122 -0.00138 -0.00156
O26 -0.00146 -0.00127 -0.00075
O27 -0.00018 -0.00050 0.00030
O28 0.00143 -0.00196 -0.00132
O29 0.00811 -0.00524 -0.00515
O30 0.00139 -0.00003 0.00046
O31 -0.00318 0.00448 -0.00111
O32 -0.00412 0.01419 0.00408
O33 0.00118 0.00055 -0.00033
O34 -0.00689 -0.00091 0.00181
O35 -0.00107 0.00169 0.00052
O36 0.00207 -0.00030 0.00162
Si1 0.00724 -0.00784 -0.00501
Si2 0.00397 -0.00342 0.00336
Si3 -0.00667 0.00504 0.00094
Ti1 -0.00657 0.00388 -0.00307
Ti2 0.01907 0.00645 0.00241
Ge1 -0.00053 0.00129 -0.00114
Ge2 0.01355 0.00652 0.00082
Ge3 -0.00277 0.00263 0.00251
Zr1 -0.03127 0.01679 -0.01231
Zr2 0.00566 -0.00324 -0.00009
Ba1 -0.00018 -0.00074 0.00076
Ba2 0.00491 -0.00353 -0.00040
Ba3 0.00114 -0.00044 0.00211
Ba4 -0.00317 -0.00023 0.00136
Ba5 0.00101 0.00189 -0.00414
Ba6 0.00447 -0.00232 0.00108
Ba7 0.00757 -0.00054 -0.00819
Ba8 -0.00572 0.00378 -0.00009
Ba9 -0.00056 0.00151 0.00328
Ba10 0.00200 -0.00092 -0.00073
Ba11 -0.00024 -0.00133 0.00052
Ba12 -0.00493 0.00655 0.00132
Pb1 -0.03892 0.02211 -0.02875
Pb2 0.00382 -0.00424 -0.00337

O13 moved by 0.00477 0.01422 0.00000; energy -144137.154914
O1 0.00250 0.00847 -0.00019
O2 0.00085 0.00106 -0.00123
O3 -0.00202 0.00344 0.00130
O4 0.01753 0.01915 -0.01217
O5 0.00093 0.00591 0.00120
O6 0.00246 0.00188 0.00137
O7 0.00205 -0.00080 -0.00005
O8 0.00150 0.00049 -0.00504
O9 0.00112 -0.00048 -0.00105
O10 -0.00224 0.00004 -0.00205
O11 -0.00150 0.00248 -0.00077
O12 -0.00922 0.01137 -0.01753
O13 0.02071 -0.11111 0.07602
O14 -0.01217 0.01139 0.00429
O15 0.00016 -0.00767 0.00358
O16 0.01153 0.01643 -0.01100
O17 0.00304 -0.00639 -0.00200
O18 -0.00125 0.00150 -0.00206
O19 -0.00032 -0.00027 -0.00076
O20 0.00141 -0.00103 0.00047
O21 -0.00664 -0.01091 0.00333
O22 -0.00256 0.00033 0.00203
O23 -0.00022 -0.00051 0.00132
O24 0.00405 0.00065 0.00084
O25 0.00150 0.00318 -0.00155
O26 0.00089 0.00035 0.00105
O27 -0.00003 -0.00031 -0.00112
O28 0.00147 -0.00180 0.00266
O29 0.00362 -0.01016 -0.00818
O30 -0.00031 -0.00161 0.00067
O31 -0.00364 0.00504 -0.00118
O32 -0.01227 0.01788 0.00604
O33 0.00407 0.00432 -0.00065
O34 -0.00259 -0.00159 0.00159
O35 -0.00047 0.00139 0.00001
O36 0.00074 -0.00223 0.00235
Si1 0.00789 -0.00746 -0.00489
Si2 0.00392 -0.00323 0.00705
Si3 -0.00557 0.00346 -0.00037
Ti1 -0.01337 -0.01044 -0.00182
Ti2 0.00227 0.00219 -0.00124
Ge1 -0.01074 -0.00974 0.00137
Ge2 0.00138 0.00354 -0.00126
Ge3 -0.00191 0.00335 0.00340
Zr1 -0.00335 0.04660 -0.01983
Zr2 0.00348 -0.00274 0.00211
Ba1 -0.00102 -0.00451 0.00072
Ba2 0.00321 -0.00167 -0.00023
Ba3 0.00155 -0.00081 -0.00012
Ba4 -0.00186 -0.00074 0.00768
Ba5 -0.00223 0.00709 -0.00021
Ba6 0.00073 -0.00060 0.00121
Ba7 -0.00154 0.00754 -0.00080
Ba8 -0.00266 -0.00367 -0.00786
Ba9 -0.00008 0.00208 0.00118
Ba10 0.00044 -0.00040 -0.00056
Ba11 0.00104 -0.00515 0.00075
Ba12 -0.00519 -0.00597 -0.00863
Pb1 -0.00530 0.02652 -0.01301
Pb2 0.00421 -0.00513 -0.00616

O13 moved by -0.00477 -0.01422 0.00000; energy -144137.154948
O1 -0.00209 -0.00966 0.00073
O2 -0.00244 0.00039 0.00319
O3 0.00049 -0.00311 -0.00179
O4 -0.01659 -0.01871 0.01196
O5 -0.00040 -0.00681 -0.00123
O6 -0.00339 -0.00082 -0.00162
O7 -0.00209 0.00114 -0.00014
O8 -0.00135 -0.00039 0.00451
O9 -0.00068 -0.00043 0.00074
O10 0.00153 0.00039 0.00148
O11 0.00194 -0.00271 0.00096
O12 0.00985 -0.01143 0.01867
O13 -0.01964 0.10762 -0.07322
O14 0.01073 -0.00954 -0.00328
O15 -0.00153 0.00787 -0.00478
O16 -0.01077 -0.01752 0.01211
O17 -0.00103 0.00448 0.00159
O18 0.00056 0.00030 0.00135
O19 -0.00012 0.00060 0.00006
O20 -0.00143 0.00126 -0.00044
O21 0.00714 0.01033 -0.00247
O22 0.00172 0.00036 -0.00180
O23 0.00006 0.00131 -0.00099
O24 -0.00338 -0.00238 0.00071
O25 -0.00068 -0.00383 0.00133
O26 -0.00211 0.00094 0.00027
O27 -0.00099 -0.00013 0.00116
O28 -0.00043 0.00094 -0.00266
O29 -0.00210 0.00866 0.00704
O30 -0.00002 0.00244 -0.00112
O31 0.00372 -0.00437 0.00083
O32 0.01323 -0.02045 -0.00805
O33 -0.00410 -0.00546 -0.00026
O34 0.00248 0.00218 -0.00064
O35 -0.00026 0.00132 0.00184
O36 0.00020 0.00147 -0.00254
Si1 -0.00464 0.00617 0.00507
Si2 -0.00455 0.00252 -0.00729
Si3 0.00166 -0.00134 0.00058
Ti1 0.01135 0.01323 -0.00058
Ti2 0.00098 -0.00332 0.00095
Ge1 0.01037 0.00946 -0.00157
Ge2 -0.00173 -0.00381 0.00047
Ge3 0.00249 -0.00242 -0.00317
Zr1 -0.00187 -0.03984 0.01902
Zr2 0.00136 -0.00165 -0.00452
Ba1 0.00084 0.00554 0.00024
Ba2 -0.00232 0.00076 -0.00034
Ba3 -0.00028 0.00011 0.00046
Ba4 0.00109 0.00086 -0.00756
Ba5 0.00243 -0.00677 0.00053
Ba6 -0.00075 -0.00053 -0.00093
Ba7 0.00292 -0.00799 0.00071
Ba8 0.00152 0.00387 0.00711
Ba9 -0.00116 -0.00145 -0.00049
Ba10 0.00026 -0.00020 -0.00005
Ba11 -0.00133 0.00477 -0.00083
Ba12 0.00573 0.00667 0.00870
Pb1 0.00498 -0.02648 0.01343
Pb2 -0.00535 0.00559 0.00656

O13 moved by 0.00237 0.00695 0.01308; energy -144137.154919
O1 0.00040 0.00320 0.00208
O2 -0.00159 0.00058 0.00174
O3 -0.00176 0.00038 -0.00055
O4 -0.00707 -0.00479 -0.00408
O5 0.00088 0.00094 -0.00244
O6 -0.00059 0.00167 -0.00320
O7 0.00021 -0.00033 0.00189
O8 -0.00067 -0.00140 0.00353
O9 -0.00279 -0.00004 0.00346
O10 0.00099 -0.00030 0.00134
O11 0.00119 -0.00216 0.00132
O12 0.00763 -0.00865 0.01390
O13 -0.05540 0.03640 -0.12269
O14 -0.00266 0.00167 -0.00520
O15 0.02037 0.00532 0.00081
O16 -0.00686 -0.00879 0.00004
O17 -0.00205 0.00308 0.01945
O18 0.00010 -0.00079 0.00097
O19 0.00136 -0.00029 0.00183
O20 0.00224 0.00208 0.00110
O21 0.02103 -0.00059 0.00434
O22 -0.00039 0.00095 -0.00027
O23 0.00213 -0.00006 -0.00419
O24 0.00009 0.00005 -0.00231
O25 0.00079 0.00083 0.00675
O26 0.00019 0.00326 0.00312
O27 -0.00263 -0.00106 0.00217
O28 0.00187 0.00437 0.00632
O29 -0.00393 0.00038 0.02474
O30 -0.00251 0.00326 0.00261
O31 -0.00053 0.00108 -0.00114
O32 -0.00037 -0.00209 -0.01304
O33 -0.00136 -0.00087 0.00015
O34 0.00266 0.00297 -0.00106
O35 -0.00074 0.00235 0.00264
O36 -0.00156 0.00297 0.00102
Si1 0.00170 -0.00084 0.00107
Si2 -0.00324 0.00340 -0.00581
Si3 0.00499 -0.00973 -0.00880
Ti1 0.00425 0.00344 0.00044
Ti2 -0.00754 -0.00722 0.00041
Ge1 0.00349 0.00051 0.00233
Ge2 -0.00862 -0.00506 0.00111
Ge3 0.00610 -0.00474 -0.01151
Zr1 0.00636 0.00032 0.03683
Zr2 0.00200 -0.00029 -0.00561
Ba1 -0.00057 0.00072 0.00079
Ba2 -0.00129 0.00138 0.00129
Ba3 -0.00090 -0.00098 -0.00422
Ba4 0.00149 0.00428 -0.00546
Ba5 0.00316 0.00214 0.00603
Ba6 -0.00095 0.00159 0.00062
Ba7 0.00701 0.00090 0.00534
Ba8 -0.00218 -0.00832 -0.00079
Ba9 -0.00274 -0.00139 -0.00460
Ba10 0.00078 -0.00138 -0.00243
Ba11 -0.00101 -0.00027 0.00039
Ba12 -0.00266 -0.01043 -0.00071
Pb1 0.02192 -0.01157 0.04444
Pb2 -0.00023 -0.00205 0.00172

O13 moved by -0.00237 -0.00695 -0.01308; energy -144137.154920
O1 -0.00003 -0.00448 -0.00152
O2 -0.00004 0.00089 0.00026
O3 0.00023 -0.00004 0.00008
O4 0.00769 0.00481 0.00422
O5 -0.00036 -0.00180 0.00241
O6 -0.00038 -0.00059 0.00293
O7 -0.00024 0.00067 -0.00206
O8 0.00083 0.00148 -0.00405
O9 0.00317 -0.00088 -0.00372
O10 -0.00169 0.00074 -0.00191
O11 -0.00074 0.00190 -0.00112
O12 -0.00691 0.00839 -0.01259
O13 0.05534 -0.03795 0.12335
O14 0.00110 0.00025 0.00626
O15 -0.02149 -0.00507 -0.00202
O16 0.00770 0.00792 0.00081
O17 0.00406 -0.00496 -0.01933
O18 -0.00080 0.00258 -0.00171
O19 -0.00182 0.00063 -0.00257
O20 -0.00226 -0.00188 -0.00107
O21 -0.02085 0.00015 -0.00360
O22 -0.00047 -0.00027 0.00051
O23 -0.00229 0.00085 0.00453
O24 0.00062 -0.00179 0.00386
O25 0.00003 -0.00146 -0.00705
O26 -0.00141 -0.00194 -0.00180
O27 0.00164 0.00065 -0.00215
O28 -0.00081 -0.00519 -0.00626
O29 0.00549 -0.00174 -0.02640
O30 0.00220 -0.00245 -0.00305
O31 0.00063 -0.00041 0.00079
O32 0.00155 -0.00081 0.01096
O33 0.00133 -0.00027 -0.00110
O34 -0.00273 -0.00233 0.00200
O35 0.00000 0.00036 -0.00081
O36 0.00245 -0.00368 -0.00123
Si1 0.00156 -0.00046 -0.00093
Si2 0.00258 -0.00409 0.00554
Si3 -0.00878 0.01170 0.00891
Ti1 -0.00633 -0.00072 -0.00285
Ti2 0.01072 0.00601 -0.00071
Ge1 -0.00368 -0.00071 -0.00253
Ge2 0.00833 0.00488 -0.00191
Ge3 -0.00560 0.00572 0.01181
Zr1 -0.01076 0.00619 -0.03606
Zr2 0.00284 -0.00413 0.00321
Ba1 0.00038 0.00036 0.00014
Ba2 0.00216 -0.00232 -0.00187
Ba3 0.00215 0.00029 0.00451
Ba4 -0.00225 -0.00414 0.00555
Ba5 -0.00298 -0.00180 -0.00567
Ba6 0.00091 -0.00269 -0.00034
Ba7 -0.00565 -0.00137 -0.00542
Ba8 0.00103 0.00860 -0.00005
Ba9 0.00153 0.00199 0.00533
Ba10 -0.00009 0.00078 0.00181
Ba11 0.00072 -0.00014 -0.00046
Ba12 0.00321 0.01102 0.00092
Pb1 -0.02180 0.01024 -0.04358
Pb2 -0.00095 0.00251 -0.00120

O14 moved by 0.01500 0.00000 0.00000; energy -144137.154408
O1 0.00028 0.00184 0.00066
O2 -0.00194 0.00158 0.00045
O3 -0.01336 0.00182 0.00235
O4 -0.00096 -0.00014 0.00016
O5 0.00243 0.00152 0.00006
O6 -0.00166 0.00124 0.00058
O7 -0.00068 0.00239 -0.00076
O8 0.00374 -0.00041 -0.00019
O9 0.00210 -0.00093 -0.00129
O10 -0.00090 -0.00034 -0.00001
O11 0.00054 -0.00275 -0.00172
O12 0.00239 -0.00224 0.00227
O13 0.00797 -0.01563 0.00468
O14 -0.16653 0.13161 0.12922
O15 -0.00960 -0.00124 0.00178
O16 0.01447 0.00314 -0.00750
O17 0.00203 -0.00219 -0.00193
O18 -0.00681 0.00510 -0.00519
O19 0.00023 0.00180 -0.00197
O20 0.00599 0.00072 0.00007
O21 0.00377 -0.00024 0.00097
O22 0.03277 -0.00893 -0.03994
O23 0.00211 0.00281 0.00024
O24 0.00619 -0.00212 0.00175
O25 0.00066 0.00087 -0.00095
O26 -0.00159 0.00302 0.00048
O27 -0.00161 0.00036 -0.00131
O28 0.00141 -0.00045 0.00277
O29 -0.00020 -0.00125 0.00079
O30 -0.00346 0.00107 -0.00041
O31 0.01753 -0.03433 0.00477
O32 0.00402 -0.00664 -0.00234
O33 0.00550 0.00036 -0.00002
O34 -0.00229 -0.00214 0.00130
O35 -0.00151 0.00230 0.00304
O36 0.00211 -0.00128 0.00016
Si1 0.10196 -0.06565 -0.06335
Si2 -0.00207 0.00174 -0.00004
Si3 -0.00508 0.00125 0.00034
Ti1 -0.01451 -0.00381 -0.00255
Ti2 0.00723 -0.00174 -0.00047
Ge1 0.00217 -0.00132 -0.00038
Ge2 -0.00684 -0.00297 0.00029
Ge3 0.00240 -0.00070 0.00041
Zr1 -0.00692 0.01167 -0.00526
Zr2 0.00623 -0.00635 0.00144
Ba1 -0.00764 0.00302 0.00157
Ba2 0.00132 0.00237 0.00106
Ba3 0.00308 -0.00028 0.00150
Ba4 -0.00096 0.00067 0.00308
Ba5 -0.00418 0.00203 0.00117
Ba6 -0.00608 -0.00437 -0.00800
Ba7 0.00911 -0.00645 -0.00044
Ba8 0.00024 -0.00180 -0.00538
Ba9 -0.00236 0.00098 -0.00030
Ba10 -0.00057 -0.00055 0.00570
Ba11 0.00642 -0.00369 -0.00083
Ba12 0.00014 0.00135 0.00027
Pb1 0.01807 -0.01380 -0.01480
Pb2 -0.00633 0.00809 -0.00807

O14 moved by -0.01500 0.00000 0.00000; energy -144137.154444
O1 0.00016 -0.00305 -0.00011
O2 0.00033 -0.00009 0.00155
O3 0.01181 -0.00088 -0.00234
O4 0.00173 0.00033 -0.00014
O5 -0.00187 -0.00247 -0.00013
O6 0.00072 -0.00014 -0.00085
O7 0.00060 -0.00201 0.00058
O8 -0.00359 0.00050 -0.00029
O9 -0.00167 0.00002 0.00099
O10 0.00017 0.00078 -0.00053
O11 -0.00014 0.00253 0.00195
O12 -0.00174 0.00210 -0.00103
O13 -0.00762 0.01376 -0.00380
O14 0.16265 -0.12481 -0.12352
O15 0.00833 0.00147 -0.00301
O16 -0.01397 -0.00415 0.00861
O17 0.00005 0.00019 0.00148
O18 0.00624 -0.00340 0.00458
O19 -0.00071 -0.00146 0.00123
O20 -0.00603 -0.00051 -0.00005
O21 -0.00355 -0.00028 -0.00027
O22 -0.03313 0.00946 0.03933
O23 -0.00230 -0.00200 0.00008
O24 -0.00551 0.00038 -0.00021
O25 0.00017 -0.00156 0.00069
O26 0.00034 -0.00168 0.00086
O27 0.00060 -0.00080 0.00134
O28 -0.00034 -0.00042 -0.00277
O29 0.00177 -0.00022 -0.00215
O30 0.00316 -0.00030 0.00002
O31 -0.01742 0.03462 -0.00514
O32 -0.00293 0.00395 0.00030
O33 -0.00555 -0.00154 -0.00090
O34 0.00217 0.00277 -0.00036
O35 0.00075 0.00043 -0.00120
O36 -0.00117 0.00054 -0.00035
Si1 -0.09622 0.05890 0.05878
Si2 0.00147 -0.00249 -0.00024
Si3 0.00119 0.00083 -0.00017
Ti1 0.01254 0.00670 0.00019
Ti2 -0.00397 0.00050 0.00017
Ge1 -0.00254 0.00104 0.00020
Ge2 0.00660 0.00279 -0.00106
Ge3 -0.00191 0.00171 -0.00014
Zr1 0.00292 -0.00643 0.00674
Zr2 -0.00134 0.00190 -0.00386
Ba1 0.00746 -0.00196 -0.00061
Ba2 -0.00037 -0.00341 -0.00161
Ba3 -0.00184 -0.00042 -0.00128
Ba4 0.00017 -0.00056 -0.00302
Ba5 0.00449 -0.00171 -0.00094
Ba6 0.00632 0.00326 0.00839
Ba7 -0.00780 0.00613 0.00036
Ba8 -0.00194 0.00245 0.00451
Ba9 0.00113 -0.00036 0.00102
Ba10 0.00129 -0.00005 -0.00634
Ba11 -0.00680 0.00322 0.00088
Ba12 0.00031 -0.00083 -0.00023
Pb1 -0.01889 0.01437 0.01533
Pb2 0.00522 -0.00767 0.00852

O14 moved by 0.00477 0.01422 0.00000; energy -144137.154461
O1 0.00228 0.00147 0.00091
O2 0.00070 0.00439 0.00183
O3 -0.00270 0.03552 0.04034
O4 0.00099 0.00345 -0.00038
O5 0.00351 -0.00100 -0.00142
O6 0.00186 0.00556 -0.00038
O7 0.00114 0.00069 0.00163
O8 0.00026 0.00018 0.00056
O9 -0.00019 -0.00030 0.00086
O10 0.00022 0.00084 0.00067
O11 -0.00183 0.00091 0.00235
O12 -0.00130 0.00168 -0.00051
O13 -0.00936 0.00883 -0.00297
O14 0.06707 -0.19185 -0.11416
O15 0.00820 0.01681 0.00794
O16 -0.00319 -0.00751 -0.00100
O17 0.00022 0.00124 0.00277
O18 0.00158 -0.00433 0.00502
O19 0.00245 -0.00006 -0.00148
O20 0.00105 -0.00131 0.00007
O21 -0.00125 0.00017 -0.00051
O22 0.00115 -0.01294 -0.00600
O23 0.00286 0.00050 0.00003
O24 0.00127 -0.00225 0.00036
O25 0.00113 -0.00042 -0.00126
O26 0.00019 0.00834 0.00201
O27 -0.00090 -0.00096 -0.00310
O28 0.00096 -0.00028 0.00163
O29 -0.00028 -0.00150 -0.00273
O30 -0.00088 -0.00264 -0.00080
O31 -0.02634 0.02311 -0.00463
O32 -0.00261 0.00338 0.00022
O33 -0.00198 -0.00183 -0.00150
O34 0.00260 0.00486 -0.00087
O35 -0.00075 0.00008 -0.00247
O36 0.00008 0.00022 0.00007
Si1 -0.02490 0.09665 0.05039
Si2 0.00066 -0.00263 -0.00153
Si3 -0.00182 -0.00018 -0.00139
Ti1 -0.00039 0.00547 0.00079
Ti2 -0.00899 -0.01102 -0.00314
Ge1 -0.00477 -0.00681 -0.00044
Ge2 -0.00187 0.00224 0.00092
Ge3 0.00048 0.00149 0.00244
Zr1 0.00322 -0.00476 0.00602
Zr2 0.00049 0.00046 -0.00113
Ba1 0.00152 0.00064 -0.00084
Ba2 0.00186 -0.00864 -0.00130
Ba3 -0.00089 -0.00072 -0.00774
Ba4 -0.00002 -0.00036 -0.00074
Ba5 0.00144 -0.00033 -0.00079
Ba6 -0.00195 0.00568 -0.00019
Ba7 0.00150 0.00697 0.00159
Ba8 -0.00363 0.00745 -0.00126
Ba9 -0.00049 0.00072 0.00103
Ba10 0.00055 0.00040 -0.00064
Ba11 -0.00457 -0.00282 0.00641
Ba12 0.00086 -0.00392 -0.00067
Pb1 -0.01092 0.02810 0.02142
Pb2 0.00443 -0.00713 0.00766

O14 moved by -0.00477 -0.01422 0.00000; energy -144137.154438
O1 -0.00188 -0.00261 -0.00035
O2 -0.00231 -0.00287 0.00014
O3 0.00121 -0.03560 -0.04163
O4 -0.00027 -0.00322 0.00040
O5 -0.00300 0.00013 0.00136
O6 -0.00281 -0.00445 0.00010
O7 -0.00115 -0.00038 -0.00177
O8 -0.00011 -0.00010 -0.00108
O9 0.00060 -0.00061 -0.00114
O10 -0.00091 -0.00039 -0.00124
O11 0.00227 -0.00110 -0.00211
O12 0.00196 -0.00182 0.00175
O13 0.00964 -0.01079 0.00384
O14 -0.07132 0.19526 0.11781
O15 -0.00927 -0.01609 -0.00895
O16 0.00394 0.00652 0.00187
O17 0.00183 -0.00322 -0.00320
O18 -0.00215 0.00596 -0.00554
O19 -0.00286 0.00036 0.00074
O20 -0.00107 0.00146 -0.00003
O21 0.00147 -0.00071 0.00121
O22 -0.00259 0.01371 0.00674
O23 -0.00300 0.00024 0.00029
O24 -0.00059 0.00050 0.00115
O25 -0.00033 -0.00025 0.00100
O26 -0.00142 -0.00702 -0.00063
O27 -0.00012 0.00052 0.00311
O28 0.00010 -0.00058 -0.00155
O29 0.00180 0.00001 0.00137
O30 0.00056 0.00339 0.00043
O31 0.02666 -0.02237 0.00422
O32 0.00370 -0.00605 -0.00226
O33 0.00194 0.00070 0.00057
O34 -0.00263 -0.00419 0.00181
O35 0.00004 0.00262 0.00429
O36 0.00086 -0.00097 -0.00024
Si1 0.03174 -0.10036 -0.05349
Si2 -0.00129 0.00189 0.00128
Si3 -0.00207 0.00224 0.00152
Ti1 -0.00162 -0.00270 -0.00316
Ti2 0.01201 0.00974 0.00279
Ge1 0.00450 0.00646 0.00027
Ge2 0.00162 -0.00229 -0.00168
Ge3 0.00008 -0.00045 -0.00219
Zr1 -0.00717 0.01000 -0.00454
Zr2 0.00431 -0.00487 -0.00126
Ba1 -0.00165 0.00034 0.00178
Ba2 -0.00098 0.00765 0.00073
Ba3 0.00215 0.00000 0.00797
Ba4 -0.00074 0.00047 0.00083
Ba5 -0.00114 0.00070 0.00102
Ba6 0.00203 -0.00669 0.00059
Ba7 0.00001 -0.00647 -0.00207
Ba8 0.00241 -0.00682 0.00059
Ba9 -0.00074 -0.00008 -0.00032
Ba10 0.00014 -0.00099 -0.00010
Ba11 0.00414 0.00199 -0.00617
Ba12 -0.00034 0.00439 0.00069
Pb1 0.00935 -0.02762 -0.02041
Pb2 -0.00556 0.00750 -0.00719

O14 moved by 0.00237 0.00695 0.01308; energy -144137.153371
O1 0.00270 0.00281 0.00128
O2 -0.00027 0.00400 0.00582
O3 -0.00011 0.05512 0.04068
O4 0.00210 0.00183 -0.00071
O5 0.00195 -0.00212 -0.00369
O6 0.00148 0.00415 -0.00300
O7 0.00186 0.00095 0.00243
O8 -0.00046 0.00092 0.00234
O9 -0.00094 0.00041 0.00198
O10 0.00167 0.00115 0.00233
O11 -0.00217 0.00322 0.00409
O12 -0.00141 0.00181 0.00007
O13 -0.00768 0.00832 -0.00885
O14 0.13983 -0.23381 -0.25105
O15 0.01123 0.01818 0.00265
O16 -0.01358 -0.00790 0.00236
O17 -0.00081 0.00335 0.00521
O18 0.00429 -0.00447 0.02235
O19 0.00110 -0.00298 0.00292
O20 -0.00043 -0.00262 0.00042
O21 -0.00221 -0.00063 -0.00091
O22 -0.03345 0.00101 0.01541
O23 0.00053 -0.00043 -0.00268
O24 -0.00001 -0.00095 -0.00258
O25 0.00057 -0.00212 0.00151
O26 -0.00048 0.00358 0.00437
O27 -0.00271 -0.00360 0.00135
O28 0.00161 0.00021 0.00331
O29 0.00154 -0.00329 -0.00166
O30 0.00094 -0.00355 0.00625
O31 -0.01421 0.01319 -0.01447
O32 -0.00159 0.00190 -0.00112
O33 -0.00265 -0.00289 -0.00103
O34 0.00322 0.00381 -0.00134
O35 0.00076 -0.00165 -0.00071
O36 0.00013 -0.00012 0.00110
Si1 -0.05643 0.10160 0.12150
Si2 0.00076 -0.00468 -0.00389
Si3 -0.00157 -0.00109 -0.00353
Ti1 0.00622 0.00892 0.00270
Ti2 -0.01086 -0.00900 -0.00107
Ge1 -0.00507 -0.00687 0.00099
Ge2 0.00178 0.00537 0.00180
Ge3 -0.00055 0.00595 -0.00335
Zr1 0.00148 -0.00261 0.00799
Zr2 -0.00202 0.00828 -0.01442
Ba1 0.00385 -0.00229 0.00069
Ba2 0.00295 -0.00910 0.00012
Ba3 -0.00210 -0.00384 -0.01236
Ba4 0.00099 -0.00076 -0.00452
Ba5 0.00230 -0.00173 -0.00008
Ba6 -0.00600 0.00279 0.00426
Ba7 0.00002 0.00928 0.00669
Ba8 -0.00819 0.00570 0.00176
Ba9 -0.00069 0.00162 -0.00075
Ba10 0.00188 0.00037 -0.00708
Ba11 -0.00239 0.00226 0.00783
Ba12 0.00151 -0.00336 -0.00031
Pb1 -0.02281 0.04037 0.05209
Pb2 0.00258 -0.00399 0.00649

O14 moved by -0.00237 -0.00695 -0.01308; energy -144137.153321
O1 -0.00232 -0.00397 -0.00072
O2 -0.00137 -0.00255 -0.00378
O3 -0.00149 -0.05619 -0.04204
O4 -0.00136 -0.00164 0.00073
O5 -0.00138 0.00121 0.00361
O6 -0.00243 -0.00305 0.00274
O7 -0.00188 -0.00061 -0.00259
O8 0.00062 -0.00083 -0.00285
O9 0.00137 -0.00131 -0.00226
O10 -0.00234 -0.00071 -0.00289
O11 0.00262 -0.00343 -0.00386
O12 0.00207 -0.00197 0.00118
O13 0.00803 -0.01034 0.00960
O14 -0.14771 0.24230 0.25584
O15 -0.01219 -0.01739 -0.00378
O16 0.01416 0.00680 -0.00147
O17 0.00290 -0.00538 -0.00571
O18 -0.00479 0.00603 -0.02237
O19 -0.00155 0.00327 -0.00361
O20 0.00042 0.00280 -0.00040
O21 0.00244 0.00009 0.00161
O22 0.03272 -0.00024 -0.01483
O23 -0.00071 0.00121 0.00299
O24 0.00070 -0.00080 0.00409
O25 0.00024 0.00145 -0.00178
O26 -0.00075 -0.00215 -0.00302
O27 0.00167 0.00314 -0.00132
O28 -0.00056 -0.00107 -0.00324
O29 0.00000 0.00182 0.00033
O30 -0.00126 0.00436 -0.00669
O31 0.01393 -0.01194 0.01411
O32 0.00266 -0.00454 -0.00090
O33 0.00259 0.00172 0.00008
O34 -0.00325 -0.00310 0.00227
O35 -0.00148 0.00431 0.00248
O36 0.00081 -0.00063 -0.00128
Si1 0.06900 -0.11265 -0.12884
Si2 -0.00140 0.00394 0.00362
Si3 -0.00233 0.00316 0.00369
Ti1 -0.00821 -0.00606 -0.00504
Ti2 0.01388 0.00766 0.00072
Ge1 0.00483 0.00660 -0.00120
Ge2 -0.00203 -0.00548 -0.00258
Ge3 0.00110 -0.00498 0.00361
Zr1 -0.00547 0.00786 -0.00654
Zr2 0.00681 -0.01251 0.01189
Ba1 -0.00399 0.00332 0.00023
Ba2 -0.00209 0.00813 -0.00073
Ba3 0.00337 0.00309 0.01263
Ba4 -0.00174 0.00088 0.00458
Ba5 -0.00200 0.00207 0.00033
Ba6 0.00612 -0.00379 -0.00377
Ba7 0.00124 -0.00966 -0.00667
Ba8 0.00689 -0.00512 -0.00252
Ba9 -0.00054 -0.00098 0.00148
Ba10 -0.00119 -0.00097 0.00640
Ba11 0.00204 -0.00272 -0.00783
Ba12 -0.00100 0.00381 0.00035
Pb1 0.01924 -0.03657 -0.04823
Pb2 -0.00366 0.00431 -0.00590

O15 moved by 0.01500 0.00000 0.00000; energy -144137.154209
O1 -0.00096 0.00003 -0.00072
O2 -0.00177 0.00046 -0.00191
O3 -0.00151 0.00408 0.00168
O4 -0.00304 -0.00309 0.00125
O5 -0.00056 -0.00181 0.00028
O6 -0.00471 0.01012 -0.00905
O7 0.03187 -0.01001 0.02379
O8 0.00303 -0.00214 0.00122
O9 0.00596 -0.00206 -0.00335
O10 -0.00201 -0.00140 0.00031
O11 0.00141 -0.00177 0.00308
O12 0.00387 -0.00282 0.00427
O13 0.02887 -0.00986 0.02374
O14 -0.00971 0.01322 0.00906
O15 -0.19298 -0.08610 -0.01157
O16 0.00313 0.00216 0.00025
O17 0.01601 -0.00973 -0.01516
O18 -0.00962 0.01507 -0.01423
O19 -0.00251 0.00279 -0.00535
O20 0.00198 -0.00042 -0.00110
O21 0.01098 0.00181 -0.00013
O22 -0.00326 0.00036 0.00141
O23 0.01799 -0.00776 -0.01941
O24 0.00360 -0.00321 0.00159
O25 -0.00192 0.00082 -0.00038
O26 -0.01501 0.02593 0.01851
O27 -0.00029 0.00247 0.00073
O28 0.00030 -0.00352 -0.00188
O29 -0.00021 0.00034 0.00283
O30 -0.00191 0.00143 0.00302
O31 -0.00215 0.00373 -0.00264
O32 0.00726 -0.00623 -0.00530
O33 0.00225 -0.00356 -0.00072
O34 0.02913 0.01958 -0.00527
O35 -0.00129 0.00591 0.00443
O36 0.00605 -0.00418 0.00188
Si1 0.01120 -0.00724 -0.00414
Si2 -0.00349 0.00443 -0.00460
Si3 -0.01086 0.01371 0.00683
Ti1 -0.00588 0.00187 -0.00122
Ti2 0.03812 0.00386 0.00493
Ge1 0.00659 0.00027 0.00501
Ge2 -0.00613 0.00024 0.00894
Ge3 0.00468 -0.00525 -0.00556
Zr1 -0.01326 0.01756 -0.01359
Zr2 0.00857 -0.01120 0.00587
Ba1 -0.00150 0.00150 0.00088
Ba2 -0.00081 -0.00176 0.00364
Ba3 0.00898 0.00248 -0.00190
Ba4 -0.00270 -0.00187 0.00179
Ba5 -0.01351 0.00256 0.00273
Ba6 0.00199 0.01314 0.00041
Ba7 0.01207 0.00090 0.00038
Ba8 -0.00234 -0.00280 -0.00261
Ba9 -0.00212 0.00109 -0.00010
Ba10 -0.00329 -0.00212 -0.00639
Ba11 0.00059 -0.00940 0.00125
Ba12 0.01402 0.00388 0.00158
Pb1 0.05261 0.02846 -0.00777
Pb2 -0.01181 -0.00493 -0.00152

O15 moved by -0.01500 0.00000 0.00000; energy -144137.154234
O1 0.00137 -0.00122 0.00128
O2 0.00014 0.00100 0.00390
O3 -0.00006 -0.00369 -0.00216
O4 0.00386 0.00326 -0.00121
O5 0.00110 0.00091 -0.00034
O6 0.00364 -0.00913 0.00880
O7 -0.03124 0.00997 -0.02324
O8 -0.00286 0.00218 -0.00174
O9 -0.00553 0.00114 0.00308
O10 0.00126 0.00182 -0.00088
O11 -0.00098 0.00151 -0.00283
O12 -0.00320 0.00266 -0.00303
O13 -0.02884 0.00775 -0.02319
O14 0.00823 -0.01122 -0.00806
O15 0.19083 0.08673 0.00800
O16 -0.00205 -0.00291 0.00060
O17 -0.01417 0.00788 0.01506
O18 0.00909 -0.01323 0.01355
O19 0.00198 -0.00243 0.00458
O20 -0.00198 0.00062 0.00112
O21 -0.01073 -0.00232 0.00081
O22 0.00236 0.00036 -0.00115
O23 -0.01794 0.00840 0.01945
O24 -0.00290 0.00143 -0.00003
O25 0.00272 -0.00145 0.00011
O26 0.01315 -0.02439 -0.01688
O27 -0.00070 -0.00288 -0.00066
O28 0.00078 0.00268 0.00196
O29 0.00179 -0.00181 -0.00419
O30 0.00160 -0.00060 -0.00339
O31 0.00219 -0.00298 0.00224
O32 -0.00610 0.00352 0.00321
O33 -0.00227 0.00243 -0.00021
O34 -0.02875 -0.01865 0.00614
O35 0.00052 -0.00312 -0.00253
O36 -0.00507 0.00344 -0.00204
Si1 -0.00783 0.00585 0.00428
Si2 0.00286 -0.00508 0.00430
Si3 0.00696 -0.01163 -0.00668
Ti1 0.00379 0.00092 -0.00115
Ti2 -0.02977 -0.00145 -0.00457
Ge1 -0.00689 -0.00049 -0.00523
Ge2 0.00592 -0.00042 -0.00970
Ge3 -0.00417 0.00617 0.00575
Zr1 0.00919 -0.01230 0.01509
Zr2 -0.00360 0.00667 -0.00823
Ba1 0.00129 -0.00045 0.00006
Ba2 0.00175 0.00079 -0.00417
Ba3 -0.00765 -0.00313 0.00232
Ba4 0.00189 0.00202 -0.00170
Ba5 0.01372 -0.00215 -0.00245
Ba6 -0.00174 -0.01433 -0.00004
Ba7 -0.01079 -0.00137 -0.00054
Ba8 0.00123 0.00342 0.00201
Ba9 0.00089 -0.00047 0.00082
Ba10 0.00397 0.00146 0.00567
Ba11 -0.00087 0.00892 -0.00128
Ba12 -0.01387 -0.00289 -0.00144
Pb1 -0.05813 -0.03296 0.00880
Pb2 0.01057 0.00526 0.00192

O15 moved by 0.00477 0.01422 0.00000; energy -144137.154262
O1 -0.00057 0.00054 -0.00133
O2 -0.00020 -0.00098 -0.00521
O3 -0.00024 0.00701 0.00350
O4 -0.00384 -0.00291 -0.00272
O5 -0.00074 0.00398 0.00042
O6 0.00123 0.01717 -0.01522
O7 0.01412 -0.02265 0.01622
O8 0.00092 -0.00173 0.00015
O9 0.00345 -0.00208 -0.00177
O10 -0.00329 -0.00099 -0.00159
O11 0.00080 -0.00158 0.00239
O12 0.00234 -0.00208 0.00240
O13 0.01896 -0.01476 0.01763
O14 -0.00493 0.02153 0.01367
O15 -0.14291 -0.14833 -0.01433
O16 0.00381 0.00264 0.00031
O17 0.00966 -0.01277 -0.00980
O18 -0.00497 0.02271 -0.02245
O19 -0.00297 0.00300 -0.00454
O20 0.00072 0.00041 -0.00010
O21 0.00463 -0.00016 0.00049
O22 -0.00378 0.00159 0.00346
O23 0.00431 -0.00745 -0.00792
O24 -0.00022 -0.00063 0.00086
O25 -0.00063 0.00352 0.00212
O26 0.00215 0.03406 0.02345
O27 0.00237 0.00401 0.00163
O28 -0.00017 -0.00288 0.00042
O29 0.00035 -0.00023 0.00236
O30 -0.00103 0.00124 0.00418
O31 -0.00294 0.00686 -0.00271
O32 0.00391 -0.00525 -0.00638
O33 -0.00211 0.00274 -0.00050
O34 0.02854 0.01867 -0.00524
O35 -0.00181 0.00795 0.00496
O36 0.00270 -0.00342 0.00279
Si1 0.01409 -0.01287 -0.00815
Si2 -0.00110 0.00404 -0.00221
Si3 -0.00730 0.01109 0.00311
Ti1 -0.00250 -0.00415 -0.00149
Ti2 0.01375 0.03528 0.00358
Ge1 0.00542 -0.00158 0.01092
Ge2 -0.00155 -0.00105 0.00397
Ge3 0.00195 -0.00596 -0.00832
Zr1 -0.00661 0.01664 -0.00736
Zr2 0.00834 -0.01493 0.01066
Ba1 0.00008 -0.00023 0.00090
Ba2 -0.00135 -0.00128 0.00442
Ba3 0.00572 0.00615 -0.00223
Ba4 -0.00322 -0.00090 0.00250
Ba5 -0.00821 0.00375 0.00259
Ba6 0.01119 0.00175 0.00183
Ba7 0.00616 0.00762 0.00045
Ba8 -0.00342 -0.00243 -0.00332
Ba9 -0.00023 -0.00040 -0.00113
Ba10 -0.00302 -0.00154 -0.00692
Ba11 -0.00277 -0.01378 0.00122
Ba12 0.01027 0.00455 0.00297
Pb1 0.04430 0.04995 -0.00811
Pb2 -0.00761 -0.00849 -0.00150

O15 moved by -0.00477 -0.01422 0.00000; energy -144137.154259
O1 0.00095 -0.00171 0.00188
O2 -0.00144 0.00245 0.00721
O3 -0.00132 -0.00670 -0.00405
O4 0.00459 0.00305 0.00277
O5 0.00124 -0.00488 -0.00046
O6 -0.00218 -0.01589 0.01476
O7 -0.01436 0.02240 -0.01622
O8 -0.00074 0.00180 -0.00067
O9 -0.00299 0.00115 0.00145
O10 0.00260 0.00143 0.00103
O11 -0.00035 0.00134 -0.00218
O12 -0.00166 0.00190 -0.00114
O13 -0.01852 0.01281 -0.01681
O14 0.00335 -0.02001 -0.01298
O15 0.14306 0.14954 0.01053
O16 -0.00275 -0.00334 0.00053
O17 -0.00759 0.01097 0.00949
O18 0.00444 -0.02123 0.02219
O19 0.00251 -0.00270 0.00388
O20 -0.00072 -0.00020 0.00014
O21 -0.00443 -0.00040 0.00025
O22 0.00296 -0.00086 -0.00325
O23 -0.00471 0.00827 0.00840
O24 0.00092 -0.00111 0.00067
O25 0.00141 -0.00416 -0.00239
O26 -0.00342 -0.03205 -0.02147
O27 -0.00340 -0.00444 -0.00154
O28 0.00123 0.00201 -0.00036
O29 0.00120 -0.00123 -0.00367
O30 0.00071 -0.00041 -0.00455
O31 0.00303 -0.00617 0.00233
O32 -0.00274 0.00251 0.00429
O33 0.00212 -0.00389 -0.00044
O34 -0.02828 -0.01780 0.00613
O35 0.00108 -0.00522 -0.00308
O36 -0.00172 0.00264 -0.00295
Si1 -0.01089 0.01162 0.00841
Si2 0.00044 -0.00474 0.00193
Si3 0.00337 -0.00893 -0.00291
Ti1 0.00044 0.00692 -0.00088
Ti2 -0.00572 -0.03333 -0.00331
Ge1 -0.00561 0.00136 -0.01109
Ge2 0.00131 0.00085 -0.00485
Ge3 -0.00135 0.00687 0.00847
Zr1 0.00255 -0.01126 0.00875
Zr2 -0.00350 0.01056 -0.01318
Ba1 -0.00030 0.00128 0.00006
Ba2 0.00224 0.00036 -0.00496
Ba3 -0.00439 -0.00684 0.00268
Ba4 0.00246 0.00100 -0.00242
Ba5 0.00847 -0.00337 -0.00232
Ba6 -0.01113 -0.00314 -0.00148
Ba7 -0.00491 -0.00813 -0.00062
Ba8 0.00238 0.00302 0.00274
Ba9 -0.00101 0.00104 0.00183
Ba10 0.00367 0.00095 0.00625
Ba11 0.00251 0.01331 -0.00126
Ba12 -0.00997 -0.00352 -0.00281
Pb1 -0.05150 -0.05465 0.00933
Pb2 0.00635 0.00891 0.00191

O15 moved by 0.00237 0.00695 0.01308; energy -144137.154761
O1 -0.00041 -0.00095 0.00095
O2 -0.00171 -0.00136 0.00100
O3 0.00005 0.00463 0.00463
O4 0.00012 -0.00428 -0.00030
O5 0.00016 0.00175 -0.00045
O6 -0.00215 0.00130 -0.00645
O7 0.02498 -0.00873 0.01060
O8 0.00095 -0.00158 0.00010
O9 0.00056 -0.00097 0.00100
O10 -0.00133 -0.00139 0.00013
O11 0.00122 -0.00137 0.00265
O12 0.00216 -0.00219 0.00294
O13 0.01845 -0.00702 0.00832
O14 -0.00078 0.01805 0.00609
O15 -0.08047 -0.08205 -0.07874
O16 0.00185 0.00097 -0.00007
O17 -0.00273 -0.00579 -0.00189
O18 -0.00374 0.00175 -0.00626
O19 -0.00342 -0.00010 0.00156
O20 -0.00004 0.00111 0.00095
O21 0.00153 -0.00081 0.00127
O22 -0.00312 0.00440 0.00248
O23 -0.00822 -0.00134 -0.00144
O24 -0.00009 -0.00018 -0.00011
O25 -0.00030 0.00211 0.00170
O26 0.00808 0.03262 0.01487
O27 0.00012 0.00071 0.00529
O28 -0.00011 -0.00004 0.00184
O29 0.00204 -0.00025 0.00268
O30 0.00092 0.00452 0.00588
O31 -0.00207 0.00501 -0.00266
O32 0.00334 -0.00473 -0.00567
O33 -0.00085 0.00108 -0.00058
O34 0.01925 0.01298 -0.00381
O35 -0.00098 0.00476 0.00376
O36 0.00106 -0.00068 0.00109
Si1 0.00849 -0.01098 -0.00485
Si2 -0.00190 0.00345 -0.00276
Si3 -0.00225 0.00170 -0.00164
Ti1 -0.00190 -0.00140 -0.00082
Ti2 0.00847 0.01612 0.02755
Ge1 0.00243 0.00280 0.00207
Ge2 0.00138 -0.00226 -0.00117
Ge3 0.00066 -0.00484 -0.00868
Zr1 -0.00832 0.01306 -0.00494
Zr2 0.00548 -0.00300 -0.00362
Ba1 0.00005 -0.00005 0.00013
Ba2 0.00071 0.00033 0.00169
Ba3 0.00294 0.00195 -0.01317
Ba4 -0.00120 0.00130 -0.00053
Ba5 -0.00499 0.00269 0.00428
Ba6 0.00449 0.00238 0.00675
Ba7 0.00333 0.00385 0.01212
Ba8 -0.00284 -0.00236 -0.00278
Ba9 -0.00050 -0.00037 -0.00156
Ba10 -0.00192 -0.00283 -0.00693
Ba11 -0.00122 -0.00814 0.00259
Ba12 0.00600 0.00167 0.00837
Pb1 0.01347 0.01846 0.01389
Pb2 -0.00517 -0.00545 0.00065

O15 moved by -0.00237 -0.00695 -0.01308; energy -144137.154777
O1 0.00081 -0.00023 -0.00039
O2 0.00009 0.00286 0.00098
O3 -0.00161 -0.00432 -0.00512
O4 0.00060 0.00450 0.00036
O5 0.00037 -0.00266 0.00041
O6 0.00116 -0.00033 0.00627
O7 -0.02476 0.00888 -0.01071
O8 -0.00079 0.00166 -0.00063
O9 -0.00010 0.00006 -0.00132
O10 0.00061 0.00183 -0.00071
O11 -0.00077 0.00111 -0.00245
O12 -0.00148 0.00202 -0.00168
O13 -0.01810 0.00489 -0.00731
O14 -0.00087 -0.01643 -0.00513
O15 0.07709 0.08094 0.07887
O16 -0.00095 -0.00181 0.00095
O17 0.00476 0.00383 0.00148
O18 0.00309 0.00013 0.00551
O19 0.00303 0.00046 -0.00232
O20 0.00005 -0.00091 -0.00091
O21 -0.00131 0.00027 -0.00054
O22 0.00230 -0.00378 -0.00224
O23 0.00800 0.00221 0.00194
O24 0.00077 -0.00156 0.00166
O25 0.00108 -0.00277 -0.00201
O26 -0.00908 -0.03065 -0.01331
O27 -0.00110 -0.00108 -0.00535
O28 0.00115 -0.00084 -0.00180
O29 -0.00055 -0.00119 -0.00401
O30 -0.00128 -0.00375 -0.00634
O31 0.00218 -0.00435 0.00233
O32 -0.00222 0.00202 0.00363
O33 0.00084 -0.00221 -0.00036
O34 -0.01927 -0.01230 0.00479
O35 0.00025 -0.00202 -0.00193
O36 -0.00010 -0.00008 -0.00129
Si1 -0.00526 0.00976 0.00504
Si2 0.00126 -0.00414 0.00252
Si3 -0.00168 0.00043 0.00185
Ti1 -0.00014 0.00419 -0.00155
Ti2 -0.00315 -0.01600 -0.02803
Ge1 -0.00272 -0.00308 -0.00232
Ge2 -0.00168 0.00210 0.00029
Ge3 -0.00003 0.00578 0.00898
Zr1 0.00433 -0.00777 0.00630
Zr2 -0.00065 -0.00154 0.00135
Ba1 -0.00027 0.00110 0.00082
Ba2 0.00019 -0.00126 -0.00228
Ba3 -0.00162 -0.00259 0.01352
Ba4 0.00042 -0.00120 0.00064
Ba5 0.00526 -0.00233 -0.00402
Ba6 -0.00443 -0.00362 -0.00649
Ba7 -0.00208 -0.00452 -0.01387
Ba8 0.00181 0.00296 0.00218
Ba9 -0.00073 0.00101 0.00230
Ba10 0.00257 0.00225 0.00631
Ba11 0.00094 0.00772 -0.00263
Ba12 -0.00565 -0.00090 -0.00831
Pb1 -0.01460 -0.01865 -0.01375
Pb2 0.00400 0.00590 -0.00023

O16 moved by 0.01500 0.00000 0.00000; energy -144137.154312
O1 -0.00160 0.00034 0.00335
O2 -0.00181 0.00174 0.00444
O3 -0.00085 -0.00281 -0.00200
O4 0.00058 0.00276 0.00055
O5 -0.01449 0.02342 0.01804
O6 -0.00271 0.00166 -0.00032
O7 0.00309 -0.00166 0.00033
O8 0.01467 -0.00510 -0.01645
O9 -0.00260 -0.00027 0.00110
O10 0.00869 0.00161 -0.00069
O11 0.00237 -0.00093 -0.00127
O12 -0.00147 0.00205 -0.00398
O13 -0.00894 0.01369 -0.01406
O14 0.01351 -0.00760 -0.01354
O15 0.00181 0.00264 -0.00081
O16 -0.18020 -0.08379 -0.01149
O17 -0.00800 0.01196 0.00879
O18 0.02771 -0.00793 0.02164
O19 0.00339 -0.00288 0.00357
O20 0.00113 -0.00144 0.00304
O21 -0.00209 -0.00225 0.00119
O22 0.00528 -0.00104 -0.00273
O23 0.00299 -0.00187 0.00163
O24 0.03218 -0.01179 0.02373
O25 -0.00409 0.00982 -0.00945
O26 -0.00160 -0.00067 0.00106
O27 -0.00423 -0.00351 0.00130
O28 -0.00016 0.00371 0.00194
O29 -0.00016 -0.00107 -0.00373
O30 -0.00129 0.00098 -0.00118
O31 0.00552 -0.00345 0.00187
O32 -0.00039 0.00327 0.00259
O33 0.02969 0.01945 -0.00704
O34 0.00236 -0.00281 0.00035
O35 0.00645 -0.00354 -0.00343
O36 -0.00190 0.00299 -0.00259
Si1 -0.00742 0.01148 0.00639
Si2 -0.00661 -0.00079 0.00909
Si3 0.00787 -0.00591 -0.00434
Ti1 0.03078 -0.00023 0.00342
Ti2 -0.00329 -0.00023 0.00004
Ge1 0.00404 -0.00570 -0.00534
Ge2 -0.00451 0.00588 -0.00686
Ge3 0.00723 0.00074 0.00548
Zr1 0.00476 -0.00593 0.00783
Zr2 -0.00775 0.01315 -0.01514
Ba1 -0.00348 -0.00129 -0.00540
Ba2 -0.00098 0.00038 -0.00095
Ba3 -0.00115 -0.00351 -0.00214
Ba4 0.01094 0.00131 0.00086
Ba5 0.00224 0.01388 0.00094
Ba6 -0.01403 0.00179 0.00314
Ba7 -0.00165 -0.00216 0.00178
Ba8 0.00745 0.00321 -0.00191
Ba9 -0.00187 -0.00094 0.00435
Ba10 -0.00110 0.00062 0.00020
Ba11 0.01241 0.00448 0.00137
Ba12 0.00118 -0.00887 0.00117
Pb1 0.05398 0.02806 -0.00809
Pb2 -0.01191 -0.00510 -0.00167

O16 moved by -0.01500 0.00000 0.00000; energy -144137.154296
O1 0.00197 -0.00154 -0.00287
O2 0.00014 -0.00025 -0.00244
O3 -0.00072 0.00314 0.00149
O4 0.00013 -0.00258 -0.00059
O5 0.01566 -0.02450 -0.01838
O6 0.00175 -0.00060 0.00005
O7 -0.00313 0.00203 -0.00051
O8 -0.01467 0.00528 0.01615
O9 0.00306 -0.00071 -0.00141
O10 -0.00938 -0.00117 0.00014
O11 -0.00193 0.00069 0.00148
O12 0.00222 -0.00223 0.00526
O13 0.00933 -0.01597 0.01508
O14 -0.01494 0.00948 0.01434
O15 -0.00337 -0.00255 -0.00034
O16 0.18168 0.08263 0.01486
O17 0.00990 -0.01390 -0.00909
O18 -0.02790 0.00959 -0.02186
O19 -0.00384 0.00321 -0.00430
O20 -0.00111 0.00164 -0.00307
O21 0.00239 0.00176 -0.00049
O22 -0.00613 0.00172 0.00294
O23 -0.00317 0.00271 -0.00130
O24 -0.03215 0.01042 -0.02289
O25 0.00502 -0.01037 0.00915
O26 0.00034 0.00200 0.00028
O27 0.00312 0.00310 -0.00130
O28 0.00124 -0.00460 -0.00189
O29 0.00170 -0.00037 0.00238
O30 0.00095 -0.00016 0.00073
O31 -0.00547 0.00412 -0.00225
O32 0.00153 -0.00605 -0.00469
O33 -0.03018 -0.02089 0.00620
O34 -0.00245 0.00343 0.00061
O35 -0.00723 0.00625 0.00532
O36 0.00288 -0.00381 0.00245
Si1 0.01068 -0.01277 -0.00619
Si2 0.00591 0.00009 -0.00937
Si3 -0.01188 0.00808 0.00454
Ti1 -0.03791 -0.00053 -0.00656
Ti2 0.00652 -0.00100 -0.00036
Ge1 -0.00426 0.00547 0.00524
Ge2 0.00424 -0.00613 0.00615
Ge3 -0.00663 0.00017 -0.00516
Zr1 -0.00889 0.01132 -0.00644
Zr2 0.01267 -0.01752 0.01265
Ba1 0.00327 0.00240 0.00645
Ba2 0.00187 -0.00132 0.00038
Ba3 0.00246 0.00279 0.00245
Ba4 -0.01172 -0.00117 -0.00068
Ba5 -0.00226 -0.01341 -0.00078
Ba6 0.01407 -0.00294 -0.00290
Ba7 0.00297 0.00169 -0.00180
Ba8 -0.00856 -0.00266 0.00120
Ba9 0.00059 0.00159 -0.00367
Ba10 0.00180 -0.00121 -0.00081
Ba11 -0.01235 -0.00532 -0.00153
Ba12 -0.00070 0.00944 -0.00116
Pb1 -0.04998 -0.02369 0.00692
Pb2 0.01082 0.00567 0.00213

O16 moved by 0.00477 0.01422 0.00000; energy -144137.154298
O1 -0.00071 0.00021 0.00447
O2 -0.00122 0.00113 0.00378
O3 -0.00130 -0.00206 0.00013
O4 0.00308 0.00419 0.00149
O5 0.00221 0.03084 0.02266
O6 -0.00145 0.00425 0.00201
O7 -0.00088 0.00066 -0.00022
O8 0.00412 -0.00591 -0.00736
O9 -0.00311 0.00090 0.00341
O10 0.00331 0.00011 -0.00024
O11 0.00099 0.00003 -0.00010
O12 -0.00220 0.00228 -0.00330
O13 -0.00375 0.02108 -0.02242
O14 0.00717 -0.00996 -0.00820
O15 0.00246 0.00304 -0.00074
O16 -0.13652 -0.14575 -0.01288
O17 -0.00256 0.02060 0.01359
O18 0.01766 -0.01227 0.01549
O19 0.00180 -0.00188 0.00145
O20 0.00057 -0.00122 0.00236
O21 -0.00333 -0.00184 -0.00090
O22 0.00267 -0.00114 -0.00122
O23 0.00085 -0.00141 0.00060
O24 0.01540 -0.02359 0.01644
O25 0.00172 0.01692 -0.01561
O26 -0.00169 0.00528 0.00122
O27 -0.00488 -0.00316 -0.00277
O28 0.00127 0.00678 0.00385
O29 0.00141 -0.00252 -0.00701
O30 -0.00092 0.00147 -0.00176
O31 0.00231 -0.00251 0.00259
O32 -0.00084 0.00522 0.00296
O33 0.02905 0.01849 -0.00704
O34 -0.00213 0.00365 0.00035
O35 0.00312 -0.00235 -0.00421
O36 -0.00252 0.00624 -0.00252
Si1 -0.00371 0.00862 0.00279
Si2 -0.00190 -0.00142 0.00414
Si3 0.01042 -0.01165 -0.00859
Ti1 0.00700 0.03259 0.00385
Ti2 0.00024 -0.00614 -0.00028
Ge1 0.00126 -0.00628 -0.00780
Ge2 -0.00172 0.00535 -0.00393
Ge3 0.00599 -0.00128 0.01121
Zr1 0.00460 -0.00958 0.01276
Zr2 -0.00145 0.01147 -0.00867
Ba1 -0.00324 -0.00077 -0.00609
Ba2 0.00084 -0.00116 -0.00169
Ba3 -0.00225 -0.00300 -0.00286
Ba4 0.00510 0.00801 0.00112
Ba5 0.01075 0.00386 0.00162
Ba6 -0.00853 0.00309 0.00282
Ba7 -0.00224 -0.00108 0.00255
Ba8 0.00421 0.00669 -0.00275
Ba9 -0.00237 -0.00062 0.00510
Ba10 0.00058 -0.00110 -0.00008
Ba11 0.01044 0.00227 0.00263
Ba12 -0.00211 -0.01311 0.00113
Pb1 0.04487 0.04832 -0.00775
Pb2 -0.00796 -0.00886 -0.00161

O16 moved by -0.00477 -0.01422 0.00000; energy -144137.154310
O1 0.00110 -0.00141 -0.00399
O2 -0.00043 0.00035 -0.00182
O3 -0.00026 0.00242 -0.00061
O4 -0.00233 -0.00400 -0.00155
O5 -0.00163 -0.03240 -0.02336
O6 0.00052 -0.00319 -0.00227
O7 0.00083 -0.00032 0.00005
O8 -0.00376 0.00600 0.00673
O9 0.00351 -0.00187 -0.00368
O10 -0.00399 0.00035 -0.00035
O11 -0.00054 -0.00030 0.00027
O12 0.00288 -0.00241 0.00447
O13 0.00418 -0.02302 0.02305
O14 -0.00879 0.01181 0.00921
O15 -0.00398 -0.00299 -0.00041
O16 0.13638 0.14433 0.01635
O17 0.00459 -0.02208 -0.01359
O18 -0.01825 0.01381 -0.01599
O19 -0.00226 0.00223 -0.00220
O20 -0.00056 0.00141 -0.00234
O21 0.00356 0.00131 0.00160
O22 -0.00355 0.00182 0.00147
O23 -0.00103 0.00221 -0.00027
O24 -0.01452 0.02243 -0.01505
O25 -0.00092 -0.01779 0.01555
O26 0.00048 -0.00394 0.00011
O27 0.00385 0.00278 0.00276
O28 -0.00020 -0.00761 -0.00373
O29 0.00013 0.00107 0.00566
O30 0.00059 -0.00067 0.00133
O31 -0.00227 0.00322 -0.00297
O32 0.00193 -0.00795 -0.00504
O33 -0.02944 -0.01990 0.00620
O34 0.00202 -0.00302 0.00060
O35 -0.00392 0.00510 0.00610
O36 0.00345 -0.00700 0.00236
Si1 0.00701 -0.01000 -0.00265
Si2 0.00122 0.00075 -0.00429
Si3 -0.01426 0.01368 0.00868
Ti1 -0.01386 -0.03299 -0.00697
Ti2 0.00296 0.00493 -0.00004
Ge1 -0.00157 0.00607 0.00773
Ge2 0.00148 -0.00552 0.00318
Ge3 -0.00553 0.00220 -0.01095
Zr1 -0.00860 0.01484 -0.01123
Zr2 0.00636 -0.01597 0.00630
Ba1 0.00307 0.00182 0.00710
Ba2 0.00005 0.00021 0.00114
Ba3 0.00351 0.00232 0.00315
Ba4 -0.00585 -0.00783 -0.00089
Ba5 -0.01059 -0.00318 -0.00145
Ba6 0.00852 -0.00421 -0.00257
Ba7 0.00351 0.00065 -0.00256
Ba8 -0.00532 -0.00611 0.00202
Ba9 0.00114 0.00122 -0.00441
Ba10 0.00013 0.00050 -0.00054
Ba11 -0.01057 -0.00314 -0.00281
Ba12 0.00258 0.01368 -0.00111
Pb1 -0.03969 -0.04406 0.00647
Pb2 0.00690 0.00934 0.00206

O16 moved by 0.00237 0.00695 0.01308; energy -144137.154751
O1 0.00134 0.00349 0.00622
O2 0.00053 0.00107 0.00407
O3 -0.00127 0.00057 0.00151
O4 0.00097 0.00075 0.00586
O5 0.00871 0.03008 0.01465
O6 -0.00105 0.00293 0.00174
O7 -0.00049 0.00080 -0.00091
O8 -0.00696 -0.00144 -0.00200
O9 -0.00250 0.00416 0.00227
O10 0.00059 -0.00037 0.00050
O11 0.00005 0.00103 0.00112
O12 -0.00286 -0.00058 0.00258
O13 -0.00304 -0.00055 -0.00532
O14 -0.00390 -0.00331 -0.00110
O15 0.00075 0.00152 -0.00113
O16 -0.07700 -0.08033 -0.08273
O17 0.00161 0.01678 0.00558
O18 0.01682 -0.00487 0.00641
O19 0.00159 -0.00203 0.00201
O20 0.00097 -0.00096 0.00271
O21 -0.00103 -0.00210 0.00086
O22 -0.00001 -0.00018 0.00127
O23 0.00086 -0.00131 0.00045
O24 0.02518 -0.01083 0.01131
O25 -0.00135 0.00063 -0.00677
O26 -0.00070 0.00291 0.00022
O27 -0.00051 -0.00462 -0.00041
O28 0.00144 0.00420 0.00481
O29 -0.00014 -0.00294 -0.00061
O30 -0.00074 0.00000 0.00044
O31 0.00073 0.00004 0.00101
O32 -0.00006 0.00204 0.00179
O33 0.02022 0.01291 -0.00543
O34 -0.00097 0.00204 0.00034
O35 0.00256 -0.00186 -0.00365
O36 -0.00175 0.00450 -0.00265
Si1 0.00116 -0.00005 -0.00155
Si2 0.00147 -0.00228 -0.00110
Si3 0.00480 -0.00973 -0.00501
Ti1 0.00331 0.01718 0.02795
Ti2 0.00070 -0.00325 0.00030
Ge1 -0.00019 -0.00529 -0.00852
Ge2 -0.00234 0.00459 -0.00423
Ge3 0.00281 0.00333 0.00243
Zr1 0.00149 0.00229 -0.00192
Zr2 -0.00363 0.00789 -0.00622
Ba1 -0.00204 -0.00212 -0.00631
Ba2 0.00055 -0.00113 -0.00216
Ba3 -0.00174 -0.00288 -0.00226
Ba4 0.00225 0.00471 0.01665
Ba5 0.00478 0.00335 0.00711
Ba6 -0.00523 0.00197 0.00447
Ba7 -0.00020 0.00105 -0.00059
Ba8 0.00175 0.00248 -0.01338
Ba9 -0.00026 0.00106 0.00241
Ba10 0.00060 -0.00097 -0.00072
Ba11 0.00590 0.00016 0.00809
Ba12 -0.00064 -0.00761 0.00256
Pb1 0.01159 0.01693 0.01446
Pb2 -0.00547 -0.00585 0.00050

O16 moved by -0.00237 -0.00695 -0.01308; energy -144137.154745
O1 -0.00092 -0.00464 -0.00565
O2 -0.00211 0.00039 -0.00209
O3 -0.00027 -0.00020 -0.00197
O4 -0.00026 -0.00062 -0.00574
O5 -0.00842 -0.03163 -0.01495
O6 0.00011 -0.00185 -0.00197
O7 0.00045 -0.00045 0.00072
O8 0.00716 0.00147 0.00135
O9 0.00290 -0.00502 -0.00257
O10 -0.00128 0.00081 -0.00108
O11 0.00039 -0.00129 -0.00094
O12 0.00348 0.00039 -0.00131
O13 0.00356 -0.00180 0.00644
O14 0.00229 0.00529 0.00220
O15 -0.00212 -0.00133 -0.00006
O16 0.08005 0.08088 0.08221
O17 0.00049 -0.01838 -0.00587
O18 -0.01734 0.00656 -0.00709
O19 -0.00205 0.00237 -0.00276
O20 -0.00097 0.00117 -0.00269
O21 0.00130 0.00158 -0.00013
O22 -0.00088 0.00085 -0.00101
O23 -0.00103 0.00211 -0.00011
O24 -0.02474 0.00929 -0.00982
O25 0.00219 -0.00117 0.00642
O26 -0.00052 -0.00156 0.00111
O27 -0.00050 0.00417 0.00040
O28 -0.00037 -0.00502 -0.00475
O29 0.00166 0.00146 -0.00072
O30 0.00041 0.00081 -0.00090
O31 -0.00066 0.00064 -0.00135
O32 0.00116 -0.00477 -0.00383
O33 -0.02032 -0.01411 0.00447
O34 0.00088 -0.00141 0.00062
O35 -0.00331 0.00457 0.00548
O36 0.00267 -0.00522 0.00244
Si1 0.00213 -0.00129 0.00168
Si2 -0.00209 0.00158 0.00094
Si3 -0.00868 0.01173 0.00516
Ti1 -0.00753 -0.01584 -0.03023
Ti2 0.00249 0.00203 -0.00063
Ge1 -0.00016 0.00505 0.00831
Ge2 0.00207 -0.00478 0.00345
Ge3 -0.00223 -0.00236 -0.00208
Zr1 -0.00549 0.00314 0.00320
Zr2 0.00848 -0.01232 0.00389
Ba1 0.00188 0.00315 0.00725
Ba2 0.00034 0.00018 0.00158
Ba3 0.00298 0.00217 0.00256
Ba4 -0.00301 -0.00436 -0.01473
Ba5 -0.00458 -0.00285 -0.00684
Ba6 0.00521 -0.00307 -0.00421
Ba7 0.00149 -0.00147 0.00055
Ba8 -0.00286 -0.00194 0.01274
Ba9 -0.00098 -0.00044 -0.00167
Ba10 0.00011 0.00037 0.00011
Ba11 -0.00606 -0.00081 -0.00819
Ba12 0.00112 0.00813 -0.00254
Pb1 -0.01204 -0.01665 -0.01474
Pb2 0.00433 0.00628 -0.00007

O17 moved by 0.01500 0.00000 0.00000; energy -144137.154449
O1 -0.00314 0.00007 0.00012
O2 -0.00174 0.00022 0.00244
O3 0.00008 0.00020 0.00263
O4 -0.00078 0.00071 -0.00131
O5 -0.00072 0.00172 -0.00016
O6 -0.00028 0.00181 -0.00100
O7 0.00596 -0.00096 0.00064
O8 0.00252 0.00229 -0.00042
O9 0.03297 -0.01021 -0.04100
O10 0.00310 0.00020 0.00030
O11 0.00588 0.00035 0.00004
O12 0.00086 0.00110 -0.00076
O13 -0.00605 0.00318 -0.00414
O14 0.00017 -0.00016 -0.00111
O15 0.01461 0.00423 -0.00989
O16 -0.00855 -0.00120 0.00313
O17 -0.16218 0.12756 0.12917
O18 0.00762 -0.01376 0.00367
O19 0.00185 -0.00213 0.00129
O20 0.00038 -0.00254 -0.00192
O21 -0.00053 -0.00091 0.00068
O22 0.00147 -0.00013 -0.00099
O23 0.00374 -0.00034 -0.00012
O24 -0.00003 0.00141 0.00026
O25 -0.00076 0.00041 0.00054
O26 0.00140 0.00284 0.00088
O27 -0.00199 -0.00041 0.00019
O28 -0.01192 0.00184 0.00308
O29 -0.00035 0.00009 -0.00117
O30 -0.00015 0.00272 0.00014
O31 0.00169 -0.00060 0.00011
O32 -0.00048 -0.00035 0.00101
O33 -0.00217 -0.00306 0.00034
O34 0.00547 0.00115 0.00102
O35 0.00307 -0.00383 -0.00042
O36 0.01773 -0.03411 0.00458
Si1 -0.00155 -0.00046 0.00028
Si2 -0.00561 -0.00218 0.00085
Si3 0.09479 -0.06011 -0.06002
Ti1 0.00397 0.00039 -0.00142
Ti2 -0.01232 -0.00601 -0.00153
Ge1 0.00208 -0.00135 0.00021
Ge2 -0.00220 0.00192 -0.00030
Ge3 0.00275 -0.00069 -0.00019
Zr1 0.00167 -0.00112 0.00302
Zr2 -0.00217 0.00689 -0.00707
Ba1 -0.00120 -0.00004 0.00658
Ba2 -0.00128 0.00022 -0.00098
Ba3 0.00144 -0.00236 -0.00497
Ba4 0.00765 -0.00679 -0.00005
Ba5 -0.00677 -0.00366 -0.00779
Ba6 -0.00456 0.00128 0.00120
Ba7 0.00020 0.00035 0.00306
Ba8 0.00190 0.00035 0.00091
Ba9 0.00022 0.00314 0.00175
Ba10 -0.00748 0.00209 0.00071
Ba11 -0.00013 0.00081 0.00024
Ba12 0.00715 -0.00325 -0.00079
Pb1 0.01896 -0.01685 -0.01771
Pb2 -0.00630 0.00801 -0.00783

O17 moved by -0.01500 0.00000 0.00000; energy -144137.154408
O1 0.00350 -0.00121 0.00038
O2 0.00008 0.00126 -0.00043
O3 -0.00164 0.00016 -0.00307
O4 0.00151 -0.00050 0.00132
O5 0.00127 -0.00263 0.00010
O6 -0.00071 -0.00070 0.00073
O7 -0.00599 0.00130 -0.00081
O8 -0.00234 -0.00223 -0.00008
O9 -0.03302 0.00944 0.04158
O10 -0.00377 0.00022 -0.00087
O11 -0.00539 -0.00061 0.00017
O12 -0.00016 -0.00129 0.00201
O13 0.00650 -0.00532 0.00510
O14 -0.00181 0.00219 0.00225
O15 -0.01557 -0.00384 0.00845
O16 0.00934 0.00032 -0.00220
O17 0.16629 -0.13411 -0.13398
O18 -0.00810 0.01519 -0.00419
O19 -0.00228 0.00245 -0.00202
O20 -0.00034 0.00272 0.00191
O21 0.00080 0.00038 0.00001
O22 -0.00232 0.00081 0.00123
O23 -0.00390 0.00112 0.00042
O24 0.00076 -0.00320 0.00128
O25 0.00154 -0.00109 -0.00079
O26 -0.00267 -0.00147 0.00047
O27 0.00093 -0.00002 -0.00016
O28 0.01297 -0.00330 -0.00352
O29 0.00186 -0.00157 -0.00018
O30 -0.00023 -0.00189 -0.00058
O31 -0.00160 0.00128 -0.00045
O32 0.00161 -0.00236 -0.00305
O33 0.00218 0.00192 -0.00126
O34 -0.00552 -0.00048 -0.00007
O35 -0.00379 0.00652 0.00226
O36 -0.01681 0.03373 -0.00475
Si1 0.00480 -0.00084 -0.00011
Si2 0.00494 0.00149 -0.00110
Si3 -0.10085 0.06747 0.06477
Ti1 -0.00609 0.00242 -0.00097
Ti2 0.01542 0.00469 0.00121
Ge1 -0.00230 0.00103 -0.00038
Ge2 0.00188 -0.00204 -0.00046
Ge3 -0.00210 0.00168 0.00046
Zr1 -0.00571 0.00644 -0.00159
Zr2 0.00701 -0.01124 0.00461
Ba1 0.00097 0.00108 -0.00561
Ba2 0.00216 -0.00116 0.00041
Ba3 0.00045 0.00160 0.00553
Ba4 -0.00845 0.00677 0.00020
Ba5 0.00675 0.00403 0.00792
Ba6 0.00450 -0.00235 -0.00090
Ba7 0.00110 -0.00079 -0.00306
Ba8 -0.00294 0.00024 -0.00141
Ba9 -0.00151 -0.00241 -0.00103
Ba10 0.00814 -0.00270 -0.00134
Ba11 -0.00013 -0.00122 -0.00030
Ba12 -0.00656 0.00383 0.00072
Pb1 -0.01976 0.01635 0.01699
Pb2 0.00508 -0.00754 0.00824

O17 moved by 0.00477 0.01422 0.00000; energy -144137.154411
O1 -0.00053 -0.00349 -0.00033
O2 -0.00173 0.00007 -0.00098
O3 -0.00036 0.00034 0.00134
O4 -0.00005 -0.00061 -0.00300
O5 0.00082 0.00675 0.00140
O6 0.00028 0.00041 -0.00125
O7 0.00091 -0.00114 -0.00062
O8 0.00289 0.00014 -0.00063
O9 0.00229 -0.01399 -0.00673
O10 -0.00150 0.00075 -0.00115
O11 0.00115 -0.00164 -0.00001
O12 0.00290 -0.00018 -0.00029
O13 0.00214 -0.00643 0.00621
O14 -0.00162 0.00324 0.00359
O15 -0.00416 -0.00761 -0.00240
O16 0.00969 0.01629 0.00894
O17 0.07418 -0.20007 -0.12562
O18 -0.01008 0.01078 -0.00372
O19 -0.00186 0.00206 -0.00168
O20 -0.00197 0.00084 0.00219
O21 0.00074 0.00028 0.00131
O22 -0.00084 0.00050 0.00112
O23 0.00017 0.00044 0.00083
O24 0.00159 -0.00041 0.00249
O25 0.00267 0.00487 -0.00054
O26 0.00281 0.00011 -0.00070
O27 0.00025 0.00310 -0.00041
O28 -0.00036 0.03688 0.04192
O29 0.00219 0.00299 0.00038
O30 0.00201 0.00240 0.00045
O31 -0.00032 0.00095 0.00000
O32 0.00013 -0.00260 -0.00434
O33 0.00279 0.00412 -0.00191
O34 -0.00199 -0.00096 -0.00057
O35 -0.00350 0.00604 0.00214
O36 -0.02626 0.02244 -0.00440
Si1 0.00179 -0.00183 -0.00142
Si2 -0.00205 0.00162 0.00136
Si3 -0.03360 0.10300 0.05678
Ti1 -0.01147 -0.00915 -0.00395
Ti2 0.00231 0.00355 0.00193
Ge1 0.00009 0.00080 0.00216
Ge2 0.00064 -0.00210 -0.00179
Ge3 -0.00475 -0.00645 -0.00014
Zr1 -0.00398 0.00542 0.00038
Zr2 0.00736 -0.00983 0.00422
Ba1 -0.00004 0.00114 0.00035
Ba2 0.00058 -0.00007 0.00038
Ba3 -0.00235 0.00695 -0.00069
Ba4 -0.00031 0.00486 0.00294
Ba5 -0.00191 0.00668 -0.00006
Ba6 0.00142 -0.00103 -0.00080
Ba7 0.00100 -0.00063 -0.00090
Ba8 -0.00195 0.00005 -0.00811
Ba9 0.00102 -0.00790 -0.00084
Ba10 0.00176 -0.00007 -0.00153
Ba11 0.00037 -0.00437 -0.00067
Ba12 -0.00412 -0.00183 0.00639
Pb1 -0.01170 0.03057 0.02341
Pb2 0.00440 -0.00709 0.00756

O17 moved by -0.00477 -0.01422 0.00000; energy -144137.154433
O1 0.00091 0.00237 0.00081
O2 0.00011 0.00144 0.00299
O3 -0.00119 0.00000 -0.00185
O4 0.00079 0.00081 0.00304
O5 -0.00028 -0.00764 -0.00150
O6 -0.00123 0.00068 0.00097
O7 -0.00095 0.00149 0.00047
O8 -0.00276 -0.00001 0.00013
O9 -0.00123 0.01296 0.00590
O10 0.00082 -0.00030 0.00060
O11 -0.00068 0.00144 0.00020
O12 -0.00226 0.00004 0.00154
O13 -0.00170 0.00436 -0.00534
O14 0.00000 -0.00123 -0.00246
O15 0.00292 0.00796 0.00124
O16 -0.00913 -0.01767 -0.00825
O17 -0.06944 0.19642 0.12260
O18 0.00968 -0.00927 0.00322
O19 0.00143 -0.00176 0.00096
O20 0.00198 -0.00070 -0.00220
O21 -0.00052 -0.00082 -0.00060
O22 0.00000 0.00016 -0.00090
O23 -0.00033 0.00035 -0.00049
O24 -0.00094 -0.00130 -0.00098
O25 -0.00186 -0.00555 0.00029
O26 -0.00403 0.00119 0.00205
O27 -0.00126 -0.00356 0.00044
O28 0.00138 -0.03727 -0.04103
O29 -0.00068 -0.00448 -0.00170
O30 -0.00234 -0.00164 -0.00090
O31 0.00041 -0.00027 -0.00037
O32 0.00096 -0.00009 0.00232
O33 -0.00286 -0.00530 0.00099
O34 0.00192 0.00159 0.00152
O35 0.00278 -0.00337 -0.00030
O36 0.02697 -0.02324 0.00427
Si1 0.00146 0.00056 0.00162
Si2 0.00140 -0.00243 -0.00162
Si3 0.02597 -0.09827 -0.05309
Ti1 0.00959 0.01201 0.00161
Ti2 0.00085 -0.00475 -0.00224
Ge1 -0.00036 -0.00115 -0.00231
Ge2 -0.00093 0.00197 0.00101
Ge3 0.00530 0.00750 0.00040
Zr1 0.00002 -0.00013 0.00103
Zr2 -0.00256 0.00547 -0.00668
Ba1 -0.00018 -0.00011 0.00072
Ba2 0.00031 -0.00089 -0.00094
Ba3 0.00377 -0.00768 0.00106
Ba4 -0.00069 -0.00563 -0.00245
Ba5 0.00207 -0.00642 0.00018
Ba6 -0.00147 -0.00008 0.00109
Ba7 0.00027 0.00020 0.00088
Ba8 0.00090 0.00057 0.00758
Ba9 -0.00224 0.00858 0.00156
Ba10 -0.00116 -0.00047 0.00091
Ba11 -0.00068 0.00400 0.00061
Ba12 0.00475 0.00277 -0.00666
Pb1 0.01180 -0.03104 -0.02475
Pb2 -0.00559 0.00760 -0.00717

O17 moved by 0.00237 0.00695 0.01308; energy -144137.153218
O1 0.00127 -0.00447 0.00684
O2 -0.00007 -0.00176 -0.00001
O3 0.00028 0.00083 0.00302
O4 -0.00178 -0.00328 0.00137
O5 0.00027 0.00235 0.00369
O6 -0.00030 -0.00132 0.00157
O7 -0.00024 0.00005 -0.00351
O8 0.00059 -0.00075 -0.00307
O9 -0.03427 0.00107 0.01636
O10 -0.00247 -0.00009 -0.00150
O11 -0.00041 -0.00302 0.00030
O12 0.00173 -0.00274 0.00353
O13 0.00467 -0.00648 0.02325
O14 -0.00271 0.00536 0.00607
O15 -0.01540 -0.00801 0.00156
O16 0.01260 0.01746 0.00369
O17 0.15378 -0.25369 -0.26702
O18 -0.00838 0.01008 -0.00944
O19 -0.00204 0.00221 -0.00117
O20 -0.00232 0.00313 0.00391
O21 0.00243 0.00079 0.00292
O22 -0.00161 0.00121 0.00224
O23 -0.00080 0.00136 0.00256
O24 0.00225 -0.00024 0.00330
O25 0.00230 0.00347 -0.00317
O26 0.00104 -0.00110 -0.00299
O27 0.00130 0.00152 -0.00074
O28 0.00262 0.05688 0.04158
O29 0.00131 0.00279 0.00427
O30 0.00240 0.00373 0.00082
O31 -0.00030 0.00060 0.00103
O32 0.00164 -0.00438 -0.00262
O33 0.00337 0.00308 -0.00235
O34 -0.00272 -0.00195 -0.00010
O35 -0.00248 0.00455 0.00082
O36 -0.01380 0.01224 -0.01429
Si1 0.00211 -0.00276 -0.00353
Si2 0.00047 0.00433 0.00186
Si3 -0.07119 0.11744 0.13301
Ti1 -0.01296 -0.00737 -0.00214
Ti2 0.00943 0.00694 0.00375
Ge1 -0.00095 0.00546 -0.00354
Ge2 0.00070 -0.00415 -0.00401
Ge3 -0.00522 -0.00673 0.00130
Zr1 -0.00670 0.01269 -0.01233
Zr2 0.00571 -0.00765 0.00609
Ba1 0.00147 0.00142 -0.00636
Ba2 0.00037 0.00078 -0.00141
Ba3 -0.00704 0.00523 0.00242
Ba4 -0.00084 0.00969 0.00681
Ba5 -0.00552 0.00384 0.00478
Ba6 0.00227 -0.00233 0.00001
Ba7 0.00207 -0.00105 -0.00469
Ba8 -0.00316 -0.00307 -0.01254
Ba9 0.00208 -0.00831 0.00054
Ba10 0.00435 -0.00303 0.00007
Ba11 0.00099 -0.00373 -0.00035
Ba12 -0.00205 0.00282 0.00811
Pb1 -0.02260 0.04200 0.05311
Pb2 0.00249 -0.00397 0.00631

O17 moved by -0.00237 -0.00695 -0.01308; energy -144137.153259
O1 -0.00089 0.00328 -0.00628
O2 -0.00156 0.00324 0.00200
O3 -0.00182 -0.00048 -0.00352
O4 0.00254 0.00351 -0.00135
O5 0.00026 -0.00334 -0.00377
O6 -0.00067 0.00241 -0.00183
O7 0.00020 0.00030 0.00336
O8 -0.00043 0.00084 0.00258
O9 0.03455 -0.00209 -0.01699
O10 0.00178 0.00053 0.00094
O11 0.00087 0.00279 -0.00010
O12 -0.00105 0.00261 -0.00234
O13 -0.00429 0.00448 -0.02289
O14 0.00105 -0.00330 -0.00489
O15 0.01434 0.00848 -0.00274
O16 -0.01214 -0.01890 -0.00286
O17 -0.14540 0.24500 0.26281
O18 0.00791 -0.00849 0.00903
O19 0.00160 -0.00189 0.00043
O20 0.00232 -0.00297 -0.00392
O21 -0.00223 -0.00133 -0.00223
O22 0.00076 -0.00055 -0.00201
O23 0.00063 -0.00057 -0.00222
O24 -0.00159 -0.00150 -0.00178
O25 -0.00149 -0.00414 0.00290
O26 -0.00231 0.00244 0.00434
O27 -0.00232 -0.00194 0.00076
O28 -0.00148 -0.05631 -0.04066
O29 0.00024 -0.00423 -0.00565
O30 -0.00272 -0.00294 -0.00127
O31 0.00039 0.00008 -0.00138
O32 -0.00055 0.00172 0.00064
O33 -0.00345 -0.00429 0.00144
O34 0.00268 0.00261 0.00106
O35 0.00179 -0.00190 0.00101
O36 0.01510 -0.01356 0.01410
Si1 0.00115 0.00147 0.00371
Si2 -0.00113 -0.00508 -0.00211
Si3 0.05778 -0.10506 -0.12490
Ti1 0.01108 0.01029 -0.00019
Ti2 -0.00629 -0.00823 -0.00409
Ge1 0.00067 -0.00574 0.00337
Ge2 -0.00096 0.00402 0.00324
Ge3 0.00574 0.00769 -0.00101
Zr1 0.00276 -0.00757 0.01388
Zr2 -0.00088 0.00329 -0.00851
Ba1 -0.00168 -0.00037 0.00737
Ba2 0.00052 -0.00174 0.00084
Ba3 0.00854 -0.00592 -0.00195
Ba4 0.00008 -0.00964 -0.00675
Ba5 0.00565 -0.00359 -0.00475
Ba6 -0.00232 0.00124 0.00027
Ba7 -0.00082 0.00062 0.00469
Ba8 0.00210 0.00371 0.01198
Ba9 -0.00329 0.00897 0.00022
Ba10 -0.00372 0.00245 -0.00066
Ba11 -0.00129 0.00337 0.00029
Ba12 0.00261 -0.00226 -0.00815
Pb1 0.02479 -0.04608 -0.05745
Pb2 -0.00373 0.00453 -0.00604

O18 moved by 0.01500 0.00000 0.00000; energy -144137.154874
O1 -0.00125 -0.00020 -0.00038
O2 -0.00793 0.00490 0.00509
O3 -0.00168 0.00175 0.00116
O4 0.00011 0.00041 -0.00037
O5 0.00118 0.00120 0.00135
O6 -0.00128 0.00157 0.00132
O7 0.00017 0.00522 -0.00171
O8 0.00727 0.00031 -0.00136
O9 0.00301 -0.00240 -0.00182
O10 0.02131 -0.00017 0.01164
O11 0.00232 0.00202 0.00124
O12 0.00679 0.00010 0.00200
O13 0.00024 -0.00205 0.00157
O14 -0.00731 0.00511 0.00470
O15 -0.01003 -0.00170 -0.00185
O16 0.02796 0.00909 0.00977
O17 0.00883 -0.01391 -0.00398
O18 -0.10441 0.05357 -0.06430
O19 0.00650 -0.00827 0.01191
O20 0.00174 -0.00220 0.00039
O21 0.00291 0.00005 0.00138
O22 -0.00243 0.00041 0.00037
O23 0.00012 0.00228 0.00062
O24 0.00981 -0.00397 0.00248
O25 0.00134 0.00151 -0.00143
O26 -0.00185 0.00246 0.00059
O27 -0.00659 0.00583 -0.00638
O28 0.00036 -0.00299 -0.00181
O29 0.00147 -0.00055 -0.00116
O30 -0.00026 0.00257 -0.00024
O31 -0.00160 0.00014 -0.00199
O32 0.00126 -0.00170 -0.00061
O33 0.00695 0.00042 -0.00187
O34 -0.00124 -0.00076 0.00034
O35 0.00422 -0.01397 -0.00382
O36 0.00377 -0.00455 0.00086
Si1 0.00657 -0.00474 -0.00065
Si2 -0.01370 -0.00651 -0.00166
Si3 -0.00757 0.00846 0.00544
Ti1 -0.01846 -0.00557 -0.00413
Ti2 0.00780 -0.00336 0.00180
Ge1 0.00271 -0.00213 -0.00223
Ge2 -0.00441 0.00299 -0.00409
Ge3 0.00032 -0.00110 0.00118
Zr1 -0.00547 0.00371 -0.00047
Zr2 0.03051 -0.01212 0.00810
Ba1 -0.00170 0.00116 0.00094
Ba2 0.00049 -0.00159 -0.00304
Ba3 0.00587 -0.00386 -0.00010
Ba4 -0.00838 0.00046 0.00839
Ba5 -0.00458 0.00189 -0.00082
Ba6 0.00254 -0.00251 0.00188
Ba7 0.00346 0.00003 -0.00129
Ba8 -0.00116 0.00037 -0.00214
Ba9 -0.00494 0.00325 0.00049
Ba10 0.00032 0.00085 -0.00051
Ba11 0.00475 -0.00654 -0.00144
Ba12 0.00026 0.00154 -0.00057
Pb1 0.03782 -0.02098 0.02755
Pb2 -0.00486 0.00477 0.00366

O18 moved by -0.01500 0.00000 0.00000; energy -144137.154883
O1 0.00168 -0.00099 0.00094
O2 0.00632 -0.00345 -0.00335
O3 0.00012 -0.00139 -0.00166
O4 0.00066 -0.00022 0.00040
O5 -0.00061 -0.00215 -0.00143
O6 0.00032 -0.00050 -0.00161
O7 -0.00025 -0.00480 0.00152
O8 -0.00712 -0.00022 0.00086
O9 -0.00259 0.00152 0.00154
O10 -0.02180 0.00051 -0.01195
O11 -0.00189 -0.00225 -0.00104
O12 -0.00613 -0.00027 -0.00070
O13 0.00037 -0.00019 -0.00048
O14 0.00575 -0.00321 -0.00365
O15 0.00867 0.00194 0.00066
O16 -0.02764 -0.01012 -0.00914
O17 -0.00689 0.01220 0.00367
O18 0.10410 -0.05251 0.06538
O19 -0.00697 0.00871 -0.01278
O20 -0.00174 0.00241 -0.00037
O21 -0.00266 -0.00057 -0.00067
O22 0.00155 0.00027 -0.00015
O23 -0.00030 -0.00144 -0.00032
O24 -0.00906 0.00222 -0.00097
O25 -0.00049 -0.00220 0.00119
O26 0.00060 -0.00112 0.00075
O27 0.00574 -0.00615 0.00635
O28 0.00072 0.00215 0.00188
O29 0.00009 -0.00093 -0.00019
O30 -0.00005 -0.00177 -0.00022
O31 0.00166 0.00052 0.00163
O32 -0.00016 -0.00100 -0.00143
O33 -0.00701 -0.00162 0.00095
O34 0.00114 0.00140 0.00061
O35 -0.00506 0.01670 0.00571
O36 -0.00284 0.00383 -0.00106
Si1 -0.00325 0.00342 0.00083
Si2 0.01308 0.00576 0.00139
Si3 0.00368 -0.00643 -0.00528
Ti1 0.01646 0.00847 0.00177
Ti2 -0.00451 0.00211 -0.00206
Ge1 -0.00309 0.00193 0.00211
Ge2 0.00419 -0.00317 0.00336
Ge3 0.00010 0.00204 -0.00092
Zr1 0.00143 0.00161 0.00187
Zr2 -0.02570 0.00696 -0.00977
Ba1 0.00150 -0.00011 0.00002
Ba2 0.00045 0.00064 0.00248
Ba3 -0.00459 0.00322 0.00042
Ba4 0.00736 -0.00029 -0.00827
Ba5 0.00488 -0.00157 0.00107
Ba6 -0.00185 0.00137 -0.00208
Ba7 -0.00218 -0.00048 0.00128
Ba8 0.00007 0.00023 0.00157
Ba9 0.00371 -0.00260 0.00022
Ba10 0.00039 -0.00148 -0.00011
Ba11 -0.00513 0.00609 0.00130
Ba12 0.00019 -0.00101 0.00062
Pb1 -0.03917 0.02233 -0.02944
Pb2 0.00376 -0.00432 -0.00326

O18 moved by 0.00477 0.01422 0.00000; energy -144137.154942
O1 -0.00004 -0.00255 0.00125
O2 0.00177 -0.00844 -0.00673
O3 0.00026 -0.00103 0.00265
O4 0.00088 -0.00004 -0.00110
O5 0.00171 -0.00075 0.00035
O6 0.00068 0.00394 -0.00149
O7 0.00365 0.00220 -0.00053
O8 0.00005 -0.00093 0.00092
O9 -0.00191 -0.00044 0.00184
O10 -0.00644 -0.00861 0.00180
O11 0.00150 -0.00142 0.00052
O12 0.00019 -0.00063 0.00032
O13 -0.00068 -0.00050 -0.00129
O14 0.00116 -0.00420 -0.00110
O15 0.00980 0.01710 -0.01192
O16 0.00100 -0.00761 0.00419
O17 -0.01028 0.00956 0.00342
O18 0.01652 -0.10726 0.07102
O19 -0.00928 0.01310 -0.01922
O20 -0.00178 0.00269 -0.00068
O21 -0.00155 -0.00052 -0.00126
O22 0.00054 0.00053 -0.00074
O23 0.00163 0.00041 -0.00465
O24 0.00271 -0.00185 0.00060
O25 0.00339 0.00103 0.00137
O26 0.00011 0.00734 0.00185
O27 0.01753 0.01918 -0.01192
O28 -0.00074 0.00291 0.00158
O29 0.00246 -0.00036 -0.00291
O30 0.00202 0.00964 -0.00069
O31 0.00028 -0.00147 0.00225
O32 0.00043 -0.00135 -0.00193
O33 -0.00244 -0.00258 0.00068
O34 0.00391 0.00507 0.00041
O35 -0.01351 0.02050 0.00796
O36 -0.00324 0.00427 -0.00106
Si1 -0.00195 0.00145 -0.00050
Si2 0.00136 0.00300 -0.00073
Si3 0.00419 -0.00580 -0.00498
Ti1 -0.00076 0.00420 -0.00237
Ti2 -0.01071 -0.01211 -0.00042
Ge1 -0.00238 0.00289 0.00304
Ge2 0.00392 -0.00300 0.00710
Ge3 -0.01040 -0.00946 0.00149
Zr1 -0.00098 0.00219 0.00396
Zr2 0.00294 0.03491 -0.01537
Ba1 -0.00003 0.00038 0.00021
Ba2 0.00100 0.00119 0.00041
Ba3 -0.00114 -0.00335 -0.00694
Ba4 -0.00295 0.00767 -0.00043
Ba5 0.00083 0.00012 0.00113
Ba6 -0.00112 0.00634 -0.00113
Ba7 -0.00089 -0.00091 0.00743
Ba8 0.00039 -0.00020 -0.00062
Ba9 0.00208 -0.00084 0.00042
Ba10 -0.00070 -0.00518 -0.00036
Ba11 -0.00550 -0.00692 -0.00864
Ba12 0.00152 -0.00476 0.00076
Pb1 -0.00529 0.02628 -0.01315
Pb2 0.00426 -0.00502 -0.00613

O18 moved by -0.00477 -0.01422 0.00000; energy -144137.154914
O1 0.00043 0.00136 -0.00069
O2 -0.00339 0.00996 0.00853
O3 -0.00179 0.00139 -0.00308
O4 -0.00014 0.00024 0.00111
O5 -0.00119 -0.00012 -0.00039
O6 -0.00166 -0.00287 0.00118
O7 -0.00367 -0.00187 0.00033
O8 0.00010 0.00099 -0.00144
O9 0.00233 -0.00050 -0.00212
O10 0.00554 0.00910 -0.00250
O11 -0.00105 0.00114 -0.00033
O12 0.00047 0.00046 0.00089
O13 0.00124 -0.00174 0.00235
O14 -0.00274 0.00614 0.00220
O15 -0.01106 -0.01667 0.01052
O16 -0.00011 0.00677 -0.00329
O17 0.01216 -0.01139 -0.00375
O18 -0.01768 0.11032 -0.07346
O19 0.00887 -0.01288 0.01857
O20 0.00179 -0.00250 0.00071
O21 0.00181 0.00000 0.00197
O22 -0.00140 0.00014 0.00100
O23 -0.00179 0.00037 0.00500
O24 -0.00203 0.00011 0.00096
O25 -0.00261 -0.00167 -0.00166
O26 -0.00135 -0.00601 -0.00053
O27 -0.01878 -0.01988 0.01218
O28 0.00178 -0.00375 -0.00152
O29 -0.00096 -0.00107 0.00159
O30 -0.00237 -0.00882 0.00027
O31 -0.00018 0.00217 -0.00260
O32 0.00067 -0.00135 -0.00012
O33 0.00245 0.00147 -0.00161
O34 -0.00398 -0.00444 0.00053
O35 0.01294 -0.01794 -0.00617
O36 0.00418 -0.00502 0.00087
Si1 0.00523 -0.00280 0.00062
Si2 -0.00192 -0.00361 0.00050
Si3 -0.00808 0.00788 0.00515
Ti1 -0.00135 -0.00150 -0.00002
Ti2 0.01387 0.01090 0.00013
Ge1 0.00208 -0.00312 -0.00317
Ge2 -0.00421 0.00284 -0.00791
Ge3 0.01105 0.01045 -0.00120
Zr1 -0.00303 0.00307 -0.00254
Zr2 0.00305 -0.04078 0.01512
Ba1 -0.00018 0.00067 0.00073
Ba2 -0.00011 -0.00213 -0.00096
Ba3 0.00251 0.00307 0.00743
Ba4 0.00208 -0.00755 0.00059
Ba5 -0.00055 0.00028 -0.00089
Ba6 0.00117 -0.00742 0.00133
Ba7 0.00217 0.00047 -0.00748
Ba8 -0.00145 0.00080 0.00000
Ba9 -0.00330 0.00144 0.00030
Ba10 0.00136 0.00460 -0.00027
Ba11 0.00518 0.00632 0.00855
Ba12 -0.00101 0.00526 -0.00071
Pb1 0.00405 -0.02622 0.01257
Pb2 -0.00545 0.00544 0.00659

O18 moved by 0.00237 0.00695 0.01308; energy -144137.154945
O1 -0.00214 0.00220 0.00305
O2 -0.00533 0.00120 0.02640
O3 0.00052 0.00486 0.00617
O4 -0.00181 -0.00073 0.00208
O5 0.00089 0.00203 0.00241
O6 -0.00012 0.00177 0.00670
O7 -0.00013 0.00101 -0.00321
O8 0.00231 0.00000 -0.00450
O9 0.00022 0.00010 -0.00058
O10 0.01803 -0.00057 0.00374
O11 0.00263 0.00184 0.00112
O12 0.00247 -0.00041 0.00266
O13 0.00069 -0.00268 0.00183
O14 -0.00411 0.00472 0.01928
O15 -0.00769 -0.00810 -0.00102
O16 0.01962 0.00417 0.00132
O17 -0.00104 -0.00020 -0.00599
O18 -0.04847 0.03292 -0.11810
O19 0.00691 -0.00942 0.01368
O20 0.00106 -0.00189 0.00112
O21 0.00138 -0.00070 0.00188
O22 -0.00341 0.00053 0.00357
O23 -0.00094 -0.00076 0.00391
O24 0.00046 -0.00148 0.00303
O25 0.00023 0.00084 -0.00317
O26 -0.00005 0.00221 -0.00177
O27 -0.00792 -0.00475 -0.00457
O28 -0.00054 -0.00013 -0.00036
O29 0.00001 -0.00084 0.00004
O30 0.00000 0.00439 0.00155
O31 -0.00186 0.00355 0.00099
O32 0.00021 -0.00036 0.00067
O33 0.00256 0.00210 -0.00197
O34 -0.00130 0.00012 0.00110
O35 -0.00160 0.00136 -0.01060
O36 -0.00017 0.00042 -0.00109
Si1 0.00857 -0.01107 -0.00863
Si2 -0.00926 -0.00502 0.00111
Si3 -0.00175 0.00081 0.00116
Ti1 -0.00934 -0.00541 -0.00090
Ti2 0.00714 0.00106 0.00144
Ge1 0.00581 -0.00526 -0.01145
Ge2 -0.00303 0.00390 -0.00650
Ge3 0.00380 0.00094 0.00259
Zr1 -0.00248 0.00441 -0.00354
Zr2 0.01005 -0.00111 0.03066
Ba1 0.00034 -0.00046 -0.00160
Ba2 -0.00168 -0.00203 -0.00521
Ba3 -0.00082 -0.00816 0.00023
Ba4 0.00592 0.00115 0.00528
Ba5 -0.00074 0.00240 0.00067
Ba6 0.00113 0.00148 0.00721
Ba7 0.00256 0.00385 -0.00543
Ba8 -0.00205 -0.00040 -0.00460
Ba9 -0.00222 0.00205 0.00198
Ba10 -0.00025 -0.00027 0.00011
Ba11 -0.00320 -0.01089 -0.00073
Ba12 -0.00064 0.00024 0.00044
Pb1 0.02082 -0.00940 0.04289
Pb2 -0.00022 -0.00213 0.00143

O18 moved by -0.00237 -0.00695 -0.01308; energy -144137.154944
O1 0.00252 -0.00339 -0.00250
O2 0.00367 0.00018 -0.02409
O3 -0.00206 -0.00455 -0.00666
O4 0.00252 0.00091 -0.00206
O5 -0.00038 -0.00291 -0.00245
O6 -0.00085 -0.00072 -0.00694
O7 0.00008 -0.00067 0.00301
O8 -0.00216 0.00007 0.00398
O9 0.00022 -0.00102 0.00028
O10 -0.01866 0.00093 -0.00432
O11 -0.00216 -0.00209 -0.00093
O12 -0.00179 0.00024 -0.00141
O13 -0.00011 0.00044 -0.00073
O14 0.00254 -0.00281 -0.01871
O15 0.00637 0.00834 -0.00014
O16 -0.01896 -0.00507 -0.00041
O17 0.00303 -0.00170 0.00562
O18 0.04840 -0.03193 0.11775
O19 -0.00739 0.00984 -0.01448
O20 -0.00107 0.00210 -0.00110
O21 -0.00113 0.00016 -0.00118
O22 0.00261 0.00014 -0.00336
O23 0.00078 0.00155 -0.00356
O24 0.00021 -0.00026 -0.00148
O25 0.00059 -0.00149 0.00292
O26 -0.00118 -0.00092 0.00309
O27 0.00702 0.00449 0.00448
O28 0.00158 -0.00073 0.00040
O29 0.00153 -0.00061 -0.00139
O30 -0.00031 -0.00348 -0.00200
O31 0.00199 -0.00291 -0.00131
O32 0.00090 -0.00235 -0.00271
O33 -0.00260 -0.00325 0.00105
O34 0.00123 0.00051 -0.00014
O35 0.00078 0.00155 0.01248
O36 0.00110 -0.00115 0.00089
Si1 -0.00541 0.00987 0.00886
Si2 0.00863 0.00433 -0.00134
Si3 -0.00215 0.00126 -0.00095
Ti1 0.00732 0.00818 -0.00148
Ti2 -0.00392 -0.00222 -0.00172
Ge1 -0.00603 0.00497 0.01124
Ge2 0.00278 -0.00407 0.00574
Ge3 -0.00333 -0.00004 -0.00231
Zr1 -0.00153 0.00089 0.00496
Zr2 -0.00486 -0.00442 -0.03243
Ba1 -0.00055 0.00151 0.00255
Ba2 0.00255 0.00111 0.00463
Ba3 0.00220 0.00781 0.00033
Ba4 -0.00677 -0.00100 -0.00513
Ba5 0.00103 -0.00204 -0.00043
Ba6 -0.00104 -0.00255 -0.00703
Ba7 -0.00129 -0.00431 0.00542
Ba8 0.00102 0.00098 0.00402
Ba9 0.00101 -0.00142 -0.00124
Ba10 0.00092 -0.00036 -0.00070
Ba11 0.00285 0.01041 0.00050
Ba12 0.00113 0.00028 -0.00041
Pb1 -0.02252 0.01080 -0.04392
Pb2 -0.00093 0.00255 -0.00110

O19 moved by 0.01500 0.00000 0.00000; energy -144137.154444
O1 0.00289 -0.00419 -0.00078
O2 0.00624 -0.01836 -0.00247
O3 -0.00108 0.00123 -0.00042
O4 0.00724 0.00039 -0.00086
O5 0.00172 -0.00155 -0.00033
O6 -0.00113 -0.00026 -0.00191
O7 -0.00124 0.00149 0.00024
O8 0.00089 0.00033 -0.00078
O9 0.00054 -0.00221 -0.00172
O10 -0.00560 0.00799 -0.00776
O11 -0.00044 0.00203 -0.00024
O12 0.00199 0.00239 -0.00076
O13 0.00673 -0.00339 0.00241
O14 -0.00031 0.00359 0.00057
O15 -0.00289 -0.00201 -0.00273
O16 0.00404 0.00048 0.00138
O17 0.00307 -0.00338 -0.00135
O18 0.00638 -0.01097 0.01294
O19 -0.16217 0.09210 -0.11418
O20 0.01279 -0.03201 0.00799
O21 0.03232 0.00654 0.01958
O22 -0.00279 0.00463 -0.00130
O23 -0.01155 0.00193 0.00606
O24 0.00164 -0.00344 0.00487
O25 0.00727 -0.00019 0.00015
O26 -0.00093 0.00175 0.00169
O27 0.01767 -0.00053 0.00982
O28 0.00305 -0.00293 -0.00130
O29 0.00769 -0.00197 -0.00254
O30 0.00289 0.00296 0.00036
O31 -0.00102 0.00221 -0.00003
O32 0.00119 0.00023 0.00080
O33 -0.00081 -0.00065 -0.00205
O34 -0.00109 0.00119 0.00191
O35 -0.00785 0.00656 0.00689
O36 -0.00016 -0.00106 -0.00139
Si1 0.00204 -0.00381 0.00035
Si2 -0.00089 -0.00332 0.00077
Si3 -0.00354 0.00432 0.00308
Ti1 -0.00519 0.00294 -0.00265
Ti2 0.00653 -0.00257 -0.00121
Ge1 -0.00602 0.00460 0.00653
Ge2 0.07678 -0.03712 0.05511
Ge3 -0.01241 -0.00342 -0.00049
Zr1 -0.02329 -0.00387 -0.00001
Zr2 0.03279 -0.00800 0.00838
Ba1 0.00113 0.00455 -0.00073
Ba2 0.00727 -0.00655 -0.00150
Ba3 0.00114 0.00077 0.00009
Ba4 -0.00504 0.00233 -0.00010
Ba5 -0.00003 0.00037 -0.00335
Ba6 0.00310 -0.00026 -0.00033
Ba7 0.01021 -0.00118 0.00179
Ba8 -0.00657 0.00273 -0.00120
Ba9 -0.00600 0.00029 0.00893
Ba10 0.00598 -0.00471 0.00003
Ba11 -0.00103 -0.00115 -0.00228
Ba12 -0.00156 0.00126 0.00049
Pb1 -0.00570 0.00296 -0.00263
Pb2 0.00310 -0.00209 -0.00184

O19 moved by -0.01500 0.00000 0.00000; energy -144137.154458
O1 -0.00248 0.00302 0.00133
O2 -0.00779 0.01997 0.00444
O3 -0.00046 -0.00090 -0.00007
O4 -0.00649 -0.00015 0.00088
O5 -0.00118 0.00067 0.00028
O6 0.00019 0.00135 0.00166
O7 0.00120 -0.00116 -0.00044
O8 -0.00077 -0.00024 0.00026
O9 -0.00012 0.00131 0.00144
O10 0.00475 -0.00765 0.00723
O11 0.00087 -0.00227 0.00042
O12 -0.00134 -0.00252 0.00199
O13 -0.00621 0.00117 -0.00132
O14 -0.00126 -0.00169 0.00050
O15 0.00160 0.00226 0.00160
O16 -0.00319 -0.00137 -0.00050
O17 -0.00106 0.00147 0.00099
O18 -0.00709 0.01269 -0.01358
O19 0.16034 -0.08943 0.10910
O20 -0.01281 0.03180 -0.00792
O21 -0.03148 -0.00701 -0.01835
O22 0.00198 -0.00398 0.00153
O23 0.01137 -0.00108 -0.00599
O24 -0.00096 0.00171 -0.00334
O25 -0.00643 -0.00047 -0.00047
O26 -0.00028 -0.00046 -0.00038
O27 -0.01889 0.00019 -0.01003
O28 -0.00200 0.00205 0.00137
O29 -0.00616 0.00051 0.00120
O30 -0.00322 -0.00220 -0.00083
O31 0.00112 -0.00155 -0.00030
O32 -0.00010 -0.00290 -0.00281
O33 0.00077 -0.00048 0.00110
O34 0.00100 -0.00056 -0.00096
O35 0.00713 -0.00381 -0.00482
O36 0.00108 0.00031 0.00119
Si1 0.00118 0.00256 -0.00017
Si2 0.00038 0.00262 -0.00097
Si3 -0.00033 -0.00225 -0.00291
Ti1 0.00315 -0.00019 0.00029
Ti2 -0.00343 0.00142 0.00094
Ge1 0.00571 -0.00489 -0.00670
Ge2 -0.07534 0.03429 -0.05144
Ge3 0.01297 0.00444 0.00079
Zr1 0.01922 0.00908 0.00139
Zr2 -0.02798 0.00426 -0.01169
Ba1 -0.00133 -0.00354 0.00168
Ba2 -0.00631 0.00568 0.00099
Ba3 0.00012 -0.00144 0.00022
Ba4 0.00426 -0.00223 0.00020
Ba5 0.00037 -0.00001 0.00359
Ba6 -0.00313 -0.00087 0.00061
Ba7 -0.00994 0.00064 -0.00127
Ba8 0.00552 -0.00210 0.00060
Ba9 0.00518 0.00028 -0.00833
Ba10 -0.00533 0.00404 -0.00066
Ba11 0.00072 0.00076 0.00222
Ba12 0.00204 -0.00076 -0.00045
Pb1 0.00488 -0.00287 0.00247
Pb2 -0.00418 0.00249 0.00222

O19 moved by 0.00477 0.01422 0.00000; energy -144137.154867
O1 -0.00253 0.00345 0.00140
O2 -0.01685 0.01684 0.00513
O3 0.00024 0.00381 -0.00009
O4 -0.00080 -0.00131 0.00116
O5 -0.00034 0.00019 -0.00004
O6 -0.00161 0.00017 0.00284
O7 0.00143 0.00162 -0.00001
O8 0.00331 0.00094 -0.00242
O9 -0.00134 0.00213 0.00140
O10 0.01430 0.02033 -0.01463
O11 0.00255 0.00689 0.00062
O12 0.00357 0.00044 0.00219
O13 0.00242 -0.00230 0.00084
O14 0.00089 0.00109 -0.00274
O15 0.00109 0.00145 -0.00310
O16 -0.00130 -0.00123 -0.00055
O17 -0.00051 0.00091 0.00066
O18 -0.00624 0.01282 -0.01346
O19 0.03454 -0.12350 0.08534
O20 -0.02657 0.02292 -0.00969
O21 0.00628 -0.00838 0.00695
O22 0.00586 0.00863 -0.00574
O23 -0.00199 -0.00763 -0.01042
O24 -0.00088 0.00075 -0.00314
O25 0.00073 -0.00090 -0.00023
O26 0.00031 -0.00001 0.00145
O27 -0.00460 -0.00819 0.00287
O28 -0.00072 -0.00025 0.00181
O29 0.00185 -0.00216 -0.00037
O30 0.00198 0.00028 0.00113
O31 0.00059 0.00419 -0.00161
O32 0.00126 -0.00069 -0.00020
O33 0.00066 -0.00039 -0.00119
O34 -0.00075 -0.00121 0.00242
O35 0.00128 -0.00747 -0.00161
O36 -0.00008 -0.00116 0.00152
Si1 -0.00407 -0.00575 0.00401
Si2 -0.01217 -0.00882 -0.00232
Si3 0.00042 -0.00061 -0.00308
Ti1 0.00010 0.00055 0.00103
Ti2 -0.00043 0.00357 0.00011
Ge1 0.00602 -0.00401 -0.00757
Ge2 -0.00427 0.04971 -0.02115
Ge3 0.00012 0.00352 -0.00143
Zr1 -0.00574 0.00418 -0.00106
Zr2 0.00305 0.02991 -0.01511
Ba1 -0.00026 -0.00640 0.00236
Ba2 -0.00188 -0.00626 -0.00871
Ba3 0.00014 -0.00513 0.00038
Ba4 0.00141 -0.00066 0.00047
Ba5 0.00135 -0.00007 0.00037
Ba6 -0.00122 -0.00235 0.00548
Ba7 0.00037 0.00716 -0.00041
Ba8 0.00256 -0.00089 0.00076
Ba9 -0.00140 0.00831 -0.00083
Ba10 -0.00304 -0.00838 -0.00680
Ba11 0.00037 0.00027 0.00006
Ba12 0.00036 0.00038 -0.00044
Pb1 0.00153 -0.00245 0.00516
Pb2 -0.00140 0.00112 0.00022

O19 moved by -0.00477 -0.01422 0.00000; energy -144137.154870
O1 0.00292 -0.00461 -0.00083
O2 0.01501 -0.01523 -0.00311
O3 -0.00182 -0.00345 -0.00039
O4 0.00150 0.00148 -0.00112
O5 0.00087 -0.00108 0.00001
O6 0.00063 0.00090 -0.00308
O7 -0.00150 -0.00129 -0.00025
O8 -0.00311 -0.00087 0.00187
O9 0.00179 -0.00304 -0.00170
O10 -0.01477 -0.01953 0.01371
O11 -0.00208 -0.00714 -0.00041
O12 -0.00286 -0.00064 -0.00091
O13 -0.00190 0.00009 0.00018
O14 -0.00250 0.00087 0.00381
O15 -0.00242 -0.00122 0.00191
O16 0.00216 0.00035 0.00143
O17 0.00252 -0.00282 -0.00103
O18 0.00557 -0.01103 0.01278
O19 -0.03487 0.12258 -0.08492
O20 0.02698 -0.02285 0.00977
O21 -0.00613 0.00774 -0.00625
O22 -0.00679 -0.00811 0.00609
O23 0.00186 0.00852 0.01052
O24 0.00157 -0.00247 0.00466
O25 0.00007 0.00025 -0.00003
O26 -0.00156 0.00133 -0.00014
O27 0.00368 0.00774 -0.00280
O28 0.00177 -0.00059 -0.00176
O29 -0.00034 0.00071 -0.00096
O30 -0.00234 0.00055 -0.00158
O31 -0.00048 -0.00352 0.00134
O32 -0.00015 -0.00204 -0.00185
O33 -0.00068 -0.00075 0.00027
O34 0.00066 0.00183 -0.00146
O35 -0.00202 0.01019 0.00364
O36 0.00103 0.00043 -0.00172
Si1 0.00737 0.00446 -0.00388
Si2 0.01141 0.00810 0.00206
Si3 -0.00433 0.00265 0.00325
Ti1 -0.00215 0.00223 -0.00340
Ti2 0.00362 -0.00472 -0.00035
Ge1 -0.00626 0.00374 0.00735
Ge2 0.00435 -0.04935 0.02061
Ge3 0.00042 -0.00261 0.00173
Zr1 0.00179 0.00120 0.00244
Zr2 0.00103 -0.03381 0.01143
Ba1 0.00001 0.00744 -0.00143
Ba2 0.00286 0.00558 0.00819
Ba3 0.00117 0.00441 -0.00006
Ba4 -0.00218 0.00079 -0.00037
Ba5 -0.00105 0.00044 -0.00008
Ba6 0.00118 0.00122 -0.00516
Ba7 0.00078 -0.00763 0.00045
Ba8 -0.00360 0.00147 -0.00136
Ba9 0.00024 -0.00767 0.00150
Ba10 0.00366 0.00755 0.00612
Ba11 -0.00065 -0.00067 -0.00014
Ba12 0.00013 0.00012 0.00048
Pb1 -0.00231 0.00250 -0.00525
Pb2 0.00024 -0.00070 0.00015

O19 moved by 0.00237 0.00695 0.01308; energy -144137.154502
O1 -0.00002 -0.00004 -0.00029
O2 -0.00468 0.00251 -0.00973
O3 -0.00104 0.00220 -0.00030
O4 0.00231 0.00181 -0.00056
O5 0.00067 -0.00043 0.00074
O6 -0.00211 0.00258 0.00086
O7 -0.00035 0.00215 0.00486
O8 -0.00038 -0.00076 0.00038
O9 -0.00053 -0.00012 -0.00090
O10 -0.00772 -0.00529 -0.00382
O11 0.00014 0.00215 -0.00209
O12 0.00018 0.00172 -0.00272
O13 0.00214 -0.00234 0.00308
O14 -0.00135 0.00048 0.00271
O15 -0.00415 -0.00165 0.00217
O16 0.00301 -0.00030 0.00144
O17 0.00171 -0.00174 0.00008
O18 0.00753 -0.01429 0.01650
O19 -0.08217 0.05244 -0.19002
O20 -0.00347 -0.00240 -0.01041
O21 0.02833 0.00238 0.00836
O22 -0.00073 -0.00086 -0.00273
O23 -0.00200 -0.00898 0.04300
O24 0.00262 -0.00518 0.00340
O25 0.00151 0.00029 0.00136
O26 -0.00135 0.00391 0.00334
O27 0.01686 -0.00044 0.00344
O28 0.00062 0.00008 -0.00094
O29 0.00291 -0.00211 -0.00534
O30 0.00168 0.00143 -0.00198
O31 0.00079 0.00106 0.00372
O32 0.00133 0.00092 0.00113
O33 -0.00287 -0.00232 0.00097
O34 0.00247 0.00465 0.00467
O35 -0.00449 0.00622 0.02936
O36 -0.00094 0.00151 0.00077
Si1 0.00113 -0.00089 -0.00067
Si2 0.00350 0.00007 0.00169
Si3 -0.00134 0.00036 0.00131
Ti1 -0.00231 0.00444 -0.00409
Ti2 0.00645 -0.00951 -0.00883
Ge1 0.00019 -0.00177 0.00107
Ge2 0.04294 -0.01690 0.08467
Ge3 -0.00736 -0.00375 0.00270
Zr1 -0.01441 -0.00344 0.00279
Zr2 0.01262 0.00282 0.02876
Ba1 0.00036 0.00073 0.00095
Ba2 -0.00025 -0.01134 -0.00097
Ba3 0.00043 -0.00034 0.00091
Ba4 -0.00204 0.00164 0.00152
Ba5 -0.00288 -0.00001 -0.00528
Ba6 0.00294 0.00551 -0.00516
Ba7 0.00363 0.00231 0.00908
Ba8 -0.00185 0.00176 0.00030
Ba9 0.00451 0.00090 0.00559
Ba10 -0.00133 -0.01015 0.00128
Ba11 -0.00231 -0.00165 -0.00400
Ba12 0.00046 -0.00059 -0.00154
Pb1 -0.00323 0.00473 -0.00670
Pb2 0.00369 -0.00615 -0.00991

O19 moved by -0.00237 -0.00695 -0.01308; energy -144137.154517
O1 0.00044 -0.00117 0.00082
O2 0.00322 -0.00132 0.01165
O3 -0.00053 -0.00183 -0.00021
O4 -0.00154 -0.00162 0.00056
O5 -0.00014 -0.00046 -0.00080
O6 0.00111 -0.00149 -0.00115
O7 0.00028 -0.00182 -0.00503
O8 0.00051 0.00084 -0.00088
O9 0.00098 -0.00078 0.00063
O10 0.00694 0.00558 0.00338
O11 0.00030 -0.00244 0.00228
O12 0.00050 -0.00189 0.00396
O13 -0.00158 0.00012 -0.00205
O14 -0.00023 0.00146 -0.00170
O15 0.00280 0.00189 -0.00338
O16 -0.00217 -0.00058 -0.00056
O17 0.00030 -0.00016 -0.00042
O18 -0.00826 0.01610 -0.01730
O19 0.07936 -0.04985 0.18700
O20 0.00332 0.00284 0.01036
O21 -0.02771 -0.00297 -0.00758
O22 -0.00008 0.00159 0.00294
O23 0.00177 0.00948 -0.04174
O24 -0.00192 0.00343 -0.00189
O25 -0.00072 -0.00095 -0.00163
O26 0.00008 -0.00258 -0.00199
O27 -0.01803 0.00006 -0.00344
O28 0.00043 -0.00093 0.00103
O29 -0.00138 0.00065 0.00401
O30 -0.00203 -0.00062 0.00155
O31 -0.00071 -0.00033 -0.00411
O32 -0.00020 -0.00363 -0.00318
O33 0.00290 0.00119 -0.00189
O34 -0.00257 -0.00403 -0.00371
O35 0.00380 -0.00351 -0.02798
O36 0.00190 -0.00227 -0.00093
Si1 0.00211 -0.00045 0.00088
Si2 -0.00407 -0.00071 -0.00190
Si3 -0.00256 0.00169 -0.00119
Ti1 0.00025 -0.00167 0.00172
Ti2 -0.00320 0.00827 0.00849
Ge1 -0.00049 0.00152 -0.00112
Ge2 -0.04040 0.01352 -0.08246
Ge3 0.00794 0.00473 -0.00243
Zr1 0.01034 0.00876 -0.00138
Zr2 -0.00839 -0.00585 -0.03225
Ba1 -0.00060 0.00027 0.00001
Ba2 0.00126 0.01055 0.00059
Ba3 0.00087 -0.00034 -0.00061
Ba4 0.00125 -0.00152 -0.00144
Ba5 0.00314 0.00039 0.00552
Ba6 -0.00298 -0.00661 0.00542
Ba7 -0.00239 -0.00278 -0.00905
Ba8 0.00083 -0.00116 -0.00088
Ba9 -0.00564 -0.00026 -0.00497
Ba10 0.00194 0.00935 -0.00210
Ba11 0.00206 0.00123 0.00394
Ba12 0.00003 0.00110 0.00158
Pb1 0.00245 -0.00468 0.00661
Pb2 -0.00492 0.00663 0.01036

O20 moved by 0.01500 0.00000 0.00000; energy -144137.154781
O1 0.00046 -0.00509 -0.00005
O2 0.00194 -0.00302 -0.00015
O3 0.00453 0.00045 -0.00047
O4 0.00208 0.00042 0.00015
O5 -0.00014 -0.00194 0.00078
O6 0.00067 -0.00071 0.00007
O7 0.00048 0.00070 0.00057
O8 -0.00110 0.00098 0.00015
O9 -0.00371 -0.00284 -0.00123
O10 -0.00296 -0.00031 0.00058
O11 -0.00009 0.00281 0.00026
O12 -0.00042 0.00231 -0.00030
O13 0.00214 -0.00022 0.00229
O14 0.00523 0.00008 -0.00054
O15 0.00131 0.00021 -0.00105
O16 0.00153 -0.00022 0.00123
O17 0.00136 -0.00317 -0.00174
O18 0.00141 -0.00159 0.00188
O19 0.01260 -0.03217 0.01065
O20 -0.11747 0.09963 0.05638
O21 -0.00087 0.02083 0.00787
O22 0.01911 0.00790 -0.00774
O23 -0.00070 -0.00470 -0.00535
O24 -0.00374 -0.00219 0.00655
O25 0.00224 -0.00037 -0.00053
O26 0.00161 -0.00044 0.00074
O27 0.00313 0.00018 0.00054
O28 0.00762 -0.00512 -0.01096
O29 0.00386 0.00059 -0.00170
O30 0.00438 0.00029 -0.00111
O31 0.00024 0.00240 -0.00200
O32 0.00042 0.00128 -0.00007
O33 -0.00176 -0.00091 -0.00215
O34 -0.00119 -0.00014 0.00079
O35 -0.00207 0.00161 0.00335
O36 -0.00250 -0.00011 -0.00180
Si1 -0.00645 -0.00529 0.00542
Si2 0.00298 -0.00251 -0.00032
Si3 0.00296 0.00688 0.00654
Ti1 -0.00116 0.00231 -0.00284
Ti2 -0.00097 0.00262 0.00133
Ge1 -0.00315 0.00296 0.00016
Ge2 0.07566 -0.08971 -0.05513
Ge3 -0.00532 0.00005 0.00168
Zr1 -0.00833 -0.00397 -0.00044
Zr2 -0.00220 0.00619 -0.01147
Ba1 0.00692 0.00369 -0.00160
Ba2 0.00242 0.00015 0.00050
Ba3 -0.00259 0.00090 0.00084
Ba4 -0.00116 0.00041 0.00012
Ba5 0.00262 -0.00075 -0.00119
Ba6 0.00105 -0.00181 0.00210
Ba7 -0.00561 0.00169 0.00124
Ba8 -0.00022 0.00426 0.00015
Ba9 0.00521 -0.00270 0.00413
Ba10 0.00114 -0.00400 -0.00607
Ba11 -0.00177 0.00067 -0.00091
Ba12 -0.00093 0.00064 0.00092
Pb1 -0.00414 0.00094 -0.00118
Pb2 0.00340 -0.00104 0.00009

O20 moved by -0.01500 0.00000 0.00000; energy -144137.154787
O1 -0.00009 0.00386 0.00060
O2 -0.00356 0.00448 0.00213
O3 -0.00606 -0.00017 -0.00001
O4 -0.00139 -0.00025 -0.00012
O5 0.00063 0.00106 -0.00079
O6 -0.00164 0.00179 -0.00033
O7 -0.00053 -0.00037 -0.00077
O8 0.00126 -0.00090 -0.00067
O9 0.00409 0.00194 0.00096
O10 0.00226 0.00074 -0.00115
O11 0.00055 -0.00307 -0.00005
O12 0.00110 -0.00248 0.00158
O13 -0.00162 -0.00194 -0.00127
O14 -0.00679 0.00189 0.00166
O15 -0.00265 0.00003 -0.00013
O16 -0.00070 -0.00067 -0.00035
O17 0.00064 0.00125 0.00137
O18 -0.00207 0.00334 -0.00255
O19 -0.01300 0.03292 -0.01151
O20 0.11622 -0.10129 -0.05736
O21 0.00084 -0.02149 -0.00722
O22 -0.02038 -0.00738 0.00810
O23 0.00057 0.00556 0.00574
O24 0.00437 0.00049 -0.00517
O25 -0.00145 -0.00028 0.00025
O26 -0.00285 0.00176 0.00057
O27 -0.00414 -0.00060 -0.00052
O28 -0.00646 0.00420 0.01085
O29 -0.00235 -0.00200 0.00038
O30 -0.00470 0.00053 0.00064
O31 -0.00012 -0.00177 0.00168
O32 0.00069 -0.00399 -0.00199
O33 0.00175 -0.00022 0.00121
O34 0.00111 0.00076 0.00015
O35 0.00135 0.00110 -0.00151
O36 0.00343 -0.00063 0.00161
Si1 0.00965 0.00403 -0.00528
Si2 -0.00364 0.00181 0.00006
Si3 -0.00681 -0.00480 -0.00635
Ti1 -0.00083 0.00041 0.00048
Ti2 0.00416 -0.00382 -0.00161
Ge1 0.00290 -0.00320 -0.00036
Ge2 -0.07479 0.09139 0.05562
Ge3 0.00587 0.00088 -0.00138
Zr1 0.00447 0.00929 0.00183
Zr2 0.00703 -0.01060 0.00905
Ba1 -0.00704 -0.00265 0.00253
Ba2 -0.00155 -0.00105 -0.00107
Ba3 0.00387 -0.00158 -0.00051
Ba4 0.00041 -0.00029 -0.00002
Ba5 -0.00234 0.00111 0.00146
Ba6 -0.00111 0.00071 -0.00183
Ba7 0.00688 -0.00218 -0.00127
Ba8 -0.00001 -0.00378 -0.00044
Ba9 -0.00634 0.00339 -0.00352
Ba10 -0.00079 0.00335 0.00524
Ba11 0.00150 -0.00106 0.00083
Ba12 0.00142 -0.00014 -0.00087
Pb1 0.00337 -0.00092 0.00106
Pb2 -0.00459 0.00150 0.00034

O20 moved by 0.00477 0.01422 0.00000; energy -144137.153632
O1 -0.00387 0.00183 0.00028
O2 -0.00339 0.00473 0.00200
O3 0.00099 0.00187 -0.00046
O4 0.00319 0.00474 0.00003
O5 -0.00148 -0.00063 -0.00215
O6 -0.00108 0.00163 0.00028
O7 0.00036 0.00053 0.00178
O8 0.00079 0.00169 -0.00054
O9 -0.00391 0.00810 0.01229
O10 0.00107 0.00413 -0.00115
O11 0.00270 0.00407 0.00234
O12 0.00196 0.00628 -0.00044
O13 0.00285 -0.00266 0.00386
O14 0.00170 -0.00089 -0.00205
O15 -0.00052 0.00062 0.00020
O16 -0.00068 -0.00119 0.00023
O17 -0.00137 -0.00005 0.00223
O18 -0.00197 0.00342 -0.00318
O19 -0.02660 0.02288 -0.01184
O20 0.06162 -0.30692 -0.11597
O21 0.02387 0.04382 0.02067
O22 0.01409 0.00045 -0.00447
O23 -0.00341 -0.00104 0.00398
O24 -0.00272 -0.00449 -0.00462
O25 0.00196 -0.00073 -0.00191
O26 -0.00023 0.00100 0.00180
O27 -0.00224 -0.00075 -0.00105
O28 -0.00232 -0.00444 0.00104
O29 0.00410 -0.00142 -0.00220
O30 0.00131 -0.00151 -0.00010
O31 0.00182 0.00236 -0.00314
O32 0.00261 0.00857 -0.00070
O33 0.00056 0.00001 -0.00489
O34 0.00006 0.00094 0.00161
O35 -0.00056 -0.00068 -0.00231
O36 0.00000 -0.00330 0.00179
Si1 -0.00401 -0.00348 0.00373
Si2 -0.00169 -0.00672 -0.00107
Si3 0.00587 0.00444 -0.00730
Ti1 -0.00035 0.00035 0.00263
Ti2 0.00215 -0.00232 -0.00301
Ge1 0.00182 -0.00468 -0.00024
Ge2 -0.06656 0.20691 0.10944
Ge3 -0.00090 0.00376 0.00128
Zr1 -0.02144 -0.01228 -0.00153
Zr2 0.00780 -0.01008 0.01002
Ba1 0.00696 0.02141 -0.00701
Ba2 0.00115 -0.00726 -0.00116
Ba3 0.00019 -0.00112 -0.00048
Ba4 0.00063 -0.00360 -0.00056
Ba5 -0.00015 0.00089 -0.00487
Ba6 -0.00043 0.00080 0.00205
Ba7 0.00237 0.00278 -0.00122
Ba8 0.00134 0.00686 0.00035
Ba9 -0.00243 0.00556 0.00747
Ba10 -0.00259 0.00457 -0.00490
Ba11 -0.00001 -0.00035 0.00090
Ba12 0.00047 -0.00027 0.00038
Pb1 -0.00016 0.00101 -0.00070
Pb2 -0.00131 -0.00016 0.00253

O20 moved by -0.00477 -0.01422 0.00000; energy -144137.153656
O1 0.00433 -0.00299 0.00027
O2 0.00179 -0.00328 -0.00003
O3 -0.00255 -0.00149 -0.00004
O4 -0.00239 -0.00456 0.00000
O5 0.00204 -0.00021 0.00216
O6 0.00013 -0.00056 -0.00052
O7 -0.00041 -0.00018 -0.00198
O8 -0.00064 -0.00161 -0.00001
O9 0.00438 -0.00913 -0.01280
O10 -0.00180 -0.00371 0.00057
O11 -0.00229 -0.00430 -0.00219
O12 -0.00130 -0.00647 0.00165
O13 -0.00228 0.00040 -0.00279
O14 -0.00330 0.00284 0.00308
O15 -0.00079 -0.00039 -0.00139
O16 0.00153 0.00031 0.00063
O17 0.00339 -0.00186 -0.00260
O18 0.00130 -0.00166 0.00250
O19 0.02575 -0.02248 0.01098
O20 -0.05472 0.29927 0.10756
O21 -0.02312 -0.04331 -0.01937
O22 -0.01497 0.00034 0.00470
O23 0.00328 0.00174 -0.00375
O24 0.00338 0.00286 0.00594
O25 -0.00114 0.00007 0.00163
O26 -0.00100 0.00031 -0.00047
O27 0.00124 0.00032 0.00106
O28 0.00334 0.00364 -0.00092
O29 -0.00255 -0.00009 0.00084
O30 -0.00164 0.00230 -0.00034
O31 -0.00178 -0.00165 0.00281
O32 -0.00154 -0.01134 -0.00124
O33 -0.00055 -0.00111 0.00396
O34 -0.00019 -0.00033 -0.00065
O35 -0.00017 0.00338 0.00417
O36 0.00095 0.00256 -0.00194
Si1 0.00729 0.00215 -0.00352
Si2 0.00109 0.00603 0.00088
Si3 -0.00980 -0.00245 0.00747
Ti1 -0.00168 0.00231 -0.00499
Ti2 0.00103 0.00117 0.00274
Ge1 -0.00215 0.00441 0.00005
Ge2 0.05972 -0.19833 -0.10232
Ge3 0.00144 -0.00276 -0.00099
Zr1 0.01727 0.01764 0.00294
Zr2 -0.00296 0.00570 -0.01244
Ba1 -0.00757 -0.02252 0.00881
Ba2 -0.00020 0.00632 0.00059
Ba3 0.00109 0.00040 0.00079
Ba4 -0.00142 0.00374 0.00069
Ba5 0.00046 -0.00050 0.00512
Ba6 0.00039 -0.00194 -0.00175
Ba7 -0.00114 -0.00320 0.00119
Ba8 -0.00235 -0.00635 -0.00095
Ba9 0.00138 -0.00455 -0.00705
Ba10 0.00314 -0.00528 0.00415
Ba11 -0.00027 -0.00006 -0.00097
Ba12 -0.00001 0.00079 -0.00037
Pb1 -0.00064 -0.00094 0.00061
Pb2 0.00019 0.00060 -0.00220

O20 moved by 0.00237 0.00695 0.01308; energy -144137.153567
O1 -0.00159 0.00049 -0.00161
O2 -0.00114 0.00138 0.00042
O3 0.00004 0.00037 -0.00087
O4 0.00314 0.00282 -0.00043
O5 0.00159 -0.00390 -0.00263
O6 -0.00086 0.00128 -0.00006
O7 0.00051 0.00146 0.00326
O8 0.00013 0.00072 0.00177
O9 -0.00298 0.01401 0.01025
O10 0.00048 0.00075 -0.00046
O11 0.00146 0.00372 -0.00013
O12 0.00060 0.00320 -0.00232
O13 0.00252 -0.00178 0.00301
O14 0.00049 0.00008 -0.00036
O15 -0.00158 0.00057 0.00079
O16 0.00257 0.00046 0.00189
O17 -0.00182 0.00206 0.00384
O18 -0.00079 0.00136 -0.00027
O19 -0.00601 -0.00019 -0.01162
O20 0.08169 -0.27505 -0.19121
O21 0.02058 0.03807 0.00866
O22 0.00233 -0.00081 -0.00459
O23 -0.00650 0.00663 0.00568
O24 0.00518 -0.01107 0.02419
O25 -0.00032 -0.00135 0.00133
O26 -0.00063 0.00202 0.00333
O27 -0.00077 -0.00068 -0.00044
O28 -0.00979 0.00114 0.00521
O29 0.00205 -0.00209 -0.00392
O30 0.00137 -0.00098 -0.00153
O31 0.00067 0.00083 -0.00094
O32 0.00161 0.00400 0.00105
O33 -0.00250 -0.00325 0.00120
O34 0.00081 0.00177 0.00253
O35 0.00024 -0.00078 0.00171
O36 0.00027 -0.00141 0.00675
Si1 -0.00055 -0.00116 0.00111
Si2 0.00002 -0.00390 -0.00020
Si3 0.00648 -0.00395 -0.01156
Ti1 -0.00541 0.01069 -0.00638
Ti2 0.00340 -0.00527 -0.00634
Ge1 -0.00022 -0.00175 0.00167
Ge2 -0.08369 0.22053 0.15494
Ge3 0.00048 0.00306 0.00099
Zr1 -0.01798 -0.00714 0.00175
Zr2 0.00248 -0.00211 0.00195
Ba1 0.00125 0.00363 0.00572
Ba2 0.00166 -0.00489 0.00067
Ba3 0.00077 -0.00173 0.00032
Ba4 0.00045 -0.00288 -0.00030
Ba5 -0.00132 -0.00242 -0.00673
Ba6 0.00212 0.00106 -0.00233
Ba7 0.00227 0.00098 0.00184
Ba8 0.00139 0.00399 0.00732
Ba9 0.00168 0.00601 0.00325
Ba10 -0.00653 -0.00064 -0.00194
Ba11 -0.00099 0.00031 -0.00089
Ba12 0.00104 0.00074 -0.00203
Pb1 -0.00076 -0.00067 -0.00262
Pb2 -0.00112 0.00170 -0.00372

O20 moved by -0.00237 -0.00695 -0.01308; energy -144137.153625
O1 0.00198 -0.00164 0.00217
O2 -0.00047 0.00008 0.00156
O3 -0.00160 0.00000 0.00038
O4 -0.00238 -0.00260 0.00044
O5 -0.00104 0.00299 0.00254
O6 -0.00011 -0.00018 -0.00022
O7 -0.00057 -0.00112 -0.00344
O8 0.00002 -0.00065 -0.00228
O9 0.00342 -0.01523 -0.01069
O10 -0.00120 -0.00033 -0.00010
O11 -0.00101 -0.00397 0.00035
O12 0.00009 -0.00334 0.00356
O13 -0.00196 -0.00046 -0.00197
O14 -0.00209 0.00185 0.00138
O15 0.00021 -0.00035 -0.00197
O16 -0.00168 -0.00134 -0.00101
O17 0.00384 -0.00397 -0.00420
O18 0.00013 0.00039 -0.00040
O19 0.00564 0.00034 0.01078
O20 -0.07401 0.25972 0.18429
O21 -0.01979 -0.03760 -0.00787
O22 -0.00306 0.00150 0.00480
O23 0.00615 -0.00559 -0.00519
O24 -0.00440 0.00911 -0.02226
O25 0.00112 0.00070 -0.00159
O26 -0.00063 -0.00067 -0.00201
O27 -0.00023 0.00027 0.00046
O28 0.01100 -0.00198 -0.00517
O29 -0.00052 0.00061 0.00257
O30 -0.00173 0.00178 0.00111
O31 -0.00058 -0.00013 0.00057
O32 -0.00049 -0.00666 -0.00309
O33 0.00247 0.00210 -0.00211
O34 -0.00090 -0.00112 -0.00158
O35 -0.00098 0.00353 0.00015
O36 0.00070 0.00066 -0.00700
Si1 0.00379 -0.00015 -0.00091
Si2 -0.00063 0.00321 -0.00004
Si3 -0.01045 0.00609 0.01174
Ti1 0.00332 -0.00785 0.00400
Ti2 -0.00016 0.00400 0.00601
Ge1 -0.00005 0.00145 -0.00182
Ge2 0.07522 -0.20575 -0.14867
Ge3 0.00008 -0.00210 -0.00072
Zr1 0.01380 0.01238 -0.00033
Zr2 0.00234 -0.00227 -0.00443
Ba1 -0.00144 -0.00257 -0.00475
Ba2 -0.00074 0.00391 -0.00122
Ba3 0.00052 0.00104 -0.00004
Ba4 -0.00123 0.00301 0.00039
Ba5 0.00158 0.00279 0.00695
Ba6 -0.00213 -0.00213 0.00259
Ba7 -0.00099 -0.00141 -0.00183
Ba8 -0.00234 -0.00345 -0.00790
Ba9 -0.00288 -0.00535 -0.00263
Ba10 0.00693 -0.00004 0.00102
Ba11 0.00071 -0.00073 0.00083
Ba12 -0.00056 -0.00024 0.00207
Pb1 -0.00003 0.00076 0.00254
Pb2 -0.00004 -0.00130 0.00417

O21 moved by 0.01500 0.00000 0.00000; energy -144137.152952
O1 0.00195 0.00199 -0.00132
O2 0.00613 -0.00275 -0.00179
O3 0.00195 -0.00337 -0.00041
O4 0.03946 0.02166 -0.00153
O5 -0.00033 0.00155 0.00121
O6 0.00652 -0.00085 0.00191
O7 0.00076 -0.00114 -0.00190
O8 -0.00195 0.00091 -0.00323
O9 -0.00149 0.00240 0.00157
O10 -0.00483 -0.00249 0.00030
O11 -0.00265 0.00278 0.00007
O12 -0.00641 0.01596 -0.01636
O13 0.02613 -0.01721 0.02865
O14 0.00288 -0.00172 -0.00141
O15 0.01023 0.00127 -0.00152
O16 -0.00185 -0.00334 0.00103
O17 0.00031 -0.00005 0.00217
O18 0.00245 -0.00182 0.00202
O19 0.03143 -0.00404 0.02797
O20 -0.00070 0.02522 0.01001
O21 -0.36038 -0.18069 -0.01768
O22 0.00358 0.00349 -0.00048
O23 0.04164 0.00881 -0.02721
O24 -0.00460 0.00486 -0.00442
O25 0.00040 -0.00039 -0.00305
O26 0.00236 -0.00177 -0.00051
O27 0.00840 0.00043 -0.00033
O28 -0.00156 -0.00035 0.00040
O29 0.01942 -0.01112 -0.02279
O30 0.00359 -0.00264 -0.00095
O31 -0.00114 0.00154 -0.00173
O32 -0.00628 0.02022 0.01604
O33 0.00018 0.00230 0.00055
O34 -0.00333 -0.00314 -0.00184
O35 -0.00087 0.00199 0.00369
O36 -0.00068 -0.00055 0.00210
Si1 -0.00133 -0.00063 0.00338
Si2 0.01030 -0.00452 0.00722
Si3 0.00135 -0.00042 -0.00286
Ti1 0.00366 -0.00244 0.00175
Ti2 -0.00691 0.00976 0.00805
Ge1 -0.01549 -0.00633 0.00137
Ge2 0.13571 0.07208 0.00971
Ge3 -0.00966 0.00673 0.01105
Zr1 0.07658 0.03500 -0.00203
Zr2 -0.00806 0.01125 -0.01631
Ba1 0.00077 -0.00926 0.00270
Ba2 0.00686 0.00519 0.00030
Ba3 -0.00105 0.00050 0.00027
Ba4 -0.00252 -0.00209 0.00374
Ba5 0.01159 0.00067 0.00193
Ba6 -0.00083 -0.00537 0.00476
Ba7 -0.01548 0.00266 -0.00073
Ba8 0.00230 0.00844 0.00133
Ba9 0.01116 0.00252 -0.00058
Ba10 -0.00245 -0.00366 -0.00331
Ba11 -0.00188 0.00055 -0.00021
Ba12 -0.00285 -0.00150 -0.00395
Pb1 -0.00981 0.00747 -0.00991
Pb2 0.00733 -0.00452 -0.00691

O21 moved by -0.01500 0.00000 0.00000; energy -144137.152922
O1 -0.00154 -0.00307 0.00186
O2 -0.00768 0.00423 0.00374
O3 -0.00350 0.00369 -0.00008
O4 -0.03790 -0.02103 0.00154
O5 0.00084 -0.00238 -0.00123
O6 -0.00739 0.00195 -0.00212
O7 -0.00075 0.00147 0.00174
O8 0.00212 -0.00080 0.00267
O9 0.00188 -0.00328 -0.00186
O10 0.00416 0.00292 -0.00087
O11 0.00309 -0.00302 0.00013
O12 0.00678 -0.01612 0.01749
O13 -0.02518 0.01457 -0.02698
O14 -0.00444 0.00361 0.00242
O15 -0.01148 -0.00100 0.00037
O16 0.00263 0.00242 -0.00016
O17 0.00165 -0.00183 -0.00248
O18 -0.00312 0.00359 -0.00272
O19 -0.03238 0.00431 -0.02920
O20 0.00101 -0.02491 -0.00998
O21 0.36601 0.18585 0.02006
O22 -0.00439 -0.00283 0.00070
O23 -0.04261 -0.00823 0.02823
O24 0.00530 -0.00644 0.00583
O25 0.00036 -0.00026 0.00273
O26 -0.00359 0.00310 0.00185
O27 -0.00938 -0.00085 0.00031
O28 0.00258 -0.00047 -0.00032
O29 -0.01764 0.00942 0.02102
O30 -0.00391 0.00339 0.00049
O31 0.00123 -0.00086 0.00137
O32 0.00705 -0.02283 -0.01789
O33 -0.00017 -0.00342 -0.00143
O34 0.00328 0.00373 0.00277
O35 0.00018 0.00069 -0.00187
O36 0.00161 -0.00020 -0.00226
Si1 0.00456 -0.00063 -0.00317
Si2 -0.01094 0.00382 -0.00745
Si3 -0.00518 0.00243 0.00299
Ti1 -0.00559 0.00512 -0.00407
Ti2 0.01003 -0.01100 -0.00841
Ge1 0.01507 0.00592 -0.00154
Ge2 -0.14903 -0.08294 -0.01230
Ge3 0.01016 -0.00567 -0.01062
Zr1 -0.07268 -0.02471 0.00321
Zr2 0.01284 -0.01569 0.01399
Ba1 -0.00098 0.01020 -0.00173
Ba2 -0.00625 -0.00577 -0.00088
Ba3 0.00232 -0.00120 0.00003
Ba4 0.00177 0.00216 -0.00358
Ba5 -0.01131 -0.00034 -0.00150
Ba6 0.00075 0.00428 -0.00448
Ba7 0.01669 -0.00305 0.00070
Ba8 -0.00317 -0.00795 -0.00194
Ba9 -0.01232 -0.00187 0.00112
Ba10 0.00309 0.00307 0.00267
Ba11 0.00159 -0.00095 0.00015
Ba12 0.00334 0.00196 0.00393
Pb1 0.00900 -0.00731 0.00970
Pb2 -0.00851 0.00497 0.00730

O21 moved by 0.00477 0.01422 0.00000; energy -144137.153280
O1 0.00105 0.00480 -0.00068
O2 0.00172 -0.00181 -0.00244
O3 -0.00158 0.00480 -0.00049
O4 0.03232 0.01842 -0.00138
O5 -0.00087 0.00321 0.00126
O6 0.00173 -0.00017 0.00278
O7 0.00070 -0.00098 -0.00123
O8 -0.00061 0.00053 -0.00561
O9 -0.00078 0.00414 0.00255
O10 -0.00479 -0.00230 -0.00270
O11 -0.00157 0.00521 -0.00157
O12 0.00458 0.02276 -0.02338
O13 0.00856 -0.01694 0.01462
O14 0.00039 0.00056 -0.00071
O15 0.00474 -0.00007 -0.00155
O16 -0.00218 -0.00229 -0.00053
O17 0.00019 0.00008 0.00141
O18 0.00085 -0.00034 0.00008
O19 0.01639 -0.01133 0.01590
O20 0.01959 0.04439 0.02079
O21 -0.28502 -0.23769 -0.02274
O22 0.00472 0.00377 -0.00118
O23 0.02594 -0.00434 -0.01699
O24 -0.00203 0.00973 -0.01020
O25 -0.00015 -0.00018 -0.00174
O26 0.00095 -0.00084 0.00081
O27 0.00285 -0.00076 0.00006
O28 -0.00152 0.00053 0.00267
O29 0.00644 -0.01188 -0.01164
O30 0.00144 -0.00127 -0.00019
O31 -0.00061 0.00403 -0.00078
O32 0.00388 0.02425 0.01890
O33 0.00273 0.00376 0.00113
O34 -0.00426 -0.00271 0.00302
O35 -0.00025 0.00135 0.00269
O36 0.00067 -0.00153 0.00385
Si1 -0.00119 -0.00471 0.00231
Si2 0.00964 -0.00671 0.01253
Si3 0.00025 -0.00078 -0.00513
Ti1 0.00339 -0.00568 0.00458
Ti2 -0.00108 0.00920 0.00418
Ge1 -0.00935 -0.00743 0.00137
Ge2 0.11055 0.10736 0.01301
Ge3 -0.00391 0.00397 0.00492
Zr1 0.05160 0.04929 -0.00109
Zr2 -0.00139 0.00794 -0.00782
Ba1 -0.00240 -0.01464 0.00380
Ba2 0.00609 0.00537 -0.00060
Ba3 0.00079 -0.00138 0.00092
Ba4 -0.00302 -0.00163 0.00403
Ba5 0.00554 0.00573 0.00296
Ba6 -0.00171 -0.00383 0.00453
Ba7 -0.00865 0.00316 -0.00074
Ba8 0.00960 -0.00467 -0.00022
Ba9 0.00587 0.00839 -0.00371
Ba10 -0.00442 -0.00334 -0.00470
Ba11 0.00008 -0.00098 -0.00083
Ba12 -0.00241 -0.00075 -0.00407
Pb1 -0.00420 0.00342 -0.00440
Pb2 0.00411 -0.00618 -0.01060

O21 moved by -0.00477 -0.01422 0.00000; energy -144137.153250
O1 -0.00062 -0.00592 0.00122
O2 -0.00329 0.00325 0.00438
O3 0.00004 -0.00446 0.00000
O4 -0.03113 -0.01790 0.00140
O5 0.00141 -0.00409 -0.00129
O6 -0.00264 0.00124 -0.00301
O7 -0.00073 0.00131 0.00104
O8 0.00075 -0.00043 0.00503
O9 0.00122 -0.00506 -0.00288
O10 0.00405 0.00270 0.00213
O11 0.00198 -0.00542 0.00175
O12 -0.00386 -0.02257 0.02412
O13 -0.00820 0.01455 -0.01357
O14 -0.00198 0.00139 0.00176
O15 -0.00608 0.00028 0.00036
O16 0.00305 0.00142 0.00140
O17 0.00183 -0.00200 -0.00179
O18 -0.00151 0.00209 -0.00076
O19 -0.01678 0.01177 -0.01664
O20 -0.01998 -0.04523 -0.02146
O21 0.29349 0.24205 0.02576
O22 -0.00558 -0.00308 0.00142
O23 -0.02625 0.00535 0.01745
O24 0.00271 -0.01154 0.01183
O25 0.00096 -0.00048 0.00148
O26 -0.00218 0.00215 0.00052
O27 -0.00386 0.00032 -0.00002
O28 0.00259 -0.00136 -0.00262
O29 -0.00506 0.01029 0.01029
O30 -0.00177 0.00208 -0.00025
O31 0.00067 -0.00334 0.00043
O32 -0.00271 -0.02653 -0.02054
O33 -0.00273 -0.00487 -0.00200
O34 0.00414 0.00329 -0.00209
O35 -0.00048 0.00137 -0.00084
O36 0.00028 0.00078 -0.00402
Si1 0.00446 0.00341 -0.00212
Si2 -0.01014 0.00599 -0.01266
Si3 -0.00417 0.00285 0.00533
Ti1 -0.00546 0.00845 -0.00698
Ti2 0.00426 -0.01035 -0.00447
Ge1 0.00896 0.00713 -0.00154
Ge2 -0.12428 -0.11472 -0.01539
Ge3 0.00445 -0.00303 -0.00466
Zr1 -0.04987 -0.04186 0.00250
Zr2 0.00621 -0.01228 0.00538
Ba1 0.00220 0.01567 -0.00286
Ba2 -0.00544 -0.00587 0.00002
Ba3 0.00049 0.00068 -0.00060
Ba4 0.00222 0.00176 -0.00388
Ba5 -0.00526 -0.00542 -0.00262
Ba6 0.00168 0.00269 -0.00424
Ba7 0.00988 -0.00358 0.00071
Ba8 -0.01068 0.00513 -0.00038
Ba9 -0.00710 -0.00780 0.00430
Ba10 0.00513 0.00271 0.00411
Ba11 -0.00036 0.00058 0.00075
Ba12 0.00287 0.00126 0.00406
Pb1 0.00340 -0.00340 0.00433
Pb2 -0.00519 0.00659 0.01092

O21 moved by 0.00237 0.00695 0.01308; energy -144137.154522
O1 0.00051 0.00197 -0.00060
O2 0.00114 -0.00181 -0.00168
O3 -0.00121 0.00241 -0.00075
O4 0.01674 0.00959 -0.00123
O5 0.00011 0.00061 0.00004
O6 0.00057 0.00092 0.00037
O7 -0.00151 -0.00002 0.00099
O8 -0.00151 -0.00231 0.00150
O9 -0.00024 0.00240 0.00343
O10 -0.00167 -0.00310 0.00031
O11 0.00033 0.00092 -0.00025
O12 -0.00403 -0.00164 -0.00556
O13 0.01596 -0.01006 0.00998
O14 0.00034 -0.00021 -0.00093
O15 0.00160 0.00028 -0.00022
O16 -0.00011 -0.00275 0.00107
O17 0.00091 0.00033 0.00271
O18 0.00114 -0.00150 0.00219
O19 0.02431 -0.00494 0.01231
O20 0.01609 0.03784 0.00876
O21 -0.15678 -0.13336 -0.07484
O22 0.00292 0.00194 -0.00182
O23 -0.00636 -0.00728 -0.00716
O24 -0.00115 -0.00261 -0.00290
O25 -0.00109 -0.00030 0.00141
O26 -0.00077 0.00151 0.00228
O27 0.00147 -0.00060 0.00128
O28 -0.00088 0.00251 0.00234
O29 -0.00492 -0.00592 -0.00410
O30 0.00016 0.00068 -0.00010
O31 -0.00045 0.00252 -0.00098
O32 0.00734 0.02037 0.00936
O33 0.00066 0.00035 0.00457
O34 -0.00328 0.00177 0.00282
O35 0.00001 0.00234 0.00452
O36 0.00169 0.00138 0.00465
Si1 -0.00013 -0.00238 0.00251
Si2 0.00281 0.00058 -0.00013
Si3 -0.00150 -0.00222 -0.00534
Ti1 0.00071 0.00263 -0.00127
Ti2 0.00313 0.00067 -0.00055
Ge1 -0.00488 -0.00361 0.00266
Ge2 0.06832 0.06517 0.03982
Ge3 -0.00005 -0.00063 -0.00056
Zr1 0.02293 0.02513 0.01982
Zr2 -0.00343 0.00784 -0.01110
Ba1 -0.00115 -0.00829 0.00423
Ba2 0.00320 0.00193 0.00533
Ba3 0.00067 -0.00081 -0.00035
Ba4 -0.00072 0.00059 0.00019
Ba5 0.00408 0.00504 -0.00380
Ba6 0.00020 0.00036 0.00028
Ba7 -0.00370 0.00134 0.00377
Ba8 0.00537 -0.00254 0.00351
Ba9 0.00349 0.00318 -0.00905
Ba10 -0.00305 -0.00348 -0.00462
Ba11 -0.00007 -0.00091 -0.00119
Ba12 -0.00164 -0.00160 -0.00325
Pb1 -0.00434 0.00482 -0.00552
Pb2 0.00173 -0.00704 -0.00918

O21 moved by -0.00237 -0.00695 -0.01308; energy -144137.154509
O1 -0.00010 -0.00315 0.00116
O2 -0.00278 0.00329 0.00367
O3 -0.00034 -0.00208 0.00026
O4 -0.01601 -0.00938 0.00130
O5 0.00044 -0.00150 -0.00009
O6 -0.00152 0.00015 -0.00063
O7 0.00142 0.00037 -0.00118
O8 0.00165 0.00237 -0.00197
O9 0.00068 -0.00332 -0.00370
O10 0.00096 0.00356 -0.00087
O11 0.00013 -0.00119 0.00045
O12 0.00464 0.00128 0.00695
O13 -0.01532 0.00777 -0.00896
O14 -0.00192 0.00215 0.00197
O15 -0.00291 -0.00005 -0.00098
O16 0.00098 0.00187 -0.00020
O17 0.00113 -0.00225 -0.00308
O18 -0.00182 0.00327 -0.00287
O19 -0.02511 0.00533 -0.01312
O20 -0.01640 -0.03848 -0.00885
O21 0.16022 0.13532 0.07523
O22 -0.00379 -0.00126 0.00206
O23 0.00635 0.00809 0.00736
O24 0.00185 0.00091 0.00439
O25 0.00194 -0.00036 -0.00167
O26 -0.00046 -0.00019 -0.00095
O27 -0.00251 0.00017 -0.00124
O28 0.00196 -0.00340 -0.00227
O29 0.00634 0.00452 0.00292
O30 -0.00050 0.00014 -0.00034
O31 0.00052 -0.00183 0.00061
O32 -0.00606 -0.02281 -0.01134
O33 -0.00066 -0.00144 -0.00557
O34 0.00315 -0.00113 -0.00187
O35 -0.00076 0.00038 -0.00268
O36 -0.00075 -0.00214 -0.00484
Si1 0.00340 0.00109 -0.00232
Si2 -0.00350 -0.00127 -0.00021
Si3 -0.00241 0.00431 0.00550
Ti1 -0.00279 0.00011 -0.00108
Ti2 0.00010 -0.00182 0.00030
Ge1 0.00463 0.00337 -0.00284
Ge2 -0.07244 -0.06740 -0.03968
Ge3 0.00061 0.00156 0.00075
Zr1 -0.02586 -0.01946 -0.01898
Zr2 0.00833 -0.01230 0.00872
Ba1 0.00095 0.00935 -0.00328
Ba2 -0.00235 -0.00280 -0.00591
Ba3 0.00060 0.00011 0.00065
Ba4 -0.00005 -0.00045 -0.00012
Ba5 -0.00374 -0.00468 0.00451
Ba6 -0.00022 -0.00149 0.00003
Ba7 0.00497 -0.00179 -0.00381
Ba8 -0.00644 0.00307 -0.00413
Ba9 -0.00478 -0.00268 0.00932
Ba10 0.00377 0.00288 0.00400
Ba11 -0.00020 0.00051 0.00112
Ba12 0.00210 0.00212 0.00330
Pb1 0.00354 -0.00478 0.00545
Pb2 -0.00284 0.00745 0.00962

O22 moved by 0.01500 0.00000 0.00000; energy -144137.153360
O1 0.00583 -0.00054 0.00022
O2 -0.00089 0.00192 0.00170
O3 0.01670 0.02132 -0.00386
O4 0.00297 -0.00188 0.00011
O5 0.00342 -0.00099 0.00048
O6 0.00025 0.00210 -0.00093
O7 -0.00202 0.00099 -0.00104
O8 0.00059 -0.00026 -0.00041
O9 0.00278 -0.00145 -0.00350
O10 -0.00173 0.00014 -0.00039
O11 -0.00340 -0.00262 -0.00085
O12 0.00061 -0.00152 0.00065
O13 0.00311 -0.00431 0.00175
O14 0.03193 -0.00802 -0.03812
O15 -0.00346 -0.00249 -0.00181
O16 0.00611 0.00092 -0.00081
O17 0.00291 -0.00204 -0.00132
O18 -0.00231 0.00257 -0.00431
O19 -0.00262 0.00768 -0.00431
O20 0.01997 0.00886 -0.00518
O21 0.00412 0.00385 0.00131
O22 -0.30426 -0.14741 0.15316
O23 -0.00027 0.00909 0.00465
O24 0.00547 -0.00238 0.00613
O25 0.00226 -0.00170 0.00114
O26 -0.00243 0.00240 0.00185
O27 -0.00239 -0.00169 0.00041
O28 0.00409 -0.00056 -0.00035
O29 0.00323 -0.00296 -0.00159
O30 0.00699 -0.00567 0.01047
O31 -0.01219 0.00532 -0.00478
O32 0.00010 -0.00293 -0.00016
O33 -0.00016 -0.00119 -0.00008
O34 -0.00072 0.00144 -0.00028
O35 -0.00117 0.00271 -0.00021
O36 0.00140 -0.00012 -0.00106
Si1 0.23470 0.13025 -0.10883
Si2 -0.00012 0.00081 0.00066
Si3 -0.00608 0.00140 0.00252
Ti1 -0.00716 0.00357 -0.00496
Ti2 0.00737 -0.00381 -0.00099
Ge1 -0.00552 -0.00143 -0.00067
Ge2 -0.01072 -0.02087 -0.00253
Ge3 -0.00126 0.00570 -0.00178
Zr1 -0.00721 0.00558 -0.00027
Zr2 0.00805 -0.00702 0.00246
Ba1 -0.00108 0.00476 0.00137
Ba2 0.00388 -0.00593 -0.00047
Ba3 -0.00026 -0.00192 -0.00503
Ba4 -0.00207 0.00168 0.00110
Ba5 -0.00151 0.00025 -0.00021
Ba6 0.00534 -0.00070 -0.00449
Ba7 0.01101 0.00161 -0.00164
Ba8 -0.01070 0.00177 -0.00245
Ba9 -0.00290 -0.00101 0.00237
Ba10 0.00816 0.00045 -0.00071
Ba11 -0.00146 -0.00343 0.00328
Ba12 -0.00116 0.00124 -0.00012
Pb1 -0.00603 0.01029 0.01032
Pb2 0.00191 -0.00184 0.00240

O22 moved by -0.01500 0.00000 0.00000; energy -144137.153310
O1 -0.00541 -0.00065 0.00033
O2 -0.00073 -0.00047 0.00028
O3 -0.01851 -0.02145 0.00345
O4 -0.00222 0.00202 -0.00008
O5 -0.00288 0.00010 -0.00051
O6 -0.00121 -0.00104 0.00069
O7 0.00197 -0.00065 0.00087
O8 -0.00045 0.00035 -0.00010
O9 -0.00237 0.00055 0.00318
O10 0.00103 0.00032 -0.00019
O11 0.00382 0.00248 0.00111
O12 0.00005 0.00135 0.00059
O13 -0.00257 0.00212 -0.00073
O14 -0.03398 0.01015 0.04005
O15 0.00215 0.00274 0.00061
O16 -0.00529 -0.00181 0.00171
O17 -0.00089 0.00012 0.00095
O18 0.00167 -0.00082 0.00368
O19 0.00214 -0.00727 0.00351
O20 -0.01952 -0.00854 0.00503
O21 -0.00385 -0.00434 -0.00059
O22 0.31588 0.16084 -0.16417
O23 0.00005 -0.00823 -0.00424
O24 -0.00475 0.00063 -0.00454
O25 -0.00144 0.00104 -0.00141
O26 0.00120 -0.00108 -0.00052
O27 0.00139 0.00125 -0.00038
O28 -0.00302 -0.00030 0.00039
O29 -0.00168 0.00150 0.00026
O30 -0.00735 0.00653 -0.01103
O31 0.01240 -0.00418 0.00399
O32 0.00098 0.00023 -0.00185
O33 0.00009 0.00004 -0.00085
O34 0.00066 -0.00077 0.00123
O35 0.00044 -0.00003 0.00200
O36 -0.00048 -0.00062 0.00087
Si1 -0.24414 -0.14443 0.11986
Si2 -0.00048 -0.00157 -0.00091
Si3 0.00219 0.00066 -0.00232
Ti1 0.00512 -0.00076 0.00254
Ti2 -0.00420 0.00259 0.00068
Ge1 0.00527 0.00122 0.00048
Ge2 0.01036 0.02049 0.00170
Ge3 0.00177 -0.00472 0.00202
Zr1 0.00318 -0.00028 0.00167
Zr2 -0.00320 0.00262 -0.00481
Ba1 0.00139 -0.00411 -0.00040
Ba2 -0.00302 0.00496 -0.00012
Ba3 0.00151 0.00121 0.00535
Ba4 0.00129 -0.00154 -0.00100
Ba5 0.00181 0.00009 0.00044
Ba6 -0.00531 -0.00037 0.00485
Ba7 -0.00982 -0.00181 0.00164
Ba8 0.00962 -0.00118 0.00186
Ba9 0.00167 0.00162 -0.00162
Ba10 -0.00743 -0.00103 0.00002
Ba11 0.00114 0.00305 -0.00336
Ba12 0.00164 -0.00073 0.00016
Pb1 0.00523 -0.01032 -0.01043
Pb2 -0.00295 0.00219 -0.00189

O22 moved by 0.00477 0.01422 0.00000; energy -144137.153307
O1 0.00204 0.00092 0.00102
O2 -0.00005 0.00431 0.00124
O3 0.02541 0.01422 -0.00433
O4 -0.00165 0.00496 0.00000
O5 0.00121 -0.00108 -0.00119
O6 0.00109 0.00451 -0.00067
O7 -0.00054 0.00005 0.00116
O8 -0.00044 0.00096 0.00109
O9 0.00009 -0.00191 0.00063
O10 0.00148 0.00354 0.00017
O11 -0.00238 0.00717 0.00888
O12 -0.00090 0.00240 0.00005
O13 -0.00054 -0.00158 0.00160
O14 0.00120 -0.01234 -0.00431
O15 -0.00158 0.00050 0.00284
O16 0.00095 -0.00104 0.00026
O17 0.00116 -0.00098 0.00032
O18 -0.00091 0.00161 -0.00153
O19 0.00313 0.00963 -0.00748
O20 0.01362 0.00046 -0.00296
O21 0.00441 0.00347 0.00057
O22 -0.23681 -0.24948 0.15399
O23 0.00692 0.01219 0.00817
O24 0.00281 -0.00371 0.00337
O25 0.00044 -0.00002 -0.00127
O26 -0.00107 0.00201 0.00054
O27 -0.00100 0.00035 -0.00252
O28 0.00139 -0.00141 -0.00053
O29 -0.00080 -0.00040 -0.00130
O30 -0.00278 -0.00375 -0.00117
O31 0.00068 0.03312 -0.04267
O32 -0.00177 0.00228 0.00036
O33 -0.00269 -0.00195 -0.00190
O34 0.00308 0.00589 -0.00083
O35 0.00051 0.00038 -0.00491
O36 0.00058 -0.00005 -0.00102
Si1 0.19959 0.19013 -0.10926
Si2 0.00090 -0.00591 -0.00210
Si3 -0.00224 0.00205 0.00087
Ti1 -0.00140 0.00442 -0.00200
Ti2 0.00121 -0.00698 -0.00337
Ge1 -0.00479 -0.00736 0.00005
Ge2 -0.02064 -0.01352 0.00016
Ge3 0.00165 0.00053 0.00243
Zr1 -0.00045 -0.00167 -0.00072
Zr2 0.00264 -0.00737 0.00661
Ba1 0.00537 0.00836 -0.00182
Ba2 0.00008 -0.01118 -0.00113
Ba3 -0.00172 0.00028 -0.00616
Ba4 -0.00007 -0.00077 0.00016
Ba5 -0.00125 -0.00018 -0.00141
Ba6 0.00131 0.00551 -0.00452
Ba7 0.00362 0.00501 -0.00032
Ba8 -0.00490 0.00460 -0.00144
Ba9 -0.00170 -0.00095 0.00294
Ba10 0.00319 0.00743 -0.00036
Ba11 -0.00365 -0.00107 0.00420
Ba12 0.00071 -0.00071 0.00009
Pb1 -0.00032 0.00363 0.00071
Pb2 0.00656 -0.00954 0.01074

O22 moved by -0.00477 -0.01422 0.00000; energy -144137.153235
O1 -0.00168 -0.00209 -0.00047
O2 -0.00158 -0.00282 0.00073
O3 -0.02752 -0.01406 0.00394
O4 0.00233 -0.00472 0.00002
O5 -0.00069 0.00019 0.00114
O6 -0.00206 -0.00341 0.00043
O7 0.00049 0.00029 -0.00132
O8 0.00060 -0.00088 -0.00162
O9 0.00032 0.00100 -0.00091
O10 -0.00217 -0.00308 -0.00076
O11 0.00286 -0.00744 -0.00877
O12 0.00158 -0.00256 0.00121
O13 0.00109 -0.00066 -0.00054
O14 -0.00232 0.01424 0.00499
O15 0.00021 -0.00029 -0.00399
O16 -0.00005 0.00017 0.00060
O17 0.00084 -0.00094 -0.00069
O18 0.00022 0.00018 0.00079
O19 -0.00351 -0.00913 0.00660
O20 -0.01342 -0.00033 0.00290
O21 -0.00411 -0.00398 0.00014
O22 0.25264 0.25854 -0.16580
O23 -0.00696 -0.01117 -0.00762
O24 -0.00212 0.00193 -0.00183
O25 0.00038 -0.00065 0.00100
O26 -0.00018 -0.00066 0.00082
O27 -0.00004 -0.00079 0.00252
O28 -0.00031 0.00055 0.00058
O29 0.00233 -0.00108 -0.00005
O30 0.00254 0.00447 0.00081
O31 -0.00054 -0.03277 0.04314
O32 0.00290 -0.00498 -0.00241
O33 0.00270 0.00084 0.00097
O34 -0.00318 -0.00527 0.00180
O35 -0.00126 0.00233 0.00678
O36 0.00034 -0.00070 0.00083
Si1 -0.21302 -0.20021 0.12072
Si2 -0.00154 0.00518 0.00184
Si3 -0.00164 0.00002 -0.00071
Ti1 -0.00068 -0.00166 -0.00038
Ti2 0.00203 0.00573 0.00299
Ge1 0.00456 0.00707 -0.00023
Ge2 0.02007 0.01328 -0.00093
Ge3 -0.00109 0.00051 -0.00215
Zr1 -0.00356 0.00698 0.00211
Zr2 0.00226 0.00287 -0.00888
Ba1 -0.00541 -0.00740 0.00275
Ba2 0.00079 0.01025 0.00056
Ba3 0.00299 -0.00100 0.00649
Ba4 -0.00069 0.00088 -0.00005
Ba5 0.00151 0.00055 0.00163
Ba6 -0.00129 -0.00655 0.00489
Ba7 -0.00266 -0.00471 0.00033
Ba8 0.00381 -0.00401 0.00083
Ba9 0.00045 0.00159 -0.00220
Ba10 -0.00247 -0.00800 -0.00026
Ba11 0.00338 0.00063 -0.00427
Ba12 -0.00022 0.00121 -0.00006
Pb1 -0.00049 -0.00345 -0.00071
Pb2 -0.00777 0.01001 -0.01032

O22 moved by 0.00237 0.00695 0.01308; energy -144137.154990
O1 0.00129 0.00025 0.00013
O2 -0.00030 0.00238 0.00107
O3 0.01582 0.01020 -0.01180
O4 -0.00044 0.00259 -0.00037
O5 0.00073 -0.00163 -0.00140
O6 0.00015 0.00257 -0.00084
O7 0.00143 0.00255 0.00423
O8 -0.00032 0.00186 0.00272
O9 -0.00276 0.00050 0.00062
O10 0.00151 0.00321 0.00194
O11 -0.00155 0.01369 0.00745
O12 -0.00140 0.00279 -0.00073
O13 -0.00147 0.00088 -0.00028
O14 -0.03453 0.00013 0.01640
O15 -0.00002 0.00301 0.00178
O16 -0.00177 -0.00114 0.00215
O17 0.00012 0.00028 0.00169
O18 -0.00040 0.00036 0.00297
O19 0.00016 -0.00025 -0.00377
O20 -0.00025 -0.00160 -0.00386
O21 0.00171 0.00055 -0.00085
O22 0.01648 -0.02449 -0.09247
O23 0.00608 0.01030 0.00294
O24 0.00364 -0.00230 0.00180
O25 0.00112 -0.00184 0.00142
O26 -0.00042 0.00188 0.00386
O27 -0.00128 -0.00224 -0.00024
O28 0.00138 -0.00055 -0.00006
O29 0.00128 -0.00266 -0.00296
O30 0.00843 -0.00648 0.00446
O31 -0.00407 -0.02090 0.00226
O32 0.00101 -0.00152 -0.00159
O33 0.00028 -0.00213 0.00030
O34 -0.00003 0.00005 0.00277
O35 -0.00102 -0.00126 0.00294
O36 -0.00135 -0.00097 0.00181
Si1 0.00280 0.02204 0.05835
Si2 0.00178 -0.00840 -0.00363
Si3 0.00025 0.00091 -0.00134
Ti1 -0.00181 0.00469 -0.00262
Ti2 0.00121 -0.00526 -0.00530
Ge1 -0.00279 -0.00416 0.00072
Ge2 -0.00930 -0.00319 0.00816
Ge3 -0.00065 0.00600 -0.00084
Zr1 -0.00096 0.00087 0.00398
Zr2 0.00207 -0.00093 -0.00195
Ba1 0.00248 0.00305 0.00651
Ba2 0.00074 -0.00467 0.00259
Ba3 -0.00370 -0.00298 -0.00478
Ba4 0.00025 -0.00077 -0.00083
Ba5 -0.00042 -0.00130 -0.00247
Ba6 -0.00440 -0.00171 -0.01316
Ba7 0.00120 0.00159 0.00767
Ba8 -0.00120 0.00238 0.00266
Ba9 -0.00058 0.00087 0.00038
Ba10 0.00123 0.00272 0.01325
Ba11 0.00083 0.00251 -0.00067
Ba12 0.00022 -0.00019 -0.00092
Pb1 0.00323 -0.00631 -0.00765
Pb2 -0.00177 0.00418 -0.00467

O22 moved by -0.00237 -0.00695 -0.01308; energy -144137.154976
O1 -0.00088 -0.00142 0.00044
O2 -0.00132 -0.00089 0.00093
O3 -0.01743 -0.00982 0.01142
O4 0.00117 -0.00239 0.00040
O5 -0.00018 0.00073 0.00134
O6 -0.00111 -0.00147 0.00057
O7 -0.00151 -0.00218 -0.00444
O8 0.00050 -0.00180 -0.00325
O9 0.00323 -0.00143 -0.00089
O10 -0.00224 -0.00281 -0.00249
O11 0.00201 -0.01417 -0.00737
O12 0.00210 -0.00298 0.00201
O13 0.00203 -0.00310 0.00131
O14 0.03272 0.00168 -0.01553
O15 -0.00136 -0.00279 -0.00297
O16 0.00265 0.00026 -0.00128
O17 0.00190 -0.00221 -0.00206
O18 -0.00029 0.00141 -0.00366
O19 -0.00062 0.00061 0.00301
O20 0.00026 0.00177 0.00391
O21 -0.00144 -0.00107 0.00155
O22 -0.01957 0.02325 0.09602
O23 -0.00615 -0.00933 -0.00256
O24 -0.00291 0.00053 -0.00025
O25 -0.00031 0.00119 -0.00170
O26 -0.00085 -0.00054 -0.00254
O27 0.00026 0.00181 0.00026
O28 -0.00031 -0.00031 0.00013
O29 0.00025 0.00121 0.00164
O30 -0.00882 0.00731 -0.00488
O31 0.00415 0.02180 -0.00302
O32 0.00009 -0.00116 -0.00045
O33 -0.00031 0.00097 -0.00125
O34 -0.00004 0.00063 -0.00186
O35 0.00029 0.00401 -0.00115
O36 0.00233 0.00022 -0.00203
Si1 0.00265 -0.02189 -0.05977
Si2 -0.00244 0.00772 0.00337
Si3 -0.00418 0.00116 0.00150
Ti1 -0.00028 -0.00188 0.00023
Ti2 0.00203 0.00400 0.00502
Ge1 0.00250 0.00385 -0.00090
Ge2 0.00898 0.00305 -0.00890
Ge3 0.00119 -0.00501 0.00110
Zr1 -0.00307 0.00443 -0.00261
Zr2 0.00283 -0.00351 -0.00044
Ba1 -0.00260 -0.00202 -0.00560
Ba2 0.00016 0.00366 -0.00318
Ba3 0.00503 0.00229 0.00506
Ba4 -0.00103 0.00090 0.00092
Ba5 0.00068 0.00167 0.00273
Ba6 0.00437 0.00066 0.01348
Ba7 -0.00001 -0.00173 -0.00772
Ba8 0.00009 -0.00177 -0.00327
Ba9 -0.00067 -0.00024 0.00033
Ba10 -0.00026 -0.00321 -0.01516
Ba11 -0.00114 -0.00294 0.00064
Ba12 0.00026 0.00069 0.00098
Pb1 -0.00405 0.00643 0.00763
Pb2 0.00067 -0.00385 0.00524

O23 moved by 0.01500 0.00000 0.00000; energy -144137.154365
O1 0.00131 -0.00157 0.00035
O2 -0.00138 -0.00007 0.00207
O3 -0.00013 0.00165 -0.00009
O4 0.00722 0.00029 0.00002
O5 0.00272 -0.00392 -0.00157
O6 0.00189 -0.00584 0.00138
O7 -0.00539 0.00078 -0.00472
O8 -0.00160 -0.00055 0.00055
O9 0.00088 -0.00122 -0.00030
O10 -0.00215 0.00041 -0.00166
O11 -0.00092 0.00111 -0.00026
O12 0.00094 0.00246 -0.00138
O13 0.00710 -0.00355 0.00313
O14 0.00143 0.00330 -0.00041
O15 0.01716 -0.00113 -0.01235
O16 0.00351 -0.00048 0.00098
O17 0.00483 -0.00197 -0.00114
O18 -0.00010 0.00259 -0.00227
O19 -0.01168 0.00195 -0.00124
O20 -0.00066 -0.00323 -0.00540
O21 0.04271 0.01330 -0.02199
O22 -0.00054 0.00771 0.00325
O23 -0.17291 0.04013 0.13662
O24 0.00791 -0.01685 0.00845
O25 0.00238 -0.00209 0.00076
O26 0.00275 -0.00538 -0.00311
O27 -0.00049 -0.00082 0.00149
O28 0.00242 -0.00102 -0.00079
O29 0.00778 -0.00261 -0.00171
O30 0.00163 0.00141 0.00141
O31 -0.00098 0.00311 -0.00115
O32 0.00130 0.00143 0.00077
O33 -0.00218 -0.00083 -0.00022
O34 -0.00427 0.00340 0.00316
O35 -0.00123 0.00278 0.00120
O36 0.00101 0.00051 0.00018
Si1 -0.00010 -0.00553 0.00127
Si2 0.00276 -0.00184 0.00114
Si3 -0.00425 0.00219 0.00093
Ti1 -0.00550 0.00856 -0.00543
Ti2 0.00743 0.01397 0.01252
Ge1 -0.00373 0.00238 -0.00260
Ge2 0.10493 -0.04270 -0.11116
Ge3 -0.00352 0.00247 -0.00037
Zr1 -0.02417 -0.00448 0.00090
Zr2 0.00560 -0.00408 -0.00052
Ba1 0.00167 0.00216 0.00024
Ba2 0.00631 -0.00530 0.00030
Ba3 -0.00012 -0.00066 0.00148
Ba4 -0.00218 0.00096 -0.00046
Ba5 0.00122 -0.00062 -0.00678
Ba6 0.00799 -0.00125 -0.00123
Ba7 0.00815 -0.00052 0.00033
Ba8 -0.00518 0.00217 0.00015
Ba9 -0.00115 -0.00029 0.00433
Ba10 0.00379 -0.00050 -0.00071
Ba11 -0.00058 0.00067 -0.00010
Ba12 -0.00301 0.00246 0.00005
Pb1 -0.01003 -0.00286 0.00184
Pb2 0.00141 -0.00256 -0.00016

O23 moved by -0.01500 0.00000 0.00000; energy -144137.154376
O1 -0.00091 0.00039 0.00020
O2 -0.00020 0.00152 -0.00011
O3 -0.00140 -0.00131 -0.00040
O4 -0.00646 -0.00004 0.00001
O5 -0.00219 0.00303 0.00153
O6 -0.00282 0.00695 -0.00163
O7 0.00543 -0.00050 0.00443
O8 0.00172 0.00063 -0.00107
O9 -0.00045 0.00032 0.00002
O10 0.00141 0.00000 0.00109
O11 0.00135 -0.00135 0.00046
O12 -0.00028 -0.00259 0.00260
O13 -0.00655 0.00132 -0.00206
O14 -0.00299 -0.00140 0.00147
O15 -0.01876 0.00141 0.01140
O16 -0.00264 -0.00040 -0.00011
O17 -0.00281 0.00007 0.00080
O18 -0.00053 -0.00087 0.00163
O19 0.01125 -0.00168 0.00087
O20 0.00061 0.00340 0.00534
O21 -0.04154 -0.01347 0.02206
O22 -0.00022 -0.00703 -0.00301
O23 0.17109 -0.03726 -0.12943
O24 -0.00719 0.01494 -0.00685
O25 -0.00157 0.00143 -0.00105
O26 -0.00404 0.00673 0.00446
O27 -0.00047 0.00042 -0.00151
O28 -0.00138 0.00017 0.00085
O29 -0.00629 0.00115 0.00032
O30 -0.00196 -0.00065 -0.00189
O31 0.00108 -0.00244 0.00082
O32 -0.00023 -0.00408 -0.00277
O33 0.00215 -0.00030 -0.00071
O34 0.00409 -0.00288 -0.00227
O35 0.00050 -0.00007 0.00065
O36 -0.00008 -0.00123 -0.00037
Si1 0.00329 0.00427 -0.00106
Si2 -0.00334 0.00112 -0.00137
Si3 0.00036 -0.00016 -0.00078
Ti1 0.00347 -0.00579 0.00306
Ti2 -0.00438 -0.01499 -0.01264
Ge1 0.00341 -0.00269 0.00242
Ge2 -0.10329 0.04014 0.10397
Ge3 0.00406 -0.00149 0.00072
Zr1 0.02009 0.00968 0.00049
Zr2 -0.00086 -0.00024 -0.00195
Ba1 -0.00187 -0.00114 0.00070
Ba2 -0.00537 0.00444 -0.00092
Ba3 0.00138 -0.00003 -0.00117
Ba4 0.00141 -0.00085 0.00056
Ba5 -0.00045 0.00098 0.00726
Ba6 -0.00803 0.00010 0.00159
Ba7 -0.00810 0.00014 -0.00102
Ba8 0.00413 -0.00154 -0.00074
Ba9 -0.00003 0.00092 -0.00359
Ba10 -0.00310 -0.00012 0.00009
Ba11 0.00028 -0.00106 0.00003
Ba12 0.00349 -0.00197 -0.00002
Pb1 0.00922 0.00296 -0.00196
Pb2 -0.00249 0.00299 0.00057

O23 moved by 0.00477 0.01422 0.00000; energy -144137.155129
O1 -0.00062 0.00061 0.00011
O2 -0.00168 0.00048 -0.00096
O3 0.00101 0.00412 -0.00024
O4 0.00132 -0.00002 -0.00082
O5 -0.00208 0.00271 0.00149
O6 -0.00583 0.00632 -0.00157
O7 -0.00103 -0.00509 0.00555
O8 -0.00102 -0.00118 -0.00171
O9 0.00007 0.00039 0.00147
O10 -0.00042 0.00010 -0.00353
O11 0.00087 0.00123 -0.00006
O12 0.00076 0.00103 -0.00122
O13 0.00225 -0.00272 0.00132
O14 0.00217 0.00110 -0.00073
O15 -0.00261 -0.00559 -0.00213
O16 -0.00076 -0.00152 -0.00028
O17 0.00153 -0.00101 0.00054
O18 0.00149 0.00085 -0.00220
O19 -0.00241 -0.00788 -0.00623
O20 -0.00503 -0.00071 0.00566
O21 0.02153 -0.00369 -0.01246
O22 0.00767 0.01152 0.00547
O23 -0.01761 -0.06920 -0.01339
O24 -0.01158 0.00769 -0.00545
O25 -0.00065 0.00077 -0.00083
O26 -0.00438 0.00603 0.00505
O27 -0.00066 -0.00018 0.00047
O28 -0.00020 0.00003 0.00147
O29 0.00309 -0.00193 -0.00201
O30 0.00040 0.00020 0.00120
O31 0.00052 0.00606 -0.00180
O32 0.00258 0.00044 -0.00097
O33 0.00026 0.00280 -0.00095
O34 0.00755 0.01452 0.00919
O35 0.00036 0.00468 0.00156
O36 0.00164 -0.00062 0.00174
Si1 -0.00537 -0.00771 0.00418
Si2 0.00012 0.00022 0.00203
Si3 -0.00193 0.00055 -0.00249
Ti1 0.00360 -0.00417 0.00235
Ti2 0.01610 -0.00386 -0.01646
Ge1 0.00269 -0.00224 0.00318
Ge2 -0.00297 0.04429 0.02203
Ge3 0.00053 0.00044 -0.00100
Zr1 -0.01058 0.00046 0.00211
Zr2 0.00208 -0.00362 0.00215
Ba1 0.00060 -0.00443 -0.00010
Ba2 -0.00116 -0.01176 0.00677
Ba3 0.00095 -0.00036 -0.00047
Ba4 -0.00034 0.00004 0.00059
Ba5 -0.00179 0.00729 -0.00249
Ba6 0.00280 0.01167 -0.00181
Ba7 0.00295 0.00716 0.00189
Ba8 0.00084 0.00082 -0.00052
Ba9 -0.00016 0.00137 0.00115
Ba10 -0.00046 -0.00061 -0.00523
Ba11 0.00036 -0.00338 -0.00012
Ba12 0.00119 -0.00047 -0.00035
Pb1 -0.00230 0.00307 0.00061
Pb2 -0.00629 -0.00713 -0.00078

O23 moved by -0.00477 -0.01422 0.00000; energy -144137.155117
O1 0.00101 -0.00179 0.00044
O2 0.00005 0.00096 0.00293
O3 -0.00260 -0.00377 -0.00025
O4 -0.00063 0.00018 0.00085
O5 0.00260 -0.00360 -0.00153
O6 0.00479 -0.00520 0.00129
O7 0.00101 0.00539 -0.00576
O8 0.00119 0.00126 0.00120
O9 0.00036 -0.00130 -0.00176
O10 -0.00031 0.00030 0.00300
O11 -0.00040 -0.00148 0.00022
O12 -0.00007 -0.00124 0.00250
O13 -0.00172 0.00052 -0.00031
O14 -0.00379 0.00088 0.00179
O15 0.00128 0.00579 0.00090
O16 0.00162 0.00066 0.00115
O17 0.00048 -0.00091 -0.00091
O18 -0.00218 0.00089 0.00157
O19 0.00202 0.00808 0.00591
O20 0.00510 0.00091 -0.00570
O21 -0.02142 0.00290 0.01317
O22 -0.00865 -0.01102 -0.00540
O23 0.01848 0.06998 0.01116
O24 0.01238 -0.00941 0.00700
O25 0.00146 -0.00143 0.00057
O26 0.00309 -0.00463 -0.00365
O27 -0.00033 -0.00024 -0.00043
O28 0.00126 -0.00088 -0.00140
O29 -0.00157 0.00048 0.00069
O30 -0.00074 0.00062 -0.00163
O31 -0.00043 -0.00540 0.00145
O32 -0.00144 -0.00319 -0.00111
O33 -0.00025 -0.00395 0.00002
O34 -0.00750 -0.01365 -0.00807
O35 -0.00111 -0.00193 0.00037
O36 -0.00068 -0.00015 -0.00191
Si1 0.00869 0.00642 -0.00403
Si2 -0.00078 -0.00090 -0.00229
Si3 -0.00197 0.00152 0.00264
Ti1 -0.00568 0.00692 -0.00472
Ti2 -0.01295 0.00274 0.01626
Ge1 -0.00292 0.00199 -0.00333
Ge2 0.00187 -0.04371 -0.02149
Ge3 0.00002 0.00050 0.00125
Zr1 0.00667 0.00496 -0.00068
Zr2 0.00274 -0.00067 -0.00471
Ba1 -0.00085 0.00548 0.00107
Ba2 0.00208 0.01091 -0.00731
Ba3 0.00034 -0.00035 0.00079
Ba4 -0.00044 0.00009 -0.00050
Ba5 0.00215 -0.00689 0.00285
Ba6 -0.00304 -0.01353 0.00280
Ba7 -0.00177 -0.00759 -0.00194
Ba8 -0.00188 -0.00025 -0.00007
Ba9 -0.00106 -0.00074 -0.00049
Ba10 0.00113 -0.00003 0.00461
Ba11 -0.00062 0.00296 0.00004
Ba12 -0.00070 0.00099 0.00039
Pb1 0.00154 -0.00306 -0.00069
Pb2 0.00506 0.00758 0.00119

O23 moved by 0.00237 0.00695 0.01308; energy -144137.153780
O1 -0.00037 -0.00031 0.00011
O2 0.00030 -0.00255 -0.00025
O3 0.00092 0.00226 -0.00063
O4 -0.00083 -0.00209 -0.00124
O5 -0.00047 0.00063 -0.00028
O6 -0.00425 0.00490 -0.00502
O7 -0.00393 0.00416 0.02220
O8 0.00027 -0.00206 0.00231
O9 -0.00001 0.00117 0.00297
O10 -0.00250 -0.00311 0.00189
O11 0.00086 0.00008 0.00233
O12 0.00023 -0.00134 0.00154
O13 -0.00005 -0.00040 -0.00403
O14 0.00075 0.00089 -0.00287
O15 -0.01861 -0.00454 0.00095
O16 0.00112 -0.00101 0.00015
O17 0.00104 -0.00030 0.00225
O18 0.00097 -0.00370 0.00481
O19 0.00391 -0.01491 0.04363
O20 -0.00720 0.00483 0.00626
O21 -0.01361 -0.00959 -0.00461
O22 0.00738 0.01175 0.00165
O23 0.10216 -0.08241 -0.26080
O24 -0.00150 -0.00124 -0.00504
O25 -0.00090 0.00108 0.00157
O26 -0.00978 0.01492 0.01035
O27 0.00199 0.00042 0.00262
O28 -0.00095 0.00115 0.00284
O29 0.00179 -0.00116 0.00027
O30 0.00046 0.00180 0.00287
O31 -0.00034 0.00345 -0.00384
O32 0.00264 -0.00233 -0.00469
O33 0.00031 -0.00113 -0.00003
O34 0.01128 0.01819 0.00569
O35 -0.00131 0.00489 0.00865
O36 0.00174 0.00044 0.00293
Si1 -0.00396 -0.00589 0.00686
Si2 0.00067 0.00218 -0.00347
Si3 -0.00156 -0.00123 -0.00507
Ti1 -0.00052 0.00107 -0.00036
Ti2 0.02515 -0.02854 -0.01302
Ge1 0.00156 0.00066 0.00461
Ge2 -0.08981 0.07537 0.18016
Ge3 0.00054 -0.00264 -0.00524
Zr1 0.00167 0.00687 0.00524
Zr2 -0.00389 0.01022 -0.01871
Ba1 0.00012 -0.00471 0.00193
Ba2 -0.00024 -0.00051 0.00728
Ba3 0.00229 0.00005 -0.00380
Ba4 -0.00088 0.00092 -0.00144
Ba5 -0.00774 0.00391 0.00069
Ba6 0.00048 0.00544 0.00535
Ba7 0.00233 0.00380 0.01195
Ba8 0.00211 -0.00112 0.00108
Ba9 0.00287 0.00157 -0.00470
Ba10 -0.00295 -0.00489 -0.00865
Ba11 0.00007 -0.00373 0.00025
Ba12 0.00255 -0.00123 0.00081
Pb1 0.00182 0.00510 0.00133
Pb2 -0.00617 -0.00554 -0.00061

O23 moved by -0.00237 -0.00695 -0.01308; energy -144137.153721
O1 0.00077 -0.00087 0.00046
O2 -0.00193 0.00404 0.00228
O3 -0.00248 -0.00193 0.00015
O4 0.00153 0.00226 0.00127
O5 0.00099 -0.00149 0.00024
O6 0.00329 -0.00385 0.00472
O7 0.00383 -0.00383 -0.02176
O8 -0.00012 0.00212 -0.00283
O9 0.00044 -0.00210 -0.00325
O10 0.00181 0.00357 -0.00248
O11 -0.00041 -0.00036 -0.00210
O12 0.00044 0.00114 -0.00026
O13 0.00057 -0.00179 0.00501
O14 -0.00232 0.00106 0.00392
O15 0.01709 0.00467 -0.00219
O16 -0.00028 0.00011 0.00071
O17 0.00098 -0.00162 -0.00260
O18 -0.00164 0.00547 -0.00552
O19 -0.00439 0.01569 -0.04537
O20 0.00743 -0.00472 -0.00639
O21 0.01355 0.00902 0.00558
O22 -0.00834 -0.01122 -0.00144
O23 -0.11164 0.08584 0.27272
O24 0.00205 -0.00030 0.00650
O25 0.00168 -0.00171 -0.00186
O26 0.00836 -0.01330 -0.00879
O27 -0.00303 -0.00084 -0.00259
O28 0.00202 -0.00201 -0.00277
O29 -0.00028 -0.00028 -0.00157
O30 -0.00080 -0.00097 -0.00328
O31 0.00043 -0.00275 0.00347
O32 -0.00151 -0.00041 0.00259
O33 -0.00030 0.00003 -0.00091
O34 -0.01116 -0.01726 -0.00470
O35 0.00058 -0.00214 -0.00680
O36 -0.00078 -0.00119 -0.00310
Si1 0.00722 0.00458 -0.00672
Si2 -0.00133 -0.00284 0.00319
Si3 -0.00234 0.00329 0.00523
Ti1 -0.00147 0.00163 -0.00195
Ti2 -0.02208 0.02760 0.01327
Ge1 -0.00182 -0.00091 -0.00482
Ge2 0.09964 -0.07948 -0.19302
Ge3 0.00005 0.00356 0.00546
Zr1 -0.00552 -0.00147 -0.00380
Zr2 0.00878 -0.01475 0.01638
Ba1 -0.00034 0.00577 -0.00101
Ba2 0.00114 -0.00031 -0.00787
Ba3 -0.00098 -0.00074 0.00407
Ba4 0.00011 -0.00079 0.00152
Ba5 0.00826 -0.00346 -0.00014
Ba6 -0.00054 -0.00651 -0.00499
Ba7 -0.00148 -0.00424 -0.01222
Ba8 -0.00317 0.00170 -0.00170
Ba9 -0.00413 -0.00096 0.00540
Ba10 0.00364 0.00428 0.00800
Ba11 -0.00033 0.00329 -0.00029
Ba12 -0.00205 0.00172 -0.00075
Pb1 -0.00259 -0.00501 -0.00138
Pb2 0.00492 0.00593 0.00107

O24 moved by 0.01500 0.00000 0.00000; energy -144137.154681
O1 -0.00017 -0.00235 -0.00231
O2 0.00070 -0.00037 0.00010
O3 0.00230 0.00004 -0.00026
O4 -0.00023 -0.00088 -0.00035
O5 0.01371 -0.02818 -0.00654
O6 0.00205 -0.00279 -0.00051
O7 0.00019 -0.00490 -0.00062
O8 -0.00473 0.00053 -0.00363
O9 -0.00160 0.00000 0.00161
O10 0.00014 0.00075 -0.00235
O11 0.00048 0.00013 0.00034
O12 -0.00097 0.00144 -0.00062
O13 0.00069 0.00268 -0.00187
O14 0.00504 -0.00001 -0.00043
O15 0.00257 -0.00156 -0.00077
O16 0.03278 0.00451 0.02080
O17 0.00060 0.00052 0.00131
O18 0.00904 0.00020 -0.00150
O19 0.00108 -0.00157 0.00291
O20 -0.00402 -0.00178 0.00727
O21 -0.00482 -0.00111 -0.00003
O22 0.00466 0.00122 0.00245
O23 0.00745 -0.01466 0.00480
O24 -0.13081 0.08507 -0.07543
O25 0.00401 -0.00572 0.00855
O26 0.00181 -0.00292 -0.00065
O27 0.00251 0.00051 0.00105
O28 -0.00137 -0.00029 -0.00065
O29 0.00044 0.00042 0.00075
O30 0.00202 0.00004 -0.00014
O31 0.00246 0.00312 -0.00007
O32 -0.00062 -0.00005 -0.00128
O33 -0.01441 0.00823 -0.00938
O34 -0.00074 -0.00051 0.00003
O35 0.00038 0.00234 0.00100
O36 -0.00062 0.00051 -0.00007
Si1 -0.00540 -0.00188 0.00028
Si2 0.00075 -0.00034 0.00147
Si3 0.00160 0.00016 -0.00105
Ti1 0.07922 -0.06084 0.06556
Ti2 -0.00296 0.00746 0.00194
Ge1 -0.00310 0.00429 0.00335
Ge2 0.00426 0.01171 -0.01569
Ge3 -0.00315 0.00115 -0.00296
Zr1 0.00230 -0.00036 0.00240
Zr2 -0.00237 -0.00223 -0.00120
Ba1 0.00485 -0.00525 -0.00335
Ba2 -0.00013 0.00061 -0.00032
Ba3 -0.00128 0.00075 0.00123
Ba4 0.00065 -0.00130 -0.00361
Ba5 0.00984 0.00420 0.00403
Ba6 0.00602 0.00080 0.00147
Ba7 -0.00370 0.00105 -0.00170
Ba8 -0.00133 -0.00149 0.00773
Ba9 0.00233 -0.00031 -0.00035
Ba10 -0.00046 -0.00006 -0.00186
Ba11 -0.00718 0.00291 -0.00125
Ba12 0.00113 0.00426 -0.00109
Pb1 -0.01461 -0.00574 0.00029
Pb2 0.00072 -0.00215 0.00113

O24 moved by -0.01500 0.00000 0.00000; energy -144137.154665
O1 0.00055 0.00117 0.00289
O2 -0.00233 0.00185 0.00190
O3 -0.00387 0.00029 -0.00023
O4 0.00094 0.00108 0.00038
O5 -0.01329 0.02718 0.00662
O6 -0.00303 0.00390 0.00025
O7 -0.00020 0.00532 0.00044
O8 0.00498 -0.00048 0.00294
O9 0.00203 -0.00091 -0.00191
O10 -0.00081 -0.00032 0.00183
O11 -0.00001 -0.00039 -0.00015
O12 0.00166 -0.00161 0.00186
O13 -0.00017 -0.00487 0.00290
O14 -0.00666 0.00196 0.00146
O15 -0.00394 0.00183 -0.00041
O16 -0.03154 -0.00544 -0.01953
O17 0.00139 -0.00241 -0.00167
O18 -0.00983 0.00155 0.00091
O19 -0.00152 0.00188 -0.00365
O20 0.00410 0.00193 -0.00715
O21 0.00508 0.00057 0.00074
O22 -0.00556 -0.00056 -0.00228
O23 -0.00765 0.01568 -0.00451
O24 0.13253 -0.08432 0.07381
O25 -0.00324 0.00512 -0.00893
O26 -0.00307 0.00427 0.00199
O27 -0.00354 -0.00095 -0.00103
O28 0.00241 -0.00056 0.00069
O29 0.00108 -0.00187 -0.00210
O30 -0.00236 0.00077 -0.00033
O31 -0.00238 -0.00251 -0.00028
O32 0.00174 -0.00265 -0.00075
O33 0.01457 -0.00933 0.00840
O34 0.00068 0.00113 0.00092
O35 -0.00110 0.00033 0.00084
O36 0.00155 -0.00127 -0.00014
Si1 0.00870 0.00064 -0.00008
Si2 -0.00149 -0.00036 -0.00169
Si3 -0.00547 0.00188 0.00122
Ti1 -0.08143 0.06090 -0.06550
Ti2 0.00616 -0.00875 -0.00225
Ge1 0.00288 -0.00460 -0.00357
Ge2 -0.00469 -0.01184 0.01492
Ge3 0.00376 -0.00019 0.00328
Zr1 -0.00629 0.00566 -0.00099
Zr2 0.00724 -0.00213 -0.00125
Ba1 -0.00519 0.00626 0.00423
Ba2 0.00101 -0.00154 -0.00025
Ba3 0.00257 -0.00147 -0.00093
Ba4 -0.00138 0.00142 0.00370
Ba5 -0.00966 -0.00367 -0.00373
Ba6 -0.00728 -0.00184 -0.00064
Ba7 0.00500 -0.00152 0.00170
Ba8 0.00051 0.00207 -0.00848
Ba9 -0.00357 0.00095 0.00108
Ba10 0.00113 -0.00054 0.00125
Ba11 0.00695 -0.00329 0.00119
Ba12 -0.00063 -0.00380 0.00113
Pb1 0.01392 0.00572 -0.00036
Pb2 -0.00198 0.00263 -0.00073

O24 moved by 0.00477 0.01422 0.00000; energy -144137.154517
O1 -0.00130 -0.00098 0.00336
O2 -0.00141 0.00132 0.00108
O3 -0.00042 -0.00018 0.00065
O4 0.00203 0.00284 0.00066
O5 -0.02194 0.02590 0.00795
O6 -0.00312 0.00389 0.00018
O7 -0.00492 0.00154 0.00082
O8 -0.00118 -0.00488 0.00440
O9 0.00070 -0.00102 0.00299
O10 -0.00133 -0.00024 -0.00067
O11 0.00064 0.00026 0.00143
O12 0.00118 0.00165 0.00099
O13 0.00492 0.00010 -0.00007
O14 -0.00011 -0.00032 0.00088
O15 -0.00184 0.00054 -0.00002
O16 0.00009 -0.01837 0.00812
O17 0.00310 -0.00080 0.00075
O18 -0.00026 0.00068 -0.00088
O19 -0.00226 0.00205 -0.00487
O20 -0.00254 -0.00379 -0.00664
O21 0.00392 0.00838 -0.00742
O22 -0.00022 -0.00172 0.00084
O23 -0.01283 0.00918 -0.00337
O24 0.03710 -0.17253 0.08036
O25 -0.00463 0.00578 -0.01067
O26 -0.00325 0.00418 0.00190
O27 -0.00190 -0.00073 -0.00138
O28 0.00157 0.00038 -0.00094
O29 0.00172 -0.00119 -0.00419
O30 -0.00036 0.00105 -0.00148
O31 0.00250 -0.00022 0.00143
O32 0.00160 0.00474 0.00122
O33 0.02025 0.02806 -0.02069
O34 -0.00163 0.00500 0.00023
O35 0.00184 0.00093 -0.00207
O36 0.00296 0.00747 0.00096
Si1 0.00018 0.00119 -0.00117
Si2 0.00150 -0.00087 -0.00184
Si3 -0.00367 0.00050 -0.00122
Ti1 -0.03302 0.10856 -0.07487
Ti2 0.00734 -0.00751 -0.00206
Ge1 0.00232 -0.00470 -0.00429
Ge2 0.01167 -0.00643 0.02066
Ge3 0.00343 -0.00041 0.00539
Zr1 -0.01021 -0.00554 0.00297
Zr2 0.00356 -0.00200 0.00244
Ba1 -0.00266 0.00394 -0.00797
Ba2 0.00114 -0.00364 0.00018
Ba3 0.00096 -0.00018 -0.00052
Ba4 -0.00140 0.00134 -0.00101
Ba5 0.00455 0.00982 0.00163
Ba6 0.00607 0.00902 -0.00379
Ba7 0.00248 -0.00021 0.00144
Ba8 -0.00398 0.00790 0.00249
Ba9 -0.00208 -0.00069 0.00661
Ba10 0.00149 -0.00083 -0.00124
Ba11 0.00455 -0.00084 0.00134
Ba12 0.00032 -0.00799 0.00143
Pb1 -0.00227 0.00332 -0.00194
Pb2 -0.01096 -0.01272 -0.00047

O24 moved by -0.00477 -0.01422 0.00000; energy -144137.154540
O1 0.00170 -0.00017 -0.00278
O2 -0.00022 0.00016 0.00090
O3 -0.00114 0.00054 -0.00113
O4 -0.00128 -0.00263 -0.00064
O5 0.02268 -0.02682 -0.00790
O6 0.00214 -0.00279 -0.00044
O7 0.00479 -0.00121 -0.00099
O8 0.00133 0.00485 -0.00509
O9 -0.00025 0.00011 -0.00323
O10 0.00062 0.00068 0.00007
O11 -0.00020 -0.00051 -0.00124
O12 -0.00050 -0.00179 0.00021
O13 -0.00429 -0.00232 0.00109
O14 -0.00147 0.00226 0.00018
O15 0.00049 -0.00033 -0.00116
O16 0.00066 0.01740 -0.00734
O17 -0.00103 -0.00114 -0.00110
O18 -0.00040 0.00109 0.00017
O19 0.00179 -0.00172 0.00411
O20 0.00258 0.00389 0.00678
O21 -0.00364 -0.00876 0.00797
O22 -0.00062 0.00239 -0.00059
O23 0.01250 -0.00838 0.00370
O24 -0.03971 0.17160 -0.08312
O25 0.00539 -0.00641 0.01030
O26 0.00199 -0.00283 -0.00056
O27 0.00087 0.00031 0.00139
O28 -0.00049 -0.00123 0.00103
O29 -0.00017 -0.00029 0.00281
O30 0.00001 -0.00025 0.00104
O31 -0.00242 0.00093 -0.00178
O32 -0.00048 -0.00742 -0.00329
O33 -0.02041 -0.02958 0.02015
O34 0.00148 -0.00431 0.00071
O35 -0.00259 0.00182 0.00392
O36 -0.00196 -0.00813 -0.00107
Si1 0.00308 -0.00250 0.00134
Si2 -0.00215 0.00017 0.00166
Si3 -0.00030 0.00156 0.00131
Ti1 0.03419 -0.10755 0.07608
Ti2 -0.00406 0.00628 0.00176
Ge1 -0.00258 0.00439 0.00410
Ge2 -0.01181 0.00641 -0.02132
Ge3 -0.00287 0.00137 -0.00507
Zr1 0.00608 0.01079 -0.00149
Zr2 0.00131 -0.00247 -0.00479
Ba1 0.00234 -0.00319 0.00867
Ba2 -0.00022 0.00266 -0.00073
Ba3 0.00031 -0.00052 0.00081
Ba4 0.00062 -0.00119 0.00112
Ba5 -0.00393 -0.00812 -0.00073
Ba6 -0.00629 -0.00996 0.00417
Ba7 -0.00120 -0.00022 -0.00146
Ba8 0.00300 -0.00722 -0.00317
Ba9 0.00084 0.00131 -0.00589
Ba10 -0.00078 0.00021 0.00058
Ba11 -0.00480 0.00041 -0.00140
Ba12 0.00013 0.00846 -0.00138
Pb1 0.00146 -0.00315 0.00182
Pb2 0.00982 0.01305 0.00092

O24 moved by 0.00237 0.00695 0.01308; energy -144137.154828
O1 -0.00121 0.00149 0.00027
O2 -0.00090 0.00103 0.00185
O3 -0.00082 0.00102 -0.00053
O4 0.00013 0.00071 -0.00016
O5 -0.00577 0.00546 -0.02749
O6 -0.00049 0.00044 -0.00088
O7 -0.00294 0.00197 0.00006
O8 -0.00403 0.00194 0.01795
O9 -0.00053 0.00092 0.00499
O10 -0.00220 -0.00052 0.00138
O11 0.00065 0.00190 0.00326
O12 0.00075 0.00025 0.00526
O13 0.00117 0.00000 -0.00288
O14 0.00040 -0.00031 -0.00243
O15 -0.00053 0.00018 -0.00125
O16 0.02071 -0.00160 0.00704
O17 0.00159 0.00086 0.00195
O18 0.00123 0.00012 0.00173
O19 0.00235 -0.00368 0.00197
O20 0.00383 -0.00827 0.02230
O21 -0.00250 -0.00471 -0.00165
O22 0.00430 0.00017 0.00022
O23 0.00043 -0.00334 -0.00427
O24 -0.04662 0.01242 -0.12573
O25 0.00131 -0.00256 0.00224
O26 -0.00082 0.00088 0.00131
O27 -0.00017 -0.00094 0.00088
O28 0.00023 0.00035 0.00290
O29 0.00035 -0.00158 -0.00002
O30 -0.00052 -0.00032 0.00129
O31 0.00111 0.00130 -0.00231
O32 0.00119 0.00060 -0.00315
O33 -0.00594 -0.00251 -0.00740
O34 -0.00115 0.00235 -0.00032
O35 -0.00060 0.00123 0.00179
O36 0.00195 0.00232 0.00339
Si1 -0.00158 -0.00125 0.00274
Si2 0.00470 -0.00256 -0.00837
Si3 -0.00154 -0.00072 -0.00529
Ti1 0.03822 -0.03097 0.10466
Ti2 0.00291 -0.00130 0.00208
Ge1 0.00024 -0.00099 0.00132
Ge2 -0.00738 0.02111 -0.00367
Ge3 -0.00024 0.00211 -0.00222
Zr1 -0.00015 0.00248 0.00244
Zr2 0.00164 0.00048 -0.00494
Ba1 -0.00364 -0.00832 -0.00618
Ba2 0.00013 -0.00061 0.00006
Ba3 0.00069 -0.00121 -0.00139
Ba4 -0.00197 -0.00057 -0.00443
Ba5 0.00677 0.01250 0.01261
Ba6 -0.00373 0.00087 0.00895
Ba7 -0.00056 0.00083 0.00052
Ba8 0.00759 0.00067 -0.00137
Ba9 0.00085 0.00301 -0.00293
Ba10 -0.00134 -0.00114 -0.00412
Ba11 -0.00117 0.00114 0.00075
Ba12 0.00013 0.00001 0.00045
Pb1 -0.00610 -0.00292 0.00235
Pb2 -0.00048 -0.00224 0.00240

O24 moved by -0.00237 -0.00695 -0.01308; energy -144137.154817
O1 0.00164 -0.00268 0.00031
O2 -0.00073 0.00043 0.00013
O3 -0.00074 -0.00068 0.00006
O4 0.00062 -0.00052 0.00020
O5 0.00628 -0.00614 0.02756
O6 -0.00050 0.00067 0.00064
O7 0.00284 -0.00162 -0.00026
O8 0.00413 -0.00187 -0.01814
O9 0.00100 -0.00182 -0.00533
O10 0.00145 0.00093 -0.00197
O11 -0.00026 -0.00215 -0.00309
O12 -0.00008 -0.00048 -0.00398
O13 -0.00061 -0.00224 0.00392
O14 -0.00200 0.00226 0.00352
O15 -0.00082 0.00005 0.00007
O16 -0.01980 0.00054 -0.00624
O17 0.00046 -0.00280 -0.00234
O18 -0.00189 0.00165 -0.00243
O19 -0.00284 0.00406 -0.00274
O20 -0.00388 0.00865 -0.02276
O21 0.00277 0.00418 0.00238
O22 -0.00522 0.00051 0.00003
O23 -0.00057 0.00408 0.00465
O24 0.04664 -0.01390 0.12757
O25 -0.00059 0.00201 -0.00269
O26 -0.00044 0.00047 0.00002
O27 -0.00086 0.00051 -0.00088
O28 0.00086 -0.00120 -0.00286
O29 0.00119 0.00011 -0.00135
O30 0.00017 0.00114 -0.00176
O31 -0.00103 -0.00063 0.00201
O32 -0.00008 -0.00330 0.00115
O33 0.00618 0.00170 0.00632
O34 0.00102 -0.00169 0.00127
O35 -0.00011 0.00148 0.00002
O36 -0.00098 -0.00297 -0.00358
Si1 0.00488 -0.00002 -0.00261
Si2 -0.00528 0.00188 0.00814
Si3 -0.00242 0.00277 0.00548
Ti1 -0.03986 0.03199 -0.10704
Ti2 0.00034 0.00007 -0.00236
Ge1 -0.00051 0.00070 -0.00157
Ge2 0.00711 -0.02140 0.00276
Ge3 0.00084 -0.00116 0.00258
Zr1 -0.00390 0.00288 -0.00106
Zr2 0.00325 -0.00491 0.00262
Ba1 0.00334 0.00914 0.00687
Ba2 0.00078 -0.00032 -0.00064
Ba3 0.00060 0.00051 0.00170
Ba4 0.00116 0.00074 0.00455
Ba5 -0.00617 -0.01087 -0.01183
Ba6 0.00356 -0.00195 -0.00869
Ba7 0.00184 -0.00129 -0.00055
Ba8 -0.00864 -0.00007 0.00064
Ba9 -0.00211 -0.00239 0.00371
Ba10 0.00207 0.00051 0.00353
Ba11 0.00095 -0.00157 -0.00081
Ba12 0.00034 0.00043 -0.00041
Pb1 0.00535 0.00303 -0.00244
Pb2 -0.00077 0.00255 -0.00202

O25 moved by 0.01500 0.00000 0.00000; energy -144137.154381
O1 -0.00084 0.00059 0.00073
O2 -0.00013 0.00334 0.00300
O3 -0.00027 -0.00049 -0.00001
O4 -0.00134 0.00034 0.00139
O5 -0.00530 0.00089 0.00419
O6 -0.00207 0.00016 -0.00118
O7 0.00238 -0.00336 0.00135
O8 0.00246 -0.00560 -0.00181
O9 0.00086 0.00100 -0.00032
O10 0.00646 0.00011 -0.00029
O11 0.00151 -0.00139 -0.00021
O12 -0.00028 -0.00120 -0.00084
O13 -0.00054 0.00032 0.00034
O14 -0.00056 0.00167 0.00030
O15 -0.00300 -0.00018 -0.00081
O16 -0.00417 0.00242 -0.00229
O17 -0.00014 0.00182 0.00072
O18 0.00056 0.00377 -0.00225
O19 0.00660 -0.00178 0.00073
O20 0.00185 0.00110 -0.00166
O21 0.00018 -0.00085 -0.00105
O22 0.00142 -0.00025 0.00091
O23 0.00189 -0.00137 -0.00072
O24 0.00395 -0.00736 0.00465
O25 -0.17135 0.04286 -0.12722
O26 0.00763 -0.01677 -0.00811
O27 0.04213 0.01277 0.02243
O28 0.00024 0.00725 -0.00309
O29 -0.01041 0.00111 0.00074
O30 -0.00095 -0.00278 0.00450
O31 0.00426 -0.00059 0.00042
O32 0.00081 0.00041 0.00096
O33 0.01842 -0.00146 0.01167
O34 0.00317 0.00035 -0.00011
O35 0.00660 -0.00111 -0.00147
O36 0.00246 0.00194 0.00082
Si1 -0.00022 0.00034 -0.00068
Si2 -0.00399 0.00209 0.00288
Si3 -0.00351 -0.00410 -0.00099
Ti1 0.00536 0.01547 -0.01416
Ti2 -0.00304 0.00674 0.00453
Ge1 0.00303 -0.00186 -0.00166
Ge2 -0.00394 0.00194 0.00025
Ge3 0.10163 -0.04403 0.10358
Zr1 0.00131 0.00065 0.00014
Zr2 -0.01978 -0.00888 -0.00124
Ba1 -0.00088 0.00027 -0.00086
Ba2 -0.00142 0.00042 0.00024
Ba3 0.00233 0.00125 0.00025
Ba4 0.00579 -0.00454 -0.00032
Ba5 -0.00040 0.00124 0.00017
Ba6 -0.00336 0.00175 0.00014
Ba7 0.00016 -0.00072 -0.00409
Ba8 0.00281 0.00014 0.00013
Ba9 0.00780 0.00035 -0.00031
Ba10 -0.00418 0.00149 -0.00081
Ba11 0.00037 -0.00108 0.00682
Ba12 0.00826 -0.00114 0.00095
Pb1 0.00181 -0.00265 0.00029
Pb2 -0.01044 -0.00282 -0.00167

O25 moved by -0.01500 0.00000 0.00000; energy -144137.154376
O1 0.00122 -0.00176 -0.00017
O2 -0.00152 -0.00181 -0.00097
O3 -0.00128 0.00084 -0.00049
O4 0.00204 -0.00017 -0.00136
O5 0.00591 -0.00184 -0.00411
O6 0.00107 0.00092 0.00092
O7 -0.00243 0.00371 -0.00153
O8 -0.00228 0.00571 0.00129
O9 -0.00040 -0.00192 0.00003
O10 -0.00714 0.00038 -0.00028
O11 -0.00105 0.00114 0.00041
O12 0.00100 0.00102 0.00212
O13 0.00109 -0.00254 0.00069
O14 -0.00105 0.00030 0.00075
O15 0.00163 0.00042 -0.00037
O16 0.00494 -0.00343 0.00323
O17 0.00216 -0.00374 -0.00109
O18 -0.00127 -0.00195 0.00153
O19 -0.00710 0.00212 -0.00142
O20 -0.00184 -0.00094 0.00173
O21 0.00013 0.00034 0.00180
O22 -0.00228 0.00092 -0.00068
O23 -0.00206 0.00217 0.00107
O24 -0.00330 0.00564 -0.00313
O25 0.17054 -0.04119 0.12035
O26 -0.00885 0.01791 0.00938
O27 -0.04222 -0.01285 -0.02176
O28 0.00091 -0.00810 0.00314
O29 0.01195 -0.00262 -0.00244
O30 0.00057 0.00356 -0.00487
O31 -0.00417 0.00128 -0.00080
O32 0.00034 -0.00317 -0.00304
O33 -0.01869 0.00037 -0.01284
O34 -0.00327 0.00027 0.00106
O35 -0.00734 0.00382 0.00328
O36 -0.00149 -0.00273 -0.00102
Si1 0.00349 -0.00165 0.00087
Si2 0.00330 -0.00282 -0.00313
Si3 -0.00045 0.00618 0.00112
Ti1 -0.00759 -0.01247 0.01156
Ti2 0.00628 -0.00795 -0.00485
Ge1 -0.00324 0.00157 0.00145
Ge2 0.00365 -0.00209 -0.00111
Ge3 -0.09913 0.04237 -0.09716
Zr1 -0.00546 0.00477 0.00135
Zr2 0.02457 0.00433 -0.00113
Ba1 0.00065 0.00080 0.00181
Ba2 0.00231 -0.00137 -0.00081
Ba3 -0.00103 -0.00198 0.00006
Ba4 -0.00652 0.00475 0.00047
Ba5 0.00065 -0.00088 0.00007
Ba6 0.00333 -0.00287 0.00015
Ba7 0.00118 0.00028 0.00404
Ba8 -0.00389 0.00044 -0.00072
Ba9 -0.01031 0.00030 0.00172
Ba10 0.00489 -0.00206 0.00019
Ba11 -0.00014 0.00067 -0.00713
Ba12 -0.00780 0.00158 -0.00100
Pb1 -0.00251 0.00268 -0.00036
Pb2 0.00925 0.00331 0.00214

O25 moved by 0.00477 0.01422 0.00000; energy -144137.155109
O1 0.00093 0.00106 0.00048
O2 -0.00029 0.00189 0.00273
O3 -0.00081 0.00091 -0.00170
O4 0.00034 -0.00026 0.00315
O5 -0.00018 -0.00597 -0.00528
O6 -0.00134 -0.00090 0.00124
O7 -0.00224 0.00323 -0.00138
O8 -0.00511 0.00490 0.00134
O9 0.00181 0.00365 -0.00014
O10 0.00036 -0.00017 0.00063
O11 -0.00066 0.00121 0.00051
O12 -0.00071 -0.00061 0.00259
O13 0.00101 0.00253 -0.00021
O14 0.00045 0.00071 -0.00145
O15 -0.00032 0.00349 -0.00005
O16 0.00862 0.01476 -0.00879
O17 0.00135 0.00489 0.00147
O18 0.00173 0.00253 -0.00038
O19 0.00208 -0.00107 0.00094
O20 0.00054 0.00005 -0.00143
O21 0.00008 -0.00028 -0.00015
O22 -0.00114 0.00090 -0.00144
O23 -0.00113 0.00150 0.00081
O24 -0.00366 0.00492 -0.00374
O25 -0.01380 -0.07276 0.02175
O26 -0.01355 0.01009 0.00779
O27 0.02003 -0.00415 0.01255
O28 0.00901 0.01153 -0.00536
O29 -0.00105 -0.00912 0.00239
O30 -0.00476 -0.00033 -0.00513
O31 0.00081 0.00034 -0.00105
O32 0.00197 -0.00166 0.00041
O33 -0.00242 -0.00649 0.00111
O34 -0.00137 -0.00080 0.00119
O35 0.00159 -0.00029 0.00036
O36 0.00362 -0.00009 0.00116
Si1 0.00147 -0.00119 0.00269
Si2 0.00278 -0.00181 -0.00399
Si3 -0.00862 -0.00674 -0.00425
Ti1 0.01325 -0.00131 0.01542
Ti2 0.00621 -0.00619 -0.00415
Ge1 -0.00006 0.00083 -0.00188
Ge2 0.00003 -0.00007 0.00073
Ge3 -0.00564 0.04722 -0.02694
Zr1 -0.00257 0.00212 -0.00182
Zr2 -0.00582 -0.00401 -0.00272
Ba1 0.00033 0.00042 0.00114
Ba2 0.00046 -0.00042 -0.00082
Ba3 0.00113 -0.00517 0.00070
Ba4 -0.00172 -0.01094 -0.00705
Ba5 0.00082 -0.00320 0.00023
Ba6 0.00103 -0.00142 0.00050
Ba7 0.00121 0.00085 -0.00070
Ba8 -0.00130 -0.00019 0.00472
Ba9 0.00197 0.00805 -0.00198
Ba10 0.00180 -0.00005 -0.00003
Ba11 -0.00234 0.00703 0.00233
Ba12 0.00245 0.01013 0.00037
Pb1 -0.00642 -0.00746 0.00111
Pb2 -0.00229 0.00339 -0.00055

O25 moved by -0.00477 -0.01422 0.00000; energy -144137.155114
O1 -0.00052 -0.00223 0.00011
O2 -0.00132 -0.00046 -0.00077
O3 -0.00073 -0.00056 0.00121
O4 0.00037 0.00042 -0.00316
O5 0.00075 0.00503 0.00528
O6 0.00039 0.00198 -0.00150
O7 0.00218 -0.00287 0.00120
O8 0.00520 -0.00479 -0.00184
O9 -0.00142 -0.00454 -0.00015
O10 -0.00111 0.00058 -0.00119
O11 0.00110 -0.00146 -0.00031
O12 0.00138 0.00041 -0.00132
O13 -0.00048 -0.00471 0.00114
O14 -0.00201 0.00121 0.00248
O15 -0.00100 -0.00328 -0.00114
O16 -0.00761 -0.01538 0.00950
O17 0.00066 -0.00682 -0.00184
O18 -0.00237 -0.00081 -0.00026
O19 -0.00254 0.00141 -0.00170
O20 -0.00054 0.00017 0.00145
O21 0.00019 -0.00024 0.00084
O22 0.00028 -0.00023 0.00167
O23 0.00095 -0.00070 -0.00048
O24 0.00431 -0.00658 0.00521
O25 0.01541 0.07194 -0.01993
O26 0.01242 -0.00873 -0.00647
O27 -0.02121 0.00347 -0.01254
O28 -0.00809 -0.01258 0.00560
O29 0.00264 0.00757 -0.00416
O30 0.00450 0.00113 0.00477
O31 -0.00073 0.00033 0.00071
O32 -0.00088 -0.00106 -0.00250
O33 0.00244 0.00532 -0.00199
O34 0.00128 0.00144 -0.00024
O35 -0.00234 0.00301 0.00151
O36 -0.00272 -0.00063 -0.00136
Si1 0.00177 -0.00009 -0.00251
Si2 -0.00339 0.00112 0.00372
Si3 0.00478 0.00881 0.00445
Ti1 -0.01539 0.00421 -0.01794
Ti2 -0.00301 0.00495 0.00383
Ge1 -0.00023 -0.00108 0.00170
Ge2 -0.00031 -0.00011 -0.00149
Ge3 0.00560 -0.04551 0.02623
Zr1 -0.00148 0.00333 0.00339
Zr2 0.01079 -0.00031 0.00032
Ba1 -0.00053 0.00063 -0.00021
Ba2 0.00043 -0.00052 0.00026
Ba3 0.00012 0.00447 -0.00041
Ba4 0.00099 0.01119 0.00713
Ba5 -0.00051 0.00354 0.00003
Ba6 -0.00105 0.00033 -0.00023
Ba7 0.00009 -0.00129 0.00072
Ba8 0.00021 0.00075 -0.00531
Ba9 -0.00332 -0.00740 0.00275
Ba10 -0.00108 -0.00058 -0.00059
Ba11 0.00214 -0.00738 -0.00251
Ba12 -0.00217 -0.01033 -0.00096
Pb1 0.00556 0.00752 -0.00118
Pb2 0.00115 -0.00299 0.00097

O25 moved by 0.00237 0.00695 0.01308; energy -144137.154033
O1 0.00019 0.00066 0.00285
O2 -0.00030 0.00312 0.00360
O3 -0.00072 -0.00047 0.00113
O4 0.00267 0.00347 0.00527
O5 0.00215 -0.00772 0.01629
O6 -0.00178 0.00137 0.00340
O7 -0.00144 0.00204 -0.00166
O8 -0.00128 0.00116 -0.00351
O9 0.00026 0.00141 -0.00059
O10 0.00157 0.00203 -0.00071
O11 -0.00006 0.00101 0.00008
O12 -0.00178 0.00272 0.00124
O13 0.00189 -0.00112 0.00781
O14 -0.00091 0.00005 0.00176
O15 -0.00070 0.00390 0.00043
O16 -0.00375 -0.00475 -0.00295
O17 0.00175 0.00133 -0.00219
O18 -0.00048 0.00348 -0.00416
O19 0.00120 -0.00063 0.00181
O20 -0.00007 -0.00144 0.00162
O21 -0.00245 -0.00092 0.00244
O22 0.00034 -0.00080 0.00146
O23 0.00020 0.00002 0.00254
O24 0.00599 -0.01024 0.00613
O25 -0.11787 0.02288 -0.24015
O26 -0.01107 0.00998 0.00122
O27 0.03469 0.00561 0.00769
O28 0.00059 -0.00094 -0.00392
O29 -0.00555 0.00449 0.04934
O30 0.00197 -0.00490 0.00012
O31 0.00033 -0.00034 0.00165
O32 0.00039 0.00336 0.00570
O33 0.01669 -0.00116 0.00301
O34 -0.00189 -0.00026 0.00092
O35 0.00184 -0.00091 -0.00436
O36 0.00210 0.00004 -0.00243
Si1 0.00123 0.00114 -0.00247
Si2 0.00086 -0.00302 0.00131
Si3 -0.00303 -0.00084 0.00292
Ti1 -0.01059 0.02644 0.00044
Ti2 0.00547 -0.00559 -0.00304
Ge1 -0.00016 -0.00267 -0.00611
Ge2 -0.00012 0.00296 -0.00438
Ge3 0.08750 -0.03730 0.15423
Zr1 0.00409 -0.01115 -0.01974
Zr2 -0.00962 -0.00828 0.00205
Ba1 -0.00133 0.00009 -0.00275
Ba2 0.00094 -0.00133 -0.00231
Ba3 0.00100 -0.00009 0.00215
Ba4 -0.00089 -0.01078 0.00105
Ba5 0.00046 0.00069 0.00059
Ba6 -0.00150 0.00028 0.00136
Ba7 -0.00245 -0.00029 -0.00591
Ba8 0.00200 0.00483 -0.00367
Ba9 -0.00047 0.00321 0.01062
Ba10 -0.00081 0.00147 0.00128
Ba11 0.00606 0.00293 0.00343
Ba12 0.00170 0.00300 0.00531
Pb1 -0.00021 -0.00119 0.00002
Pb2 -0.00486 -0.00206 0.00071

O25 moved by -0.00237 -0.00695 -0.01308; energy -144137.154059
O1 0.00022 -0.00182 -0.00231
O2 -0.00131 -0.00166 -0.00164
O3 -0.00083 0.00083 -0.00162
O4 -0.00192 -0.00326 -0.00528
O5 -0.00164 0.00698 -0.01663
O6 0.00086 -0.00028 -0.00366
O7 0.00140 -0.00169 0.00148
O8 0.00147 -0.00115 0.00297
O9 0.00018 -0.00230 0.00030
O10 -0.00226 -0.00160 0.00013
O11 0.00050 -0.00125 0.00010
O12 0.00243 -0.00287 -0.00003
O13 -0.00136 -0.00118 -0.00673
O14 -0.00068 0.00189 -0.00071
O15 -0.00059 -0.00370 -0.00160
O16 0.00455 0.00373 0.00392
O17 0.00026 -0.00326 0.00186
O18 -0.00020 -0.00172 0.00347
O19 -0.00164 0.00096 -0.00258
O20 0.00008 0.00165 -0.00162
O21 0.00265 0.00037 -0.00174
O22 -0.00120 0.00148 -0.00124
O23 -0.00037 0.00077 -0.00220
O24 -0.00538 0.00858 -0.00466
O25 0.11310 -0.01764 0.23321
O26 0.00984 -0.00859 0.00023
O27 -0.03522 -0.00603 -0.00767
O28 0.00053 0.00019 0.00395
O29 0.00691 -0.00595 -0.04945
O30 -0.00229 0.00571 -0.00059
O31 -0.00026 0.00103 -0.00201
O32 0.00067 -0.00604 -0.00773
O33 -0.01686 0.00008 -0.00393
O34 0.00178 0.00089 0.00004
O35 -0.00257 0.00363 0.00621
O36 -0.00117 -0.00078 0.00229
Si1 0.00203 -0.00244 0.00266
Si2 -0.00150 0.00232 -0.00148
Si3 -0.00091 0.00286 -0.00283
Ti1 0.00846 -0.02355 -0.00326
Ti2 -0.00228 0.00436 0.00269
Ge1 -0.00015 0.00238 0.00595
Ge2 -0.00014 -0.00311 0.00362
Ge3 -0.08119 0.03302 -0.14693
Zr1 -0.00801 0.01639 0.02108
Zr2 0.01448 0.00386 -0.00443
Ba1 0.00114 0.00094 0.00372
Ba2 -0.00004 0.00038 0.00175
Ba3 0.00027 -0.00064 -0.00185
Ba4 0.00019 0.01100 -0.00081
Ba5 -0.00017 -0.00032 -0.00037
Ba6 0.00146 -0.00139 -0.00110
Ba7 0.00369 -0.00012 0.00590
Ba8 -0.00307 -0.00421 0.00311
Ba9 -0.00088 -0.00261 -0.00984
Ba10 0.00152 -0.00208 -0.00190
Ba11 -0.00622 -0.00334 -0.00362
Ba12 -0.00157 -0.00353 -0.00614
Pb1 -0.00055 0.00133 -0.00013
Pb2 0.00373 0.00249 -0.00031

O26 moved by 0.01500 0.00000 0.00000; energy -144137.154695
O1 0.00028 -0.00029 0.00003
O2 -0.00199 0.00235 0.00194
O3 -0.00239 0.00067 -0.00200
O4 0.00064 0.00041 0.00210
O5 -0.00003 -0.00504 0.00081
O6 -0.00625 0.00175 0.00236
O7 0.01299 -0.02831 0.00565
O8 0.00246 -0.00301 0.00024
O9 0.00337 -0.00055 -0.00025
O10 -0.00069 -0.00067 0.00001
O11 0.00020 -0.00207 0.00249
O12 0.00180 -0.00121 0.00137
O13 0.00111 0.00017 0.00059
O14 -0.00176 0.00214 0.00024
O15 -0.01466 0.00781 0.00775
O16 -0.00052 -0.00126 0.00094
O17 0.00305 0.00193 -0.00018
O18 -0.00156 0.00206 -0.00011
O19 -0.00055 0.00127 -0.00171
O20 0.00223 -0.00023 -0.00020
O21 0.00309 0.00038 -0.00071
O22 -0.00225 0.00048 0.00063
O23 0.00329 -0.00465 -0.00809
O24 0.00279 -0.00444 0.00201
O25 0.00863 -0.01667 -0.00485
O26 -0.12799 0.08291 0.07460
O27 -0.00551 -0.00094 0.00060
O28 0.00574 0.00063 -0.00259
O29 0.00205 -0.00239 -0.00405
O30 -0.00482 -0.00111 -0.00763
O31 -0.00046 0.00177 -0.00172
O32 0.00910 -0.00234 -0.00031
O33 0.00346 -0.00231 -0.00022
O34 0.03119 0.00467 -0.01840
O35 0.00046 0.00513 0.00346
O36 0.00676 -0.00121 0.00052
Si1 0.00483 -0.00155 0.00155
Si2 -0.00260 0.00311 -0.00201
Si3 -0.00875 -0.00099 -0.00008
Ti1 -0.00537 0.00934 -0.00408
Ti2 0.07926 -0.05760 -0.06495
Ge1 0.00148 0.00003 -0.00137
Ge2 -0.00345 0.00029 0.00284
Ge3 0.00532 0.01311 0.01702
Zr1 -0.00689 0.00280 0.00076
Zr2 0.00629 -0.00535 -0.00307
Ba1 -0.00194 0.00158 -0.00059
Ba2 0.00119 -0.00173 0.00335
Ba3 0.00600 -0.00637 0.00338
Ba4 -0.00083 0.00128 0.00021
Ba5 -0.00702 0.00341 0.00132
Ba6 0.00065 0.00369 0.00120
Ba7 0.00356 -0.00072 0.00081
Ba8 -0.00129 0.00041 0.00127
Ba9 -0.00514 0.00173 0.00216
Ba10 -0.00201 -0.00172 -0.00920
Ba11 0.01024 0.00379 -0.00417
Ba12 0.00701 0.00147 -0.00061
Pb1 0.00119 -0.00248 -0.00096
Pb2 -0.01498 -0.00535 -0.00014

O26 moved by -0.01500 0.00000 0.00000; energy -144137.154708
O1 0.00014 -0.00090 0.00053
O2 0.00036 -0.00087 0.00008
O3 0.00083 -0.00032 0.00152
O4 0.00014 -0.00022 -0.00213
O5 0.00061 0.00421 -0.00087
O6 0.00538 -0.00072 -0.00238
O7 -0.01316 0.02854 -0.00594
O8 -0.00233 0.00311 -0.00076
O9 -0.00295 -0.00038 -0.00004
O10 -0.00003 0.00111 -0.00059
O11 0.00022 0.00183 -0.00231
O12 -0.00113 0.00105 -0.00012
O13 -0.00055 -0.00243 0.00044
O14 0.00017 -0.00021 0.00082
O15 0.01349 -0.00753 -0.00888
O16 0.00142 0.00038 -0.00007
O17 -0.00103 -0.00392 -0.00018
O18 0.00089 -0.00030 -0.00058
O19 0.00009 -0.00092 0.00098
O20 -0.00223 0.00044 0.00025
O21 -0.00286 -0.00092 0.00142
O22 0.00138 0.00020 -0.00038
O23 -0.00349 0.00550 0.00852
O24 -0.00210 0.00272 -0.00048
O25 -0.00786 0.01625 0.00462
O26 0.12786 -0.07925 -0.07018
O27 0.00451 0.00050 -0.00059
O28 -0.00473 -0.00150 0.00272
O29 -0.00049 0.00091 0.00271
O30 0.00457 0.00186 0.00707
O31 0.00051 -0.00107 0.00137
O32 -0.00809 -0.00037 -0.00182
O33 -0.00349 0.00122 -0.00070
O34 -0.03091 -0.00411 0.01898
O35 -0.00122 -0.00239 -0.00162
O36 -0.00588 0.00046 -0.00069
Si1 -0.00155 0.00025 -0.00138
Si2 0.00200 -0.00384 0.00179
Si3 0.00491 0.00310 0.00021
Ti1 0.00330 -0.00664 0.00170
Ti2 -0.07619 0.05386 0.06224
Ge1 -0.00186 -0.00029 0.00115
Ge2 0.00323 -0.00046 -0.00367
Ge3 -0.00495 -0.01211 -0.01676
Zr1 0.00288 0.00258 0.00072
Zr2 -0.00140 0.00089 0.00067
Ba1 0.00174 -0.00055 0.00154
Ba2 -0.00026 0.00078 -0.00391
Ba3 -0.00485 0.00562 -0.00301
Ba4 0.00004 -0.00114 -0.00011
Ba5 0.00735 -0.00303 -0.00108
Ba6 -0.00066 -0.00484 -0.00094
Ba7 -0.00229 0.00029 -0.00084
Ba8 0.00020 0.00019 -0.00188
Ba9 0.00393 -0.00113 -0.00146
Ba10 0.00292 0.00110 0.00871
Ba11 -0.01061 -0.00400 0.00404
Ba12 -0.00780 -0.00093 0.00007
Pb1 -0.00206 0.00258 0.00091
Pb2 0.01392 0.00572 0.00055

O26 moved by 0.00477 0.01422 0.00000; energy -144137.154564
O1 0.00071 -0.00039 -0.00080
O2 0.00022 0.00300 0.00074
O3 -0.00055 -0.00040 -0.00331
O4 -0.00052 -0.00037 0.00063
O5 -0.00436 0.00030 -0.00132
O6 -0.00128 -0.00536 -0.00438
O7 -0.02262 0.02726 -0.00673
O8 -0.00237 0.00310 -0.00075
O9 0.00078 -0.00071 -0.00109
O10 0.00120 0.00263 -0.00074
O11 -0.00129 0.00000 -0.00278
O12 -0.00024 0.00060 0.00062
O13 0.00239 -0.00159 0.00351
O14 0.00115 0.00832 -0.00058
O15 0.01864 0.02743 0.01865
O16 -0.00117 0.00436 0.00059
O17 0.00370 -0.00123 -0.00182
O18 0.00098 0.00738 -0.00210
O19 0.00073 -0.00052 0.00310
O20 -0.00034 0.00069 0.00122
O21 -0.00124 -0.00077 0.00174
O22 0.00066 0.00116 0.00087
O23 -0.00477 0.00605 0.01009
O24 -0.00229 0.00265 -0.00047
O25 -0.01351 0.00937 0.00350
O26 0.03398 -0.16618 -0.07409
O27 0.00348 0.00853 0.00828
O28 0.00078 -0.00257 -0.00088
O29 -0.00139 0.00108 0.00406
O30 -0.00268 -0.00444 0.00654
O31 0.00276 0.00053 -0.00149
O32 0.00073 -0.00158 -0.00021
O33 -0.00129 -0.00040 -0.00110
O34 -0.00189 -0.01705 -0.00658
O35 0.00435 0.00204 0.00125
O36 0.00107 -0.00166 -0.00046
Si1 0.00025 -0.00135 0.00180
Si2 0.00111 -0.00390 0.00227
Si3 -0.00356 0.00276 0.00144
Ti1 0.00483 -0.00523 0.00156
Ti2 -0.02640 0.10084 0.07012
Ge1 0.00121 -0.00046 0.00136
Ge2 0.00281 -0.00049 -0.00561
Ge3 0.01346 -0.00565 -0.02318
Zr1 -0.00079 0.00265 -0.00316
Zr2 -0.00605 -0.00999 -0.00370
Ba1 0.00017 0.00067 0.00117
Ba2 -0.00045 0.00080 0.00054
Ba3 -0.00255 0.00176 0.00964
Ba4 0.00036 -0.00333 -0.00056
Ba5 0.00505 -0.00076 -0.00119
Ba6 0.00007 -0.00897 -0.00128
Ba7 -0.00088 -0.00121 -0.00644
Ba8 0.00058 -0.00011 0.00049
Ba9 0.00130 0.00055 -0.00114
Ba10 -0.00266 0.00760 -0.00197
Ba11 0.00464 0.01139 -0.00237
Ba12 0.00574 0.01040 0.00375
Pb1 -0.01037 -0.01328 0.00067
Pb2 -0.00238 0.00407 0.00204

O26 moved by -0.00477 -0.01422 0.00000; energy -144137.154554
O1 -0.00032 -0.00079 0.00136
O2 -0.00185 -0.00150 0.00132
O3 -0.00099 0.00074 0.00278
O4 0.00125 0.00057 -0.00058
O5 0.00481 -0.00122 0.00126
O6 0.00032 0.00631 0.00435
O7 0.02280 -0.02697 0.00645
O8 0.00250 -0.00300 0.00024
O9 -0.00035 -0.00019 0.00079
O10 -0.00188 -0.00217 0.00018
O11 0.00174 -0.00023 0.00295
O12 0.00091 -0.00077 0.00065
O13 -0.00186 -0.00058 -0.00249
O14 -0.00269 -0.00629 0.00154
O15 -0.02011 -0.02755 -0.02019
O16 0.00198 -0.00518 0.00030
O17 -0.00169 -0.00065 0.00146
O18 -0.00163 -0.00558 0.00145
O19 -0.00116 0.00084 -0.00381
O20 0.00033 -0.00049 -0.00120
O21 0.00149 0.00025 -0.00103
O22 -0.00149 -0.00048 -0.00067
O23 0.00455 -0.00522 -0.00966
O24 0.00297 -0.00437 0.00200
O25 0.01413 -0.01002 -0.00376
O26 -0.03840 0.16800 0.07953
O27 -0.00446 -0.00880 -0.00808
O28 0.00029 0.00171 0.00092
O29 0.00291 -0.00254 -0.00537
O30 0.00238 0.00515 -0.00712
O31 -0.00261 0.00012 0.00111
O32 0.00038 -0.00113 -0.00179
O33 0.00128 -0.00076 0.00017
O34 0.00167 0.01760 0.00763
O35 -0.00500 0.00066 0.00060
O36 -0.00013 0.00091 0.00026
Si1 0.00294 0.00006 -0.00153
Si2 -0.00175 0.00316 -0.00252
Si3 -0.00033 -0.00072 -0.00127
Ti1 -0.00681 0.00800 -0.00394
Ti2 0.03258 -0.10364 -0.07385
Ge1 -0.00150 0.00022 -0.00161
Ge2 -0.00308 0.00033 0.00478
Ge3 -0.01276 0.00678 0.02334
Zr1 -0.00322 0.00263 0.00454
Zr2 0.01080 0.00549 0.00123
Ba1 -0.00038 0.00039 -0.00021
Ba2 0.00134 -0.00172 -0.00113
Ba3 0.00373 -0.00277 -0.00911
Ba4 -0.00111 0.00342 0.00064
Ba5 -0.00473 0.00108 0.00143
Ba6 -0.00014 0.00783 0.00155
Ba7 0.00216 0.00076 0.00641
Ba8 -0.00163 0.00070 -0.00104
Ba9 -0.00254 0.00009 0.00186
Ba10 0.00346 -0.00812 0.00145
Ba11 -0.00450 -0.01032 0.00161
Ba12 -0.00546 -0.00975 -0.00381
Pb1 0.00961 0.01321 -0.00078
Pb2 0.00119 -0.00351 -0.00158

O26 moved by 0.00237 0.00695 0.01308; energy -144137.153835
O1 0.00028 -0.00196 0.00167
O2 -0.00061 0.00227 0.00618
O3 -0.00010 -0.00207 0.00176
O4 0.00169 0.00063 0.00216
O5 -0.00121 -0.00161 -0.00132
O6 0.00274 -0.00824 0.01764
O7 -0.01552 0.02042 -0.03399
O8 -0.00233 0.00316 -0.00151
O9 0.00105 -0.00165 -0.00132
O10 0.00128 0.00201 -0.00086
O11 -0.00003 -0.00208 -0.00274
O12 -0.00021 0.00036 0.00140
O13 0.00255 -0.00140 0.00425
O14 -0.00003 0.00578 0.00307
O15 0.02400 0.02883 0.01197
O16 0.00001 0.00228 -0.00021
O17 0.00252 -0.00240 -0.00398
O18 0.00023 0.00517 -0.00422
O19 0.00114 0.00028 0.00358
O20 -0.00007 0.00140 0.00273
O21 -0.00155 -0.00003 0.00258
O22 0.00113 0.00025 0.00378
O23 -0.00564 0.00821 0.01240
O24 -0.00207 0.00234 0.00023
O25 -0.01405 0.01355 -0.00144
O26 0.07634 -0.16771 -0.20274
O27 0.00644 0.01327 0.00602
O28 -0.00422 -0.00256 -0.00065
O29 -0.00423 0.00518 0.00668
O30 -0.00632 0.00378 0.03242
O31 0.00182 -0.00127 0.00089
O32 -0.00090 -0.00079 0.00168
O33 -0.00146 -0.00045 -0.00179
O34 -0.02021 -0.01556 -0.00083
O35 0.00328 0.00111 -0.00202
O36 -0.00017 -0.00035 -0.00347
Si1 -0.00007 0.00076 -0.00386
Si2 0.00065 -0.00265 0.00325
Si3 -0.00032 0.00350 0.00416
Ti1 0.00330 -0.00442 0.00400
Ti2 -0.06223 0.12496 0.17203
Ge1 -0.00403 0.00253 -0.00691
Ge2 0.00332 -0.00197 -0.00786
Ge3 0.02148 -0.02943 -0.02804
Zr1 -0.00010 -0.00038 -0.00678
Zr2 -0.00775 -0.01003 -0.00189
Ba1 -0.00005 0.00159 -0.00039
Ba2 0.00134 0.00134 -0.00375
Ba3 0.00104 0.01187 0.00314
Ba4 0.00051 -0.00324 -0.00032
Ba5 0.00589 -0.00194 -0.00032
Ba6 0.00020 -0.00850 -0.00083
Ba7 -0.00251 -0.00422 -0.00991
Ba8 0.00248 0.00084 -0.00322
Ba9 0.00267 -0.00058 -0.00063
Ba10 -0.01122 0.00764 -0.00286
Ba11 -0.00263 -0.00258 0.01118
Ba12 0.00951 0.00859 0.01300
Pb1 -0.01036 -0.01048 0.00264
Pb2 0.00330 0.00664 0.00415

O26 moved by -0.00237 -0.00695 -0.01308; energy -144137.153756
O1 0.00012 0.00078 -0.00111
O2 -0.00101 -0.00076 -0.00416
O3 -0.00147 0.00237 -0.00224
O4 -0.00095 -0.00042 -0.00210
O5 0.00179 0.00064 0.00128
O6 -0.00373 0.00945 -0.01803
O7 0.01545 -0.02011 0.03466
O8 0.00250 -0.00310 0.00098
O9 -0.00059 0.00074 0.00102
O10 -0.00198 -0.00158 0.00029
O11 0.00047 0.00181 0.00297
O12 0.00090 -0.00054 -0.00013
O13 -0.00203 -0.00078 -0.00322
O14 -0.00157 -0.00390 -0.00199
O15 -0.02573 -0.02902 -0.01320
O16 0.00088 -0.00318 0.00108
O17 -0.00049 0.00052 0.00361
O18 -0.00091 -0.00341 0.00354
O19 -0.00158 0.00008 -0.00434
O20 0.00010 -0.00121 -0.00269
O21 0.00183 -0.00048 -0.00187
O22 -0.00198 0.00040 -0.00351
O23 0.00550 -0.00749 -0.01213
O24 0.00279 -0.00411 0.00133
O25 0.01468 -0.01409 0.00098
O26 -0.08492 0.17904 0.21258
O27 -0.00737 -0.01344 -0.00591
O28 0.00529 0.00170 0.00067
O29 0.00571 -0.00660 -0.00799
O30 0.00588 -0.00309 -0.03211
O31 -0.00175 0.00193 -0.00122
O32 0.00204 -0.00191 -0.00368
O33 0.00146 -0.00071 0.00084
O34 0.02004 0.01642 0.00200
O35 -0.00402 0.00160 0.00382
O36 0.00115 -0.00039 0.00326
Si1 0.00333 -0.00199 0.00397
Si2 -0.00131 0.00198 -0.00352
Si3 -0.00363 -0.00146 -0.00396
Ti1 -0.00541 0.00726 -0.00633
Ti2 0.07363 -0.13615 -0.18221
Ge1 0.00376 -0.00279 0.00665
Ge2 -0.00363 0.00180 0.00707
Ge3 -0.02056 0.03010 0.02805
Zr1 -0.00393 0.00564 0.00813
Zr2 0.01254 0.00553 -0.00046
Ba1 -0.00017 -0.00052 0.00131
Ba2 -0.00045 -0.00230 0.00315
Ba3 0.00026 -0.01264 -0.00266
Ba4 -0.00128 0.00335 0.00043
Ba5 -0.00567 0.00229 0.00058
Ba6 -0.00022 0.00746 0.00111
Ba7 0.00380 0.00374 0.00986
Ba8 -0.00352 -0.00022 0.00260
Ba9 -0.00392 0.00122 0.00136
Ba10 0.01200 -0.00822 0.00241
Ba11 0.00238 0.00235 -0.01119
Ba12 -0.00972 -0.00800 -0.01320
Pb1 0.00963 0.01055 -0.00276
Pb2 -0.00445 -0.00616 -0.00369

O27 moved by 0.01500 0.00000 0.00000; energy -144137.153053
O1 -0.00256 0.00211 0.00029
O2 -0.00719 0.01909 0.01924
O3 -0.00202 0.00320 -0.00163
O4 -0.00401 -0.00297 -0.00096
O5 0.00060 -0.00135 0.00195
O6 -0.00220 0.00113 0.00273
O7 -0.00066 0.00199 -0.00099
O8 0.00722 -0.00061 -0.00203
O9 0.00251 -0.00391 0.00002
O10 0.03714 0.01915 0.00199
O11 0.00260 0.00237 0.00157
O12 0.00770 -0.00306 0.00333
O13 -0.00006 -0.00049 -0.00219
O14 -0.00190 0.00093 -0.00178
O15 -0.00045 0.00310 -0.00153
O16 -0.00323 -0.00383 0.00290
O17 -0.00045 0.00033 0.00147
O18 -0.00668 0.02218 -0.01918
O19 0.01818 -0.01047 0.02213
O20 0.00365 -0.00299 0.00068
O21 0.00904 0.00029 0.00076
O22 -0.00234 0.00048 -0.00051
O23 -0.00011 0.00023 0.00316
O24 0.00338 -0.00335 0.00193
O25 0.04218 0.00716 0.02795
O26 -0.00563 0.00662 0.00644
O27 -0.34641 -0.17379 0.01345
O28 0.00464 0.00284 0.00067
O29 0.03181 -0.00347 -0.02866
O30 -0.00148 0.02489 -0.00932
O31 -0.00076 0.00129 -0.00243
O32 0.00334 -0.00411 -0.00318
O33 0.01102 0.00077 0.00047
O34 -0.00248 -0.00269 -0.00015
O35 0.02437 -0.01498 -0.02559
O36 0.00402 -0.00295 0.00181
Si1 0.00425 -0.00231 0.00300
Si2 -0.01574 -0.00581 -0.00230
Si3 -0.00444 0.00066 -0.00329
Ti1 -0.00926 0.01139 -0.01035
Ti2 0.00625 -0.00435 -0.00342
Ge1 0.01016 -0.00436 -0.00787
Ge2 -0.01010 0.00666 -0.01114
Ge3 0.12560 0.06762 -0.00727
Zr1 -0.01263 0.01589 0.01554
Zr2 0.07956 0.02859 -0.00044
Ba1 -0.00163 0.00137 0.00035
Ba2 -0.00210 -0.00253 -0.00422
Ba3 0.00135 -0.01013 -0.00175
Ba4 0.00591 0.00613 -0.00028
Ba5 -0.00157 0.00104 0.00020
Ba6 -0.00334 -0.00226 0.00405
Ba7 0.01266 0.00199 0.00106
Ba8 -0.00330 -0.00327 0.00253
Ba9 -0.01665 0.00329 0.00114
Ba10 0.00276 0.00724 -0.00174
Ba11 0.01183 0.00070 -0.00161
Ba12 -0.00063 -0.00439 -0.00425
Pb1 0.00793 -0.00523 0.00689
Pb2 -0.00961 0.00692 0.01032

O27 moved by -0.01500 0.00000 0.00000; energy -144137.153046
O1 0.00295 -0.00327 0.00026
O2 0.00524 -0.01753 -0.01707
O3 0.00044 -0.00282 0.00114
O4 0.00478 0.00315 0.00098
O5 0.00000 0.00044 -0.00202
O6 0.00124 -0.00002 -0.00294
O7 0.00057 -0.00158 0.00079
O8 -0.00697 0.00072 0.00147
O9 -0.00209 0.00297 -0.00031
O10 -0.03704 -0.01833 -0.00253
O11 -0.00213 -0.00252 -0.00135
O12 -0.00694 0.00290 -0.00203
O13 0.00064 -0.00175 0.00325
O14 0.00031 0.00101 0.00280
O15 -0.00087 -0.00285 0.00030
O16 0.00412 0.00291 -0.00200
O17 0.00247 -0.00225 -0.00183
O18 0.00567 -0.02028 0.01828
O19 -0.01838 0.01056 -0.02243
O20 -0.00362 0.00313 -0.00064
O21 -0.00874 -0.00082 -0.00001
O22 0.00145 0.00022 0.00072
O23 -0.00009 0.00057 -0.00277
O24 -0.00267 0.00160 -0.00040
O25 -0.04218 -0.00801 -0.02891
O26 0.00439 -0.00513 -0.00497
O27 0.34987 0.17876 -0.01461
O28 -0.00353 -0.00371 -0.00060
O29 -0.03077 0.00192 0.02780
O30 0.00146 -0.02395 0.00886
O31 0.00079 -0.00057 0.00203
O32 -0.00224 0.00140 0.00115
O33 -0.01094 -0.00187 -0.00143
O34 0.00230 0.00327 0.00111
O35 -0.02473 0.01726 0.02684
O36 -0.00305 0.00215 -0.00197
Si1 -0.00094 0.00098 -0.00279
Si2 0.01494 0.00497 0.00203
Si3 0.00053 0.00143 0.00342
Ti1 0.00712 -0.00865 0.00802
Ti2 -0.00291 0.00304 0.00304
Ge1 -0.01042 0.00409 0.00765
Ge2 0.00977 -0.00672 0.01020
Ge3 -0.13715 -0.07698 0.00894
Zr1 0.00853 -0.01059 -0.01419
Zr2 -0.06675 -0.02820 -0.00188
Ba1 0.00142 -0.00032 0.00060
Ba2 0.00302 0.00153 0.00358
Ba3 -0.00007 0.00931 0.00203
Ba4 -0.00696 -0.00565 0.00039
Ba5 0.00185 -0.00068 0.00005
Ba6 0.00332 0.00111 -0.00370
Ba7 -0.01131 -0.00242 -0.00090
Ba8 0.00217 0.00389 -0.00311
Ba9 0.01534 -0.00260 -0.00042
Ba10 -0.00189 -0.00793 0.00112
Ba11 -0.01210 -0.00112 0.00138
Ba12 0.00106 0.00491 0.00428
Pb1 -0.00873 0.00528 -0.00693
Pb2 0.00843 -0.00638 -0.00976

O27 moved by 0.00477 0.01422 0.00000; energy -144137.153327
O1 -0.00136 0.00448 0.00189
O2 0.00425 0.02512 0.02482
O3 -0.00111 0.00504 -0.00244
O4 -0.00400 -0.00272 0.00227
O5 0.00070 -0.00127 0.00138
O6 -0.00083 0.00040 0.00471
O7 -0.00109 0.00360 -0.00096
O8 0.00233 -0.00008 -0.00278
O9 -0.00061 0.00403 -0.00003
O10 0.03018 0.01614 0.00175
O11 0.00139 0.00500 0.00117
O12 0.00323 -0.00241 0.00392
O13 0.00044 -0.00109 -0.00124
O14 -0.00059 0.00004 -0.00348
O15 0.00194 0.00445 -0.00219
O16 -0.00388 -0.00346 -0.00197
O17 0.00035 0.00285 0.00046
O18 0.00341 0.02546 -0.02192
O19 0.00518 -0.01109 0.01068
O20 0.00153 -0.00153 -0.00001
O21 0.00356 -0.00083 0.00033
O22 -0.00242 0.00143 -0.00257
O23 -0.00068 0.00057 0.00177
O24 0.00201 -0.00242 0.00064
O25 0.02591 -0.00570 0.01717
O26 -0.00291 0.01139 0.01236
O27 -0.27426 -0.23450 0.02043
O28 0.00587 0.00307 0.00134
O29 0.01784 -0.01121 -0.01723
O30 0.01821 0.04486 -0.01972
O31 -0.00070 0.00126 -0.00169
O32 0.00179 -0.00265 -0.00136
O33 0.00532 -0.00069 0.00055
O34 -0.00274 -0.00158 0.00144
O35 0.00698 -0.01388 -0.01178
O36 0.00179 -0.00070 0.00095
Si1 0.00314 -0.00270 0.00515
Si2 -0.00969 -0.00670 -0.00255
Si3 -0.00453 -0.00317 -0.00212
Ti1 -0.00351 0.01080 -0.00621
Ti2 0.00601 -0.00733 -0.00634
Ge1 0.00855 -0.00644 -0.01271
Ge2 -0.00435 0.00355 -0.00513
Ge3 0.10390 0.10587 -0.01068
Zr1 -0.00588 0.01290 0.00741
Zr2 0.05380 0.04360 -0.00086
Ba1 0.00024 -0.00050 -0.00031
Ba2 -0.00239 -0.00187 -0.00452
Ba3 -0.00167 -0.01543 -0.00280
Ba4 0.00508 0.00555 0.00083
Ba5 0.00037 -0.00062 0.00089
Ba6 -0.00289 -0.00168 0.00423
Ba7 0.00724 0.00774 0.00426
Ba8 -0.00522 -0.00281 0.00387
Ba9 -0.00989 0.00379 0.00112
Ba10 0.01008 -0.00545 -0.00062
Ba11 0.00561 0.00607 -0.00239
Ba12 -0.00153 -0.00282 -0.00408
Pb1 0.00466 -0.00687 0.01041
Pb2 -0.00416 0.00312 0.00453

O27 moved by -0.00477 -0.01422 0.00000; energy -144137.153299
O1 0.00172 -0.00563 -0.00132
O2 -0.00580 -0.02325 -0.02232
O3 -0.00043 -0.00470 0.00200
O4 0.00470 0.00287 -0.00225
O5 -0.00015 0.00036 -0.00141
O6 -0.00014 0.00070 -0.00491
O7 0.00104 -0.00324 0.00076
O8 -0.00212 0.00015 0.00224
O9 0.00105 -0.00495 -0.00026
O10 -0.03045 -0.01541 -0.00230
O11 -0.00091 -0.00521 -0.00095
O12 -0.00251 0.00221 -0.00263
O13 0.00011 -0.00112 0.00226
O14 -0.00098 0.00190 0.00452
O15 -0.00327 -0.00419 0.00095
O16 0.00472 0.00253 0.00286
O17 0.00164 -0.00475 -0.00082
O18 -0.00402 -0.02331 0.02083
O19 -0.00579 0.01130 -0.01142
O20 -0.00152 0.00174 0.00004
O21 -0.00331 0.00030 0.00036
O22 0.00157 -0.00074 0.00282
O23 0.00051 0.00022 -0.00145
O24 -0.00130 0.00066 0.00091
O25 -0.02524 0.00526 -0.01757
O26 0.00165 -0.01013 -0.01111
O27 0.28141 0.23945 -0.02230
O28 -0.00482 -0.00391 -0.00128
O29 -0.01630 0.00986 0.01592
O30 -0.01892 -0.04512 0.01995
O31 0.00078 -0.00059 0.00136
O32 -0.00067 -0.00006 -0.00068
O33 -0.00533 -0.00047 -0.00147
O34 0.00265 0.00222 -0.00048
O35 -0.00790 0.01645 0.01363
O36 -0.00085 -0.00004 -0.00114
Si1 0.00009 0.00142 -0.00502
Si2 0.00895 0.00597 0.00229
Si3 0.00065 0.00522 0.00228
Ti1 0.00142 -0.00797 0.00381
Ti2 -0.00282 0.00612 0.00605
Ge1 -0.00869 0.00616 0.01241
Ge2 0.00407 -0.00375 0.00436
Ge3 -0.11656 -0.11244 0.01225
Zr1 0.00182 -0.00752 -0.00595
Zr2 -0.04334 -0.04605 -0.00161
Ba1 -0.00046 0.00155 0.00125
Ba2 0.00325 0.00094 0.00390
Ba3 0.00296 0.01470 0.00312
Ba4 -0.00609 -0.00501 -0.00073
Ba5 -0.00009 0.00098 -0.00063
Ba6 0.00283 0.00058 -0.00391
Ba7 -0.00596 -0.00823 -0.00416
Ba8 0.00417 0.00339 -0.00449
Ba9 0.00861 -0.00314 -0.00040
Ba10 -0.00940 0.00474 0.00001
Ba11 -0.00589 -0.00653 0.00224
Ba12 0.00202 0.00330 0.00412
Pb1 -0.00536 0.00689 -0.01040
Pb2 0.00299 -0.00272 -0.00412

O27 moved by 0.00237 0.00695 0.01308; energy -144137.154804
O1 -0.00133 0.00305 0.00139
O2 0.00836 0.02427 0.01640
O3 -0.00090 0.00215 0.00086
O4 -0.00259 0.00103 0.00296
O5 0.00227 -0.00097 0.00246
O6 0.00060 0.00301 0.00611
O7 -0.00091 0.00261 -0.00107
O8 0.00116 -0.00065 -0.00243
O9 -0.00013 0.00172 -0.00047
O10 0.01358 0.00740 -0.00007
O11 0.00087 0.00242 0.00014
O12 0.00100 -0.00005 0.00120
O13 0.00009 -0.00206 0.00237
O14 -0.00185 -0.00194 0.00142
O15 0.00119 0.00347 0.00320
O16 -0.00054 -0.00482 0.00022
O17 0.00084 0.00046 -0.00041
O18 -0.00412 0.00354 -0.00939
O19 0.01118 -0.00564 0.00709
O20 0.00122 -0.00183 0.00006
O21 0.00155 -0.00041 0.00159
O22 -0.00106 -0.00158 -0.00022
O23 0.00095 0.00045 0.00334
O24 0.00207 -0.00321 0.00226
O25 0.03201 0.00211 0.00989
O26 -0.00125 0.01317 0.00833
O27 -0.12460 -0.10091 -0.05471
O28 0.00235 0.00137 -0.00068
O29 -0.00730 -0.00690 -0.00405
O30 0.00305 0.00696 -0.01184
O31 -0.00094 -0.00002 0.00136
O32 0.00020 -0.00010 0.00114
O33 0.00321 -0.00079 0.00091
O34 -0.00212 0.00080 0.00208
O35 -0.00718 -0.00481 -0.00325
O36 0.00060 0.00040 -0.00036
Si1 0.00294 0.00080 -0.00043
Si2 -0.00463 -0.00348 0.00078
Si3 -0.00291 -0.00124 0.00037
Ti1 -0.00507 0.00948 -0.00649
Ti2 0.00420 -0.00872 -0.00628
Ge1 0.00502 -0.00731 -0.01195
Ge2 -0.00404 0.00466 -0.00566
Ge3 0.04490 0.04438 0.02770
Zr1 0.00023 0.00251 -0.00259
Zr2 0.02623 0.01951 0.02003
Ba1 0.00008 0.00003 -0.00075
Ba2 -0.00185 -0.00250 -0.00419
Ba3 -0.00057 -0.00653 0.00082
Ba4 0.00254 0.00302 0.00600
Ba5 0.00030 0.00011 -0.00024
Ba6 -0.00074 0.00027 0.00086
Ba7 0.00310 0.00454 -0.00440
Ba8 -0.00175 0.00058 -0.00023
Ba9 -0.00542 0.00202 0.00484
Ba10 0.00427 -0.00245 0.00299
Ba11 0.00165 0.00070 -0.00497
Ba12 -0.00164 -0.00374 -0.00397
Pb1 0.00196 0.00096 0.00089
Pb2 -0.00034 -0.00131 -0.00098

O27 moved by -0.00237 -0.00695 -0.01308; energy -144137.154811
O1 0.00170 -0.00420 -0.00084
O2 -0.00973 -0.02236 -0.01422
O3 -0.00064 -0.00177 -0.00139
O4 0.00326 -0.00084 -0.00294
O5 -0.00178 0.00010 -0.00250
O6 -0.00158 -0.00195 -0.00637
O7 0.00087 -0.00230 0.00091
O8 -0.00101 0.00072 0.00193
O9 0.00057 -0.00265 0.00017
O10 -0.01431 -0.00696 -0.00047
O11 -0.00042 -0.00266 0.00005
O12 -0.00031 -0.00013 0.00005
O13 0.00044 -0.00015 -0.00135
O14 0.00027 0.00390 -0.00037
O15 -0.00257 -0.00327 -0.00435
O16 0.00141 0.00398 0.00068
O17 0.00118 -0.00238 0.00005
O18 0.00338 -0.00195 0.00882
O19 -0.01157 0.00595 -0.00787
O20 -0.00121 0.00203 -0.00004
O21 -0.00128 -0.00012 -0.00089
O22 0.00021 0.00224 0.00044
O23 -0.00109 0.00033 -0.00301
O24 -0.00137 0.00146 -0.00072
O25 -0.03170 -0.00271 -0.01021
O26 -0.00003 -0.01207 -0.00710
O27 0.12383 0.10029 0.05431
O28 -0.00127 -0.00222 0.00074
O29 0.00888 0.00539 0.00260
O30 -0.00329 -0.00592 0.01142
O31 0.00106 0.00069 -0.00170
O32 0.00092 -0.00261 -0.00319
O33 -0.00326 -0.00036 -0.00183
O34 0.00208 -0.00016 -0.00113
O35 0.00634 0.00761 0.00523
O36 0.00034 -0.00114 0.00018
Si1 0.00029 -0.00210 0.00064
Si2 0.00401 0.00281 -0.00102
Si3 -0.00098 0.00330 -0.00022
Ti1 0.00304 -0.00672 0.00409
Ti2 -0.00105 0.00760 0.00600
Ge1 -0.00521 0.00699 0.01175
Ge2 0.00374 -0.00482 0.00489
Ge3 -0.04534 -0.04378 -0.02646
Zr1 -0.00424 0.00286 0.00407
Zr2 -0.02026 -0.02366 -0.02289
Ba1 -0.00029 0.00102 0.00170
Ba2 0.00270 0.00156 0.00363
Ba3 0.00185 0.00579 -0.00052
Ba4 -0.00338 -0.00280 -0.00593
Ba5 -0.00003 0.00025 0.00048
Ba6 0.00072 -0.00136 -0.00061
Ba7 -0.00177 -0.00502 0.00477
Ba8 0.00067 -0.00001 -0.00033
Ba9 0.00418 -0.00138 -0.00412
Ba10 -0.00357 0.00180 -0.00363
Ba11 -0.00195 -0.00120 0.00428
Ba12 0.00217 0.00425 0.00400
Pb1 -0.00276 -0.00089 -0.00105
Pb2 -0.00084 0.00172 0.00134

O28 moved by 0.01500 0.00000 0.00000; energy -144137.153462
O1 -0.00358 -0.00273 0.00071
O2 -0.00058 -0.00073 0.00108
O3 0.00131 -0.00097 0.00285
O4 -0.00086 0.00028 0.00007
O5 -0.00144 0.00031 0.00070
O6 -0.00004 0.00038 -0.00015
O7 0.00314 -0.00040 -0.00074
O8 0.00091 0.00151 0.00043
O9 0.01631 0.01994 0.00367
O10 0.00242 -0.00173 -0.00034
O11 0.00529 -0.00030 -0.00015
O12 -0.00009 0.00056 -0.00019
O13 -0.00063 0.00019 0.00155
O14 0.00007 0.00113 0.00153
O15 -0.00094 -0.00055 -0.00092
O16 -0.00025 0.00060 0.00107
O17 -0.01140 0.00256 0.00291
O18 -0.00053 -0.00038 -0.00086
O19 0.00231 -0.00200 0.00042
O20 0.00703 -0.00523 -0.01027
O21 -0.00193 -0.00174 -0.00012
O22 0.00313 0.00003 0.00061
O23 0.00182 -0.00101 -0.00113
O24 -0.00153 0.00085 -0.00016
O25 0.00004 0.00884 -0.00494
O26 0.00463 -0.00083 -0.00497
O27 0.00359 0.00407 -0.00093
O28 -0.29180 -0.15136 -0.14870
O29 -0.00153 0.00747 0.00386
O30 0.02080 0.00878 0.00517
O31 0.00187 -0.00078 0.00100
O32 -0.00110 0.00027 0.00289
O33 -0.00285 -0.00311 0.00089
O34 0.00548 0.00148 0.00152
O35 0.00252 -0.00163 -0.00011
O36 0.03070 -0.00724 0.03947
Si1 -0.00214 -0.00009 -0.00236
Si2 -0.00387 -0.00073 0.00070
Si3 0.22451 0.13455 0.10412
Ti1 0.00473 -0.00159 0.00003
Ti2 -0.00440 0.00177 0.00364
Ge1 0.00013 0.00061 -0.00077
Ge2 -0.00166 0.00529 0.00172
Ge3 -0.01180 -0.02157 0.00220
Zr1 0.00383 -0.00236 -0.00313
Zr2 -0.00312 0.00049 -0.00030
Ba1 -0.00113 -0.00115 0.00555
Ba2 -0.00119 0.00099 -0.00110
Ba3 -0.00223 0.00621 -0.00014
Ba4 0.00283 -0.00552 0.00020
Ba5 -0.00135 -0.00321 -0.00331
Ba6 -0.00142 0.00042 0.00024
Ba7 -0.00173 -0.00163 -0.00218
Ba8 0.00733 0.00109 0.00004
Ba9 0.01102 -0.00021 0.00229
Ba10 -0.00994 0.00147 0.00152
Ba11 -0.00185 -0.00027 0.00047
Ba12 0.00626 0.00015 0.00435
Pb1 0.00166 -0.00173 -0.00227
Pb2 -0.00676 0.01048 -0.00925

O28 moved by -0.01500 0.00000 0.00000; energy -144137.153388
O1 0.00395 0.00167 -0.00022
O2 -0.00106 0.00222 0.00092
O3 -0.00288 0.00132 -0.00331
O4 0.00160 -0.00006 -0.00004
O5 0.00199 -0.00121 -0.00076
O6 -0.00095 0.00072 -0.00012
O7 -0.00318 0.00074 0.00054
O8 -0.00075 -0.00145 -0.00096
O9 -0.01613 -0.02132 -0.00404
O10 -0.00310 0.00212 -0.00024
O11 -0.00483 0.00004 0.00035
O12 0.00077 -0.00075 0.00145
O13 0.00118 -0.00242 -0.00047
O14 -0.00168 0.00082 -0.00047
O15 -0.00046 0.00076 -0.00026
O16 0.00115 -0.00142 -0.00019
O17 0.01350 -0.00397 -0.00283
O18 -0.00017 0.00216 0.00016
O19 -0.00275 0.00234 -0.00118
O20 -0.00706 0.00548 0.01043
O21 0.00220 0.00121 0.00082
O22 -0.00398 0.00063 -0.00035
O23 -0.00198 0.00180 0.00147
O24 0.00225 -0.00260 0.00171
O25 0.00071 -0.00942 0.00458
O26 -0.00584 0.00216 0.00624
O27 -0.00458 -0.00446 0.00093
O28 0.30431 0.16301 0.15935
O29 0.00303 -0.00883 -0.00512
O30 -0.02066 -0.00786 -0.00542
O31 -0.00178 0.00145 -0.00134
O32 0.00224 -0.00299 -0.00498
O33 0.00287 0.00199 -0.00180
O34 -0.00561 -0.00086 -0.00058
O35 -0.00326 0.00437 0.00196
O36 -0.03015 0.00662 -0.04054
Si1 0.00541 -0.00120 0.00250
Si2 0.00324 0.00007 -0.00094
Si3 -0.24004 -0.14528 -0.11410
Ti1 -0.00683 0.00435 -0.00240
Ti2 0.00763 -0.00296 -0.00391
Ge1 -0.00035 -0.00093 0.00058
Ge2 0.00135 -0.00545 -0.00248
Ge3 0.01224 0.02230 -0.00190
Zr1 -0.00787 0.00770 0.00450
Zr2 0.00796 -0.00494 -0.00207
Ba1 0.00090 0.00220 -0.00463
Ba2 0.00208 -0.00193 0.00053
Ba3 0.00393 -0.00721 0.00042
Ba4 -0.00363 0.00563 -0.00008
Ba5 0.00160 0.00360 0.00357
Ba6 0.00139 -0.00151 0.00004
Ba7 0.00302 0.00117 0.00212
Ba8 -0.00836 -0.00047 -0.00059
Ba9 -0.01233 0.00113 -0.00160
Ba10 0.01062 -0.00208 -0.00214
Ba11 0.00158 -0.00016 -0.00053
Ba12 -0.00572 0.00038 -0.00440
Pb1 -0.00234 0.00169 0.00209
Pb2 0.00560 -0.01012 0.00970

O28 moved by 0.00477 0.01422 0.00000; energy -144137.153181
O1 -0.00263 0.00744 -0.00946
O2 -0.00231 0.00341 0.00192
O3 -0.00124 -0.00119 -0.00102
O4 0.00281 0.00411 -0.00043
O5 0.00014 -0.00093 -0.00187
O6 -0.00097 0.00145 -0.00127
O7 0.00068 -0.00046 0.00096
O8 0.00175 0.00384 0.00006
O9 0.02454 0.01265 0.00415
O10 -0.00279 0.00545 -0.00027
O11 0.00220 0.00185 -0.00051
O12 0.00119 0.00339 0.00095
O13 0.00143 -0.00255 0.00674
O14 -0.00054 0.00118 0.00146
O15 -0.00367 -0.00154 0.00105
O16 0.00413 0.00575 0.00180
O17 -0.00047 0.03612 0.04213
O18 -0.00282 0.00463 -0.00193
O19 -0.00178 0.00043 0.00036
O20 -0.00213 -0.00419 0.00053
O21 -0.00049 0.00019 0.00292
O22 0.00059 -0.00070 0.00066
O23 -0.00004 0.00059 0.00123
O24 -0.00013 0.00045 0.00087
O25 0.00764 0.01232 -0.00881
O26 0.00205 -0.00231 -0.00230
O27 0.00392 0.00360 -0.00020
O28 -0.23470 -0.26707 -0.15353
O29 0.00461 0.00981 0.00757
O30 0.01368 0.00033 0.00276
O31 0.00014 0.00033 -0.00067
O32 0.00000 -0.00040 0.00037
O33 -0.00079 -0.00021 -0.00408
O34 0.00055 -0.00028 0.00071
O35 -0.00148 0.00079 -0.00040
O36 0.00401 -0.01394 0.00668
Si1 0.00146 0.00043 -0.00058
Si2 -0.00353 -0.00674 -0.00012
Si3 0.19718 0.19852 0.10957
Ti1 -0.00179 -0.00493 0.00267
Ti2 0.00137 0.00247 0.00099
Ge1 0.00129 -0.00523 0.00182
Ge2 0.00133 0.00045 -0.00267
Ge3 -0.02208 -0.01335 -0.00033
Zr1 -0.00195 -0.00288 -0.00808
Zr2 0.00430 -0.00669 0.00022
Ba1 -0.00252 0.00090 0.00646
Ba2 0.00091 -0.00132 -0.00058
Ba3 0.00726 0.00615 0.00243
Ba4 -0.00111 -0.01052 0.00109
Ba5 -0.00320 -0.00082 -0.00404
Ba6 0.00052 -0.00155 0.00012
Ba7 -0.00059 -0.00149 -0.00281
Ba8 0.00237 0.00800 -0.00008
Ba9 0.00029 0.00955 0.00038
Ba10 -0.00448 0.00406 0.00089
Ba11 -0.00157 -0.00066 0.00159
Ba12 0.00176 0.00654 0.00436
Pb1 0.00649 -0.00964 -0.01177
Pb2 -0.00076 0.00439 -0.00070

O28 moved by -0.00477 -0.01422 0.00000; energy -144137.153115
O1 0.00307 -0.00866 0.01013
O2 0.00069 -0.00192 0.00006
O3 -0.00032 0.00154 0.00051
O4 -0.00206 -0.00390 0.00048
O5 0.00039 0.00002 0.00180
O6 0.00001 -0.00037 0.00103
O7 -0.00075 0.00081 -0.00114
O8 -0.00160 -0.00374 -0.00059
O9 -0.02462 -0.01372 -0.00455
O10 0.00204 -0.00495 -0.00030
O11 -0.00178 -0.00208 0.00071
O12 -0.00052 -0.00354 0.00032
O13 -0.00090 0.00034 -0.00575
O14 -0.00106 0.00077 -0.00041
O15 0.00236 0.00180 -0.00223
O16 -0.00329 -0.00664 -0.00095
O17 0.00259 -0.03848 -0.04334
O18 0.00217 -0.00287 0.00127
O19 0.00132 -0.00011 -0.00108
O20 0.00223 0.00432 -0.00058
O21 0.00072 -0.00073 -0.00220
O22 -0.00143 0.00137 -0.00042
O23 -0.00012 0.00019 -0.00090
O24 0.00082 -0.00217 0.00064
O25 -0.00670 -0.01272 0.00830
O26 -0.00330 0.00361 0.00363
O27 -0.00488 -0.00401 0.00022
O28 0.25310 0.27593 0.16612
O29 -0.00299 -0.01106 -0.00874
O30 -0.01382 0.00038 -0.00312
O31 -0.00006 0.00035 0.00031
O32 0.00110 -0.00229 -0.00235
O33 0.00076 -0.00095 0.00312
O34 -0.00060 0.00091 0.00026
O35 0.00074 0.00189 0.00221
O36 -0.00260 0.01317 -0.00647
Si1 0.00181 -0.00171 0.00075
Si2 0.00291 0.00599 -0.00013
Si3 -0.21839 -0.20658 -0.12118
Ti1 -0.00023 0.00766 -0.00497
Ti2 0.00182 -0.00370 -0.00131
Ge1 -0.00156 0.00493 -0.00199
Ge2 -0.00160 -0.00053 0.00188
Ge3 0.02232 0.01422 0.00059
Zr1 -0.00203 0.00812 0.00937
Zr2 0.00057 0.00225 -0.00259
Ba1 0.00231 0.00013 -0.00554
Ba2 -0.00002 0.00037 -0.00001
Ba3 -0.00583 -0.00696 -0.00212
Ba4 0.00032 0.01064 -0.00100
Ba5 0.00349 0.00114 0.00429
Ba6 -0.00055 0.00044 0.00017
Ba7 0.00186 0.00106 0.00276
Ba8 -0.00341 -0.00737 -0.00052
Ba9 -0.00195 -0.00808 0.00031
Ba10 0.00516 -0.00467 -0.00149
Ba11 0.00127 0.00027 -0.00163
Ba12 -0.00121 -0.00597 -0.00443
Pb1 -0.00733 0.00972 0.01170
Pb2 -0.00044 -0.00381 0.00104

O28 moved by 0.00237 0.00695 0.01308; energy -144137.152947
O1 -0.00084 -0.00722 -0.00137
O2 -0.00024 0.00035 0.00002
O3 0.00159 -0.00211 -0.00030
O4 0.00042 0.00056 0.00202
O5 -0.00146 -0.00294 0.00265
O6 -0.00060 -0.00040 0.00144
O7 0.00034 0.00066 -0.00029
O8 0.00106 0.00187 -0.00058
O9 0.00919 0.00345 -0.00743
O10 -0.00164 0.00265 -0.00065
O11 0.00102 0.00070 -0.00075
O12 0.00056 0.00184 0.00059
O13 0.00202 0.00028 0.00853
O14 0.00179 0.00172 0.00349
O15 -0.00380 0.00024 0.00185
O16 0.00388 0.00548 0.00405
O17 0.00308 0.05380 0.04114
O18 -0.00314 0.00466 -0.00222
O19 -0.00214 0.00233 -0.00188
O20 -0.01060 0.00208 0.00497
O21 0.00012 0.00229 0.00260
O22 -0.00024 -0.00058 0.00055
O23 -0.00078 0.00205 0.00279
O24 -0.00049 -0.00095 0.00420
O25 0.00116 0.00164 -0.00558
O26 -0.00164 -0.00084 -0.00099
O27 0.00221 0.00268 -0.00145
O28 -0.24435 -0.22852 -0.24637
O29 0.00425 0.01038 0.00366
O30 0.01378 0.00211 -0.00118
O31 0.00109 -0.00098 0.00125
O32 -0.00004 0.00007 0.00365
O33 -0.00147 -0.00319 -0.00157
O34 0.00286 0.00042 0.00240
O35 0.00053 -0.00119 -0.00124
O36 0.03776 -0.01191 0.02483
Si1 -0.00073 0.00076 -0.00193
Si2 -0.00177 -0.00309 0.00062
Si3 0.18797 0.16966 0.16536
Ti1 -0.00117 0.00013 -0.00297
Ti2 0.00202 -0.00081 -0.00086
Ge1 -0.00100 0.00236 -0.00153
Ge2 0.00230 -0.00514 -0.00362
Ge3 -0.01187 -0.00978 0.00877
Zr1 -0.00126 -0.00453 -0.00835
Zr2 0.00287 -0.00453 0.00363
Ba1 0.00150 0.00352 0.00195
Ba2 0.00014 -0.00054 -0.00137
Ba3 0.00443 0.00394 0.00836
Ba4 -0.00127 -0.00624 0.00376
Ba5 -0.00391 -0.00361 -0.00448
Ba6 0.00049 -0.00106 -0.00089
Ba7 -0.00068 -0.00202 -0.00268
Ba8 0.00141 0.00456 0.01603
Ba9 0.00115 0.00509 0.00813
Ba10 -0.00336 0.00194 0.00369
Ba11 -0.00092 0.00075 -0.00090
Ba12 0.00626 0.00715 -0.00918
Pb1 0.00699 -0.01294 -0.01640
Pb2 -0.00484 0.01095 -0.00802

O28 moved by -0.00237 -0.00695 -0.01308; energy -144137.152873
O1 0.00121 0.00610 0.00178
O2 -0.00138 0.00114 0.00196
O3 -0.00312 0.00241 -0.00022
O4 0.00035 -0.00032 -0.00199
O5 0.00197 0.00199 -0.00268
O6 -0.00037 0.00149 -0.00171
O7 -0.00040 -0.00031 0.00013
O8 -0.00091 -0.00176 0.00009
O9 -0.00857 -0.00414 0.00728
O10 0.00095 -0.00222 0.00008
O11 -0.00057 -0.00093 0.00093
O12 0.00009 -0.00199 0.00064
O13 -0.00149 -0.00241 -0.00754
O14 -0.00330 0.00022 -0.00241
O15 0.00251 0.00003 -0.00302
O16 -0.00309 -0.00644 -0.00314
O17 -0.00111 -0.05704 -0.04234
O18 0.00252 -0.00293 0.00160
O19 0.00170 -0.00199 0.00112
O20 0.01051 -0.00192 -0.00500
O21 0.00010 -0.00281 -0.00191
O22 -0.00060 0.00124 -0.00033
O23 0.00061 -0.00126 -0.00245
O24 0.00115 -0.00081 -0.00263
O25 -0.00042 -0.00238 0.00530
O26 0.00036 0.00216 0.00235
O27 -0.00322 -0.00310 0.00146
O28 0.26399 0.24127 0.25334
O29 -0.00265 -0.01162 -0.00495
O30 -0.01392 -0.00135 0.00070
O31 -0.00099 0.00165 -0.00160
O32 0.00115 -0.00275 -0.00568
O33 0.00144 0.00202 0.00066
O34 -0.00297 0.00020 -0.00144
O35 -0.00126 0.00391 0.00309
O36 -0.03727 0.01134 -0.02509
Si1 0.00394 -0.00201 0.00213
Si2 0.00113 0.00235 -0.00086
Si3 -0.21036 -0.18038 -0.17297
Ti1 -0.00082 0.00270 0.00052
Ti2 0.00118 -0.00043 0.00051
Ge1 0.00073 -0.00267 0.00136
Ge2 -0.00256 0.00499 0.00285
Ge3 0.01234 0.01073 -0.00834
Zr1 -0.00271 0.00972 0.00974
Zr2 0.00195 0.00009 -0.00604
Ba1 -0.00172 -0.00246 -0.00093
Ba2 0.00075 -0.00041 0.00081
Ba3 -0.00302 -0.00471 -0.00802
Ba4 0.00053 0.00632 -0.00370
Ba5 0.00423 0.00394 0.00468
Ba6 -0.00053 -0.00004 0.00115
Ba7 0.00192 0.00156 0.00266
Ba8 -0.00219 -0.00393 -0.01488
Ba9 -0.00244 -0.00425 -0.00741
Ba10 0.00401 -0.00251 -0.00430
Ba11 0.00064 -0.00111 0.00080
Ba12 -0.00580 -0.00669 0.00907
Pb1 -0.00790 0.01299 0.01631
Pb2 0.00364 -0.01048 0.00842

O29 moved by 0.01500 0.00000 0.00000; energy -144137.154461
O1 -0.00043 0.00142 0.00074
O2 0.00063 0.00310 0.00262
O3 -0.00057 -0.00155 0.00130
O4 -0.00574 0.00726 0.00725
O5 -0.00085 0.00097 -0.00030
O6 0.00018 0.00089 0.00014
O7 0.00145 -0.00091 0.00009
O8 -0.00037 -0.00090 0.00193
O9 0.00018 0.00056 -0.00005
O10 0.00661 0.00040 0.00085
O11 0.00321 -0.00448 0.00139
O12 0.00889 -0.01875 0.00515
O13 -0.00706 0.00439 -0.00658
O14 -0.00179 0.00020 0.00200
O15 -0.00169 0.00001 0.00115
O16 -0.00049 0.00055 -0.00095
O17 -0.00010 0.00092 -0.00038
O18 0.00035 0.00247 -0.00219
O19 0.00670 -0.00100 0.00145
O20 0.00311 0.00255 -0.00037
O21 0.01855 -0.00038 -0.00926
O22 0.00203 -0.00215 0.00158
O23 0.00697 0.00049 0.00006
O24 0.00005 0.00021 -0.00023
O25 -0.01078 0.00150 -0.00608
O26 0.00064 -0.00202 -0.00382
O27 0.03107 0.00733 -0.01917
O28 -0.00173 0.00434 0.00186
O29 -0.16090 0.08697 0.11169
O30 0.01400 -0.03273 -0.00923
O31 0.00212 -0.00212 0.00104
O32 0.00769 -0.01409 -0.01411
O33 -0.00251 -0.00270 0.00137
O34 0.00366 0.00131 -0.00056
O35 0.00613 -0.00086 -0.00062
O36 0.00073 0.00189 -0.00016
Si1 0.00032 0.00264 -0.00313
Si2 -0.00682 0.00460 -0.00773
Si3 -0.00189 -0.00211 -0.00015
Ti1 0.00374 -0.00063 0.00010
Ti2 -0.00259 0.00093 0.00134
Ge1 -0.00006 -0.00280 -0.00103
Ge2 -0.01312 -0.00387 -0.00002
Ge3 0.07438 -0.03192 -0.05193
Zr1 0.02890 -0.00274 -0.00972
Zr2 -0.01818 -0.00838 -0.00044
Ba1 0.00030 0.00172 0.00044
Ba2 -0.00437 0.00181 -0.00010
Ba3 0.00190 0.00375 0.00136
Ba4 0.00600 -0.00588 0.00121
Ba5 -0.00093 -0.00068 0.00232
Ba6 -0.00176 0.00048 -0.00033
Ba7 -0.00382 -0.00035 -0.00860
Ba8 0.00537 -0.00391 -0.00103
Ba9 0.00711 -0.00089 -0.00222
Ba10 -0.00556 0.00225 0.00061
Ba11 -0.00042 -0.00005 0.00358
Ba12 0.00343 0.00059 0.00051
Pb1 0.00372 -0.00250 0.00201
Pb2 -0.00559 0.00284 0.00331

O29 moved by -0.01500 0.00000 0.00000; energy -144137.154446
O1 0.00082 -0.00260 -0.00017
O2 -0.00228 -0.00158 -0.00060
O3 -0.00100 0.00190 -0.00179
O4 0.00632 -0.00718 -0.00727
O5 0.00140 -0.00188 0.00026
O6 -0.00118 0.00021 -0.00040
O7 -0.00150 0.00127 -0.00027
O8 0.00055 0.00098 -0.00245
O9 0.00027 -0.00148 -0.00025
O10 -0.00730 0.00008 -0.00143
O11 -0.00277 0.00424 -0.00119
O12 -0.00816 0.01875 -0.00390
O13 0.00764 -0.00659 0.00740
O14 0.00018 0.00174 -0.00094
O15 0.00032 0.00023 -0.00230
O16 0.00136 -0.00142 0.00182
O17 0.00212 -0.00285 0.00000
O18 -0.00104 -0.00067 0.00148
O19 -0.00715 0.00134 -0.00220
O20 -0.00310 -0.00239 0.00042
O21 -0.01850 -0.00007 0.01019
O22 -0.00289 0.00280 -0.00134
O23 -0.00710 0.00030 0.00033
O24 0.00068 -0.00199 0.00179
O25 0.01158 -0.00212 0.00608
O26 -0.00190 0.00337 0.00517
O27 -0.03151 -0.00768 0.01868
O28 0.00283 -0.00522 -0.00180
O29 0.16098 -0.08642 -0.10887
O30 -0.01433 0.03309 0.00872
O31 -0.00204 0.00281 -0.00140
O32 -0.00662 0.01135 0.01204
O33 0.00256 0.00158 -0.00234
O34 -0.00377 -0.00069 0.00151
O35 -0.00689 0.00357 0.00240
O36 0.00023 -0.00268 -0.00004
Si1 0.00295 -0.00392 0.00331
Si2 0.00615 -0.00533 0.00747
Si3 -0.00204 0.00420 0.00031
Ti1 -0.00590 0.00348 -0.00253
Ti2 0.00582 -0.00218 -0.00167
Ge1 -0.00010 0.00254 0.00082
Ge2 0.01286 0.00377 -0.00079
Ge3 -0.07213 0.03046 0.04779
Zr1 -0.03301 0.00882 0.01211
Zr2 0.02299 0.00385 -0.00192
Ba1 -0.00052 -0.00064 0.00050
Ba2 0.00527 -0.00278 -0.00048
Ba3 -0.00062 -0.00449 -0.00106
Ba4 -0.00671 0.00607 -0.00116
Ba5 0.00119 0.00105 -0.00208
Ba6 0.00173 -0.00158 0.00061
Ba7 0.00557 -0.00015 0.00872
Ba8 -0.00648 0.00444 0.00045
Ba9 -0.00927 0.00145 0.00244
Ba10 0.00627 -0.00282 -0.00122
Ba11 0.00020 -0.00035 -0.00364
Ba12 -0.00296 -0.00010 -0.00047
Pb1 -0.00443 0.00251 -0.00205
Pb2 0.00440 -0.00237 -0.00281

O29 moved by 0.00477 0.01422 0.00000; energy -144137.154861
O1 0.00226 0.00643 0.00021
O2 0.00182 0.00142 -0.00039
O3 -0.00214 0.00275 -0.00166
O4 0.01547 0.02141 0.01472
O5 0.00151 0.00173 0.00001
O6 0.00218 0.00102 0.00197
O7 -0.00055 0.00070 0.00015
O8 -0.00107 0.00012 -0.00332
O9 0.00114 0.00300 -0.00020
O10 -0.00172 -0.00104 -0.00162
O11 -0.00242 0.00425 -0.00115
O12 -0.01609 0.01391 -0.00431
O13 0.00223 -0.01021 0.00435
O14 -0.00159 0.00014 -0.00138
O15 0.00003 0.00024 0.00020
O16 -0.00019 -0.00181 -0.00144
O17 0.00145 0.00311 0.00156
O18 0.00007 0.00167 -0.00123
O19 0.00080 -0.00124 -0.00053
O20 0.00220 -0.00018 -0.00123
O21 -0.00367 -0.00814 -0.00253
O22 -0.00177 0.00061 -0.00170
O23 0.00037 -0.00017 0.00029
O24 0.00133 -0.00134 -0.00022
O25 -0.00137 -0.00866 0.00817
O26 -0.00179 0.00215 0.00470
O27 0.00685 -0.00756 -0.00710
O28 0.00748 0.00884 0.00694
O29 0.03195 -0.12283 -0.07988
O30 -0.02710 0.02252 0.01005
O31 -0.00143 0.00219 -0.00109
O32 -0.00525 0.01062 0.01102
O33 0.00169 0.00076 0.00185
O34 -0.00166 -0.00050 0.00151
O35 0.00191 0.00012 0.00062
O36 0.00227 -0.00049 0.00324
Si1 0.00377 -0.00238 0.00321
Si2 0.00593 -0.00431 0.00768
Si3 -0.00754 -0.00424 -0.00418
Ti1 -0.00271 0.00448 -0.00144
Ti2 0.00259 -0.00120 -0.00254
Ge1 -0.01085 -0.00882 0.00149
Ge2 -0.00041 0.00296 0.00111
Ge3 -0.00090 0.04676 0.01636
Zr1 -0.00260 0.03491 0.01538
Zr2 -0.00137 -0.00106 0.00053
Ba1 -0.00052 -0.00413 0.00052
Ba2 0.00231 -0.00117 -0.00074
Ba3 0.00063 -0.00696 -0.00178
Ba4 -0.00267 -0.00680 0.00841
Ba5 0.00059 0.00053 0.00006
Ba6 0.00012 -0.00046 0.00066
Ba7 0.00009 0.00773 0.00122
Ba8 -0.00350 -0.00578 0.00493
Ba9 -0.00147 0.00814 0.00044
Ba10 0.00331 -0.00161 -0.00136
Ba11 0.00095 -0.00040 -0.00005
Ba12 -0.00082 -0.00115 -0.00520
Pb1 -0.00126 0.00125 -0.00023
Pb2 0.00110 -0.00183 -0.00502

O29 moved by -0.00477 -0.01422 0.00000; energy -144137.154879
O1 -0.00185 -0.00762 0.00033
O2 -0.00341 0.00002 0.00235
O3 0.00062 -0.00240 0.00117
O4 -0.01450 -0.02085 -0.01435
O5 -0.00100 -0.00263 0.00003
O6 -0.00311 0.00005 -0.00220
O7 0.00049 -0.00035 -0.00034
O8 0.00121 -0.00005 0.00279
O9 -0.00074 -0.00390 -0.00010
O10 0.00099 0.00146 0.00104
O11 0.00285 -0.00448 0.00134
O12 0.01656 -0.01398 0.00553
O13 -0.00168 0.00800 -0.00350
O14 0.00002 0.00182 0.00244
O15 -0.00138 -0.00001 -0.00139
O16 0.00106 0.00093 0.00231
O17 0.00059 -0.00504 -0.00199
O18 -0.00073 0.00008 0.00056
O19 -0.00127 0.00158 -0.00022
O20 -0.00222 0.00040 0.00126
O21 0.00401 0.00759 0.00319
O22 0.00091 0.00008 0.00193
O23 -0.00054 0.00098 0.00004
O24 -0.00064 -0.00042 0.00178
O25 0.00221 0.00807 -0.00819
O26 0.00053 -0.00080 -0.00334
O27 -0.00795 0.00702 0.00711
O28 -0.00652 -0.00988 -0.00702
O29 -0.03002 0.12034 0.07709
O30 0.02715 -0.02180 -0.01055
O31 0.00151 -0.00151 0.00075
O32 0.00637 -0.01331 -0.01306
O33 -0.00169 -0.00189 -0.00276
O34 0.00155 0.00112 -0.00055
O35 -0.00266 0.00259 0.00123
O36 -0.00135 -0.00024 -0.00345
Si1 -0.00053 0.00108 -0.00303
Si2 -0.00655 0.00360 -0.00790
Si3 0.00369 0.00631 0.00439
Ti1 0.00062 -0.00164 -0.00102
Ti2 0.00063 -0.00002 0.00222
Ge1 0.01046 0.00854 -0.00166
Ge2 0.00013 -0.00317 -0.00192
Ge3 0.00162 -0.04525 -0.01615
Zr1 -0.00224 -0.02904 -0.01268
Zr2 0.00630 -0.00330 -0.00290
Ba1 0.00034 0.00516 0.00042
Ba2 -0.00142 0.00024 0.00016
Ba3 0.00061 0.00624 0.00210
Ba4 0.00196 0.00713 -0.00833
Ba5 -0.00031 -0.00017 0.00021
Ba6 -0.00015 -0.00065 -0.00038
Ba7 0.00126 -0.00816 -0.00118
Ba8 0.00233 0.00601 -0.00539
Ba9 0.00012 -0.00755 0.00022
Ba10 -0.00258 0.00099 0.00074
Ba11 -0.00121 0.00000 -0.00006
Ba12 0.00129 0.00163 0.00520
Pb1 0.00047 -0.00123 0.00019
Pb2 -0.00225 0.00227 0.00545

O29 moved by 0.00237 0.00695 0.01308; energy -144137.153475
O1 0.00207 0.00342 -0.00214
O2 0.00191 -0.00072 -0.00377
O3 -0.00136 0.00229 -0.00248
O4 0.02286 0.02681 0.01038
O5 0.00165 0.00002 0.00507
O6 0.00251 0.00182 0.00264
O7 -0.00107 0.00086 0.00087
O8 0.00039 -0.00169 -0.00229
O9 0.00128 0.00102 -0.00025
O10 -0.00331 -0.00251 -0.00212
O11 -0.00203 0.00312 -0.00163
O12 -0.01023 0.01014 -0.01367
O13 0.00529 -0.01407 0.03199
O14 0.00010 -0.00176 -0.00043
O15 0.00275 0.00192 0.00166
O16 -0.00254 -0.00605 0.00269
O17 0.00078 0.00213 0.00517
O18 -0.00056 -0.00067 0.00105
O19 -0.00136 0.00030 -0.00527
O20 0.00019 -0.00114 -0.00311
O21 -0.02092 -0.00788 0.00077
O22 -0.00188 0.00017 -0.00277
O23 -0.00075 -0.00083 0.00180
O24 0.00207 -0.00472 0.00263
O25 0.00091 -0.00179 0.05109
O26 -0.00414 0.00672 0.00769
O27 -0.02152 -0.01074 0.00143
O28 0.00785 0.01029 0.00376
O29 0.10960 -0.16426 -0.26540
O30 -0.02391 0.02588 -0.00006
O31 -0.00227 0.00298 -0.00073
O32 -0.01360 0.02666 0.02760
O33 0.00546 0.00262 0.00475
O34 -0.00434 -0.00073 0.00259
O35 0.00031 0.00138 0.00312
O36 0.00284 -0.00004 0.00536
Si1 0.00285 -0.00158 0.00460
Si2 0.00521 -0.00252 0.00785
Si3 -0.00702 -0.00411 -0.00495
Ti1 -0.00785 0.01366 -0.01082
Ti2 0.00404 -0.00433 -0.00548
Ge1 -0.01409 -0.00893 0.00280
Ge2 0.00734 0.00687 0.00381
Ge3 -0.03758 0.05467 0.09421
Zr1 -0.01507 0.03101 0.04887
Zr2 0.01080 0.00487 0.00272
Ba1 -0.00017 -0.00400 0.00144
Ba2 0.00390 -0.00272 0.00099
Ba3 0.00001 -0.00722 -0.00135
Ba4 -0.00158 0.00513 0.00708
Ba5 0.00282 0.00196 -0.00394
Ba6 -0.00006 0.00036 -0.00098
Ba7 -0.00431 0.00701 0.00700
Ba8 -0.00218 0.00257 0.00846
Ba9 -0.00522 0.00515 0.00876
Ba10 0.00470 -0.00293 -0.00085
Ba11 0.00408 -0.00023 -0.00555
Ba12 -0.00382 -0.00716 -0.01032
Pb1 -0.00558 0.00763 -0.01022
Pb2 0.00373 -0.00612 -0.01213

O29 moved by -0.00237 -0.00695 -0.01308; energy -144137.153485
O1 -0.00164 -0.00452 0.00267
O2 -0.00352 0.00217 0.00570
O3 -0.00021 -0.00192 0.00197
O4 -0.02163 -0.02609 -0.01026
O5 -0.00109 -0.00088 -0.00516
O6 -0.00343 -0.00073 -0.00289
O7 0.00101 -0.00052 -0.00103
O8 -0.00023 0.00177 0.00179
O9 -0.00085 -0.00196 -0.00003
O10 0.00258 0.00294 0.00156
O11 0.00248 -0.00338 0.00184
O12 0.01100 -0.01047 0.01469
O13 -0.00463 0.01153 -0.03038
O14 -0.00168 0.00369 0.00143
O15 -0.00405 -0.00169 -0.00285
O16 0.00340 0.00515 -0.00178
O17 0.00123 -0.00407 -0.00546
O18 -0.00011 0.00241 -0.00170
O19 0.00086 0.00004 0.00451
O20 -0.00017 0.00132 0.00312
O21 0.02096 0.00715 -0.00019
O22 0.00102 0.00053 0.00298
O23 0.00054 0.00162 -0.00148
O24 -0.00138 0.00300 -0.00113
O25 -0.00006 0.00131 -0.05246
O26 0.00289 -0.00537 -0.00629
O27 0.02033 0.01031 -0.00122
O28 -0.00681 -0.01124 -0.00369
O29 -0.11253 0.16320 0.26773
O30 0.02372 -0.02505 -0.00009
O31 0.00230 -0.00224 0.00034
O32 0.01448 -0.02885 -0.02911
O33 -0.00543 -0.00369 -0.00563
O34 0.00417 0.00132 -0.00162
O35 -0.00109 0.00136 -0.00125
O36 -0.00188 -0.00073 -0.00548
Si1 0.00043 0.00026 -0.00436
Si2 -0.00586 0.00182 -0.00815
Si3 0.00311 0.00617 0.00507
Ti1 0.00579 -0.01096 0.00849
Ti2 -0.00081 0.00312 0.00514
Ge1 0.01367 0.00859 -0.00289
Ge2 -0.00756 -0.00699 -0.00457
Ge3 0.04575 -0.05863 -0.10268
Zr1 0.00785 -0.02162 -0.04235
Zr2 -0.00577 -0.00923 -0.00511
Ba1 -0.00004 0.00501 -0.00046
Ba2 -0.00298 0.00177 -0.00152
Ba3 0.00125 0.00647 0.00163
Ba4 0.00082 -0.00482 -0.00707
Ba5 -0.00249 -0.00157 0.00414
Ba6 0.00004 -0.00147 0.00125
Ba7 0.00585 -0.00742 -0.00676
Ba8 0.00103 -0.00213 -0.00899
Ba9 0.00350 -0.00460 -0.00840
Ba10 -0.00395 0.00230 0.00021
Ba11 -0.00438 -0.00019 0.00546
Ba12 0.00426 0.00766 0.01031
Pb1 0.00470 -0.00747 0.01004
Pb2 -0.00480 0.00650 0.01244

O30 moved by 0.01500 0.00000 0.00000; energy -144137.154763
O1 0.00014 0.00213 0.00027
O2 -0.00148 0.00301 0.00197
O3 -0.00458 -0.00191 0.00053
O4 -0.00234 -0.00068 -0.00088
O5 0.00047 0.00009 -0.00038
O6 -0.00152 0.00158 -0.00055
O7 -0.00078 -0.00126 -0.00120
O8 0.00122 -0.00113 -0.00043
O9 0.00610 -0.00047 0.00009
O10 0.00136 0.00034 -0.00040
O11 0.00064 -0.00470 0.00036
O12 0.00313 -0.00368 0.00179
O13 -0.00129 -0.00073 -0.00210
O14 -0.00410 0.00132 0.00220
O15 -0.00242 -0.00021 0.00116
O16 -0.00068 -0.00086 0.00021
O17 0.00106 0.00130 0.00152
O18 -0.00044 0.00323 -0.00138
O19 0.00281 0.00144 0.00053
O20 0.00455 0.00014 0.00097
O21 0.00388 0.00017 -0.00017
O22 0.00679 -0.00491 0.01157
O23 0.00170 0.00040 0.00057
O24 0.00254 -0.00181 0.00048
O25 -0.00034 -0.00492 0.00487
O26 -0.00536 -0.00040 -0.00480
O27 -0.00211 0.01980 -0.00673
O28 0.02104 0.00704 0.00809
O29 0.01495 -0.03387 -0.01274
O30 -0.11967 0.10240 -0.05614
O31 0.00022 -0.00187 0.00153
O32 0.00235 -0.00404 -0.00317
O33 0.00186 -0.00050 -0.00002
O34 0.00104 0.00055 -0.00041
O35 0.00157 0.00235 -0.00077
O36 0.00588 -0.00111 0.00160
Si1 0.00706 0.00492 -0.00644
Si2 -0.00322 0.00287 -0.00037
Si3 -0.00998 -0.00481 -0.00516
Ti1 -0.00323 0.00402 -0.00282
Ti2 0.00172 -0.00012 0.00161
Ge1 0.00317 -0.00206 0.00002
Ge2 -0.00566 -0.00060 -0.00192
Ge3 0.07716 -0.08968 0.05395
Zr1 -0.00677 0.01138 0.01099
Zr2 -0.00358 -0.00851 -0.00002
Ba1 -0.00337 0.00194 -0.00037
Ba2 -0.00041 -0.00005 -0.00039
Ba3 0.00736 0.00229 0.00210
Ba4 0.00140 0.00086 -0.00062
Ba5 -0.00155 0.00112 0.00116
Ba6 -0.00115 -0.00017 -0.00076
Ba7 0.00673 -0.00287 -0.00365
Ba8 -0.00088 -0.00346 0.00594
Ba9 -0.00680 0.00244 -0.00093
Ba10 0.00113 0.00421 -0.00112
Ba11 0.00219 -0.00106 0.00126
Ba12 0.00136 -0.00085 -0.00191
Pb1 0.00354 -0.00127 0.00002
Pb2 -0.00439 0.00122 0.00136

O30 moved by -0.01500 0.00000 0.00000; energy -144137.154774
O1 0.00029 -0.00332 0.00028
O2 -0.00015 -0.00155 0.00000
O3 0.00298 0.00226 -0.00104
O4 0.00308 0.00087 0.00090
O5 0.00007 -0.00100 0.00035
O6 0.00055 -0.00051 0.00030
O7 0.00068 0.00161 0.00098
O8 -0.00107 0.00121 -0.00009
O9 -0.00563 -0.00051 -0.00038
O10 -0.00211 0.00009 -0.00018
O11 -0.00022 0.00440 -0.00016
O12 -0.00245 0.00350 -0.00053
O13 0.00185 -0.00148 0.00313
O14 0.00251 0.00063 -0.00116
O15 0.00109 0.00045 -0.00234
O16 0.00156 -0.00002 0.00068
O17 0.00099 -0.00325 -0.00192
O18 -0.00023 -0.00147 0.00073
O19 -0.00329 -0.00106 -0.00129
O20 -0.00453 0.00007 -0.00091
O21 -0.00362 -0.00069 0.00088
O22 -0.00755 0.00551 -0.01116
O23 -0.00189 0.00040 -0.00022
O24 -0.00184 0.00005 0.00108
O25 0.00118 0.00434 -0.00520
O26 0.00404 0.00178 0.00633
O27 0.00083 -0.02037 0.00681
O28 -0.02042 -0.00804 -0.00817
O29 -0.01339 0.03286 0.01155
O30 0.11824 -0.10371 0.05686
O31 -0.00015 0.00255 -0.00188
O32 -0.00124 0.00133 0.00111
O33 -0.00186 -0.00063 -0.00091
O34 -0.00117 0.00007 0.00135
O35 -0.00233 0.00041 0.00261
O36 -0.00492 0.00039 -0.00185
Si1 -0.00375 -0.00620 0.00660
Si2 0.00260 -0.00354 0.00014
Si3 0.00603 0.00690 0.00537
Ti1 0.00115 -0.00124 0.00041
Ti2 0.00157 -0.00117 -0.00193
Ge1 -0.00345 0.00181 -0.00020
Ge2 0.00539 0.00040 0.00110
Ge3 -0.07558 0.09272 -0.05512
Zr1 0.00272 -0.00604 -0.00956
Zr2 0.00861 0.00408 -0.00235
Ba1 0.00316 -0.00087 0.00128
Ba2 0.00132 -0.00090 -0.00018
Ba3 -0.00599 -0.00301 -0.00178
Ba4 -0.00220 -0.00069 0.00072
Ba5 0.00184 -0.00074 -0.00089
Ba6 0.00114 -0.00094 0.00103
Ba7 -0.00536 0.00250 0.00374
Ba8 -0.00052 0.00402 -0.00636
Ba9 0.00555 -0.00186 0.00165
Ba10 0.00040 -0.00494 0.00019
Ba11 -0.00246 0.00066 -0.00136
Ba12 -0.00091 0.00136 0.00196
Pb1 -0.00436 0.00134 -0.00010
Pb2 0.00324 -0.00081 -0.00090

O30 moved by 0.00477 0.01422 0.00000; energy -144137.153698
O1 0.00271 0.00299 -0.00161
O2 0.00086 0.00764 0.00209
O3 -0.00413 0.00841 -0.01169
O4 0.00187 0.00400 0.00095
O5 0.00061 -0.00018 -0.00168
O6 0.00031 0.00208 0.00027
O7 -0.00192 -0.00038 0.00261
O8 -0.00059 0.00116 -0.00057
O9 0.00198 0.00117 -0.00001
O10 0.00221 0.00442 -0.00032
O11 -0.00348 0.00257 0.00016
O12 -0.00223 0.00353 -0.00037
O13 0.00018 -0.00315 0.00385
O14 -0.00120 -0.00214 -0.00166
O15 -0.00026 0.00053 0.00402
O16 0.00060 0.00031 -0.00065
O17 0.00318 0.00107 0.00290
O18 0.00168 0.01014 -0.00136
O19 0.00320 -0.00041 0.00111
O20 0.00133 -0.00176 -0.00018
O21 -0.00153 -0.00085 0.00138
O22 -0.00393 -0.00345 -0.00159
O23 0.00147 -0.00015 0.00192
O24 0.00071 -0.00041 -0.00046
O25 -0.00283 -0.00157 -0.00384
O26 -0.00355 -0.00395 0.00532
O27 0.02241 0.04393 -0.01938
O28 0.01500 -0.00063 0.00449
O29 -0.02612 0.02130 0.01151
O30 0.06319 -0.29859 0.10800
O31 -0.00213 0.00130 -0.00269
O32 -0.00112 0.00127 0.00171
O33 0.00013 -0.00008 -0.00120
O34 -0.00111 -0.00048 0.00069
O35 0.00209 -0.00023 -0.00227
O36 0.00280 -0.00213 0.00262
Si1 0.00889 0.00220 0.00818
Si2 0.00162 -0.00481 -0.00005
Si3 -0.00726 -0.00198 -0.00330
Ti1 -0.00038 -0.00046 0.00168
Ti2 0.00190 -0.00096 -0.00402
Ge1 -0.00221 -0.00625 0.00090
Ge2 -0.00136 0.00326 -0.00145
Ge3 -0.06615 0.20300 -0.10472
Zr1 0.00338 -0.00515 -0.01019
Zr2 -0.01678 -0.01682 0.00092
Ba1 -0.00030 -0.00027 0.00112
Ba2 0.00148 -0.00399 0.00025
Ba3 0.00726 0.01934 0.00753
Ba4 0.00044 -0.00654 0.00093
Ba5 0.00030 -0.00003 -0.00081
Ba6 0.00028 -0.00112 -0.00026
Ba7 -0.00095 0.00571 -0.00708
Ba8 -0.00375 0.00536 0.00427
Ba9 0.00102 0.00338 0.00156
Ba10 0.00223 0.00593 -0.00096
Ba11 -0.00049 0.00057 0.00501
Ba12 -0.00009 0.00158 -0.00192
Pb1 -0.00111 -0.00043 -0.00240
Pb2 -0.00037 0.00122 0.00075

O30 moved by -0.00477 -0.01422 0.00000; energy -144137.153713
O1 -0.00234 -0.00414 0.00221
O2 -0.00250 -0.00619 -0.00005
O3 0.00262 -0.00818 0.01141
O4 -0.00117 -0.00383 -0.00091
O5 -0.00008 -0.00071 0.00165
O6 -0.00128 -0.00100 -0.00050
O7 0.00188 0.00080 -0.00285
O8 0.00076 -0.00108 0.00004
O9 -0.00157 -0.00205 -0.00028
O10 -0.00285 -0.00399 -0.00025
O11 0.00399 -0.00281 0.00004
O12 0.00293 -0.00373 0.00164
O13 0.00036 0.00093 -0.00284
O14 -0.00039 0.00410 0.00267
O15 -0.00107 -0.00027 -0.00520
O16 0.00023 -0.00121 0.00152
O17 -0.00122 -0.00295 -0.00329
O18 -0.00237 -0.00843 0.00058
O19 -0.00363 0.00070 -0.00182
O20 -0.00133 0.00195 0.00020
O21 0.00179 0.00031 -0.00067
O22 0.00306 0.00420 0.00177
O23 -0.00163 0.00094 -0.00157
O24 0.00001 -0.00135 0.00200
O25 0.00367 0.00082 0.00368
O26 0.00226 0.00539 -0.00372
O27 -0.02294 -0.04329 0.01884
O28 -0.01396 -0.00010 -0.00442
O29 0.02726 -0.02273 -0.01274
O30 -0.05669 0.29167 -0.10041
O31 0.00223 -0.00062 0.00234
O32 0.00224 -0.00399 -0.00375
O33 -0.00011 -0.00106 0.00028
O34 0.00100 0.00110 0.00027
O35 -0.00279 0.00288 0.00407
O36 -0.00187 0.00139 -0.00280
Si1 -0.00568 -0.00356 -0.00802
Si2 -0.00232 0.00411 -0.00020
Si3 0.00339 0.00399 0.00342
Ti1 -0.00170 0.00329 -0.00411
Ti2 0.00134 -0.00038 0.00368
Ge1 0.00199 0.00598 -0.00115
Ge2 0.00107 -0.00339 0.00066
Ge3 0.06018 -0.19353 0.09742
Zr1 -0.00742 0.01052 0.01164
Zr2 0.02148 0.01244 -0.00331
Ba1 0.00009 0.00131 -0.00018
Ba2 -0.00061 0.00307 -0.00085
Ba3 -0.00635 -0.02210 -0.00807
Ba4 -0.00115 0.00667 -0.00083
Ba5 -0.00001 0.00038 0.00106
Ba6 -0.00034 0.00003 0.00057
Ba7 0.00242 -0.00576 0.00738
Ba8 0.00255 -0.00487 -0.00474
Ba9 -0.00230 -0.00272 -0.00084
Ba10 -0.00149 -0.00662 0.00035
Ba11 0.00024 -0.00093 -0.00507
Ba12 0.00056 -0.00110 0.00194
Pb1 0.00037 0.00048 0.00241
Pb2 -0.00081 -0.00076 -0.00032

O30 moved by 0.00237 0.00695 0.01308; energy -144137.154998
O1 0.00137 -0.00065 -0.00198
O2 0.00041 0.00389 -0.00083
O3 -0.00190 -0.00513 -0.00251
O4 0.00107 0.00351 0.00076
O5 0.00017 -0.00124 0.00113
O6 0.00033 0.00136 0.00271
O7 -0.00315 0.00336 -0.00021
O8 -0.00018 0.00050 -0.00061
O9 0.00097 0.00105 -0.00060
O10 -0.00038 0.00196 -0.00080
O11 -0.00187 0.00138 -0.00168
O12 -0.00193 0.00294 -0.00096
O13 -0.00039 -0.00107 0.00453
O14 -0.00119 -0.00108 0.00628
O15 0.00230 0.00338 0.00566
O16 -0.00032 -0.00122 0.00134
O17 0.00238 0.00055 0.00206
O18 0.00063 0.00496 0.00120
O19 0.00198 0.00097 -0.00211
O20 -0.00010 -0.00044 -0.00146
O21 -0.00129 -0.00031 0.00095
O22 0.00730 -0.00564 0.00446
O23 0.00215 0.00094 0.00341
O24 0.00062 -0.00184 0.00232
O25 0.00291 -0.00685 0.00083
O26 -0.00839 0.00683 0.03153
O27 0.00253 0.00537 -0.01125
O28 0.01225 0.00063 -0.00013
O29 -0.02012 0.02203 0.00010
O30 -0.02085 -0.03003 -0.08157
O31 0.00041 -0.00182 0.00159
O32 -0.00068 0.00072 0.00179
O33 0.00093 -0.00055 0.00011
O34 -0.00336 -0.00137 0.00213
O35 -0.00012 0.00043 0.00006
O36 0.00168 -0.00128 0.00161
Si1 0.00120 0.00798 -0.00407
Si2 0.00156 -0.00303 0.00159
Si3 -0.00516 -0.00139 -0.00239
Ti1 -0.00213 0.00414 -0.00427
Ti2 0.00665 -0.01097 -0.00976
Ge1 -0.00190 -0.00247 0.00067
Ge2 -0.00152 0.00073 -0.00068
Ge3 0.01834 -0.01411 0.04731
Zr1 0.00319 -0.00519 -0.00715
Zr2 -0.00073 -0.00722 0.00194
Ba1 -0.00077 0.00113 0.00136
Ba2 0.00067 -0.00115 -0.00013
Ba3 0.00597 0.01672 0.01324
Ba4 -0.00081 -0.00220 0.00178
Ba5 0.00119 -0.00055 -0.00168
Ba6 -0.00050 -0.00167 -0.00232
Ba7 -0.00324 -0.00015 -0.00390
Ba8 0.00394 0.00539 0.00259
Ba9 -0.00048 0.00213 0.00329
Ba10 0.00011 0.00227 0.00683
Ba11 0.00104 0.00332 -0.00172
Ba12 -0.00238 0.00009 -0.00413
Pb1 -0.00047 -0.00207 -0.00653
Pb2 0.00001 0.00203 -0.00173

O30 moved by -0.00237 -0.00695 -0.01308; energy -144137.155001
O1 -0.00099 -0.00052 0.00254
O2 -0.00204 -0.00247 0.00279
O3 0.00034 0.00546 0.00206
O4 -0.00039 -0.00331 -0.00075
O5 0.00036 0.00036 -0.00116
O6 -0.00129 -0.00023 -0.00296
O7 0.00314 -0.00303 0.00006
O8 0.00034 -0.00042 0.00010
O9 -0.00055 -0.00195 0.00031
O10 -0.00034 -0.00156 0.00023
O11 0.00234 -0.00162 0.00188
O12 0.00262 -0.00313 0.00221
O13 0.00090 -0.00112 -0.00352
O14 -0.00040 0.00298 -0.00516
O15 -0.00367 -0.00316 -0.00679
O16 0.00117 0.00032 -0.00045
O17 -0.00039 -0.00246 -0.00241
O18 -0.00132 -0.00326 -0.00186
O19 -0.00242 -0.00063 0.00131
O20 0.00011 0.00064 0.00148
O21 0.00157 -0.00022 -0.00026
O22 -0.00806 0.00625 -0.00420
O23 -0.00225 -0.00017 -0.00306
O24 0.00010 0.00007 -0.00076
O25 -0.00208 0.00620 -0.00105
O26 0.00729 -0.00547 -0.03074
O27 -0.00377 -0.00618 0.01130
O28 -0.01123 -0.00144 0.00025
O29 0.02156 -0.02355 -0.00169
O30 0.01975 0.03319 0.07954
O31 -0.00031 0.00248 -0.00193
O32 0.00180 -0.00344 -0.00385
O33 -0.00093 -0.00059 -0.00103
O34 0.00330 0.00202 -0.00117
O35 -0.00064 0.00229 0.00181
O36 -0.00074 0.00053 -0.00178
Si1 0.00202 -0.00924 0.00425
Si2 -0.00222 0.00234 -0.00185
Si3 0.00127 0.00342 0.00254
Ti1 0.00005 -0.00132 0.00185
Ti2 -0.00353 0.00977 0.00944
Ge1 0.00166 0.00217 -0.00084
Ge2 0.00120 -0.00087 -0.00008
Ge3 -0.01699 0.01388 -0.04539
Zr1 -0.00722 0.01056 0.00867
Zr2 0.00577 0.00292 -0.00428
Ba1 0.00056 -0.00008 -0.00041
Ba2 0.00020 0.00021 -0.00043
Ba3 -0.00492 -0.01872 -0.01321
Ba4 0.00004 0.00237 -0.00168
Ba5 -0.00092 0.00092 0.00192
Ba6 0.00046 0.00060 0.00259
Ba7 0.00478 0.00028 0.00440
Ba8 -0.00509 -0.00484 -0.00306
Ba9 -0.00080 -0.00149 -0.00257
Ba10 0.00068 -0.00292 -0.00743
Ba11 -0.00131 -0.00374 0.00160
Ba12 0.00289 0.00038 0.00416
Pb1 -0.00026 0.00214 0.00640
Pb2 -0.00119 -0.00159 0.00213

O31 moved by 0.01500 0.00000 0.00000; energy -144137.154489
O1 0.00549 0.00015 0.00025
O2 -0.00053 0.00251 0.00262
O3 0.02829 -0.00674 0.04096
O4 0.00388 0.00018 -0.00062
O5 0.00631 -0.00195 -0.00116
O6 0.00159 0.00305 0.00007
O7 -0.00121 0.00285 0.00010
O8 0.00045 0.00099 0.00054
O9 0.00128 -0.00048 -0.00245
O10 -0.00153 0.00072 0.00097
O11 -0.00277 0.00049 0.00017
O12 -0.00036 -0.00044 -0.00049
O13 0.00351 -0.00608 0.00191
O14 0.01667 -0.03266 -0.00084
O15 -0.00283 -0.00231 -0.00135
O16 0.00595 0.00015 -0.00006
O17 0.00266 -0.00190 -0.00038
O18 -0.00196 0.00167 -0.00268
O19 -0.00130 0.00108 0.00021
O20 0.00016 0.00195 -0.00028
O21 -0.00108 -0.00055 0.00016
O22 -0.01275 0.00481 -0.00464
O23 -0.00112 0.00123 -0.00054
O24 0.00276 0.00093 0.00061
O25 0.00462 -0.00094 -0.00022
O26 -0.00110 0.00364 0.00121
O27 -0.00128 -0.00073 -0.00070
O28 0.00236 -0.00094 0.00116
O29 0.00286 -0.00299 -0.00248
O30 0.00004 -0.00198 0.00143
O31 -0.15600 0.11839 -0.12977
O32 0.00837 -0.01585 -0.00538
O33 0.01489 0.00275 0.00732
O34 -0.00907 -0.00077 -0.00183
O35 -0.00675 0.00552 0.00676
O36 0.00209 -0.00220 0.00198
Si1 0.09330 -0.05515 0.06056
Si2 0.00145 -0.00138 -0.00061
Si3 -0.00512 0.00163 -0.00039
Ti1 -0.01538 -0.00320 0.00032
Ti2 0.00744 -0.00214 0.00018
Ge1 -0.00650 -0.00296 -0.00080
Ge2 0.00168 -0.00109 -0.00005
Ge3 -0.00173 0.00211 0.00045
Zr1 -0.00690 0.01174 0.00615
Zr2 0.00702 -0.00683 -0.00370
Ba1 -0.00314 -0.00156 0.00744
Ba2 0.00877 -0.00737 -0.00023
Ba3 -0.00005 -0.00064 -0.00562
Ba4 -0.00208 0.00072 0.00075
Ba5 -0.00015 0.00115 -0.00009
Ba6 0.00643 -0.00382 0.00082
Ba7 0.00187 0.00225 -0.00142
Ba8 -0.00763 0.00266 -0.00159
Ba9 -0.00136 0.00092 -0.00259
Ba10 0.00265 -0.00014 -0.00123
Ba11 -0.00290 -0.00429 0.00630
Ba12 -0.00416 0.00201 -0.00090
Pb1 -0.00547 0.00773 0.00821
Pb2 0.01935 -0.01592 0.01546

O31 moved by -0.01500 0.00000 0.00000; energy -144137.154477
O1 -0.00505 -0.00133 0.00030
O2 -0.00108 -0.00103 -0.00062
O3 -0.03017 0.00718 -0.04228
O4 -0.00312 0.00000 0.00063
O5 -0.00576 0.00105 0.00109
O6 -0.00253 -0.00199 -0.00035
O7 0.00117 -0.00252 -0.00027
O8 -0.00032 -0.00088 -0.00105
O9 -0.00085 -0.00042 0.00212
O10 0.00082 -0.00026 -0.00153
O11 0.00319 -0.00069 0.00007
O12 0.00101 0.00028 0.00172
O13 -0.00295 0.00385 -0.00087
O14 -0.01827 0.03498 0.00182
O15 0.00150 0.00253 0.00016
O16 -0.00504 -0.00098 0.00094
O17 -0.00064 -0.00002 0.00001
O18 0.00130 0.00009 0.00199
O19 0.00083 -0.00076 -0.00093
O20 -0.00020 -0.00173 0.00031
O21 0.00129 0.00001 0.00055
O22 0.01184 -0.00476 0.00542
O23 0.00093 -0.00046 0.00087
O24 -0.00208 -0.00263 0.00091
O25 -0.00381 0.00026 -0.00001
O26 -0.00012 -0.00236 0.00013
O27 0.00028 0.00030 0.00075
O28 -0.00130 0.00008 -0.00110
O29 -0.00130 0.00150 0.00113
O30 -0.00033 0.00275 -0.00184
O31 0.15804 -0.12129 0.13315
O32 -0.00707 0.01282 0.00316
O33 -0.01451 -0.00376 -0.00802
O34 0.00886 0.00136 0.00273
O35 0.00590 -0.00272 -0.00478
O36 -0.00121 0.00153 -0.00225
Si1 -0.09182 0.05834 -0.06474
Si2 -0.00205 0.00062 0.00035
Si3 0.00122 0.00042 0.00055
Ti1 0.01321 0.00587 -0.00268
Ti2 -0.00427 0.00097 -0.00048
Ge1 0.00619 0.00269 0.00063
Ge2 -0.00185 0.00097 -0.00073
Ge3 0.00225 -0.00110 -0.00021
Zr1 0.00286 -0.00635 -0.00468
Zr2 -0.00218 0.00239 0.00126
Ba1 0.00334 0.00253 -0.00662
Ba2 -0.00790 0.00629 -0.00039
Ba3 0.00130 -0.00007 0.00589
Ba4 0.00130 -0.00060 -0.00066
Ba5 0.00046 -0.00079 0.00033
Ba6 -0.00636 0.00280 -0.00041
Ba7 -0.00064 -0.00259 0.00140
Ba8 0.00653 -0.00206 0.00101
Ba9 0.00014 -0.00028 0.00327
Ba10 -0.00193 -0.00046 0.00050
Ba11 0.00214 0.00387 -0.00612
Ba12 0.00462 -0.00146 0.00093
Pb1 0.00462 -0.00765 -0.00826
Pb2 -0.02044 0.01566 -0.01427

O31 moved by 0.00477 0.01422 0.00000; energy -144137.154465
O1 0.00112 -0.00188 0.00027
O2 0.00139 0.00046 0.00193
O3 0.00221 -0.01346 0.00757
O4 -0.00089 0.00060 0.00090
O5 0.00138 -0.00186 0.00032
O6 0.00229 0.00090 0.00018
O7 0.00054 0.00804 -0.00162
O8 0.00112 -0.00013 0.00125
O9 0.00076 -0.00020 -0.00162
O10 -0.00069 -0.00054 0.00262
O11 -0.00047 -0.00280 0.00054
O12 -0.00050 -0.00057 0.00263
O13 -0.00263 0.00332 -0.00072
O14 -0.02804 0.02390 0.00172
O15 0.00179 0.00477 0.00079
O16 -0.00139 -0.00192 0.00148
O17 0.00064 -0.00035 -0.00028
O18 -0.00105 -0.00062 0.00338
O19 0.00121 0.00370 -0.00150
O20 0.00204 0.00201 -0.00063
O21 0.00089 0.00294 0.00069
O22 0.00015 0.03346 -0.04261
O23 0.00222 0.00550 0.00025
O24 0.00380 -0.00179 0.00206
O25 0.00086 -0.00022 -0.00092
O26 0.00055 0.00139 -0.00099
O27 0.00011 0.00025 -0.00111
O28 0.00006 -0.00025 -0.00102
O29 -0.00090 0.00117 0.00061
O30 -0.00220 0.00128 -0.00253
O31 0.06474 -0.19036 0.12393
O32 -0.00890 0.00803 0.00269
O33 -0.00350 -0.00778 0.00101
O34 0.00843 0.01675 -0.00749
O35 0.00139 -0.00375 -0.00544
O36 -0.00092 0.00236 -0.00331
Si1 -0.02419 0.09718 -0.05727
Si2 -0.00008 0.00065 -0.00255
Si3 -0.00170 -0.00027 0.00159
Ti1 -0.00069 0.00585 -0.00307
Ti2 -0.00877 -0.01110 0.00255
Ge1 -0.00179 0.00183 -0.00141
Ge2 -0.00478 -0.00659 0.00013
Ge3 0.00099 -0.00163 0.00169
Zr1 0.00289 -0.00495 -0.00402
Zr2 0.00039 0.00132 -0.00096
Ba1 -0.00414 0.00758 0.00187
Ba2 0.00019 0.00235 -0.00431
Ba3 0.00088 0.00021 0.00013
Ba4 -0.00034 0.00050 -0.00060
Ba5 0.00050 -0.00393 0.00068
Ba6 -0.00327 -0.00113 -0.00495
Ba7 0.00191 -0.00815 0.00129
Ba8 0.00113 0.00066 0.00117
Ba9 -0.00014 -0.00003 0.00125
Ba10 -0.00111 -0.00066 0.00739
Ba11 -0.00080 0.00659 -0.00051
Ba12 0.00156 -0.00042 0.00082
Pb1 0.00453 -0.00702 -0.00775
Pb2 -0.01082 0.02879 -0.01825

O31 moved by -0.00477 -0.01422 0.00000; energy -144137.154459
O1 -0.00068 0.00074 0.00029
O2 -0.00305 0.00106 0.00007
O3 -0.00317 0.01374 -0.00750
O4 0.00165 -0.00039 -0.00089
O5 -0.00082 0.00096 -0.00040
O6 -0.00328 0.00023 -0.00046
O7 -0.00061 -0.00768 0.00148
O8 -0.00094 0.00022 -0.00175
O9 -0.00033 -0.00071 0.00135
O10 -0.00002 0.00100 -0.00320
O11 0.00089 0.00261 -0.00029
O12 0.00118 0.00042 -0.00139
O13 0.00319 -0.00557 0.00176
O14 0.02620 -0.02200 -0.00075
O15 -0.00319 -0.00458 -0.00197
O16 0.00228 0.00105 -0.00061
O17 0.00138 -0.00157 -0.00008
O18 0.00035 0.00240 -0.00408
O19 -0.00168 -0.00340 0.00074
O20 -0.00203 -0.00184 0.00066
O21 -0.00063 -0.00349 0.00001
O22 -0.00101 -0.03245 0.04204
O23 -0.00239 -0.00472 0.00006
O24 -0.00308 0.00002 -0.00054
O25 -0.00004 -0.00044 0.00064
O26 -0.00183 -0.00002 0.00236
O27 -0.00115 -0.00069 0.00113
O28 0.00101 -0.00061 0.00109
O29 0.00245 -0.00266 -0.00197
O30 0.00187 -0.00053 0.00212
O31 -0.06253 0.18961 -0.12174
O32 0.01025 -0.01094 -0.00491
O33 0.00360 0.00676 -0.00195
O34 -0.00878 -0.01662 0.00861
O35 -0.00223 0.00660 0.00747
O36 0.00182 -0.00305 0.00305
Si1 0.02421 -0.09622 0.05400
Si2 -0.00056 -0.00142 0.00228
Si3 -0.00221 0.00234 -0.00145
Ti1 -0.00144 -0.00306 0.00070
Ti2 0.01216 0.00995 -0.00289
Ge1 0.00149 -0.00222 0.00125
Ge2 0.00451 0.00650 -0.00090
Ge3 -0.00045 0.00263 -0.00142
Zr1 -0.00697 0.01034 0.00549
Zr2 0.00454 -0.00580 -0.00144
Ba1 0.00406 -0.00655 -0.00098
Ba2 0.00055 -0.00408 0.00340
Ba3 0.00040 -0.00092 0.00005
Ba4 -0.00045 -0.00039 0.00069
Ba5 -0.00025 0.00433 -0.00045
Ba6 0.00344 0.00052 0.00558
Ba7 -0.00061 0.00775 -0.00131
Ba8 -0.00228 0.00000 -0.00177
Ba9 -0.00112 0.00068 -0.00054
Ba10 0.00182 0.00008 -0.00808
Ba11 0.00038 -0.00708 0.00059
Ba12 -0.00109 0.00092 -0.00079
Pb1 -0.00534 0.00714 0.00771
Pb2 0.01054 -0.02886 0.01979

O31 moved by 0.00237 0.00695 0.01308; energy -144137.154787
O1 0.00204 0.00077 0.00061
O2 0.00015 0.00378 0.00527
O3 0.03599 -0.01249 0.02667
O4 0.00134 0.00082 -0.00033
O5 0.00147 -0.00178 -0.00307
O6 0.00170 0.00158 -0.00279
O7 0.00004 0.00517 0.00180
O8 0.00081 0.00147 0.00282
O9 -0.00029 -0.00092 0.00156
O10 0.00114 0.00259 0.00403
O11 -0.00159 0.00135 0.00591
O12 -0.00104 0.00144 0.00192
O13 -0.00030 -0.00017 -0.00055
O14 -0.00953 0.00637 -0.01107
O15 -0.00160 0.00077 -0.00118
O16 0.00137 0.00080 0.00076
O17 0.00107 -0.00057 0.00088
O18 -0.00228 0.00292 0.00142
O19 0.00059 0.00048 0.00372
O20 -0.00062 -0.00116 0.00040
O21 -0.00084 0.00119 0.00002
O22 -0.00399 -0.02180 0.00324
O23 0.00018 0.00169 -0.00265
O24 0.00214 0.00013 -0.00155
O25 0.00118 -0.00127 0.00174
O26 -0.00139 0.00028 0.00154
O27 -0.00216 -0.00075 0.00175
O28 0.00133 -0.00114 0.00118
O29 0.00102 -0.00101 -0.00012
O30 0.00034 -0.00199 0.00165
O31 -0.08341 0.05859 -0.14960
O32 -0.00116 -0.00079 -0.00719
O33 0.01066 -0.00025 0.00245
O34 -0.00328 -0.00117 -0.00462
O35 -0.00245 0.00074 0.01830
O36 0.00173 -0.00253 0.00213
Si1 0.04056 -0.01687 0.08574
Si2 0.00061 -0.00492 -0.00560
Si3 -0.00229 0.00198 -0.00203
Ti1 -0.00799 -0.00158 0.00069
Ti2 0.00373 -0.00253 0.00211
Ge1 -0.00395 -0.00359 0.00079
Ge2 0.00047 0.00054 0.00107
Ge3 0.00013 0.00274 -0.00231
Zr1 -0.00068 0.00115 0.00213
Zr2 0.00565 -0.01000 -0.01456
Ba1 0.00592 0.00184 0.00241
Ba2 0.00119 -0.00743 0.00249
Ba3 -0.00061 -0.00060 -0.00700
Ba4 -0.00030 -0.00082 -0.00172
Ba5 -0.00075 -0.00052 0.00043
Ba6 -0.00078 -0.00354 0.00316
Ba7 -0.00040 0.00087 0.00117
Ba8 -0.00322 0.00329 0.00114
Ba9 -0.00187 0.00082 -0.00333
Ba10 0.00163 0.00265 -0.00524
Ba11 0.00272 0.00255 0.00580
Ba12 -0.00056 0.00165 0.00082
Pb1 0.00112 -0.00252 0.00020
Pb2 0.00929 -0.00834 0.02458

O31 moved by -0.00237 -0.00695 -0.01308; energy -144137.154788
O1 -0.00165 -0.00193 -0.00005
O2 -0.00182 -0.00228 -0.00326
O3 -0.03817 0.01309 -0.02737
O4 -0.00061 -0.00063 0.00036
O5 -0.00091 0.00087 0.00300
O6 -0.00268 -0.00048 0.00255
O7 -0.00010 -0.00473 -0.00198
O8 -0.00063 -0.00138 -0.00333
O9 0.00072 0.00002 -0.00184
O10 -0.00185 -0.00214 -0.00460
O11 0.00204 -0.00156 -0.00575
O12 0.00175 -0.00162 -0.00065
O13 0.00089 -0.00209 0.00160
O14 0.00826 -0.00487 0.01201
O15 0.00022 -0.00057 -0.00002
O16 -0.00045 -0.00166 0.00010
O17 0.00094 -0.00134 -0.00125
O18 0.00156 -0.00113 -0.00215
O19 -0.00106 -0.00020 -0.00445
O20 0.00061 0.00134 -0.00037
O21 0.00112 -0.00174 0.00069
O22 0.00313 0.02233 -0.00259
O23 -0.00035 -0.00090 0.00297
O24 -0.00142 -0.00188 0.00307
O25 -0.00034 0.00060 -0.00201
O26 0.00014 0.00107 -0.00020
O27 0.00111 0.00030 -0.00172
O28 -0.00026 0.00027 -0.00111
O29 0.00052 -0.00047 -0.00121
O30 -0.00065 0.00277 -0.00206
O31 0.08440 -0.05926 0.14955
O32 0.00235 -0.00202 0.00505
O33 -0.01039 -0.00081 -0.00330
O34 0.00310 0.00179 0.00555
O35 0.00162 0.00194 -0.01604
O36 -0.00082 0.00184 -0.00237
Si1 -0.03828 0.01780 -0.08624
Si2 -0.00127 0.00420 0.00535
Si3 -0.00161 0.00008 0.00219
Ti1 0.00580 0.00432 -0.00305
Ti2 -0.00049 0.00128 -0.00240
Ge1 0.00370 0.00329 -0.00099
Ge2 -0.00072 -0.00062 -0.00186
Ge3 0.00041 -0.00173 0.00258
Zr1 -0.00340 0.00421 -0.00075
Zr2 -0.00069 0.00551 0.01212
Ba1 -0.00604 -0.00083 -0.00152
Ba2 -0.00048 0.00586 -0.00348
Ba3 0.00190 -0.00013 0.00728
Ba4 -0.00048 0.00094 0.00181
Ba5 0.00100 0.00086 -0.00018
Ba6 0.00103 0.00293 -0.00248
Ba7 0.00170 -0.00122 -0.00122
Ba8 0.00209 -0.00268 -0.00176
Ba9 0.00062 -0.00016 0.00402
Ba10 -0.00092 -0.00325 0.00456
Ba11 -0.00309 -0.00301 -0.00576
Ba12 0.00104 -0.00113 -0.00078
Pb1 -0.00195 0.00267 -0.00011
Pb2 -0.01020 0.00826 -0.02416

O32 moved by 0.01500 0.00000 0.00000; energy -144137.154890
O1 0.00217 0.00132 -0.00077
O2 0.00576 0.00088 0.00052
O3 0.00206 -0.00200 0.00147
O4 0.02503 -0.00036 -0.01276
O5 0.00091 0.00409 0.00163
O6 0.00647 0.00034 0.00113
O7 0.00099 0.00195 -0.00144
O8 -0.00083 0.00099 -0.00150
O9 -0.00057 0.00079 -0.00147
O10 -0.00089 0.00057 0.00021
O11 -0.00153 0.00038 0.00080
O12 -0.00656 0.00327 -0.00354
O13 0.00495 -0.01612 0.00652
O14 0.00267 -0.00351 -0.00015
O15 0.00599 0.00135 0.00071
O16 -0.00053 -0.00157 0.00052
O17 -0.00005 -0.00105 0.00131
O18 0.00037 0.00052 -0.00067
O19 0.00044 0.00068 0.00012
O20 -0.00012 0.00233 0.00007
O21 -0.00646 0.00551 0.00623
O22 -0.00086 -0.00197 0.00195
O23 0.00070 0.00224 0.00141
O24 -0.00083 0.00062 0.00092
O25 0.00063 0.00111 -0.00108
O26 0.00799 -0.00204 -0.00113
O27 0.00228 0.00015 -0.00110
O28 -0.00115 -0.00044 -0.00034
O29 0.00791 -0.00921 -0.01347
O30 0.00162 -0.00196 -0.00070
O31 0.00772 -0.01224 0.00314
O32 -0.10322 0.05315 0.07079
O33 -0.00927 -0.00184 0.00138
O34 0.02685 0.01001 -0.00932
O35 -0.00084 0.00067 0.00035
O36 -0.00586 0.00352 -0.00324
Si1 -0.00338 0.00681 -0.00613
Si2 0.00292 -0.00247 0.00161
Si3 0.00192 -0.00217 0.00115
Ti1 0.00439 -0.00110 -0.00302
Ti2 -0.01574 -0.00723 0.00213
Ge1 -0.01371 -0.00623 0.00092
Ge2 0.00026 -0.00180 -0.00141
Ge3 -0.00406 0.00350 0.00442
Zr1 0.02523 -0.00922 -0.00960
Zr2 -0.00076 -0.00145 -0.00049
Ba1 0.00514 -0.00232 0.00045
Ba2 -0.00495 -0.00019 -0.00752
Ba3 -0.00099 0.00035 -0.00031
Ba4 -0.00049 -0.00100 0.00287
Ba5 0.00449 -0.00588 0.00161
Ba6 0.00030 0.00062 0.00074
Ba7 -0.00361 0.00254 -0.00021
Ba8 -0.00059 0.00158 -0.00015
Ba9 0.00210 0.00042 0.00157
Ba10 0.00009 -0.00029 0.00157
Ba11 -0.00474 0.00163 0.00117
Ba12 -0.00113 -0.00155 -0.00408
Pb1 -0.00499 0.00455 -0.00330
Pb2 0.03840 -0.02122 -0.03250

O32 moved by -0.01500 0.00000 0.00000; energy -144137.154871
O1 -0.00179 -0.00248 0.00133
O2 -0.00742 0.00059 0.00141
O3 -0.00362 0.00238 -0.00196
O4 -0.02406 0.00044 0.01252
O5 -0.00039 -0.00492 -0.00166
O6 -0.00744 0.00075 -0.00140
O7 -0.00102 -0.00165 0.00128
O8 0.00100 -0.00093 0.00102
O9 0.00100 -0.00169 0.00119
O10 0.00022 -0.00013 -0.00078
O11 0.00201 -0.00064 -0.00060
O12 0.00727 -0.00344 0.00503
O13 -0.00449 0.01394 -0.00554
O14 -0.00428 0.00547 0.00121
O15 -0.00737 -0.00117 -0.00190
O16 0.00139 0.00071 0.00036
O17 0.00204 -0.00087 -0.00167
O18 -0.00105 0.00125 -0.00001
O19 -0.00086 -0.00037 -0.00085
O20 0.00015 -0.00214 -0.00002
O21 0.00687 -0.00592 -0.00547
O22 0.00003 0.00265 -0.00173
O23 -0.00083 -0.00148 -0.00109
O24 0.00153 -0.00237 0.00062
O25 0.00016 -0.00174 0.00083
O26 -0.00920 0.00337 0.00249
O27 -0.00330 -0.00057 0.00112
O28 0.00219 -0.00040 0.00040
O29 -0.00639 0.00784 0.01224
O30 -0.00197 0.00278 0.00026
O31 -0.00772 0.01313 -0.00353
O32 0.10486 -0.05625 -0.07430
O33 0.00925 0.00070 -0.00230
O34 -0.02746 -0.00954 0.01052
O35 0.00017 0.00201 0.00144
O36 0.00682 -0.00430 0.00304
Si1 0.00664 -0.00813 0.00632
Si2 -0.00367 0.00183 -0.00192
Si3 -0.00576 0.00420 -0.00099
Ti1 -0.00637 0.00385 0.00060
Ti2 0.01902 0.00613 -0.00245
Ge1 0.01348 0.00592 -0.00110
Ge2 -0.00067 0.00162 0.00063
Ge3 0.00466 -0.00255 -0.00420
Zr1 -0.02931 0.01365 0.01024
Zr2 0.00560 -0.00297 -0.00188
Ba1 -0.00536 0.00344 0.00046
Ba2 0.00541 -0.00070 0.00684
Ba3 0.00227 -0.00106 0.00061
Ba4 -0.00024 0.00113 -0.00278
Ba5 -0.00429 0.00621 -0.00131
Ba6 -0.00036 -0.00171 -0.00047
Ba7 0.00490 -0.00297 0.00019
Ba8 -0.00046 -0.00101 -0.00044
Ba9 -0.00334 0.00020 -0.00087
Ba10 0.00058 -0.00030 -0.00222
Ba11 0.00448 -0.00207 -0.00124
Ba12 0.00214 0.00200 0.00446
Pb1 0.00425 -0.00450 0.00324
Pb2 -0.03996 0.02280 0.03473

O32 moved by 0.00477 0.01422 0.00000; energy -144137.154890
O1 0.00190 -0.00183 -0.00023
O2 -0.00079 0.00028 0.00155
O3 -0.00278 -0.00010 -0.00224
O4 -0.00696 -0.00998 -0.00204
O5 0.00409 0.00053 -0.00007
O6 -0.00052 -0.00043 -0.00128
O7 0.00096 0.00008 -0.00044
O8 0.00116 0.00236 0.00166
O9 0.00154 -0.00122 -0.00342
O10 0.00028 -0.00006 0.00098
O11 -0.00011 -0.00258 -0.00094
O12 0.00303 -0.00793 0.00922
O13 -0.01289 0.01815 -0.00836
O14 -0.00470 0.00594 0.00132
O15 -0.00315 -0.00179 -0.00176
O16 0.00455 0.00430 0.00067
O17 0.00163 -0.00255 -0.00236
O18 -0.00044 0.00088 0.00064
O19 0.00145 0.00053 0.00188
O20 0.00245 0.00994 0.00051
O21 0.01827 0.01994 0.01203
O22 -0.00208 0.00374 -0.00142
O23 0.00276 0.00194 -0.00144
O24 0.00121 0.00527 -0.00028
O25 0.00218 -0.00076 0.00482
O26 0.00117 -0.00011 0.00081
O27 -0.00223 -0.00051 0.00171
O28 0.00154 -0.00001 0.00093
O29 -0.00900 0.01251 0.01903
O30 -0.00213 0.00312 0.00049
O31 -0.01116 0.01039 -0.00346
O32 0.01890 -0.11332 -0.07224
O33 0.01162 0.01628 0.01168
O34 0.00055 -0.00674 -0.00376
O35 -0.00113 0.00173 0.00242
O36 0.00243 -0.00531 0.00090
Si1 0.00782 -0.00713 0.00585
Si2 -0.00309 0.00342 -0.00379
Si3 -0.00551 0.00231 0.00031
Ti1 -0.01412 -0.00910 -0.00086
Ti2 0.00230 0.00164 0.00101
Ge1 0.00133 0.00396 0.00086
Ge2 -0.01114 -0.00997 -0.00203
Ge3 0.00453 -0.00227 -0.00777
Zr1 -0.00196 0.04204 0.01614
Zr2 0.00353 -0.00284 -0.00468
Ba1 -0.00137 -0.00041 0.00653
Ba2 -0.00183 0.00779 0.00042
Ba3 0.00079 -0.00057 0.00042
Ba4 0.00009 0.00196 -0.00076
Ba5 -0.00526 -0.00703 0.00892
Ba6 0.00125 -0.00561 -0.00080
Ba7 0.00337 -0.00150 -0.00002
Ba8 -0.00163 -0.00486 -0.00024
Ba9 -0.00222 -0.00029 -0.00702
Ba10 0.00133 -0.00094 0.00031
Ba11 0.00080 -0.00002 -0.00122
Ba12 -0.00167 0.00753 0.00066
Pb1 0.00431 -0.00561 0.00633
Pb2 -0.00524 0.02487 0.01391

O32 moved by -0.00477 -0.01422 0.00000; energy -144137.154918
O1 -0.00148 0.00062 0.00078
O2 -0.00084 0.00120 0.00047
O3 0.00122 0.00042 0.00174
O4 0.00749 0.01024 0.00220
O5 -0.00353 -0.00145 0.00004
O6 -0.00044 0.00150 0.00102
O7 -0.00103 0.00030 0.00024
O8 -0.00101 -0.00229 -0.00213
O9 -0.00109 0.00032 0.00305
O10 -0.00098 0.00051 -0.00154
O11 0.00054 0.00231 0.00114
O12 -0.00234 0.00783 -0.00782
O13 0.01361 -0.02052 0.00949
O14 0.00313 -0.00400 -0.00027
O15 0.00183 0.00206 0.00059
O16 -0.00367 -0.00518 0.00022
O17 0.00039 0.00065 0.00200
O18 -0.00023 0.00089 -0.00131
O19 -0.00194 -0.00016 -0.00265
O20 -0.00245 -0.00973 -0.00051
O21 -0.01830 -0.02078 -0.01156
O22 0.00120 -0.00306 0.00166
O23 -0.00295 -0.00113 0.00180
O24 -0.00050 -0.00702 0.00185
O25 -0.00136 0.00008 -0.00510
O26 -0.00243 0.00144 0.00050
O27 0.00122 0.00009 -0.00170
O28 -0.00049 -0.00085 -0.00089
O29 0.01058 -0.01409 -0.02049
O30 0.00181 -0.00233 -0.00095
O31 0.01111 -0.00964 0.00310
O32 -0.01865 0.11209 0.07238
O33 -0.01154 -0.01724 -0.01239
O34 -0.00061 0.00741 0.00470
O35 0.00040 0.00096 -0.00061
O36 -0.00150 0.00457 -0.00116
Si1 -0.00456 0.00587 -0.00568
Si2 0.00242 -0.00408 0.00350
Si3 0.00165 -0.00032 -0.00008
Ti1 0.01202 0.01189 -0.00154
Ti2 0.00085 -0.00294 -0.00131
Ge1 -0.00155 -0.00413 -0.00105
Ge2 0.01099 0.00983 0.00122
Ge3 -0.00400 0.00324 0.00806
Zr1 -0.00074 -0.03844 -0.01698
Zr2 0.00135 -0.00164 0.00228
Ba1 0.00128 0.00199 -0.00586
Ba2 0.00261 -0.00873 -0.00107
Ba3 0.00049 -0.00012 -0.00011
Ba4 -0.00086 -0.00183 0.00083
Ba5 0.00555 0.00729 -0.00870
Ba6 -0.00126 0.00449 0.00106
Ba7 -0.00208 0.00102 -0.00001
Ba8 0.00054 0.00548 -0.00034
Ba9 0.00099 0.00092 0.00778
Ba10 -0.00062 0.00034 -0.00089
Ba11 -0.00109 -0.00035 0.00115
Ba12 0.00225 -0.00698 -0.00056
Pb1 -0.00513 0.00565 -0.00645
Pb2 0.00374 -0.02451 -0.01313

O32 moved by 0.00237 0.00695 0.01308; energy -144137.153958
O1 -0.00056 -0.00350 0.00077
O2 -0.00215 0.00073 0.00364
O3 -0.00265 -0.00083 -0.00271
O4 -0.02569 -0.00840 0.00177
O5 0.00430 -0.00061 -0.00337
O6 -0.00237 0.00013 -0.00562
O7 0.00038 -0.00246 0.00190
O8 0.00082 0.00091 0.00831
O9 0.00005 -0.00575 0.00343
O10 0.00265 0.00081 0.00324
O11 0.00230 -0.00517 0.00229
O12 0.00730 -0.00575 0.03179
O13 -0.01066 0.01631 -0.01909
O14 -0.00384 0.00491 0.00020
O15 -0.00557 -0.00447 -0.00319
O16 0.00563 0.00450 0.00139
O17 0.00307 -0.00540 -0.00125
O18 -0.00003 -0.00007 0.00226
O19 0.00216 0.00057 0.00248
O20 0.00201 0.00480 0.00220
O21 0.02361 0.02268 0.00680
O22 -0.00048 0.00300 -0.00188
O23 0.00284 0.00070 -0.00428
O24 0.00052 0.00430 -0.00302
O25 0.00302 0.00021 0.00825
O26 0.00094 0.00078 0.00302
O27 -0.00320 -0.00003 0.00316
O28 0.00445 -0.00014 0.00446
O29 -0.01529 0.02047 0.03119
O30 -0.00297 0.00484 0.00161
O31 -0.00912 0.00997 -0.00981
O32 0.07336 -0.14295 -0.19587
O33 0.01980 0.02536 0.01132
O34 -0.02051 -0.01222 -0.00229
O35 -0.00107 0.00297 0.00299
O36 0.00684 -0.01035 0.02036
Si1 0.00703 -0.00665 0.00743
Si2 -0.00898 0.00799 -0.01484
Si3 -0.01201 0.01261 -0.00865
Ti1 -0.01990 -0.01100 0.00144
Ti2 0.01154 0.00828 0.00158
Ge1 0.00903 0.00815 0.00265
Ge2 -0.01378 -0.00958 0.00052
Ge3 0.00700 -0.00590 -0.01348
Zr1 -0.00752 0.03774 0.04444
Zr2 0.00371 -0.00468 -0.00886
Ba1 -0.00057 0.00503 0.00711
Ba2 -0.00768 0.00620 0.00642
Ba3 0.00038 0.00049 -0.00168
Ba4 0.00209 0.00330 -0.00545
Ba5 -0.00196 0.00421 0.00658
Ba6 0.00201 -0.00554 -0.00037
Ba7 0.00459 -0.00301 0.00163
Ba8 -0.00088 -0.00464 0.00027
Ba9 -0.00372 -0.00426 -0.01226
Ba10 0.00235 0.00000 -0.00416
Ba11 0.00173 -0.00225 -0.00072
Ba12 -0.00459 0.00522 0.00672
Pb1 0.00394 -0.00326 0.00677
Pb2 -0.03374 0.04065 0.07047

O32 moved by -0.00237 -0.00695 -0.01308; energy -144137.153997
O1 0.00094 0.00233 -0.00021
O2 0.00054 0.00076 -0.00163
O3 0.00111 0.00115 0.00223
O4 0.02652 0.00883 -0.00155
O5 -0.00376 -0.00035 0.00326
O6 0.00144 0.00095 0.00537
O7 -0.00041 0.00283 -0.00210
O8 -0.00067 -0.00078 -0.00891
O9 0.00035 0.00482 -0.00367
O10 -0.00339 -0.00036 -0.00382
O11 -0.00187 0.00498 -0.00206
O12 -0.00675 0.00575 -0.03108
O13 0.01122 -0.01850 0.02047
O14 0.00228 -0.00299 0.00085
O15 0.00426 0.00473 0.00202
O16 -0.00474 -0.00536 -0.00051
O17 -0.00106 0.00348 0.00089
O18 -0.00064 0.00184 -0.00295
O19 -0.00264 -0.00023 -0.00324
O20 -0.00205 -0.00475 -0.00217
O21 -0.02382 -0.02358 -0.00611
O22 -0.00035 -0.00236 0.00212
O23 -0.00304 0.00010 0.00465
O24 0.00016 -0.00602 0.00453
O25 -0.00220 -0.00088 -0.00860
O26 -0.00216 0.00054 -0.00171
O27 0.00225 -0.00038 -0.00317
O28 -0.00339 -0.00075 -0.00440
O29 0.01706 -0.02229 -0.03308
O30 0.00268 -0.00410 -0.00206
O31 0.00917 -0.00925 0.00931
O32 -0.07121 0.14254 0.19342
O33 -0.01945 -0.02601 -0.01205
O34 0.02043 0.01271 0.00308
O35 0.00045 -0.00041 -0.00140
O36 -0.00584 0.00939 -0.02023
Si1 -0.00382 0.00542 -0.00730
Si2 0.00845 -0.00882 0.01469
Si3 0.00812 -0.01051 0.00880
Ti1 0.01775 0.01374 -0.00372
Ti2 -0.00843 -0.00958 -0.00191
Ge1 -0.00931 -0.00842 -0.00283
Ge2 0.01365 0.00951 -0.00130
Ge3 -0.00656 0.00693 0.01387
Zr1 0.00646 -0.03796 -0.04785
Zr2 0.00115 0.00022 0.00647
Ba1 0.00042 -0.00383 -0.00625
Ba2 0.00834 -0.00720 -0.00719
Ba3 0.00089 -0.00118 0.00199
Ba4 -0.00290 -0.00322 0.00556
Ba5 0.00220 -0.00402 -0.00626
Ba6 -0.00202 0.00442 0.00065
Ba7 -0.00335 0.00257 -0.00168
Ba8 -0.00019 0.00530 -0.00088
Ba9 0.00254 0.00492 0.01302
Ba10 -0.00166 -0.00059 0.00355
Ba11 -0.00203 0.00187 0.00068
Ba12 0.00544 -0.00469 -0.00639
Pb1 -0.00475 0.00330 -0.00684
Pb2 0.02821 -0.03657 -0.06439

O33 moved by 0.01500 0.00000 0.00000; energy -144137.154217
O1 0.00134 -0.00218 -0.00300
O2 0.00303 -0.00240 -0.00317
O3 0.00466 -0.00119 0.00291
O4 -0.00198 -0.00189 -0.00072
O5 0.03092 -0.01376 -0.02395
O6 0.00276 -0.00195 -0.00157
O7 -0.00048 -0.00161 -0.00015
O8 -0.00463 0.00704 0.00764
O9 -0.00070 0.00302 -0.00203
O10 -0.00341 -0.00275 -0.00157
O11 -0.00112 0.00038 0.00123
O12 -0.00092 -0.00023 0.00348
O13 -0.00093 0.00364 -0.00334
O14 0.00474 -0.00294 -0.00140
O15 0.00159 -0.00287 -0.00038
O16 0.03062 0.02053 0.00727
O17 -0.00118 0.00278 0.00217
O18 0.00667 -0.00404 0.00400
O19 -0.00100 0.00114 -0.00405
O20 -0.00174 0.00128 -0.00318
O21 0.00031 0.00257 -0.00045
O22 -0.00053 -0.00246 0.00195
O23 -0.00225 0.00141 0.00038
O24 -0.01448 0.02556 -0.01768
O25 0.01907 -0.00921 0.02058
O26 0.00285 -0.00187 -0.00030
O27 0.01047 0.00173 0.00072
O28 -0.00235 -0.00025 -0.00120
O29 -0.00180 0.00191 0.00465
O30 0.00170 -0.00010 0.00077
O31 0.01466 -0.00833 0.01374
O32 -0.00863 0.01400 0.01501
O33 -0.19270 -0.08801 0.01270
O34 0.00297 0.00299 0.00079
O35 0.02779 -0.00706 -0.02290
O36 -0.00857 0.01188 -0.00848
Si1 -0.00664 0.01139 -0.00763
Si2 0.00630 0.00084 -0.00543
Si3 0.00726 -0.00515 0.00518
Ti1 0.04163 0.01010 -0.00771
Ti2 -0.00385 0.00024 -0.00043
Ge1 -0.00485 0.00625 0.00694
Ge2 0.00388 -0.00576 0.00500
Ge3 -0.00581 0.00152 -0.00941
Zr1 0.00546 -0.00749 -0.00636
Zr2 -0.00984 0.01356 0.01277
Ba1 0.00792 0.00365 0.00195
Ba2 -0.00216 -0.00218 -0.00203
Ba3 -0.00085 0.00070 -0.00025
Ba4 -0.00144 -0.00132 -0.00414
Ba5 0.00118 -0.00915 -0.00144
Ba6 0.01308 0.00405 -0.00146
Ba7 -0.00085 0.00045 0.00054
Ba8 -0.00390 -0.00181 0.00576
Ba9 0.01129 0.00110 0.00033
Ba10 -0.00126 -0.00355 0.00185
Ba11 -0.01412 0.00224 -0.00261
Ba12 0.00334 0.01357 -0.00070
Pb1 -0.01201 -0.00545 0.00188
Pb2 0.04946 0.02546 0.00691

O33 moved by -0.01500 0.00000 0.00000; energy -144137.154224
O1 -0.00096 0.00100 0.00350
O2 -0.00465 0.00389 0.00518
O3 -0.00621 0.00152 -0.00343
O4 0.00266 0.00205 0.00075
O5 -0.02976 0.01243 0.02321
O6 -0.00370 0.00299 0.00130
O7 0.00043 0.00195 -0.00002
O8 0.00470 -0.00708 -0.00820
O9 0.00110 -0.00390 0.00172
O10 0.00279 0.00317 0.00099
O11 0.00159 -0.00065 -0.00104
O12 0.00159 0.00005 -0.00224
O13 0.00145 -0.00578 0.00432
O14 -0.00630 0.00490 0.00243
O15 -0.00294 0.00311 -0.00080
O16 -0.02926 -0.02107 -0.00629
O17 0.00316 -0.00463 -0.00250
O18 -0.00729 0.00581 -0.00463
O19 0.00059 -0.00082 0.00332
O20 0.00177 -0.00106 0.00313
O21 -0.00004 -0.00308 0.00110
O22 -0.00029 0.00314 -0.00174
O23 0.00208 -0.00059 -0.00005
O24 0.01451 -0.02708 0.01894
O25 -0.01804 0.00840 -0.02054
O26 -0.00410 0.00317 0.00163
O27 -0.01149 -0.00214 -0.00067
O28 0.00337 -0.00054 0.00124
O29 0.00326 -0.00335 -0.00596
O30 -0.00203 0.00090 -0.00121
O31 -0.01475 0.00906 -0.01432
O32 0.00990 -0.01664 -0.01708
O33 0.19140 0.08699 -0.01120
O34 -0.00284 -0.00222 0.00019
O35 -0.02901 0.00986 0.02524
O36 0.00960 -0.01255 0.00832
Si1 0.00988 -0.01267 0.00783
Si2 -0.00699 -0.00150 0.00525
Si3 -0.01103 0.00710 -0.00497
Ti1 -0.03797 -0.00349 0.00446
Ti2 0.00703 -0.00143 0.00011
Ge1 0.00456 -0.00644 -0.00703
Ge2 -0.00421 0.00556 -0.00571
Ge3 0.00643 -0.00056 0.00966
Zr1 -0.00936 0.01271 0.00775
Zr2 0.01464 -0.01805 -0.01526
Ba1 -0.00808 -0.00255 -0.00111
Ba2 0.00300 0.00126 0.00148
Ba3 0.00213 -0.00141 0.00056
Ba4 0.00072 0.00142 0.00419
Ba5 -0.00089 0.00945 0.00164
Ba6 -0.01344 -0.00470 0.00164
Ba7 0.00213 -0.00089 -0.00057
Ba8 0.00283 0.00235 -0.00625
Ba9 -0.01253 -0.00049 0.00053
Ba10 0.00192 0.00298 -0.00246
Ba11 0.01377 -0.00259 0.00251
Ba12 -0.00256 -0.01318 0.00064
Pb1 0.01114 0.00538 -0.00194
Pb2 -0.05542 -0.02946 -0.00754

O33 moved by 0.00477 0.01422 0.00000; energy -144137.154249
O1 0.00080 -0.00199 -0.00233
O2 0.00146 -0.00154 -0.00120
O3 0.00215 -0.00123 0.00128
O4 -0.00310 -0.00147 0.00132
O5 0.01429 -0.02481 -0.01700
O6 0.00064 -0.00143 -0.00067
O7 -0.00081 0.00437 -0.00036
O8 0.00049 0.01336 0.01410
O9 0.00066 0.00576 -0.00407
O10 -0.00408 -0.00265 0.00238
O11 -0.00084 0.00102 0.00216
O12 0.00066 -0.00165 0.00685
O13 -0.00117 0.00565 -0.00364
O14 0.00189 -0.00186 -0.00193
O15 -0.00279 0.00343 -0.00049
O16 0.02925 0.01908 0.00707
O17 -0.00203 0.00573 0.00209
O18 0.00288 -0.00305 0.00503
O19 -0.00055 0.00069 -0.00356
O20 -0.00088 0.00115 -0.00423
O21 0.00289 0.00404 -0.00125
O22 -0.00104 -0.00176 -0.00023
O23 -0.00104 0.00418 -0.00218
O24 0.00406 0.03389 -0.02301
O25 0.00533 -0.00874 0.00880
O26 -0.00118 0.00061 0.00041
O27 0.00421 -0.00014 0.00004
O28 -0.00279 0.00083 -0.00337
O29 -0.00207 0.00209 0.00371
O30 0.00049 0.00071 -0.00015
O31 0.00784 -0.01069 0.00843
O32 -0.00354 0.02055 0.02288
O33 -0.14355 -0.14963 0.01568
O34 0.00342 0.00336 0.00061
O35 0.01835 -0.01167 -0.01669
O36 -0.00371 0.02062 -0.01306
Si1 -0.00289 0.00824 -0.00367
Si2 0.00542 -0.00036 -0.01189
Si3 0.00993 -0.01041 0.00962
Ti1 0.01633 0.04145 -0.00631
Ti2 0.00005 -0.00562 0.00003
Ge1 -0.00209 0.00571 0.00408
Ge2 0.00124 -0.00637 0.00752
Ge3 -0.00127 -0.00011 -0.00451
Zr1 0.00483 -0.01107 -0.01067
Zr2 -0.00293 0.01218 0.00657
Ba1 0.00473 0.00707 0.00280
Ba2 -0.00278 -0.00120 -0.00273
Ba3 0.00073 -0.00101 -0.00023
Ba4 -0.00219 -0.00078 -0.00481
Ba5 -0.00228 -0.01343 -0.00149
Ba6 0.01039 0.00243 -0.00298
Ba7 0.00102 -0.00098 0.00136
Ba8 -0.00383 -0.00129 0.00639
Ba9 0.00516 0.00796 -0.00025
Ba10 -0.00217 -0.00318 0.00244
Ba11 -0.00872 0.00339 -0.00249
Ba12 0.01157 0.00272 -0.00186
Pb1 -0.00800 -0.00897 0.00191
Pb2 0.04120 0.04678 0.00773

O33 moved by -0.00477 -0.01422 0.00000; energy -144137.154260
O1 -0.00040 0.00082 0.00286
O2 -0.00308 0.00301 0.00319
O3 -0.00367 0.00156 -0.00174
O4 0.00384 0.00166 -0.00131
O5 -0.01392 0.02333 0.01675
O6 -0.00158 0.00251 0.00040
O7 0.00074 -0.00405 0.00018
O8 -0.00034 -0.01314 -0.01446
O9 -0.00025 -0.00670 0.00384
O10 0.00339 0.00305 -0.00297
O11 0.00127 -0.00127 -0.00196
O12 0.00000 0.00147 -0.00563
O13 0.00172 -0.00784 0.00464
O14 -0.00343 0.00377 0.00296
O15 0.00145 -0.00320 -0.00069
O16 -0.02805 -0.01971 -0.00613
O17 0.00406 -0.00764 -0.00242
O18 -0.00349 0.00478 -0.00567
O19 0.00012 -0.00035 0.00279
O20 0.00089 -0.00094 0.00419
O21 -0.00265 -0.00456 0.00189
O22 0.00020 0.00242 0.00047
O23 0.00084 -0.00337 0.00252
O24 -0.00336 -0.03491 0.02388
O25 -0.00476 0.00810 -0.00922
O26 -0.00006 0.00073 0.00093
O27 -0.00527 -0.00031 -0.00005
O28 0.00388 -0.00163 0.00345
O29 0.00359 -0.00359 -0.00513
O30 -0.00082 0.00010 -0.00031
O31 -0.00770 0.01146 -0.00881
O32 0.00477 -0.02352 -0.02538
O33 0.14454 0.14930 -0.01393
O34 -0.00331 -0.00255 0.00038
O35 -0.01920 0.01462 0.01877
O36 0.00466 -0.02182 0.01322
Si1 0.00610 -0.00943 0.00381
Si2 -0.00599 -0.00030 0.01164
Si3 -0.01387 0.01251 -0.00954
Ti1 -0.01330 -0.03557 0.00327
Ti2 0.00316 0.00440 -0.00036
Ge1 0.00178 -0.00597 -0.00422
Ge2 -0.00148 0.00616 -0.00820
Ge3 0.00185 0.00102 0.00487
Zr1 -0.00886 0.01645 0.01220
Zr2 0.00776 -0.01655 -0.00895
Ba1 -0.00489 -0.00601 -0.00199
Ba2 0.00368 0.00024 0.00218
Ba3 0.00053 0.00030 0.00052
Ba4 0.00142 0.00093 0.00488
Ba5 0.00259 0.01373 0.00170
Ba6 -0.01059 -0.00304 0.00315
Ba7 0.00026 0.00054 -0.00137
Ba8 0.00272 0.00189 -0.00692
Ba9 -0.00642 -0.00740 0.00112
Ba10 0.00289 0.00256 -0.00307
Ba11 0.00842 -0.00378 0.00240
Ba12 -0.01099 -0.00253 0.00183
Pb1 0.00712 0.00900 -0.00198
Pb2 -0.04852 -0.05076 -0.00850

O33 moved by 0.00237 0.00695 0.01308; energy -144137.154936
O1 -0.00024 -0.00083 0.00053
O2 -0.00062 0.00088 0.00151
O3 0.00154 -0.00062 0.00230
O4 -0.00188 0.00041 0.00178
O5 -0.00960 -0.01366 -0.00552
O6 -0.00045 0.00040 -0.00030
O7 -0.00072 0.00210 -0.00078
O8 0.00221 0.01340 0.00823
O9 -0.00017 0.00151 0.00070
O10 -0.00404 0.00168 0.00219
O11 -0.00013 0.00170 0.00279
O12 0.00185 0.00062 0.00707
O13 -0.00054 0.00203 -0.00076
O14 0.00089 -0.00148 -0.00071
O15 -0.00193 0.00177 -0.00063
O16 0.00859 0.00483 0.00196
O17 0.00022 0.00073 -0.00028
O18 -0.00001 0.00044 0.00020
O19 -0.00178 0.00022 -0.00015
O20 -0.00191 -0.00298 0.00180
O21 0.00233 0.00298 0.00391
O22 -0.00040 -0.00212 0.00143
O23 -0.00033 0.00171 -0.00029
O24 -0.00567 -0.00034 -0.00751
O25 0.01364 -0.00665 0.00696
O26 -0.00068 -0.00002 -0.00047
O27 0.00267 0.00048 0.00090
O28 0.00008 -0.00355 -0.00100
O29 0.00102 0.00223 0.00555
O30 0.00055 -0.00026 0.00074
O31 0.01046 -0.00592 0.00615
O32 0.00010 0.01974 0.01641
O33 -0.05934 -0.06263 -0.06594
O34 0.00184 0.00175 0.00009
O35 -0.00035 -0.00599 -0.00802
O36 -0.00342 0.00307 -0.00756
Si1 -0.00241 0.00718 -0.00492
Si2 0.00272 -0.00390 -0.00969
Si3 0.00330 -0.00025 0.00381
Ti1 0.00487 0.02049 0.02286
Ti2 0.00103 -0.00298 0.00051
Ge1 0.00044 0.00067 -0.00026
Ge2 0.00095 -0.00113 -0.00100
Ge3 -0.00268 0.00202 -0.00511
Zr1 0.00129 -0.00984 -0.01317
Zr2 0.00414 0.00108 0.00090
Ba1 0.00218 0.00488 -0.01015
Ba2 -0.00177 -0.00237 -0.00331
Ba3 0.00067 -0.00048 -0.00051
Ba4 -0.00252 -0.00161 -0.00264
Ba5 -0.00131 -0.00507 0.00147
Ba6 0.00432 0.00141 0.00553
Ba7 0.00094 -0.00031 -0.00054
Ba8 -0.00157 0.00146 -0.00045
Ba9 0.00194 0.00354 0.01247
Ba10 -0.00012 -0.00040 0.00011
Ba11 -0.00335 0.00076 0.00176
Ba12 0.00645 -0.00020 0.00509
Pb1 -0.00266 -0.00289 0.00206
Pb2 0.02938 0.03030 0.02188

O33 moved by -0.00237 -0.00695 -0.01308; energy -144137.154956
O1 0.00064 -0.00034 0.00004
O2 -0.00101 0.00059 0.00046
O3 -0.00312 0.00097 -0.00279
O4 0.00266 -0.00020 -0.00176
O5 0.00998 0.01280 0.00564
O6 -0.00053 0.00070 0.00005
O7 0.00065 -0.00177 0.00058
O8 -0.00200 -0.01312 -0.00871
O9 0.00062 -0.00241 -0.00104
O10 0.00328 -0.00122 -0.00276
O11 0.00056 -0.00194 -0.00260
O12 -0.00117 -0.00078 -0.00583
O13 0.00111 -0.00431 0.00186
O14 -0.00250 0.00345 0.00179
O15 0.00058 -0.00155 -0.00054
O16 -0.00800 -0.00590 -0.00112
O17 0.00181 -0.00268 -0.00012
O18 -0.00069 0.00135 -0.00093
O19 0.00129 0.00013 -0.00061
O20 0.00189 0.00315 -0.00172
O21 -0.00210 -0.00354 -0.00316
O22 -0.00046 0.00281 -0.00119
O23 0.00017 -0.00094 0.00065
O24 0.00627 -0.00171 0.00921
O25 -0.01274 0.00594 -0.00730
O26 -0.00056 0.00135 0.00180
O27 -0.00367 -0.00090 -0.00090
O28 0.00100 0.00266 0.00105
O29 0.00056 -0.00371 -0.00692
O30 -0.00088 0.00106 -0.00119
O31 -0.01058 0.00670 -0.00661
O32 0.00100 -0.02293 -0.01884
O33 0.06138 0.06350 0.06376
O34 -0.00189 -0.00108 0.00089
O35 -0.00043 0.00877 0.00991
O36 0.00442 -0.00386 0.00743
Si1 0.00571 -0.00851 0.00512
Si2 -0.00334 0.00316 0.00946
Si3 -0.00720 0.00233 -0.00360
Ti1 -0.00634 -0.01730 -0.02519
Ti2 0.00222 0.00179 -0.00081
Ge1 -0.00071 -0.00099 0.00004
Ge2 -0.00120 0.00100 0.00013
Ge3 0.00322 -0.00107 0.00543
Zr1 -0.00541 0.01529 0.01464
Zr2 0.00078 -0.00550 -0.00321
Ba1 -0.00245 -0.00392 0.01110
Ba2 0.00271 0.00142 0.00274
Ba3 0.00061 -0.00022 0.00082
Ba4 0.00172 0.00173 0.00277
Ba5 0.00160 0.00550 -0.00121
Ba6 -0.00441 -0.00245 -0.00523
Ba7 0.00034 -0.00013 0.00050
Ba8 0.00051 -0.00084 -0.00020
Ba9 -0.00319 -0.00314 -0.01062
Ba10 0.00082 -0.00020 -0.00072
Ba11 0.00313 -0.00119 -0.00182
Ba12 -0.00594 0.00052 -0.00509
Pb1 0.00193 0.00302 -0.00219
Pb2 -0.03267 -0.03138 -0.02135

O34 moved by 0.01500 0.00000 0.00000; energy -144137.154264
O1 0.00208 -0.00105 0.00130
O2 -0.00329 0.00346 0.00621
O3 -0.00351 0.00032 -0.00155
O4 0.01092 0.00179 0.00049
O5 0.00360 -0.00276 -0.00087
O6 0.01666 -0.00719 0.01905
O7 -0.01199 0.02533 -0.01826
O8 -0.00209 0.00097 -0.00011
O9 0.00040 -0.00319 0.00182
O10 -0.00046 0.00264 -0.00074
O11 -0.00166 0.00121 -0.00277
O12 -0.00052 0.00071 -0.00258
O13 0.00711 -0.00609 0.00499
O14 -0.00300 0.00444 0.00275
O15 0.02802 0.02020 0.00547
O16 0.00284 -0.00344 0.00053
O17 0.00649 -0.00486 -0.00218
O18 -0.00151 0.00540 -0.00397
O19 -0.00127 -0.00022 0.00292
O20 -0.00115 0.00063 0.00093
O21 -0.00322 -0.00357 -0.00096
O22 -0.00110 0.00385 -0.00163
O23 -0.00421 0.00979 0.00884
O24 -0.00036 -0.00227 0.00039
O25 0.00361 -0.00278 -0.00151
O26 0.03011 -0.01143 -0.02116
O27 -0.00287 -0.00223 -0.00089
O28 0.00607 -0.00168 0.00305
O29 0.00448 -0.00367 -0.00467
O30 0.00094 -0.00108 -0.00343
O31 -0.00898 0.01239 -0.00865
O32 0.02794 -0.00990 -0.02515
O33 0.00279 0.00194 -0.00024
O34 -0.18606 -0.08687 0.00970
O35 -0.00990 0.01694 0.01695
O36 0.01531 -0.00902 0.01380
Si1 0.01038 -0.00665 0.00518
Si2 0.00276 -0.00495 0.00340
Si3 -0.01055 0.01276 -0.00752
Ti1 -0.00631 0.00211 -0.00119
Ti2 0.03001 -0.00225 -0.00417
Ge1 -0.00605 0.00059 -0.00950
Ge2 0.00662 0.00060 -0.00565
Ge3 -0.00443 0.00681 0.00724
Zr1 -0.01338 0.01894 0.01398
Zr2 0.01003 -0.01181 -0.00863
Ba1 -0.00176 -0.00294 0.00289
Ba2 0.01244 0.00036 -0.00102
Ba3 -0.00272 -0.00236 0.00613
Ba4 -0.00187 0.00084 0.00056
Ba5 0.01314 0.00427 -0.00119
Ba6 0.00105 -0.00973 -0.00102
Ba7 -0.00056 -0.00138 -0.00390
Ba8 -0.00197 0.00132 -0.00069
Ba9 -0.00314 -0.00135 -0.00150
Ba10 0.00843 0.00275 0.00162
Ba11 0.00239 0.01360 -0.00053
Ba12 -0.01367 0.00257 -0.00254
Pb1 -0.01135 -0.00520 0.00183
Pb2 0.05828 0.03242 0.00832

O34 moved by -0.01500 0.00000 0.00000; energy -144137.154262
O1 -0.00168 -0.00013 -0.00075
O2 0.00173 -0.00201 -0.00425
O3 0.00201 -0.00003 0.00109
O4 -0.01019 -0.00161 -0.00050
O5 -0.00306 0.00190 0.00083
O6 -0.01783 0.00841 -0.01961
O7 0.01259 -0.02522 0.01840
O8 0.00224 -0.00091 -0.00039
O9 0.00001 0.00226 -0.00209
O10 -0.00026 -0.00221 0.00023
O11 0.00208 -0.00148 0.00304
O12 0.00115 -0.00087 0.00381
O13 -0.00662 0.00388 -0.00400
O14 0.00146 -0.00258 -0.00175
O15 -0.02986 -0.02031 -0.00674
O16 -0.00197 0.00255 0.00034
O17 -0.00451 0.00294 0.00184
O18 0.00087 -0.00372 0.00335
O19 0.00083 0.00057 -0.00366
O20 0.00114 -0.00041 -0.00090
O21 0.00338 0.00307 0.00168
O22 0.00027 -0.00322 0.00188
O23 0.00415 -0.00889 -0.00849
O24 0.00105 0.00053 0.00114
O25 -0.00283 0.00217 0.00124
O26 -0.03200 0.01317 0.02317
O27 0.00191 0.00184 0.00091
O28 -0.00502 0.00083 -0.00297
O29 -0.00295 0.00221 0.00332
O30 -0.00126 0.00189 0.00304
O31 0.00896 -0.01179 0.00827
O32 -0.02638 0.00711 0.02260
O33 -0.00302 -0.00321 -0.00072
O34 0.18667 0.08688 -0.01101
O35 0.00899 -0.01429 -0.01509
O36 -0.01419 0.00820 -0.01375
Si1 -0.00726 0.00548 -0.00505
Si2 -0.00334 0.00427 -0.00371
Si3 0.00667 -0.01071 0.00766
Ti1 0.00427 0.00065 -0.00118
Ti2 -0.03209 -0.00236 0.00446
Ge1 0.00572 -0.00085 0.00935
Ge2 -0.00686 -0.00082 0.00482
Ge3 0.00499 -0.00593 -0.00706
Zr1 0.00943 -0.01356 -0.01248
Zr2 -0.00529 0.00746 0.00627
Ba1 0.00159 0.00397 -0.00194
Ba2 -0.01154 -0.00129 0.00034
Ba3 0.00401 0.00172 -0.00593
Ba4 0.00109 -0.00072 -0.00046
Ba5 -0.01255 -0.00435 0.00154
Ba6 -0.00109 0.00870 0.00133
Ba7 0.00179 0.00096 0.00391
Ba8 0.00091 -0.00071 0.00009
Ba9 0.00196 0.00196 0.00221
Ba10 -0.00778 -0.00340 -0.00213
Ba11 -0.00298 -0.01390 0.00055
Ba12 0.01423 -0.00211 0.00262
Pb1 0.01064 0.00538 -0.00194
Pb2 -0.05441 -0.02738 -0.00682

O34 moved by 0.00477 0.01422 0.00000; energy -144137.154273
O1 0.00087 -0.00022 0.00036
O2 -0.00359 0.00376 0.00546
O3 -0.00400 0.00136 -0.00376
O4 0.00490 0.00007 -0.00007
O5 -0.00027 -0.00036 -0.00017
O6 0.00426 -0.00706 0.00831
O7 0.00615 0.03194 -0.02239
O8 -0.00045 0.00363 -0.00286
O9 -0.00025 -0.00241 -0.00051
O10 0.00213 0.00390 -0.00153
O11 -0.00062 0.00103 -0.00380
O12 0.00009 0.00027 -0.00214
O13 0.00362 -0.00496 0.00581
O14 -0.00384 0.00739 0.00259
O15 0.02649 0.01859 0.00533
O16 -0.00177 0.00293 0.00058
O17 0.00351 -0.00372 -0.00261
O18 -0.00175 0.00742 -0.00422
O19 0.00028 -0.00175 0.00621
O20 -0.00078 0.00104 0.00154
O21 -0.00419 -0.00321 0.00312
O22 0.00041 0.00670 -0.00375
O23 0.00156 0.01636 0.01461
O24 -0.00064 0.00360 0.00038
O25 0.00146 -0.00225 -0.00060
O26 0.01351 -0.02170 -0.01450
O27 -0.00410 -0.00181 0.00127
O28 0.00339 -0.00179 0.00141
O29 0.00289 -0.00279 -0.00263
O30 0.00041 -0.00094 -0.00267
O31 -0.00383 0.02143 -0.01351
O32 0.01852 -0.01436 -0.01855
O33 0.00329 0.00229 -0.00045
O34 -0.14249 -0.14792 0.01163
O35 -0.00433 0.02388 0.02513
O36 0.00809 -0.01123 0.00826
Si1 0.01298 -0.01207 0.00981
Si2 -0.00039 -0.00520 0.00561
Si3 -0.00651 0.00952 -0.00351
Ti1 -0.00261 -0.00371 -0.00075
Ti2 0.00662 0.02973 -0.00413
Ge1 -0.00152 -0.00087 -0.00465
Ge2 0.00525 -0.00116 -0.01140
Ge3 -0.00150 0.00627 0.00417
Zr1 -0.00652 0.01725 0.00786
Zr2 0.00964 -0.01530 -0.01332
Ba1 -0.00269 -0.00245 0.00350
Ba2 0.00609 0.00713 -0.00165
Ba3 -0.00262 -0.00186 0.00680
Ba4 0.00007 -0.00075 0.00143
Ba5 0.01076 0.00188 -0.00224
Ba6 -0.00237 -0.01388 -0.00095
Ba7 -0.00111 -0.00093 -0.00458
Ba8 -0.00036 -0.00034 -0.00055
Ba9 -0.00381 -0.00024 -0.00220
Ba10 0.00499 0.00629 0.00302
Ba11 0.01091 0.00289 -0.00184
Ba12 -0.00814 0.00371 -0.00236
Pb1 -0.00725 -0.00865 0.00170
Pb2 0.05117 0.05362 0.00896

O34 moved by -0.00477 -0.01422 0.00000; energy -144137.154272
O1 -0.00047 -0.00097 0.00021
O2 0.00198 -0.00225 -0.00339
O3 0.00242 -0.00107 0.00325
O4 -0.00413 0.00015 0.00013
O5 0.00081 -0.00054 0.00011
O6 -0.00500 0.00814 -0.00844
O7 -0.00626 -0.03230 0.02289
O8 0.00064 -0.00356 0.00234
O9 0.00067 0.00151 0.00021
O10 -0.00282 -0.00345 0.00103
O11 0.00106 -0.00129 0.00406
O12 0.00057 -0.00044 0.00342
O13 -0.00313 0.00278 -0.00481
O14 0.00224 -0.00545 -0.00157
O15 -0.02816 -0.01861 -0.00657
O16 0.00262 -0.00381 0.00029
O17 -0.00153 0.00184 0.00227
O18 0.00106 -0.00568 0.00357
O19 -0.00072 0.00210 -0.00693
O20 0.00080 -0.00085 -0.00152
O21 0.00443 0.00272 -0.00239
O22 -0.00125 -0.00600 0.00392
O23 -0.00173 -0.01575 -0.01447
O24 0.00137 -0.00534 0.00117
O25 -0.00067 0.00160 0.00033
O26 -0.01457 0.02356 0.01599
O27 0.00307 0.00139 -0.00124
O28 -0.00236 0.00094 -0.00138
O29 -0.00137 0.00133 0.00129
O30 -0.00074 0.00174 0.00224
O31 0.00391 -0.02031 0.01282
O32 -0.01730 0.01142 0.01627
O33 -0.00349 -0.00361 -0.00052
O34 0.14081 0.14744 -0.01313
O35 0.00348 -0.02089 -0.02283
O36 -0.00720 0.01039 -0.00841
Si1 -0.00968 0.01076 -0.00954
Si2 -0.00027 0.00452 -0.00594
Si3 0.00266 -0.00755 0.00371
Ti1 0.00055 0.00649 -0.00162
Ti2 -0.00800 -0.03372 0.00430
Ge1 0.00122 0.00065 0.00438
Ge2 -0.00561 0.00095 0.01062
Ge3 0.00208 -0.00531 -0.00393
Zr1 0.00255 -0.01200 -0.00646
Zr2 -0.00476 0.01080 0.01080
Ba1 0.00246 0.00351 -0.00254
Ba2 -0.00518 -0.00802 0.00094
Ba3 0.00394 0.00115 -0.00656
Ba4 -0.00083 0.00086 -0.00135
Ba5 -0.01032 -0.00201 0.00260
Ba6 0.00232 0.01284 0.00125
Ba7 0.00239 0.00046 0.00458
Ba8 -0.00069 0.00094 -0.00003
Ba9 0.00256 0.00088 0.00290
Ba10 -0.00434 -0.00691 -0.00349
Ba11 -0.01129 -0.00298 0.00184
Ba12 0.00864 -0.00322 0.00243
Pb1 0.00656 0.00873 -0.00181
Pb2 -0.04600 -0.04872 -0.00735

O34 moved by 0.00237 0.00695 0.01308; energy -144137.154945
O1 0.00092 -0.00123 0.00125
O2 -0.00045 0.00394 0.00732
O3 -0.00122 -0.00306 -0.00128
O4 0.00338 0.00066 0.00084
O5 0.00021 -0.00102 -0.00105
O6 0.01185 -0.00510 0.00640
O7 -0.00583 0.00083 -0.00857
O8 -0.00021 0.00126 -0.00059
O9 0.00043 -0.00288 0.00123
O10 0.00167 0.00338 0.00380
O11 -0.00163 -0.00289 0.00180
O12 -0.00125 0.00000 0.00102
O13 0.00078 -0.00160 0.00107
O14 -0.00157 0.00265 0.00041
O15 0.00790 0.00577 0.00084
O16 -0.00074 0.00113 0.00043
O17 0.00274 -0.00345 -0.00146
O18 -0.00116 0.00411 -0.00163
O19 0.00126 0.00058 0.00609
O20 -0.00010 0.00150 0.00227
O21 -0.00397 0.00129 0.00280
O22 -0.00069 0.00245 0.00123
O23 0.00304 0.01530 0.00825
O24 -0.00052 0.00123 -0.00010
O25 0.00043 -0.00045 -0.00028
O26 -0.00988 -0.01150 -0.00482
O27 -0.00284 0.00006 0.00175
O28 0.00288 -0.00121 0.00253
O29 0.00092 -0.00049 -0.00003
O30 -0.00065 0.00019 0.00011
O31 -0.00389 0.00385 -0.00781
O32 0.00073 -0.00869 -0.01021
O33 0.00190 0.00087 -0.00091
O34 -0.06161 -0.06461 -0.06464
O35 -0.00061 0.02371 0.01899
O36 0.01109 -0.00670 0.00631
Si1 0.00672 -0.00190 0.00382
Si2 0.00044 -0.00137 -0.00109
Si3 -0.00617 0.00879 -0.00496
Ti1 -0.00169 -0.00111 -0.00043
Ti2 0.00464 0.01453 0.02349
Ge1 -0.00304 0.00127 -0.00525
Ge2 0.00262 -0.00430 -0.00904
Ge3 0.00090 0.00128 -0.00009
Zr1 0.00003 0.00618 0.00270
Zr2 0.00607 -0.01486 -0.01579
Ba1 -0.00053 0.00046 0.00095
Ba2 0.00306 0.00255 0.01197
Ba3 -0.00038 0.00086 0.00005
Ba4 -0.00005 -0.00001 -0.00046
Ba5 0.00458 0.00221 0.00560
Ba6 -0.00142 -0.00588 0.00151
Ba7 -0.00134 -0.00176 -0.00269
Ba8 -0.00051 0.00020 -0.00093
Ba9 -0.00290 -0.00161 -0.00278
Ba10 0.00262 0.00446 -0.01075
Ba11 0.00600 -0.00037 0.00517
Ba12 -0.00302 0.00127 0.00180
Pb1 -0.00276 -0.00295 0.00216
Pb2 0.03283 0.03220 0.02166

O34 moved by -0.00237 -0.00695 -0.01308; energy -144137.154928
O1 -0.00053 0.00006 -0.00069
O2 -0.00123 -0.00243 -0.00530
O3 -0.00035 0.00344 0.00080
O4 -0.00266 -0.00048 -0.00080
O5 0.00033 0.00012 0.00101
O6 -0.01289 0.00623 -0.00659
O7 0.00591 -0.00019 0.00825
O8 0.00037 -0.00116 0.00004
O9 0.00001 0.00194 -0.00152
O10 -0.00236 -0.00292 -0.00441
O11 0.00210 0.00267 -0.00166
O12 0.00197 -0.00018 0.00024
O13 -0.00021 -0.00063 0.00001
O14 -0.00003 -0.00068 0.00067
O15 -0.00900 -0.00537 -0.00199
O16 0.00161 -0.00200 0.00045
O17 -0.00070 0.00151 0.00107
O18 0.00046 -0.00228 0.00090
O19 -0.00172 -0.00026 -0.00682
O20 0.00012 -0.00131 -0.00223
O21 0.00428 -0.00184 -0.00209
O22 -0.00018 -0.00179 -0.00095
O23 -0.00328 -0.01472 -0.00794
O24 0.00124 -0.00296 0.00165
O25 0.00040 -0.00023 0.00000
O26 0.00884 0.01280 0.00598
O27 0.00177 -0.00050 -0.00174
O28 -0.00179 0.00034 -0.00247
O29 0.00062 -0.00097 -0.00130
O30 0.00031 0.00061 -0.00058
O31 0.00391 -0.00314 0.00740
O32 0.00041 0.00592 0.00811
O33 -0.00195 -0.00206 -0.00005
O34 0.05952 0.06330 0.06698
O35 -0.00011 -0.02050 -0.01678
O36 -0.00995 0.00585 -0.00639
Si1 -0.00347 0.00060 -0.00370
Si2 -0.00112 0.00065 0.00092
Si3 0.00223 -0.00669 0.00511
Ti1 -0.00041 0.00386 -0.00195
Ti2 -0.00213 -0.01620 -0.02387
Ge1 0.00279 -0.00153 0.00502
Ge2 -0.00291 0.00417 0.00822
Ge3 -0.00035 -0.00026 0.00041
Zr1 -0.00410 -0.00088 -0.00137
Zr2 -0.00110 0.01030 0.01334
Ba1 0.00031 0.00060 -0.00002
Ba2 -0.00216 -0.00325 -0.01376
Ba3 0.00165 -0.00159 0.00032
Ba4 -0.00072 0.00013 0.00057
Ba5 -0.00423 -0.00191 -0.00537
Ba6 0.00139 0.00470 -0.00124
Ba7 0.00265 0.00132 0.00263
Ba8 -0.00056 0.00040 0.00033
Ba9 0.00162 0.00224 0.00349
Ba10 -0.00186 -0.00498 0.01016
Ba11 -0.00630 0.00016 -0.00520
Ba12 0.00345 -0.00074 -0.00176
Pb1 0.00193 0.00293 -0.00221
Pb2 -0.03183 -0.03025 -0.02137

O35 moved by 0.01500 0.00000 0.00000; energy -144137.154862
O1 0.00207 -0.00308 -0.00023
O2 0.00673 -0.00868 -0.01267
O3 -0.00248 0.00018 -0.00075
O4 0.00321 0.00043 -0.00111
O5 0.00851 -0.00334 -0.00213
O6 -0.00019 0.00191 -0.00120
O7 -0.00120 0.00174 0.00006
O8 0.00080 0.00178 0.00099
O9 -0.00009 -0.00286 0.00173
O10 -0.00646 0.00555 0.00538
O11 -0.00002 0.00221 0.00027
O12 0.00100 0.00058 0.00131
O13 0.00098 -0.00146 0.00015
O14 -0.00191 0.00094 0.00203
O15 -0.00157 -0.00111 -0.00048
O16 0.00730 0.00101 0.00182
O17 0.00445 -0.00544 -0.00088
O18 0.00435 -0.01463 0.00571
O19 -0.00772 0.00443 -0.00616
O20 -0.00173 0.00048 0.00083
O21 -0.00042 0.00003 0.00074
O22 -0.00123 0.00154 -0.00113
O23 -0.00095 0.00147 -0.00134
O24 0.00108 0.00124 -0.00077
O25 0.00738 -0.00061 0.00128
O26 0.00022 0.00528 0.00222
O27 0.02392 -0.00055 -0.01185
O28 0.00343 -0.00259 0.00167
O29 0.00729 -0.00050 -0.00114
O30 0.00179 0.00231 -0.00129
O31 -0.00629 0.00438 -0.00349
O32 0.00002 -0.00198 -0.00144
O33 0.02866 0.00978 -0.01114
O34 -0.00947 -0.00063 0.00239
O35 -0.10617 0.05867 0.07737
O36 0.00825 -0.01283 0.00327
Si1 0.00541 -0.00389 0.00122
Si2 -0.00010 -0.00216 -0.00128
Si3 -0.00710 0.00840 -0.00606
Ti1 -0.01869 -0.00559 0.00152
Ti2 0.00693 -0.00315 -0.00181
Ge1 -0.00480 0.00307 0.00438
Ge2 0.00346 -0.00256 0.00195
Ge3 -0.01343 -0.00579 0.00125
Zr1 -0.00519 0.00342 0.00134
Zr2 0.03024 -0.01418 -0.01153
Ba1 -0.00041 0.00053 0.00234
Ba2 0.00330 -0.00032 0.00099
Ba3 0.00065 0.00097 0.00031
Ba4 -0.00472 0.00287 -0.00021
Ba5 0.00052 0.00130 0.00071
Ba6 0.00495 -0.00673 0.00135
Ba7 0.00028 -0.00132 0.00286
Ba8 -0.00216 0.00102 -0.00071
Ba9 -0.00548 0.00062 -0.00675
Ba10 0.00545 -0.00382 -0.00013
Ba11 -0.00217 -0.00210 -0.00486
Ba12 -0.00447 0.00221 0.00119
Pb1 -0.00518 0.00457 -0.00336
Pb2 0.03916 -0.02301 -0.03476

O35 moved by -0.01500 0.00000 0.00000; energy -144137.154876
O1 -0.00166 0.00189 0.00078
O2 -0.00836 0.01007 0.01457
O3 0.00095 0.00016 0.00025
O4 -0.00247 -0.00024 0.00113
O5 -0.00800 0.00243 0.00204
O6 -0.00076 -0.00086 0.00091
O7 0.00116 -0.00139 -0.00024
O8 -0.00068 -0.00168 -0.00148
O9 0.00050 0.00193 -0.00201
O10 0.00560 -0.00521 -0.00600
O11 0.00044 -0.00247 -0.00009
O12 -0.00036 -0.00072 -0.00007
O13 -0.00043 -0.00075 0.00088
O14 0.00035 0.00101 -0.00099
O15 0.00024 0.00133 -0.00070
O16 -0.00638 -0.00183 -0.00094
O17 -0.00242 0.00350 0.00051
O18 -0.00493 0.01638 -0.00635
O19 0.00726 -0.00408 0.00516
O20 0.00170 -0.00027 -0.00080
O21 0.00063 -0.00056 -0.00002
O22 0.00039 -0.00087 0.00136
O23 0.00078 -0.00067 0.00165
O24 -0.00040 -0.00293 0.00228
O25 -0.00656 -0.00006 -0.00155
O26 -0.00145 -0.00402 -0.00091
O27 -0.02518 0.00023 0.01213
O28 -0.00235 0.00170 -0.00161
O29 -0.00573 -0.00095 -0.00015
O30 -0.00210 -0.00153 0.00085
O31 0.00636 -0.00368 0.00317
O32 0.00103 -0.00070 -0.00055
O33 -0.02814 -0.01076 0.00995
O34 0.00941 0.00126 -0.00145
O35 0.10484 -0.05561 -0.07414
O36 -0.00723 0.01189 -0.00343
Si1 -0.00222 0.00264 -0.00105
Si2 -0.00039 0.00148 0.00103
Si3 0.00320 -0.00630 0.00622
Ti1 0.01655 0.00825 -0.00388
Ti2 -0.00382 0.00197 0.00155
Ge1 0.00448 -0.00332 -0.00452
Ge2 -0.00364 0.00234 -0.00268
Ge3 0.01395 0.00681 -0.00099
Zr1 0.00119 0.00189 0.00005
Zr2 -0.02533 0.01065 0.00999
Ba1 0.00023 0.00052 -0.00137
Ba2 -0.00240 -0.00061 -0.00154
Ba3 0.00061 -0.00164 0.00000
Ba4 0.00394 -0.00277 0.00030
Ba5 -0.00021 -0.00095 -0.00047
Ba6 -0.00488 0.00566 -0.00113
Ba7 0.00096 0.00088 -0.00288
Ba8 0.00109 -0.00042 0.00012
Ba9 0.00467 -0.00004 0.00759
Ba10 -0.00476 0.00315 -0.00046
Ba11 0.00138 0.00175 0.00447
Ba12 0.00494 -0.00166 -0.00114
Pb1 0.00434 -0.00452 0.00325
Pb2 -0.03992 0.02229 0.03337

O35 moved by 0.00477 0.01422 0.00000; energy -144137.154953
O1 -0.00169 0.00207 0.00096
O2 -0.01017 0.01424 0.02028
O3 0.00019 0.00052 0.00063
O4 -0.00137 -0.00017 0.00167
O5 0.00201 -0.00122 0.00009
O6 0.00121 0.00027 0.00472
O7 0.00110 0.00615 -0.00086
O8 0.00346 0.00195 -0.00178
O9 -0.00140 0.00278 -0.00175
O10 0.01640 0.01809 0.01209
O11 0.00278 0.00960 0.00082
O12 0.00242 0.00031 0.00301
O13 0.00018 -0.00108 0.00146
O14 -0.00026 -0.00062 -0.00156
O15 0.00331 0.00488 -0.00039
O16 -0.00205 -0.00218 -0.00063
O17 -0.00281 0.00398 0.00062
O18 -0.01349 0.02013 -0.00874
O19 0.00231 -0.00899 0.00771
O20 -0.00030 -0.00188 -0.00099
O21 0.00057 -0.00039 0.00154
O22 0.00061 -0.00070 -0.00260
O23 0.00100 0.00360 0.00173
O24 0.00155 -0.00099 0.00039
O25 0.00029 -0.00127 -0.00127
O26 0.00320 0.00165 0.00052
O27 -0.00788 -0.01041 -0.00253
O28 -0.00139 -0.00069 -0.00192
O29 0.00074 -0.00119 -0.00017
O30 0.00136 -0.00083 -0.00075
O31 0.00194 -0.00487 0.00089
O32 -0.00025 -0.00094 0.00049
O33 0.00100 -0.00777 -0.00484
O34 0.01171 0.01733 0.01306
O35 0.02063 -0.10780 -0.07512
O36 -0.01049 0.00930 -0.00344
Si1 -0.00176 0.00086 0.00023
Si2 -0.01211 -0.00974 -0.00238
Si3 0.00418 -0.00536 0.00578
Ti1 -0.00054 0.00354 -0.00019
Ti2 -0.01161 -0.01119 -0.00004
Ge1 0.00417 -0.00285 -0.00771
Ge2 -0.00238 0.00304 -0.00366
Ge3 0.00172 0.00447 0.00112
Zr1 -0.00095 0.00201 -0.00268
Zr2 0.00084 0.03931 0.01723
Ba1 0.00082 -0.00004 0.00091
Ba2 -0.00110 -0.00099 -0.00793
Ba3 -0.00049 -0.00540 0.00022
Ba4 0.00212 -0.00119 0.00006
Ba5 0.00133 -0.00509 -0.00067
Ba6 -0.00560 -0.00791 0.00875
Ba7 0.00118 0.00147 -0.00085
Ba8 -0.00043 0.00008 -0.00006
Ba9 -0.00254 0.00859 0.00131
Ba10 -0.00127 -0.00443 0.00693
Ba11 -0.00231 0.00708 0.00046
Ba12 0.00120 0.00039 -0.00114
Pb1 0.00434 -0.00554 0.00621
Pb2 -0.00525 0.02605 0.01470

O35 moved by -0.00477 -0.01422 0.00000; energy -144137.154924
O1 0.00208 -0.00324 -0.00040
O2 0.00850 -0.01265 -0.01818
O3 -0.00173 -0.00017 -0.00110
O4 0.00209 0.00035 -0.00165
O5 -0.00146 0.00032 -0.00012
O6 -0.00218 0.00083 -0.00496
O7 -0.00116 -0.00581 0.00066
O8 -0.00327 -0.00189 0.00124
O9 0.00186 -0.00370 0.00146
O10 -0.01688 -0.01739 -0.01242
O11 -0.00232 -0.00986 -0.00060
O12 -0.00171 -0.00051 -0.00173
O13 0.00036 -0.00114 -0.00043
O14 -0.00132 0.00255 0.00261
O15 -0.00467 -0.00465 -0.00081
O16 0.00289 0.00126 0.00150
O17 0.00482 -0.00589 -0.00098
O18 0.01265 -0.01821 0.00799
O19 -0.00277 0.00927 -0.00864
O20 0.00031 0.00210 0.00102
O21 -0.00033 -0.00014 -0.00084
O22 -0.00148 0.00136 0.00289
O23 -0.00115 -0.00279 -0.00144
O24 -0.00083 -0.00079 0.00117
O25 0.00052 0.00063 0.00100
O26 -0.00447 -0.00030 0.00080
O27 0.00707 0.00991 0.00241
O28 0.00245 -0.00014 0.00199
O29 0.00080 -0.00027 -0.00120
O30 -0.00172 0.00167 0.00031
O31 -0.00186 0.00554 -0.00117
O32 0.00135 -0.00174 -0.00251
O33 -0.00103 0.00659 0.00392
O34 -0.01190 -0.01690 -0.01236
O35 -0.02062 0.10912 0.07507
O36 0.01156 -0.01012 0.00327
Si1 0.00499 -0.00208 -0.00011
Si2 0.01135 0.00901 0.00215
Si3 -0.00808 0.00740 -0.00561
Ti1 -0.00148 -0.00069 -0.00220
Ti2 0.01485 0.00998 -0.00025
Ge1 -0.00442 0.00258 0.00751
Ge2 0.00213 -0.00324 0.00292
Ge3 -0.00123 -0.00360 -0.00084
Zr1 -0.00308 0.00335 0.00410
Zr2 0.00277 -0.04222 -0.01746
Ba1 -0.00104 0.00109 0.00000
Ba2 0.00199 0.00005 0.00733
Ba3 0.00180 0.00468 0.00007
Ba4 -0.00289 0.00134 0.00003
Ba5 -0.00106 0.00547 0.00094
Ba6 0.00559 0.00694 -0.00846
Ba7 0.00010 -0.00191 0.00085
Ba8 -0.00064 0.00051 -0.00054
Ba9 0.00141 -0.00796 -0.00052
Ba10 0.00187 0.00341 -0.00738
Ba11 0.00194 -0.00753 -0.00059
Ba12 -0.00071 0.00009 0.00118
Pb1 -0.00510 0.00560 -0.00625
Pb2 0.00446 -0.02551 -0.01463

O35 moved by 0.00237 0.00695 0.01308; energy -144137.153949
O1 -0.00267 0.00398 0.00205
O2 -0.01719 0.02349 0.03399
O3 0.00320 0.00038 0.00424
O4 -0.00254 0.00030 0.00314
O5 0.00153 -0.00021 0.00238
O6 0.00204 0.00128 0.00836
O7 0.00051 0.00482 -0.00336
O8 0.00360 0.00104 -0.00478
O9 -0.00001 0.00228 -0.00223
O10 0.02201 0.02139 0.00751
O11 0.00278 0.00558 0.00216
O12 0.00320 0.00046 0.00354
O13 0.00058 -0.00205 0.00316
O14 0.00131 -0.00353 -0.00044
O15 0.00430 0.00511 0.00039
O16 -0.00458 -0.00475 -0.00212
O17 -0.00202 0.00296 -0.00048
O18 -0.01087 0.01810 -0.01955
O19 0.00616 -0.00853 0.03384
O20 0.00198 -0.00459 0.00187
O21 0.00279 0.00048 0.00367
O22 -0.00087 -0.00521 0.00366
O23 0.00068 0.00240 0.00842
O24 0.00099 -0.00371 0.00294
O25 -0.00172 -0.00062 -0.00569
O26 0.00347 0.00073 -0.00246
O27 -0.02701 -0.00931 0.00070
O28 -0.00131 -0.00145 -0.00245
O29 -0.00056 -0.00080 0.00191
O30 -0.00088 -0.00263 0.00019
O31 0.00596 -0.00972 0.02047
O32 -0.00038 0.00047 0.00129
O33 -0.02043 -0.01324 -0.00279
O34 0.01948 0.02579 0.01272
O35 0.07518 -0.14390 -0.20062
O36 -0.00877 0.00892 -0.00945
Si1 -0.00820 0.01116 -0.00873
Si2 -0.01524 -0.00977 0.00000
Si3 0.00368 -0.00492 0.00741
Ti1 0.00895 0.00988 -0.00003
Ti2 -0.01717 -0.01316 0.00155
Ge1 0.00707 -0.00666 -0.01367
Ge2 -0.00811 0.00822 -0.01494
Ge3 0.00953 0.00895 0.00286
Zr1 -0.00069 0.00012 -0.00683
Zr2 -0.00734 0.04107 0.04919
Ba1 0.00201 0.00074 -0.00339
Ba2 -0.00282 -0.00495 -0.01325
Ba3 0.00012 -0.00530 0.00083
Ba4 0.00351 -0.00281 0.00176
Ba5 0.00212 -0.00492 -0.00013
Ba6 -0.00245 0.00335 0.00714
Ba7 0.00342 0.00297 -0.00561
Ba8 -0.00087 0.00111 -0.00214
Ba9 -0.00832 0.00706 0.00719
Ba10 -0.00001 0.00366 0.00676
Ba11 -0.00553 0.00467 0.00645
Ba12 0.00219 -0.00177 -0.00071
Pb1 0.00396 -0.00318 0.00655
Pb2 -0.02976 0.03874 0.06553

O35 moved by -0.00237 -0.00695 -0.01308; energy -144137.153914
O1 0.00302 -0.00510 -0.00149
O2 0.01533 -0.02164 -0.03143
O3 -0.00476 -0.00001 -0.00473
O4 0.00321 -0.00013 -0.00310
O5 -0.00101 -0.00068 -0.00240
O6 -0.00302 -0.00018 -0.00854
O7 -0.00054 -0.00451 0.00321
O8 -0.00342 -0.00096 0.00422
O9 0.00042 -0.00317 0.00193
O10 -0.02229 -0.02061 -0.00803
O11 -0.00229 -0.00570 -0.00196
O12 -0.00250 -0.00063 -0.00227
O13 -0.00003 -0.00017 -0.00211
O14 -0.00289 0.00548 0.00149
O15 -0.00567 -0.00489 -0.00157
O16 0.00542 0.00385 0.00299
O17 0.00402 -0.00486 0.00012
O18 0.01019 -0.01637 0.01855
O19 -0.00650 0.00864 -0.03401
O20 -0.00196 0.00474 -0.00187
O21 -0.00250 -0.00102 -0.00296
O22 0.00004 0.00590 -0.00347
O23 -0.00084 -0.00165 -0.00800
O24 -0.00031 0.00194 -0.00138
O25 0.00250 -0.00003 0.00540
O26 -0.00471 0.00065 0.00384
O27 0.02590 0.00865 -0.00089
O28 0.00236 0.00062 0.00250
O29 0.00207 -0.00067 -0.00327
O30 0.00056 0.00342 -0.00064
O31 -0.00593 0.01061 -0.02115
O32 0.00136 -0.00302 -0.00309
O33 0.02041 0.01226 0.00204
O34 -0.01995 -0.02567 -0.01197
O35 -0.07680 0.14444 0.20252
O36 0.00975 -0.00971 0.00941
Si1 0.01145 -0.01248 0.00892
Si2 0.01445 0.00897 -0.00026
Si3 -0.00753 0.00694 -0.00720
Ti1 -0.01091 -0.00703 -0.00234
Ti2 0.02047 0.01199 -0.00196
Ge1 -0.00723 0.00632 0.01338
Ge2 0.00772 -0.00828 0.01406
Ge3 -0.00897 -0.00799 -0.00259
Zr1 -0.00333 0.00522 0.00824
Zr2 0.00905 -0.03989 -0.04650
Ba1 -0.00222 0.00029 0.00434
Ba2 0.00366 0.00398 0.01264
Ba3 0.00116 0.00454 -0.00050
Ba4 -0.00425 0.00293 -0.00164
Ba5 -0.00185 0.00529 0.00036
Ba6 0.00247 -0.00428 -0.00694
Ba7 -0.00210 -0.00336 0.00557
Ba8 -0.00020 -0.00052 0.00155
Ba9 0.00732 -0.00639 -0.00626
Ba10 0.00065 -0.00444 -0.00728
Ba11 0.00489 -0.00510 -0.00682
Ba12 -0.00168 0.00226 0.00073
Pb1 -0.00472 0.00324 -0.00666
Pb2 0.03303 -0.04202 -0.07076

O36 moved by 0.01500 0.00000 0.00000; energy -144137.154480
O1 0.00033 -0.00293 0.00192
O2 0.00127 -0.00157 -0.00084
O3 0.00105 -0.00035 0.00092
O4 -0.00053 -0.00041 -0.00064
O5 -0.00043 0.00253 0.00063
O6 0.00381 0.00003 -0.00042
O7 0.00273 0.00174 -0.00009
O8 -0.00090 0.00087 -0.00101
O9 -0.01202 0.00391 -0.00460
O10 -0.00145 0.00009 -0.00047
O11 0.00024 0.00176 -0.00016
O12 -0.00068 0.00098 0.00119
O13 -0.00132 -0.00029 -0.00192
O14 0.00085 0.00001 0.00035
O15 0.00487 0.00056 -0.00118
O16 -0.00196 -0.00278 -0.00041
O17 0.01828 -0.03501 -0.00185
O18 0.00296 -0.00413 0.00100
O19 -0.00083 -0.00021 -0.00168
O20 -0.00295 0.00057 0.00001
O21 -0.00102 0.00032 0.00164
O22 0.00052 0.00014 -0.00204
O23 0.00047 0.00142 0.00095
O24 -0.00074 0.00210 0.00107
O25 0.00236 0.00236 -0.00003
O26 0.00569 -0.00082 -0.00044
O27 0.00301 0.00000 -0.00059
O28 0.03114 -0.00721 0.04154
O29 0.00101 0.00110 0.00102
O30 0.00521 0.00105 -0.00016
O31 0.00172 -0.00170 0.00209
O32 -0.00573 0.00280 0.00509
O33 -0.00903 -0.00191 -0.00256
O34 0.01450 0.00336 0.00810
O35 0.00728 -0.01271 -0.00345
O36 -0.15822 0.11686 -0.12939
Si1 -0.00153 0.00004 -0.00044
Si2 0.00117 -0.00136 0.00002
Si3 0.09009 -0.05476 0.06157
Ti1 0.00506 -0.00032 -0.00082
Ti2 -0.01277 -0.00489 0.00117
Ge1 -0.00202 0.00148 0.00033
Ge2 0.00152 -0.00109 -0.00078
Ge3 -0.00635 -0.00280 -0.00056
Zr1 0.00274 -0.00214 -0.00182
Zr2 -0.00266 0.00666 0.00446
Ba1 0.00216 0.00070 -0.00052
Ba2 -0.00037 0.00009 -0.00336
Ba3 -0.00649 0.00211 -0.00109
Ba4 0.00094 0.00243 -0.00127
Ba5 0.00669 -0.00279 0.00107
Ba6 -0.00043 0.00055 -0.00003
Ba7 -0.00106 0.00036 0.00065
Ba8 -0.00113 0.00010 -0.00605
Ba9 0.00800 -0.00636 0.00058
Ba10 -0.00290 -0.00227 0.00639
Ba11 -0.00452 0.00145 -0.00088
Ba12 -0.00138 -0.00357 0.00562
Pb1 -0.00523 0.00785 0.00829
Pb2 0.01901 -0.01401 0.01384

O36 moved by -0.01500 0.00000 0.00000; energy -144137.154477
O1 0.00003 0.00178 -0.00140
O2 -0.00292 0.00308 0.00284
O3 -0.00260 0.00070 -0.00141
O4 0.00125 0.00061 0.00063
O5 0.00095 -0.00339 -0.00068
O6 -0.00477 0.00107 0.00011
O7 -0.00276 -0.00144 -0.00007
O8 0.00108 -0.00077 0.00051
O9 0.01249 -0.00419 0.00374
O10 0.00079 0.00035 -0.00009
O11 0.00024 -0.00203 0.00036
O12 0.00137 -0.00114 0.00004
O13 0.00185 -0.00192 0.00296
O14 -0.00244 0.00193 0.00070
O15 -0.00625 -0.00037 0.00000
O16 0.00282 0.00191 0.00130
O17 -0.01625 0.03272 0.00155
O18 -0.00365 0.00591 -0.00168
O19 0.00041 0.00053 0.00095
O20 0.00298 -0.00041 -0.00003
O21 0.00127 -0.00086 -0.00094
O22 -0.00136 0.00052 0.00232
O23 -0.00061 -0.00066 -0.00063
O24 0.00143 -0.00383 0.00046
O25 -0.00158 -0.00300 -0.00022
O26 -0.00695 0.00216 0.00178
O27 -0.00406 -0.00041 0.00061
O28 -0.02970 0.00626 -0.04065
O29 0.00050 -0.00255 -0.00236
O30 -0.00559 -0.00024 -0.00028
O31 -0.00158 0.00230 -0.00236
O32 0.00695 -0.00559 -0.00727
O33 0.00912 0.00081 0.00169
O34 -0.01499 -0.00286 -0.00738
O35 -0.00820 0.01575 0.00547
O36 0.15705 -0.11395 0.12547
Si1 0.00479 -0.00131 0.00061
Si2 -0.00189 0.00064 -0.00026
Si3 -0.09201 0.05230 -0.05699
Ti1 -0.00709 0.00306 -0.00157
Ti2 0.01608 0.00379 -0.00150
Ge1 0.00178 -0.00180 -0.00048
Ge2 -0.00185 0.00098 0.00001
Ge3 0.00693 0.00376 0.00082
Zr1 -0.00674 0.00746 0.00328
Zr2 0.00755 -0.01118 -0.00692
Ba1 -0.00240 0.00034 0.00158
Ba2 0.00125 -0.00104 0.00283
Ba3 0.00780 -0.00280 0.00138
Ba4 -0.00166 -0.00242 0.00135
Ba5 -0.00651 0.00304 -0.00097
Ba6 0.00037 -0.00165 0.00031
Ba7 0.00234 -0.00080 -0.00068
Ba8 0.00009 0.00051 0.00548
Ba9 -0.00922 0.00713 0.00019
Ba10 0.00315 0.00173 -0.00688
Ba11 0.00426 -0.00189 0.00082
Ba12 0.00239 0.00409 -0.00586
Pb1 0.00450 -0.00783 -0.00841
Pb2 -0.02030 0.01515 -0.01418

O36 moved by 0.00477 0.01422 0.00000; energy -144137.154470
O1 -0.00188 0.00034 -0.00211
O2 -0.00247 0.00271 0.00230
O3 -0.00125 0.00037 -0.00127
O4 0.00101 0.00062 -0.00115
O5 0.00143 0.00017 -0.00180
O6 -0.00001 0.00068 -0.00096
O7 0.00331 -0.00080 0.00125
O8 0.00254 0.00494 -0.00055
O9 -0.00013 0.03246 -0.04217
O10 0.00027 0.00333 0.00004
O11 0.00223 0.00211 -0.00056
O12 0.00180 0.00339 0.00001
O13 -0.00028 -0.00268 0.00434
O14 -0.00113 0.00155 0.00042
O15 -0.00253 -0.00155 0.00052
O16 0.00292 0.00438 0.00193
O17 -0.02553 0.02192 0.00129
O18 -0.00327 0.00528 -0.00152
O19 -0.00108 -0.00053 0.00169
O20 -0.00068 -0.00278 0.00042
O21 -0.00041 -0.00118 0.00329
O22 0.00011 0.00052 -0.00141
O23 0.00090 0.00022 0.00142
O24 0.00085 0.00758 -0.00043
O25 0.00326 0.00003 0.00019
O26 0.00059 -0.00083 0.00103
O27 -0.00182 0.00033 0.00084
O28 0.00336 -0.01389 0.00743
O29 0.00302 -0.00102 0.00030
O30 0.00083 -0.00094 -0.00025
O31 -0.00118 0.00297 -0.00324
O32 0.00230 -0.00627 -0.00726
O33 0.00881 0.01658 -0.00876
O34 -0.00357 -0.00682 0.00189
O35 -0.00974 0.01057 0.00459
O36 0.05871 -0.18692 0.11427
Si1 0.00181 -0.00198 0.00158
Si2 -0.00366 -0.00599 0.00074
Si3 -0.02248 0.09298 -0.04993
Ti1 -0.01155 -0.00935 0.00207
Ti2 0.00206 0.00385 -0.00198
Ge1 0.00061 -0.00234 0.00147
Ge2 0.00006 0.00097 -0.00276
Ge3 -0.00141 0.00261 -0.00122
Zr1 -0.00414 0.00648 0.00039
Zr2 0.00744 -0.00956 -0.00608
Ba1 -0.00176 -0.00030 0.00820
Ba2 0.00098 -0.00078 0.00055
Ba3 0.00232 -0.00009 0.00159
Ba4 0.00071 -0.00814 0.00133
Ba5 -0.00314 -0.00014 -0.00493
Ba6 0.00031 -0.00473 0.00064
Ba7 0.00070 0.00021 -0.00068
Ba8 -0.00030 0.00093 -0.00024
Ba9 -0.00033 0.00495 -0.00225
Ba10 -0.00414 0.00656 0.00130
Ba11 0.00112 -0.00086 0.00075
Ba12 -0.00003 0.00720 -0.00083
Pb1 0.00453 -0.00699 -0.00786
Pb2 -0.01102 0.02766 -0.01783

O36 moved by -0.00477 -0.01422 0.00000; energy -144137.154472
O1 0.00227 -0.00147 0.00263
O2 0.00082 -0.00120 -0.00028
O3 -0.00031 -0.00002 0.00077
O4 -0.00026 -0.00042 0.00117
O5 -0.00085 -0.00111 0.00171
O6 -0.00096 0.00040 0.00070
O7 -0.00338 0.00116 -0.00141
O8 -0.00238 -0.00484 0.00006
O9 0.00058 -0.03371 0.04268
O10 -0.00099 -0.00286 -0.00060
O11 -0.00178 -0.00232 0.00076
O12 -0.00111 -0.00352 0.00126
O13 0.00085 0.00046 -0.00329
O14 -0.00046 0.00039 0.00062
O15 0.00116 0.00178 -0.00169
O16 -0.00199 -0.00521 -0.00104
O17 0.02779 -0.02379 -0.00156
O18 0.00258 -0.00348 0.00083
O19 0.00062 0.00085 -0.00242
O20 0.00071 0.00293 -0.00046
O21 0.00065 0.00064 -0.00258
O22 -0.00096 0.00015 0.00162
O23 -0.00109 0.00057 -0.00110
O24 -0.00014 -0.00934 0.00192
O25 -0.00243 -0.00074 -0.00045
O26 -0.00185 0.00216 0.00033
O27 0.00077 -0.00077 -0.00081
O28 -0.00289 0.01310 -0.00791
O29 -0.00146 -0.00049 -0.00165
O30 -0.00120 0.00170 -0.00020
O31 0.00131 -0.00235 0.00295
O32 -0.00108 0.00343 0.00502
O33 -0.00856 -0.01721 0.00766
O34 0.00335 0.00734 -0.00093
O35 0.00877 -0.00765 -0.00257
O36 -0.05976 0.18758 -0.11685
Si1 0.00145 0.00068 -0.00138
Si2 0.00302 0.00522 -0.00100
Si3 0.02168 -0.09304 0.05332
Ti1 0.00929 0.01207 -0.00442
Ti2 0.00120 -0.00507 0.00166
Ge1 -0.00088 0.00203 -0.00165
Ge2 -0.00033 -0.00106 0.00200
Ge3 0.00200 -0.00153 0.00148
Zr1 0.00005 -0.00113 0.00104
Zr2 -0.00251 0.00505 0.00363
Ba1 0.00154 0.00132 -0.00718
Ba2 -0.00006 -0.00019 -0.00111
Ba3 -0.00096 -0.00068 -0.00129
Ba4 -0.00149 0.00821 -0.00124
Ba5 0.00317 -0.00008 0.00479
Ba6 -0.00030 0.00359 -0.00036
Ba7 0.00059 -0.00064 0.00066
Ba8 -0.00077 -0.00032 -0.00023
Ba9 -0.00076 -0.00350 0.00337
Ba10 0.00469 -0.00715 -0.00185
Ba11 -0.00138 0.00046 -0.00081
Ba12 0.00066 -0.00660 0.00071
Pb1 -0.00529 0.00698 0.00773
Pb2 0.00903 -0.02675 0.01721

O36 moved by 0.00237 0.00695 0.01308; energy -144137.154782
O1 0.00067 -0.00288 0.00209
O2 -0.00057 0.00050 0.00152
O3 -0.00001 -0.00053 0.00090
O4 -0.00123 -0.00038 0.00180
O5 -0.00051 -0.00076 0.00087
O6 0.00020 -0.00034 0.00174
O7 0.00188 0.00096 -0.00228
O8 0.00047 0.00140 -0.00320
O9 -0.00268 -0.02286 0.00317
O10 -0.00133 0.00176 -0.00058
O11 -0.00039 -0.00122 0.00040
O12 0.00142 0.00111 0.00453
O13 -0.00147 0.00086 0.00233
O14 -0.00073 0.00132 0.00159
O15 0.00012 0.00136 -0.00026
O16 -0.00055 0.00041 -0.00017
O17 -0.00806 0.00500 -0.01152
O18 -0.00094 0.00187 -0.00144
O19 -0.00179 0.00170 0.00069
O20 -0.00184 0.00091 0.00622
O21 0.00177 0.00227 0.00461
O22 -0.00100 -0.00014 0.00174
O23 0.00063 0.00191 0.00291
O24 0.00063 0.00414 0.00319
O25 0.00261 0.00075 -0.00297
O26 0.00050 -0.00057 -0.00234
O27 0.00051 0.00046 -0.00037
O28 0.03731 -0.01283 0.02561
O29 0.00183 0.00223 0.00359
O30 0.00184 0.00174 0.00013
O31 0.00131 -0.00194 0.00214
O32 -0.00133 -0.00183 0.01559
O33 -0.00306 -0.00194 -0.00553
O34 0.01016 0.00047 0.00338
O35 -0.00199 0.00176 -0.00509
O36 -0.08250 0.05263 -0.14711
Si1 0.00132 0.00032 -0.00204
Si2 -0.00047 -0.00015 0.00119
Si3 0.03611 -0.01426 0.08326
Ti1 0.00109 -0.00078 0.00097
Ti2 -0.00498 -0.00367 0.00139
Ge1 -0.00026 0.00203 -0.00251
Ge2 0.00074 -0.00426 -0.00590
Ge3 -0.00385 -0.00306 0.00111
Zr1 0.00081 -0.00533 -0.01234
Zr2 0.00383 -0.00381 0.00046
Ba1 0.00120 0.00358 -0.00458
Ba2 -0.00076 -0.00008 -0.00406
Ba3 -0.00186 0.00259 0.00167
Ba4 -0.00142 0.00109 0.00134
Ba5 -0.00040 -0.00221 0.00353
Ba6 -0.00092 -0.00122 0.00055
Ba7 0.00076 -0.00108 -0.00179
Ba8 -0.00180 0.00020 -0.00717
Ba9 0.00077 -0.00505 0.00422
Ba10 0.00611 0.00116 0.00205
Ba11 -0.00096 0.00120 0.00077
Ba12 0.00302 0.00294 0.00607
Pb1 0.00121 -0.00261 -0.00005
Pb2 0.00883 -0.00682 0.02399

O36 moved by -0.00237 -0.00695 -0.01308; energy -144137.154787
O1 -0.00029 0.00172 -0.00157
O2 -0.00107 0.00100 0.00046
O3 -0.00154 0.00088 -0.00139
O4 0.00199 0.00059 -0.00178
O5 0.00105 -0.00016 -0.00093
O6 -0.00119 0.00143 -0.00200
O7 -0.00196 -0.00061 0.00212
O8 -0.00030 -0.00131 0.00270
O9 0.00311 0.02208 -0.00388
O10 0.00060 -0.00130 0.00001
O11 0.00085 0.00101 -0.00020
O12 -0.00071 -0.00122 -0.00328
O13 0.00206 -0.00311 -0.00125
O14 -0.00085 0.00062 -0.00054
O15 -0.00152 -0.00114 -0.00090
O16 0.00145 -0.00126 0.00107
O17 0.00977 -0.00647 0.01127
O18 0.00023 -0.00005 0.00075
O19 0.00130 -0.00136 -0.00144
O20 0.00183 -0.00074 -0.00614
O21 -0.00152 -0.00281 -0.00390
O22 0.00015 0.00080 -0.00152
O23 -0.00082 -0.00112 -0.00257
O24 0.00008 -0.00599 -0.00165
O25 -0.00178 -0.00142 0.00267
O26 -0.00177 0.00191 0.00369
O27 -0.00154 -0.00088 0.00039
O28 -0.03565 0.01173 -0.02537
O29 -0.00026 -0.00371 -0.00494
O30 -0.00218 -0.00096 -0.00057
O31 -0.00118 0.00256 -0.00244
O32 0.00253 -0.00084 -0.01803
O33 0.00313 0.00081 0.00461
O34 -0.01053 0.00010 -0.00251
O35 0.00118 0.00105 0.00702
O36 0.08258 -0.05213 0.14657
Si1 0.00194 -0.00161 0.00222
Si2 -0.00017 -0.00063 -0.00144
Si3 -0.03901 0.01419 -0.08239
Ti1 -0.00320 0.00359 -0.00336
Ti2 0.00831 0.00249 -0.00172
Ge1 -0.00001 -0.00234 0.00234
Ge2 -0.00099 0.00412 0.00512
Ge3 0.00439 0.00406 -0.00082
Zr1 -0.00493 0.01071 0.01380
Zr2 0.00109 -0.00067 -0.00282
Ba1 -0.00143 -0.00254 0.00560
Ba2 0.00168 -0.00090 0.00352
Ba3 0.00319 -0.00330 -0.00134
Ba4 0.00063 -0.00107 -0.00123
Ba5 0.00037 0.00202 -0.00369
Ba6 0.00092 0.00013 -0.00028
Ba7 0.00052 0.00064 0.00176
Ba8 0.00072 0.00043 0.00660
Ba9 -0.00180 0.00637 -0.00303
Ba10 -0.00551 -0.00173 -0.00262
Ba11 0.00070 -0.00162 -0.00084
Ba12 -0.00244 -0.00238 -0.00614
Pb1 -0.00195 0.00256 -0.00021
Pb2 -0.01025 0.00777 -0.02357

Si1 moved by 0.01500 0.00000 0.00000; energy -144137.150223
O1 -0.00761 -0.00358 -0.00029
O2 -0.00068 -0.00494 -0.00138
O3 0.22088 0.13289 0.10997
O4 -0.00228 -0.00144 0.00040
O5 -0.00637 0.00019 0.00253
O6 -0.00212 -0.00546 0.00207
O7 0.00384 -0.00225 0.00105
O8 -0.00205 0.00075 0.00013
O9 -0.00400 0.00062 0.00273
O10 0.00229 0.00091 -0.00090
O11 0.00560 0.00659 0.00489
O12 -0.00097 0.00266 0.00010
O13 -0.00541 0.00744 -0.00297
O14 0.09702 -0.05989 -0.05364
O15 0.00892 0.01017 0.00027
O16 -0.00869 -0.00311 0.00291
O17 -0.00218 0.00028 0.00029
O18 0.00462 -0.00460 0.00976
O19 0.00022 -0.00601 0.00228
O20 -0.00804 -0.00321 0.00072
O21 -0.00283 -0.00227 -0.00009
O22 0.24537 0.14391 -0.12131
O23 -0.00178 -0.00647 -0.00230
O24 -0.00672 -0.00003 -0.00214
O25 -0.00145 0.00014 -0.00050
O26 0.00256 -0.00180 -0.00052
O27 0.00206 0.00051 0.00067
O28 -0.00324 0.00066 -0.00251
O29 -0.00055 0.00196 -0.00049
O30 0.00525 0.00622 -0.00472
O31 0.09346 -0.05803 0.06016
O32 -0.00440 0.00683 0.00168
O33 -0.00820 -0.00248 -0.00258
O34 0.00870 0.00923 -0.00005
O35 0.00341 -0.00344 -0.00837
O36 -0.00268 0.00087 -0.00054
Si1 -0.72676 -0.16091 0.00808
Si2 0.00055 -0.00443 -0.00116
Si3 0.00537 -0.00030 -0.00013
Ti1 0.01290 0.00183 -0.00083
Ti2 -0.01434 0.00028 -0.00035
Ge1 0.01142 0.00919 0.00040
Ge2 0.01226 0.01090 -0.00087
Ge3 0.00169 -0.00263 0.00135
Zr1 0.00453 -0.00693 0.00119
Zr2 -0.00785 0.01081 -0.00150
Ba1 0.03111 -0.00975 -0.00690
Ba2 -0.01405 0.00507 -0.00558
Ba3 0.00036 0.00044 0.01544
Ba4 0.00273 -0.00070 -0.00128
Ba5 0.00369 -0.00179 -0.00031
Ba6 0.00207 0.01376 0.02175
Ba7 -0.01448 0.00548 0.00535
Ba8 0.02956 -0.00894 0.00719
Ba9 0.00251 -0.00017 0.00140
Ba10 0.00044 0.00052 -0.01688
Ba11 0.00149 0.01442 -0.02152
Ba12 0.00366 -0.00201 0.00025
Pb1 0.01465 -0.01922 -0.02144
Pb2 0.01455 -0.01874 0.01903

Si1 moved by -0.01500 0.00000 0.00000; energy -144137.150180
O1 0.00800 0.00250 0.00087
O2 -0.00098 0.00642 0.00339
O3 -0.23326 -0.14446 -0.12028
O4 0.00303 0.00166 -0.00039
O5 0.00696 -0.00109 -0.00266
O6 0.00116 0.00658 -0.00233
O7 -0.00388 0.00255 -0.00119
O8 0.00220 -0.00066 -0.00064
O9 0.00442 -0.00153 -0.00296
O10 -0.00295 -0.00043 0.00034
O11 -0.00515 -0.00675 -0.00459
O12 0.00164 -0.00279 0.00113
O13 0.00583 -0.00955 0.00386
O14 -0.10114 0.06636 0.05876
O15 -0.01010 -0.00979 -0.00145
O16 0.00941 0.00212 -0.00203
O17 0.00418 -0.00220 -0.00064
O18 -0.00521 0.00628 -0.01027
O19 -0.00064 0.00634 -0.00300
O20 0.00807 0.00331 -0.00067
O21 0.00306 0.00171 0.00078
O22 -0.23349 -0.13067 0.11106
O23 0.00161 0.00722 0.00265
O24 0.00738 -0.00171 0.00361
O25 0.00226 -0.00080 0.00023
O26 -0.00382 0.00318 0.00189
O27 -0.00312 -0.00097 -0.00065
O28 0.00431 -0.00152 0.00263
O29 0.00209 -0.00346 -0.00086
O30 -0.00556 -0.00552 0.00442
O31 -0.09165 0.05517 -0.05691
O32 0.00562 -0.00960 -0.00385
O33 0.00832 0.00145 0.00164
O34 -0.00894 -0.00874 0.00099
O35 -0.00422 0.00623 0.01040
O36 0.00363 -0.00162 0.00036
Si1 0.72896 0.15796 0.00430
Si2 -0.00118 0.00364 0.00089
Si3 -0.00926 0.00236 0.00023
Ti1 -0.01496 0.00096 -0.00145
Ti2 0.01754 -0.00150 0.00001
Ge1 -0.01165 -0.00958 -0.00060
Ge2 -0.01259 -0.01097 0.00006
Ge3 -0.00115 0.00367 -0.00111
Zr1 -0.00855 0.01224 0.00033
Zr2 0.01272 -0.01525 -0.00099
Ba1 -0.03077 0.01058 0.00770
Ba2 0.01493 -0.00592 0.00504
Ba3 0.00094 -0.00120 -0.01525
Ba4 -0.00348 0.00080 0.00134
Ba5 -0.00340 0.00219 0.00055
Ba6 -0.00211 -0.01473 -0.02121
Ba7 0.01578 -0.00602 -0.00535
Ba8 -0.03119 0.00978 -0.00793
Ba9 -0.00376 0.00082 -0.00070
Ba10 0.00025 -0.00106 0.01616
Ba11 -0.00175 -0.01496 0.02173
Ba12 -0.00319 0.00248 -0.00021
Pb1 -0.01538 0.01932 0.02137
Pb2 -0.01580 0.01916 -0.01858

Si1 moved by 0.00477 0.01422 0.00000; energy -144137.149938
O1 -0.00762 -0.00261 -0.00086
O2 -0.00377 -0.00524 -0.00238
O3 0.19289 0.19702 0.11701
O4 -0.00088 -0.00441 -0.00013
O5 -0.00347 0.00204 0.00243
O6 -0.00591 -0.00726 0.00263
O7 0.00066 -0.00073 -0.00116
O8 0.00059 -0.00061 -0.00259
O9 -0.00101 0.00073 0.00005
O10 -0.00091 -0.00125 -0.00308
O11 0.00756 0.00281 -0.00561
O12 0.00300 -0.00191 0.00046
O13 0.00529 -0.00745 0.00277
O14 -0.02959 0.10019 0.04812
O15 -0.00379 -0.00683 -0.00511
O16 0.00896 0.00413 -0.00305
O17 0.00018 -0.00182 -0.00171
O18 -0.00260 0.00254 -0.00957
O19 -0.00312 -0.00589 0.00298
O20 -0.00696 -0.00226 0.00119
O21 -0.00084 -0.00495 0.00048
O22 0.21409 0.20001 -0.12254
O23 -0.00530 -0.00730 -0.00255
O24 -0.00311 0.00166 -0.00180
O25 0.00077 -0.00106 0.00199
O26 -0.00046 -0.00054 0.00216
O27 -0.00125 -0.00152 0.00291
O28 -0.00014 0.00081 0.00015
O29 0.00347 -0.00265 -0.00070
O30 0.00687 0.00335 0.00621
O31 -0.02313 0.09620 -0.05032
O32 0.00607 -0.00767 -0.00333
O33 0.00885 0.00386 0.00269
O34 -0.00304 -0.00634 0.00499
O35 -0.00229 0.00235 0.01010
O36 0.00010 -0.00152 0.00152
Si1 -0.38096 -0.67675 0.00777
Si2 -0.00243 0.00398 0.00365
Si3 -0.00080 0.00175 -0.00020
Ti1 -0.00586 -0.00790 -0.00127
Ti2 0.00687 0.00923 -0.00014
Ge1 0.01296 0.01135 0.00133
Ge2 0.01223 0.01157 -0.00187
Ge3 -0.00129 0.00482 -0.00368
Zr1 -0.00729 0.01103 0.00061
Zr2 0.00535 -0.00134 -0.00114
Ba1 0.00385 -0.01166 0.00328
Ba2 -0.00416 0.04151 0.00552
Ba3 0.00387 -0.00282 0.01827
Ba4 -0.00009 0.00095 0.00218
Ba5 -0.00020 0.00229 0.00069
Ba6 0.01283 -0.00273 0.02153
Ba7 -0.00339 0.04190 -0.00678
Ba8 0.00307 -0.01197 -0.00351
Ba9 -0.00060 0.00144 -0.00178
Ba10 0.00337 -0.00298 -0.01750
Ba11 0.01419 -0.00166 -0.02269
Ba12 -0.00005 0.00248 -0.00054
Pb1 -0.01035 0.01953 0.02113
Pb2 -0.01131 0.02011 -0.01920

Si1 moved by -0.00477 -0.01422 0.00000; energy -144137.149936
O1 0.00798 0.00142 0.00141
O2 0.00216 0.00672 0.00443
O3 -0.21083 -0.20682 -0.12928
O4 0.00167 0.00458 0.00015
O5 0.00405 -0.00298 -0.00251
O6 0.00502 0.00838 -0.00290
O7 -0.00071 0.00106 0.00098
O8 -0.00047 0.00071 0.00209
O9 0.00143 -0.00165 -0.00034
O10 0.00021 0.00171 0.00254
O11 -0.00719 -0.00303 0.00591
O12 -0.00236 0.00176 0.00078
O13 -0.00482 0.00538 -0.00186
O14 0.02543 -0.09628 -0.04456
O15 0.00256 0.00714 0.00386
O16 -0.00826 -0.00511 0.00398
O17 0.00184 -0.00010 0.00133
O18 0.00202 -0.00085 0.00906
O19 0.00265 0.00622 -0.00366
O20 0.00699 0.00248 -0.00117
O21 0.00103 0.00444 0.00022
O22 -0.19862 -0.19030 0.11180
O23 0.00506 0.00806 0.00287
O24 0.00377 -0.00337 0.00332
O25 0.00006 0.00038 -0.00225
O26 -0.00078 0.00189 -0.00082
O27 0.00022 0.00108 -0.00286
O28 0.00121 -0.00167 -0.00009
O29 -0.00190 0.00117 -0.00065
O30 -0.00711 -0.00260 -0.00651
O31 0.02552 -0.09728 0.05256
O32 -0.00491 0.00485 0.00117
O33 -0.00869 -0.00490 -0.00357
O34 0.00284 0.00691 -0.00412
O35 0.00147 0.00042 -0.00808
O36 0.00083 0.00078 -0.00172
Si1 0.38457 0.67633 0.00977
Si2 0.00183 -0.00476 -0.00393
Si3 -0.00309 0.00031 0.00034
Ti1 0.00379 0.01068 -0.00106
Ti2 -0.00367 -0.01045 -0.00013
Ge1 -0.01332 -0.01159 -0.00157
Ge2 -0.01241 -0.01176 0.00103
Ge3 0.00179 -0.00379 0.00391
Zr1 0.00328 -0.00572 0.00090
Zr2 -0.00049 -0.00309 -0.00142
Ba1 -0.00410 0.01271 -0.00231
Ba2 0.00517 -0.04330 -0.00625
Ba3 -0.00263 0.00211 -0.01803
Ba4 -0.00067 -0.00082 -0.00212
Ba5 0.00053 -0.00193 -0.00044
Ba6 -0.01276 0.00158 -0.02100
Ba7 0.00455 -0.04149 0.00658
Ba8 -0.00411 0.01257 0.00293
Ba9 -0.00063 -0.00081 0.00247
Ba10 -0.00264 0.00238 0.01682
Ba11 -0.01458 0.00131 0.02290
Ba12 0.00050 -0.00197 0.00059
Pb1 0.00946 -0.01957 -0.02120
Pb2 0.01023 -0.01956 0.01965

Si1 moved by 0.00237 0.00695 0.01308; energy -144137.151091
O1 -0.00837 -0.00322 -0.00101
O2 -0.00256 -0.00609 -0.00355
O3 0.18700 0.17065 0.17487
O4 -0.00308 -0.00322 0.00127
O5 -0.00181 0.00206 0.00450
O6 -0.00426 -0.00681 0.00601
O7 -0.00035 -0.00153 -0.00476
O8 0.00094 -0.00269 -0.00548
O9 0.00140 -0.00007 -0.00182
O10 -0.00249 -0.00386 -0.00454
O11 0.00925 -0.00788 -0.01062
O12 0.00393 -0.00431 0.00257
O13 0.00713 -0.01022 0.00501
O14 -0.07170 0.11925 0.12672
O15 -0.00582 -0.00964 -0.00367
O16 0.01004 0.00244 -0.00420
O17 0.00078 -0.00284 -0.00380
O18 -0.00205 0.00138 -0.01332
O19 -0.00140 0.00076 -0.00146
O20 0.00125 0.00070 -0.00019
O21 0.00250 -0.00148 0.00174
O22 -0.00011 0.02286 0.05913
O23 -0.00161 0.00005 0.00364
O24 -0.00122 -0.00084 0.00280
O25 -0.00010 0.00193 -0.00292
O26 0.00074 0.00117 -0.00333
O27 0.00166 0.00297 -0.00160
O28 -0.00192 0.00028 -0.00162
O29 -0.00072 0.00213 0.00226
O30 -0.00239 0.01114 -0.00518
O31 0.04320 -0.02275 0.08795
O32 -0.00217 0.00269 0.00241
O33 -0.00245 0.00043 -0.00210
O34 0.00294 0.00444 0.00172
O35 -0.00030 0.00168 -0.00353
O36 -0.00017 0.00058 -0.00215
Si1 -0.17030 -0.32945 -0.49156
Si2 -0.00416 0.01166 0.00685
Si3 -0.00133 0.00135 0.00439
Ti1 -0.00259 -0.00318 -0.00258
Ti2 0.00359 0.00403 -0.00019
Ge1 0.01455 0.01439 -0.00094
Ge2 -0.00196 -0.00318 -0.00263
Ge3 0.00244 -0.00707 0.00334
Zr1 -0.00433 0.00590 -0.00943
Zr2 0.00331 -0.00142 0.01094
Ba1 -0.00391 0.00095 -0.00605
Ba2 -0.00804 0.02937 -0.00777
Ba3 0.01053 0.00413 0.02804
Ba4 -0.00059 0.00142 0.00398
Ba5 -0.00109 0.00106 0.00130
Ba6 0.02456 0.01372 0.02369
Ba7 0.00456 0.01120 -0.01314
Ba8 0.00655 -0.01211 -0.00979
Ba9 -0.00004 -0.00012 0.00229
Ba10 -0.00666 -0.00705 0.00964
Ba11 -0.01285 -0.01642 0.00278
Ba12 0.00147 0.00146 0.00057
Pb1 -0.01561 0.02745 0.03135
Pb2 0.00621 -0.01024 0.01315

Si1 moved by -0.00237 -0.00695 -0.01308; energy -144137.151055
O1 0.00867 0.00204 0.00150
O2 0.00096 0.00753 0.00549
O3 -0.20754 -0.18382 -0.18419
O4 0.00382 0.00341 -0.00126
O5 0.00233 -0.00296 -0.00454
O6 0.00331 0.00782 -0.00622
O7 0.00031 0.00178 0.00465
O8 -0.00086 0.00282 0.00500
O9 -0.00101 -0.00084 0.00152
O10 0.00184 0.00439 0.00398
O11 -0.00901 0.00787 0.01106
O12 -0.00333 0.00424 -0.00139
O13 -0.00669 0.00816 -0.00408
O14 0.06142 -0.10790 -0.11817
O15 0.00459 0.00991 0.00249
O16 -0.00931 -0.00339 0.00514
O17 0.00126 0.00090 0.00344
O18 0.00148 0.00033 0.01268
O19 0.00096 -0.00040 0.00070
O20 -0.00123 -0.00050 0.00020
O21 -0.00228 0.00096 -0.00104
O22 -0.00351 -0.02397 -0.05686
O23 0.00143 0.00072 -0.00326
O24 0.00186 -0.00088 -0.00126
O25 0.00092 -0.00261 0.00267
O26 -0.00198 0.00016 0.00469
O27 -0.00268 -0.00342 0.00163
O28 0.00300 -0.00114 0.00168
O29 0.00228 -0.00363 -0.00364
O30 0.00213 -0.01053 0.00483
O31 -0.04268 0.02201 -0.08811
O32 0.00335 -0.00549 -0.00454
O33 0.00250 -0.00149 0.00121
O34 -0.00314 -0.00393 -0.00077
O35 -0.00047 0.00111 0.00545
O36 0.00110 -0.00133 0.00197
Si1 0.20368 0.33551 0.49040
Si2 0.00360 -0.01264 -0.00716
Si3 -0.00257 0.00072 -0.00423
Ti1 0.00059 0.00593 0.00020
Ti2 -0.00038 -0.00516 -0.00019
Ge1 -0.01472 -0.01451 0.00077
Ge2 0.00168 0.00298 0.00182
Ge3 -0.00193 0.00814 -0.00310
Zr1 0.00035 -0.00061 0.01098
Zr2 0.00150 -0.00306 -0.01330
Ba1 0.00371 0.00012 0.00708
Ba2 0.00890 -0.03060 0.00736
Ba3 -0.00949 -0.00492 -0.02797
Ba4 -0.00016 -0.00130 -0.00389
Ba5 0.00141 -0.00068 -0.00108
Ba6 -0.02405 -0.01452 -0.02290
Ba7 -0.00332 -0.01165 0.01305
Ba8 -0.00760 0.01269 0.00925
Ba9 -0.00119 0.00073 -0.00158
Ba10 0.00748 0.00659 -0.01038
Ba11 0.01250 0.01593 -0.00290
Ba12 -0.00100 -0.00095 -0.00056
Pb1 0.01461 -0.02732 -0.03151
Pb2 -0.00738 0.01068 -0.01285

Si2 moved by 0.01500 0.00000 0.00000; energy -144137.151264
O1 -0.00481 -0.00015 -0.00023
O2 -0.01451 0.00491 0.01033
O3 -0.00235 0.00249 0.00206
O4 -0.01004 -0.00126 -0.00208
O5 -0.00268 0.00325 0.00224
O6 -0.00393 0.00156 0.00037
O7 0.00444 0.00636 -0.00987
O8 0.13217 -0.02610 -0.12442
O9 -0.00550 -0.01354 0.00002
O10 0.17045 0.07364 0.01525
O11 0.08673 -0.08689 -0.04195
O12 0.10912 -0.04123 0.06521
O13 -0.00402 0.00477 -0.00513
O14 -0.00256 0.00259 0.00122
O15 -0.00384 0.00038 -0.00196
O16 -0.00583 0.00002 0.00340
O17 -0.00430 -0.00100 0.00175
O18 -0.01371 0.00715 -0.01148
O19 -0.00084 -0.01205 0.01059
O20 0.00331 -0.00249 0.00115
O21 0.01073 0.00660 -0.00160
O22 -0.00025 0.00158 0.00186
O23 0.00297 -0.00015 0.00106
O24 0.00147 0.00067 0.00543
O25 -0.00324 0.00415 -0.00050
O26 -0.00292 0.00293 0.00099
O27 -0.01593 -0.00492 0.00031
O28 -0.00305 -0.00265 0.00018
O29 -0.00571 0.00802 0.00218
O30 -0.00309 0.00344 0.00085
O31 0.00179 0.00001 0.00076
O32 0.00384 -0.00535 -0.00946
O33 0.00662 0.00320 -0.00021
O34 0.00299 -0.00078 0.00138
O35 -0.00021 -0.01107 -0.00955
O36 0.00201 -0.00445 0.00164
Si1 0.00252 -0.00318 -0.00316
Si2 -0.58412 0.08171 0.09172
Si3 0.00675 0.00744 -0.00526
Ti1 0.00639 -0.01260 -0.01356
Ti2 0.00504 -0.00468 0.00363
Ge1 0.01179 -0.00280 -0.00503
Ge2 -0.01218 0.00306 -0.00813
Ge3 0.01071 -0.00260 -0.00211
Zr1 0.01407 -0.02324 0.03569
Zr2 0.07329 0.03367 0.00276
Ba1 -0.00285 0.01049 0.00730
Ba2 -0.00037 0.00448 -0.03047
Ba3 0.01632 -0.01473 -0.00047
Ba4 0.04868 -0.00673 -0.00305
Ba5 -0.00122 0.00919 -0.00900
Ba6 -0.00953 0.00023 0.01712
Ba7 0.00513 -0.00086 -0.00148
Ba8 0.00157 -0.00134 -0.00122
Ba9 -0.01849 -0.00004 -0.00105
Ba10 -0.00491 -0.00159 0.00109
Ba11 0.00393 -0.00101 0.00115
Ba12 0.00315 -0.00052 0.00118
Pb1 0.01062 -0.00431 0.00427
Pb2 -0.01162 0.00635 0.00628

Si2 moved by -0.01500 0.00000 0.00000; energy -144137.151220
O1 0.00519 -0.00104 0.00073
O2 0.01292 -0.00338 -0.00835
O3 0.00078 -0.00217 -0.00258
O4 0.01082 0.00149 0.00206
O5 0.00327 -0.00421 -0.00234
O6 0.00297 -0.00047 -0.00064
O7 -0.00457 -0.00610 0.00976
O8 -0.12980 0.02426 0.11641
O9 0.00575 0.01233 -0.00025
O10 -0.18880 -0.08582 -0.01832
O11 -0.08490 0.08671 0.04237
O12 -0.10544 0.03727 -0.05810
O13 0.00462 -0.00706 0.00626
O14 0.00098 -0.00066 -0.00018
O15 0.00251 -0.00013 0.00079
O16 0.00670 -0.00089 -0.00246
O17 0.00626 -0.00091 -0.00203
O18 0.01307 -0.00531 0.01081
O19 0.00042 0.01240 -0.01131
O20 -0.00330 0.00267 -0.00114
O21 -0.01051 -0.00714 0.00231
O22 -0.00061 -0.00088 -0.00161
O23 -0.00314 0.00095 -0.00072
O24 -0.00077 -0.00242 -0.00396
O25 0.00405 -0.00481 0.00023
O26 0.00168 -0.00162 0.00034
O27 0.01475 0.00444 -0.00029
O28 0.00407 0.00175 -0.00012
O29 0.00726 -0.00949 -0.00355
O30 0.00274 -0.00268 -0.00130
O31 -0.00172 0.00067 -0.00111
O32 -0.00275 0.00267 0.00746
O33 -0.00667 -0.00437 -0.00073
O34 -0.00310 0.00140 -0.00045
O35 -0.00050 0.01378 0.01136
O36 -0.00105 0.00363 -0.00175
Si1 0.00078 0.00190 0.00334
Si2 0.59420 -0.06377 -0.08823
Si3 -0.01050 -0.00526 0.00527
Ti1 -0.00859 0.01552 0.01125
Ti2 -0.00185 0.00348 -0.00396
Ge1 -0.01207 0.00253 0.00490
Ge2 0.01191 -0.00321 0.00735
Ge3 -0.01014 0.00359 0.00239
Zr1 -0.01814 0.02858 -0.03428
Zr2 -0.06865 -0.03835 -0.00518
Ba1 0.00258 -0.00940 -0.00622
Ba2 0.00138 -0.00546 0.03013
Ba3 -0.01524 0.01425 0.00078
Ba4 -0.04843 0.00662 0.00306
Ba5 0.00147 -0.00886 0.00921
Ba6 0.00960 -0.00136 -0.01693
Ba7 -0.00385 0.00041 0.00146
Ba8 -0.00264 0.00195 0.00065
Ba9 0.01723 0.00092 0.00177
Ba10 0.00558 0.00096 -0.00170
Ba11 -0.00421 0.00060 -0.00122
Ba12 -0.00267 0.00105 -0.00115
Pb1 -0.01142 0.00436 -0.00443
Pb2 0.01048 -0.00588 -0.00588

Si2 moved by 0.00477 0.01422 0.00000; energy -144137.151137
O1 -0.00179 0.00280 -0.00059
O2 -0.00919 0.00622 0.00980
O3 0.00433 -0.00086 -0.00581
O4 0.00296 0.00141 0.00232
O5 -0.00072 0.00040 -0.00119
O6 0.00025 0.00060 0.00270
O7 0.00847 -0.00533 0.01725
O8 0.01641 0.05951 0.00295
O9 -0.01696 -0.00942 0.00390
O10 0.12631 0.12632 0.01719
O11 -0.06101 0.29371 0.11701
O12 -0.00720 0.07564 -0.03145
O13 0.00183 -0.00310 0.00433
O14 0.00065 -0.00144 -0.00274
O15 0.00284 0.00308 0.00076
O16 -0.00197 -0.00124 -0.00016
O17 -0.00247 0.00167 0.00451
O18 -0.01041 0.00814 -0.01072
O19 -0.00320 -0.01124 0.00804
O20 -0.00099 -0.00642 -0.00013
O21 -0.00048 -0.00313 0.00411
O22 0.00078 -0.00516 -0.00514
O23 -0.00051 0.00125 0.00289
O24 0.00072 -0.00091 0.00010
O25 0.00155 -0.00117 -0.00238
O26 0.00196 -0.00326 0.00011
O27 -0.01056 -0.00636 0.00007
O28 -0.00103 -0.00737 0.00050
O29 0.00340 -0.00350 -0.00004
O30 0.00195 -0.00412 -0.00044
O31 -0.00034 0.00158 -0.00537
O32 -0.00044 0.00182 0.00348
O33 0.00320 0.00022 -0.00418
O34 -0.00345 -0.00343 0.00227
O35 -0.00201 -0.01141 -0.00761
O36 0.00002 -0.00698 0.00374
Si1 -0.00192 0.00417 0.00991
Si2 -0.10538 -0.60056 -0.10953
Si3 0.00837 0.00957 -0.00863
Ti1 -0.00028 -0.00238 -0.00146
Ti2 -0.00406 0.00737 -0.00872
Ge1 0.00086 -0.00737 -0.00442
Ge2 -0.00046 0.00750 -0.00586
Ge3 0.00035 0.00781 0.00099
Zr1 -0.00983 0.01087 -0.01604
Zr2 0.06145 0.02807 0.00188
Ba1 0.01135 0.00409 0.01769
Ba2 0.00305 -0.01432 -0.01469
Ba3 -0.01113 -0.00483 -0.00296
Ba4 0.00963 -0.01195 0.00147
Ba5 0.00443 0.00078 -0.01043
Ba6 -0.00180 -0.00677 0.01381
Ba7 0.00099 0.00253 -0.00171
Ba8 -0.00082 0.00279 0.00023
Ba9 -0.00997 0.04143 0.00400
Ba10 0.00119 0.03009 -0.00376
Ba11 0.00085 0.00159 0.00216
Ba12 -0.00076 0.00118 -0.00078
Pb1 0.00140 -0.00451 0.00246
Pb2 -0.00041 0.00431 0.00429

Si2 moved by -0.00477 -0.01422 0.00000; energy -144137.151153
O1 0.00215 -0.00394 0.00112
O2 0.00758 -0.00473 -0.00780
O3 -0.00596 0.00123 0.00538
O4 -0.00220 -0.00121 -0.00228
O5 0.00127 -0.00133 0.00112
O6 -0.00122 0.00048 -0.00293
O7 -0.00834 0.00562 -0.01718
O8 -0.01790 -0.05910 -0.00108
O9 0.01694 0.00824 -0.00411
O10 -0.14270 -0.13390 -0.01982
O11 0.05264 -0.27677 -0.10597
O12 0.00791 -0.07506 0.03272
O13 -0.00126 0.00084 -0.00323
O14 -0.00223 0.00339 0.00379
O15 -0.00414 -0.00282 -0.00193
O16 0.00285 0.00036 0.00102
O17 0.00438 -0.00352 -0.00478
O18 0.00976 -0.00634 0.01003
O19 0.00283 0.01157 -0.00878
O20 0.00100 0.00660 0.00009
O21 0.00067 0.00254 -0.00343
O22 -0.00159 0.00589 0.00539
O23 0.00035 -0.00046 -0.00255
O24 -0.00002 -0.00084 0.00139
O25 -0.00078 0.00048 0.00211
O26 -0.00317 0.00456 0.00121
O27 0.00941 0.00586 -0.00005
O28 0.00198 0.00651 -0.00044
O29 -0.00189 0.00199 -0.00132
O30 -0.00228 0.00491 -0.00001
O31 0.00044 -0.00091 0.00505
O32 0.00154 -0.00449 -0.00544
O33 -0.00325 -0.00138 0.00331
O34 0.00335 0.00404 -0.00129
O35 0.00135 0.01409 0.00944
O36 0.00094 0.00617 -0.00381
Si1 0.00518 -0.00552 -0.00981
Si2 0.13124 0.59036 0.09785
Si3 -0.01203 -0.00739 0.00856
Ti1 -0.00179 0.00529 -0.00086
Ti2 0.00720 -0.00849 0.00833
Ge1 -0.00112 0.00707 0.00424
Ge2 0.00017 -0.00765 0.00513
Ge3 0.00024 -0.00679 -0.00069
Zr1 0.00580 -0.00539 0.01733
Zr2 -0.05686 -0.03253 -0.00428
Ba1 -0.01154 -0.00304 -0.01650
Ba2 -0.00206 0.01353 0.01401
Ba3 0.01247 0.00408 0.00331
Ba4 -0.01052 0.01191 -0.00137
Ba5 -0.00413 -0.00048 0.01055
Ba6 0.00182 0.00572 -0.01349
Ba7 0.00028 -0.00297 0.00168
Ba8 -0.00022 -0.00220 -0.00078
Ba9 0.00893 -0.04163 -0.00335
Ba10 -0.00064 -0.03046 0.00322
Ba11 -0.00113 -0.00198 -0.00223
Ba12 0.00126 -0.00067 0.00079
Pb1 -0.00219 0.00451 -0.00259
Pb2 -0.00077 -0.00385 -0.00396

Si2 moved by 0.00237 0.00695 0.01308; energy -144137.150210
O1 -0.00180 0.00075 0.00035
O2 -0.00482 0.00482 0.00942
O3 0.00375 -0.00324 -0.00521
O4 -0.00724 -0.00062 -0.00117
O5 0.00281 -0.00587 -0.00563
O6 0.00097 0.00085 -0.00235
O7 -0.00487 0.01501 0.00146
O8 -0.09050 0.06450 0.21601
O9 -0.00963 -0.00273 0.00875
O10 0.07535 0.07295 0.06120
O11 -0.06787 0.25953 0.16047
O12 0.05569 -0.01011 0.10992
O13 -0.00203 0.00554 -0.00679
O14 0.00002 -0.00155 -0.00415
O15 -0.00283 0.00097 -0.00155
O16 0.00731 0.00034 -0.00296
O17 0.00016 0.00141 0.00336
O18 -0.00661 0.00433 -0.00393
O19 -0.00093 -0.00772 0.00665
O20 -0.00064 -0.00395 0.00036
O21 0.00624 0.00779 -0.00394
O22 0.00086 -0.00442 -0.00498
O23 0.00080 0.00243 -0.00288
O24 0.00188 -0.00296 -0.00695
O25 0.00358 -0.00515 0.00203
O26 -0.00102 0.00150 0.00261
O27 -0.00736 -0.00483 0.00213
O28 0.00049 -0.00405 0.00099
O29 -0.00459 0.00733 0.00385
O30 0.00063 -0.00165 0.00136
O31 -0.00055 -0.00114 -0.00702
O32 0.00160 -0.00365 -0.01186
O33 -0.00309 -0.00940 -0.00608
O34 0.00139 0.00276 -0.00250
O35 -0.00217 -0.00665 -0.00206
O36 0.00038 -0.00284 0.00265
Si1 -0.00103 0.00552 0.01005
Si2 0.01814 -0.41786 -0.61466
Si3 0.00241 0.00372 -0.00536
Ti1 -0.01237 0.01783 0.01758
Ti2 0.00427 -0.00784 0.00381
Ge1 0.00353 -0.00107 -0.00235
Ge2 -0.00619 0.00053 -0.00098
Ge3 0.00220 0.00341 -0.00803
Zr1 0.01544 -0.02448 0.03499
Zr2 0.03933 0.01760 -0.00432
Ba1 0.01516 0.01538 0.01917
Ba2 -0.02464 -0.01306 0.02193
Ba3 -0.00782 -0.00307 -0.00687
Ba4 -0.00104 -0.00453 -0.01764
Ba5 -0.00535 -0.01307 0.01071
Ba6 0.01584 0.00142 0.02997
Ba7 0.00234 0.00050 0.00051
Ba8 -0.00131 0.00056 0.00181
Ba9 -0.00656 0.02453 -0.01086
Ba10 0.00172 0.01961 -0.00760
Ba11 -0.00093 0.00154 0.00242
Ba12 0.00098 0.00193 0.00177
Pb1 0.00041 -0.00543 0.00453
Pb2 0.00010 0.00607 0.00782

Si2 moved by -0.00237 -0.00695 -0.01308; energy -144137.150227
O1 0.00218 -0.00191 0.00022
O2 0.00320 -0.00332 -0.00739
O3 -0.00529 0.00355 0.00473
O4 0.00801 0.00084 0.00121
O5 -0.00227 0.00494 0.00555
O6 -0.00189 0.00023 0.00210
O7 0.00487 -0.01485 -0.00156
O8 0.10212 -0.06694 -0.23161
O9 0.00993 0.00174 -0.00894
O10 -0.08050 -0.07486 -0.06123
O11 0.06069 -0.24090 -0.15371
O12 -0.05165 0.00655 -0.10498
O13 0.00261 -0.00781 0.00789
O14 -0.00157 0.00346 0.00519
O15 0.00153 -0.00072 0.00038
O16 -0.00640 -0.00124 0.00380
O17 0.00183 -0.00331 -0.00371
O18 0.00596 -0.00254 0.00320
O19 0.00050 0.00802 -0.00734
O20 0.00065 0.00410 -0.00033
O21 -0.00603 -0.00834 0.00465
O22 -0.00166 0.00507 0.00522
O23 -0.00098 -0.00165 0.00324
O24 -0.00125 0.00122 0.00847
O25 -0.00279 0.00449 -0.00232
O26 -0.00021 -0.00020 -0.00129
O27 0.00625 0.00435 -0.00210
O28 0.00056 0.00321 -0.00092
O29 0.00611 -0.00880 -0.00520
O30 -0.00097 0.00245 -0.00180
O31 0.00067 0.00180 0.00666
O32 -0.00053 0.00102 0.00980
O33 0.00304 0.00832 0.00520
O34 -0.00149 -0.00213 0.00343
O35 0.00148 0.00935 0.00384
O36 0.00056 0.00209 -0.00284
Si1 0.00423 -0.00677 -0.00988
Si2 -0.02112 0.40683 0.61856
Si3 -0.00626 -0.00165 0.00548
Ti1 0.01043 -0.01495 -0.01990
Ti2 -0.00113 0.00667 -0.00415
Ge1 -0.00381 0.00078 0.00214
Ge2 0.00591 -0.00065 0.00017
Ge3 -0.00163 -0.00242 0.00832
Zr1 -0.01941 0.02975 -0.03363
Zr2 -0.03447 -0.02201 0.00197
Ba1 -0.01512 -0.01409 -0.01797
Ba2 0.02524 0.01194 -0.02234
Ba3 0.00914 0.00234 0.00717
Ba4 0.00008 0.00464 0.01770
Ba5 0.00569 0.01344 -0.01046
Ba6 -0.01617 -0.00252 -0.03021
Ba7 -0.00107 -0.00093 -0.00055
Ba8 0.00025 0.00006 -0.00240
Ba9 0.00536 -0.02404 0.01173
Ba10 -0.00106 -0.02016 0.00695
Ba11 0.00064 -0.00193 -0.00247
Ba12 -0.00049 -0.00144 -0.00173
Pb1 -0.00123 0.00547 -0.00462
Pb2 -0.00129 -0.00567 -0.00736

Si3 moved by 0.01500 0.00000 0.00000; energy -144137.150097
O1 0.00599 0.00543 -0.00424
O2 -0.00212 0.00350 0.00120
O3 -0.00448 0.00122 -0.00304
O4 0.00308 0.00073 0.00067
O5 0.00361 -0.00280 -0.00127
O6 -0.00230 0.00098 -0.00039
O7 -0.00689 0.00080 -0.00231
O8 -0.00214 -0.00605 -0.00201
O9 0.24099 0.13735 -0.11832
O10 -0.00302 -0.00170 -0.00069
O11 -0.00729 -0.00322 0.00079
O12 0.00081 -0.00498 0.00257
O13 0.00492 -0.00645 0.01034
O14 -0.00392 0.00216 0.00090
O15 -0.00950 -0.00246 0.00210
O16 0.01023 0.00919 0.00123
O17 0.09993 -0.06736 -0.05953
O18 -0.00590 0.00920 -0.00347
O19 -0.00183 0.00320 -0.00099
O20 0.00489 0.00667 0.00524
O21 0.00337 0.00095 -0.00037
O22 -0.00455 0.00140 0.00281
O23 -0.00239 0.00119 0.00061
O24 0.00388 -0.00381 0.00220
O25 -0.00113 -0.00690 0.00240
O26 -0.00748 0.00125 0.00352
O27 -0.00300 -0.00213 0.00037
O28 0.23864 0.14696 0.11628
O29 0.00086 -0.00668 -0.00334
O30 -0.00816 -0.00258 -0.00092
O31 -0.00313 0.00167 -0.00070
O32 0.00443 -0.00646 -0.01066
O33 0.00922 0.00898 -0.00113
O34 -0.00873 -0.00168 -0.00175
O35 -0.00557 0.00959 0.00399
O36 0.09054 -0.05243 0.05329
Si1 0.00894 -0.00189 0.00017
Si2 0.00832 0.00746 -0.00088
Si3 -0.73967 -0.17128 0.00875
Ti1 -0.01675 0.00199 -0.00181
Ti2 0.01564 -0.00015 -0.00036
Ge1 0.00110 -0.00342 0.00105
Ge2 0.00121 -0.00408 -0.00150
Ge3 0.01278 0.01113 0.00065
Zr1 -0.01243 0.01513 0.00125
Zr2 0.00886 -0.01193 -0.00084
Ba1 0.00067 0.00228 -0.01578
Ba2 0.00355 -0.00116 0.00096
Ba3 0.03118 -0.01025 0.00731
Ba4 -0.01501 0.00749 0.00514
Ba5 0.00416 0.01573 0.02286
Ba6 0.00368 -0.00256 -0.00036
Ba7 0.00380 -0.00076 -0.00118
Ba8 -0.00101 0.00111 0.01537
Ba9 -0.01586 0.00499 -0.00475
Ba10 0.03146 -0.00934 -0.00711
Ba11 0.00321 -0.00226 0.00015
Ba12 0.00139 0.01518 -0.02252
Pb1 0.01392 -0.01906 -0.02111
Pb2 0.01498 -0.01907 0.01911

Si3 moved by -0.01500 0.00000 0.00000; energy -144137.150151
O1 -0.00561 -0.00649 0.00465
O2 0.00049 -0.00198 0.00081
O3 0.00291 -0.00088 0.00250
O4 -0.00231 -0.00051 -0.00064
O5 -0.00306 0.00185 0.00118
O6 0.00133 0.00011 0.00013
O7 0.00688 -0.00046 0.00220
O8 0.00230 0.00618 0.00149
O9 -0.25334 -0.15119 0.12885
O10 0.00233 0.00217 0.00013
O11 0.00772 0.00308 -0.00062
O12 -0.00017 0.00483 -0.00135
O13 -0.00446 0.00433 -0.00947
O14 0.00235 -0.00021 0.00014
O15 0.00831 0.00281 -0.00328
O16 -0.00953 -0.01021 -0.00035
O17 -0.09570 0.06111 0.05528
O18 0.00535 -0.00753 0.00292
O19 0.00139 -0.00290 0.00027
O20 -0.00487 -0.00658 -0.00536
O21 -0.00316 -0.00152 0.00108
O22 0.00372 -0.00073 -0.00263
O23 0.00223 -0.00040 -0.00027
O24 -0.00319 0.00212 -0.00069
O25 0.00193 0.00620 -0.00269
O26 0.00618 0.00007 -0.00212
O27 0.00197 0.00167 -0.00033
O28 -0.22592 -0.13538 -0.10645
O29 0.00071 0.00522 0.00199
O30 0.00784 0.00328 0.00045
O31 0.00321 -0.00100 0.00034
O32 -0.00325 0.00367 0.00842
O33 -0.00907 -0.00997 0.00021
O34 0.00849 0.00220 0.00270
O35 0.00473 -0.00680 -0.00202
O36 -0.09155 0.05529 -0.05715
Si1 -0.00569 0.00060 0.00007
Si2 -0.00892 -0.00827 0.00065
Si3 0.73663 0.17462 -0.02111
Ti1 0.01468 0.00079 -0.00054
Ti2 -0.01243 -0.00106 -0.00005
Ge1 -0.00135 0.00308 -0.00120
Ge2 -0.00150 0.00400 0.00075
Ge3 -0.01229 -0.01006 -0.00036
Zr1 0.00841 -0.00980 0.00026
Zr2 -0.00401 0.00750 -0.00166
Ba1 -0.00087 -0.00129 0.01684
Ba2 -0.00264 0.00020 -0.00150
Ba3 -0.02935 0.00931 -0.00687
Ba4 0.01423 -0.00728 -0.00507
Ba5 -0.00389 -0.01553 -0.02292
Ba6 -0.00372 0.00142 0.00063
Ba7 -0.00254 0.00033 0.00118
Ba8 -0.00007 -0.00046 -0.01586
Ba9 0.01465 -0.00447 0.00543
Ba10 -0.03133 0.00895 0.00664
Ba11 -0.00348 0.00189 -0.00021
Ba12 -0.00093 -0.01454 0.02228
Pb1 -0.01476 0.01905 0.02099
Pb2 -0.01605 0.01954 -0.01870

Si3 moved by 0.00477 0.01422 0.00000; energy -144137.149845
O1 0.00739 0.00220 0.00701
O2 0.00186 -0.00137 0.00085
O3 -0.00134 0.00139 -0.00024
O4 -0.00043 -0.00146 0.00302
O5 0.00046 -0.00141 0.00157
O6 -0.00008 -0.00027 0.00216
O7 -0.00300 0.00240 -0.00210
O8 -0.00530 -0.00691 -0.00223
O9 0.20661 0.19650 -0.11996
O10 -0.00115 -0.00445 -0.00014
O11 -0.00627 -0.00270 0.00123
O12 -0.00248 -0.00550 0.00306
O13 -0.00207 0.00089 -0.00933
O14 -0.00159 0.00008 -0.00102
O15 0.00859 0.00531 -0.00442
O16 -0.00312 -0.00782 -0.00419
O17 -0.02699 0.09844 0.04776
O18 0.00497 -0.00573 0.00208
O19 0.00239 -0.00155 -0.00043
O20 0.00714 0.00376 -0.00567
O21 -0.00019 -0.00125 -0.00247
O22 -0.00138 0.00157 0.00031
O23 0.00031 -0.00022 -0.00190
O24 0.00066 -0.00206 -0.00039
O25 -0.00499 -0.00857 0.00281
O26 -0.00476 0.00326 0.00336
O27 -0.00169 -0.00487 -0.00012
O28 0.21560 0.20771 0.12354
O29 -0.00221 -0.00689 -0.00433
O30 -0.00824 -0.00165 -0.00145
O31 -0.00039 -0.00074 0.00139
O32 -0.00120 -0.00067 0.00773
O33 -0.00284 -0.00703 0.00406
O34 0.00825 0.00445 0.00359
O35 0.00493 -0.00470 -0.00114
O36 -0.02237 0.09334 -0.04845
Si1 0.00270 0.00010 0.00008
Si2 0.00840 0.00861 -0.00194
Si3 -0.40114 -0.68380 -0.00503
Ti1 0.00460 0.01097 -0.00184
Ti2 -0.00339 -0.00966 -0.00068
Ge1 -0.00177 0.00449 -0.00398
Ge2 -0.00199 0.00385 0.00340
Ge3 0.01423 0.01284 0.00166
Zr1 0.00111 0.00300 0.00190
Zr2 -0.00285 0.00617 -0.00134
Ba1 0.00383 -0.00086 -0.01715
Ba2 0.00037 0.00046 -0.00231
Ba3 0.00363 -0.01260 -0.00325
Ba4 -0.00294 0.04172 -0.00626
Ba5 0.01478 -0.00131 0.02247
Ba6 -0.00048 0.00158 0.00074
Ba7 0.00096 0.00080 0.00228
Ba8 0.00252 -0.00255 0.01756
Ba9 -0.00626 0.04466 0.00732
Ba10 0.00583 -0.01232 0.00216
Ba11 -0.00034 0.00208 -0.00061
Ba12 0.01484 -0.00135 -0.02377
Pb1 -0.01062 0.02016 0.02174
Pb2 -0.01112 0.01950 -0.01876

Si3 moved by -0.00477 -0.01422 0.00000; energy -144137.149838
O1 -0.00709 -0.00333 -0.00661
O2 -0.00352 0.00287 0.00115
O3 -0.00022 -0.00104 -0.00025
O4 0.00117 0.00167 -0.00302
O5 0.00007 0.00050 -0.00163
O6 -0.00091 0.00137 -0.00244
O7 0.00300 -0.00210 0.00195
O8 0.00553 0.00704 0.00173
O9 -0.22299 -0.20670 0.13114
O10 0.00051 0.00487 -0.00043
O11 0.00670 0.00242 -0.00105
O12 0.00317 0.00534 -0.00188
O13 0.00252 -0.00303 0.01019
O14 0.00000 0.00188 0.00208
O15 -0.00976 -0.00496 0.00318
O16 0.00386 0.00688 0.00515
O17 0.03172 -0.10254 -0.05085
O18 -0.00557 0.00737 -0.00263
O19 -0.00281 0.00186 -0.00030
O20 -0.00704 -0.00362 0.00556
O21 0.00043 0.00070 0.00315
O22 0.00054 -0.00090 -0.00008
O23 -0.00045 0.00099 0.00223
O24 0.00004 0.00034 0.00193
O25 0.00572 0.00788 -0.00307
O26 0.00347 -0.00189 -0.00200
O27 0.00062 0.00447 0.00014
O28 -0.19759 -0.19821 -0.11208
O29 0.00372 0.00544 0.00293
O30 0.00795 0.00246 0.00102
O31 0.00048 0.00141 -0.00173
O32 0.00240 -0.00210 -0.00995
O33 0.00295 0.00596 -0.00491
O34 -0.00851 -0.00392 -0.00270
O35 -0.00572 0.00752 0.00309
O36 0.02116 -0.09246 0.04587
Si1 0.00055 -0.00138 0.00012
Si2 -0.00912 -0.00930 0.00175
Si3 0.39655 0.68539 -0.01222
Ti1 -0.00666 -0.00819 -0.00058
Ti2 0.00659 0.00844 0.00032
Ge1 0.00155 -0.00483 0.00384
Ge2 0.00167 -0.00395 -0.00414
Ge3 -0.01360 -0.01192 -0.00132
Zr1 -0.00513 0.00232 -0.00032
Zr2 0.00770 -0.01060 -0.00116
Ba1 -0.00408 0.00191 0.01818
Ba2 0.00053 -0.00140 0.00177
Ba3 -0.00238 0.01190 0.00353
Ba4 0.00226 -0.04247 0.00652
Ba5 -0.01463 0.00172 -0.02251
Ba6 0.00041 -0.00268 -0.00047
Ba7 0.00032 -0.00125 -0.00227
Ba8 -0.00355 0.00315 -0.01810
Ba9 0.00489 -0.04315 -0.00642
Ba10 -0.00511 0.01172 -0.00280
Ba11 0.00010 -0.00248 0.00054
Ba12 -0.01424 0.00180 0.02353
Pb1 0.00994 -0.02004 -0.02185
Pb2 0.00989 -0.01917 0.01917

Si3 moved by 0.00237 0.00695 0.01308; energy -144137.151105
O1 -0.00182 0.01020 -0.00458
O2 -0.00235 0.00357 0.00391
O3 -0.00314 0.00094 -0.00183
O4 0.00254 0.00323 -0.00156
O5 0.00170 -0.00011 -0.00407
O6 -0.00096 0.00283 -0.00299
O7 -0.00169 0.00039 0.00173
O8 -0.00130 -0.00041 0.00312
O9 -0.00024 0.02011 0.05689
O10 0.00166 -0.00126 0.00106
O11 0.00135 0.00055 0.00012
O12 -0.00087 -0.00003 -0.00017
O13 -0.00164 -0.00032 -0.01287
O14 -0.00098 -0.00087 -0.00313
O15 0.00975 0.00346 -0.00571
O16 -0.00518 -0.01067 -0.00270
O17 -0.06318 0.11187 0.12206
O18 0.00696 -0.00861 0.00438
O19 0.00370 -0.00450 0.00243
O20 0.00923 -0.00689 -0.01093
O21 -0.00260 -0.00474 -0.00388
O22 0.00123 0.00096 -0.00159
O23 0.00088 -0.00253 -0.00476
O24 -0.00049 -0.00225 -0.00460
O25 -0.00314 -0.00802 0.00627
O26 -0.00276 0.00321 0.00537
O27 -0.00400 -0.00354 0.00133
O28 0.20639 0.17965 0.17425
O29 -0.00089 -0.00761 -0.00534
O30 -0.00867 -0.00216 -0.00160
O31 -0.00058 0.00136 -0.00227
O32 0.00064 -0.00118 -0.00560
O33 0.00308 0.00367 0.00073
O34 -0.00262 0.00121 -0.00127
O35 -0.00317 0.00547 0.00448
O36 0.04149 -0.01926 0.08477
Si1 0.00200 -0.00048 0.00453
Si2 -0.00061 -0.00231 -0.00222
Si3 -0.20037 -0.33803 -0.48199
Ti1 0.00083 0.00626 -0.00098
Ti2 -0.00055 -0.00503 -0.00122
Ge1 0.00192 -0.00784 0.00309
Ge2 -0.00378 0.01168 0.00655
Ge3 0.01567 0.01577 -0.00070
Zr1 -0.00068 0.00374 0.01275
Zr2 0.00037 0.00162 -0.01192
Ba1 -0.00676 -0.00630 0.00981
Ba2 0.00106 -0.00076 0.00165
Ba3 0.00718 -0.01263 -0.00962
Ba4 0.00390 0.01150 -0.01276
Ba5 0.02631 0.01493 0.02318
Ba6 -0.00139 0.00016 0.00133
Ba7 0.00028 0.00120 0.00404
Ba8 0.00975 0.00481 0.02743
Ba9 -0.00950 0.03164 -0.00673
Ba10 -0.00282 -0.00028 -0.00694
Ba11 0.00112 0.00106 0.00053
Ba12 -0.01293 -0.01639 0.00324
Pb1 -0.01568 0.02805 0.03222
Pb2 0.00635 -0.01011 0.01325

Si3 moved by -0.00237 -0.00695 -0.01308; energy -144137.151121
O1 0.00215 -0.01118 0.00505
O2 0.00070 -0.00205 -0.00188
O3 0.00157 -0.00058 0.00134
O4 -0.00180 -0.00301 0.00157
O5 -0.00116 -0.00079 0.00398
O6 -0.00002 -0.00173 0.00271
O7 0.00170 -0.00008 -0.00191
O8 0.00147 0.00052 -0.00368
O9 0.00353 -0.01922 -0.05939
O10 -0.00234 0.00169 -0.00162
O11 -0.00091 -0.00080 0.00009
O12 0.00154 -0.00016 0.00142
O13 0.00209 -0.00184 0.01386
O14 -0.00063 0.00283 0.00418
O15 -0.01095 -0.00314 0.00446
O16 0.00593 0.00976 0.00358
O17 0.07409 -0.12377 -0.13037
O18 -0.00751 0.01022 -0.00495
O19 -0.00407 0.00473 -0.00309
O20 -0.00897 0.00683 0.01065
O21 0.00279 0.00411 0.00458
O22 -0.00203 -0.00028 0.00183
O23 -0.00097 0.00327 0.00506
O24 0.00117 0.00060 0.00606
O25 0.00394 0.00744 -0.00661
O26 0.00154 -0.00189 -0.00406
O27 0.00299 0.00312 -0.00130
O28 -0.18686 -0.16763 -0.16646
O29 0.00239 0.00619 0.00406
O30 0.00845 0.00296 0.00123
O31 0.00068 -0.00068 0.00191
O32 0.00051 -0.00159 0.00345
O33 -0.00298 -0.00468 -0.00167
O34 0.00246 -0.00067 0.00218
O35 0.00236 -0.00266 -0.00255
O36 -0.04101 0.01987 -0.08522
Si1 0.00124 -0.00081 -0.00434
Si2 -0.00003 0.00162 0.00200
Si3 0.16659 0.33404 0.48535
Ti1 -0.00289 -0.00357 -0.00132
Ti2 0.00370 0.00385 0.00093
Ge1 -0.00215 0.00747 -0.00323
Ge2 0.00341 -0.01157 -0.00726
Ge3 -0.01524 -0.01497 0.00095
Zr1 -0.00329 0.00162 -0.01136
Zr2 0.00444 -0.00603 0.00937
Ba1 0.00644 0.00720 -0.00878
Ba2 -0.00017 -0.00017 -0.00221
Ba3 -0.00594 0.01195 0.00987
Ba4 -0.00463 -0.01137 0.01292
Ba5 -0.02660 -0.01488 -0.02345
Ba6 0.00132 -0.00128 -0.00102
Ba7 0.00098 -0.00164 -0.00407
Ba8 -0.01056 -0.00413 -0.02778
Ba9 0.00830 -0.03071 0.00729
Ba10 0.00351 -0.00034 0.00624
Ba11 -0.00138 -0.00147 -0.00057
Ba12 0.01349 0.01699 -0.00314
Pb1 0.01511 -0.02809 -0.03224
Pb2 -0.00749 0.01054 -0.01269

Ti1 moved by 0.01500 0.00000 0.00000; energy -144137.153070
O1 -0.00001 0.00011 0.00574
O2 -0.00514 0.00340 0.00334
O3 -0.00674 0.00195 -0.00005
O4 0.00485 0.00322 0.00016
O5 0.08470 -0.06308 -0.06987
O6 -0.00506 0.00693 0.00177
O7 -0.00422 0.00731 -0.00147
O8 0.00548 0.01312 0.02004
O9 0.00565 -0.00375 -0.00026
O10 -0.00779 0.00041 0.00315
O11 -0.00239 0.00192 0.00256
O12 0.00496 -0.00297 0.00659
O13 0.00575 -0.01598 0.01346
O14 -0.01431 0.00613 0.00849
O15 -0.00550 0.00017 -0.00076
O16 0.03767 0.00091 0.00106
O17 0.00602 -0.01374 -0.00803
O18 -0.01777 0.00701 -0.00998
O19 -0.00440 0.00277 -0.00247
O20 -0.00017 0.00087 -0.00541
O21 0.00475 0.00288 -0.00015
O22 -0.00658 0.00202 -0.00053
O23 -0.00460 0.00680 -0.00186
O24 0.08042 -0.06202 0.06299
O25 0.00688 0.01271 -0.01926
O26 -0.00494 0.00828 0.00241
O27 -0.00871 -0.00005 -0.00326
O28 0.00632 -0.00318 0.00025
O29 0.00559 -0.00411 -0.00760
O30 -0.00235 0.00184 -0.00185
O31 -0.01426 0.00556 -0.00825
O32 0.00596 -0.01696 -0.01535
O33 0.03660 -0.00025 -0.00205
O34 -0.00535 0.00043 0.00064
O35 -0.01803 0.00782 0.01214
O36 0.00657 -0.01343 0.00824
Si1 0.01556 -0.01041 0.00090
Si2 0.00713 -0.00205 -0.01355
Si3 -0.01766 0.01225 -0.00091
Ti1 -0.34428 0.09431 0.00681
Ti2 0.01436 -0.00893 -0.00019
Ge1 0.00571 -0.00985 -0.01023
Ge2 0.00537 -0.00960 0.00933
Ge3 0.00863 -0.00311 0.01260
Zr1 -0.02054 0.01533 0.00129
Zr2 0.02243 -0.01359 -0.00160
Ba1 -0.00448 0.00868 0.01748
Ba2 0.00550 -0.00161 0.00000
Ba3 0.00460 -0.00080 0.00048
Ba4 -0.00727 0.00711 0.01860
Ba5 -0.01408 -0.00608 -0.00389
Ba6 0.04218 -0.02442 -0.00328
Ba7 0.00556 -0.00115 -0.00008
Ba8 -0.00501 0.00902 -0.01662
Ba9 -0.00752 0.00756 -0.01801
Ba10 0.00421 -0.00052 -0.00071
Ba11 0.04365 -0.02374 0.00286
Ba12 -0.01469 -0.00428 0.00386
Pb1 0.03990 0.02949 -0.00621
Pb2 0.04090 0.03133 0.00650

Ti1 moved by -0.01500 0.00000 0.00000; energy -144137.153097
O1 0.00043 -0.00131 -0.00528
O2 0.00353 -0.00194 -0.00138
O3 0.00522 -0.00161 -0.00042
O4 -0.00413 -0.00310 -0.00019
O5 -0.08367 0.05958 0.06722
O6 0.00417 -0.00586 -0.00200
O7 0.00416 -0.00701 0.00130
O8 -0.00534 -0.01324 -0.02085
O9 -0.00523 0.00280 -0.00003
O10 0.00712 0.00002 -0.00378
O11 0.00283 -0.00218 -0.00240
O12 -0.00430 0.00282 -0.00542
O13 -0.00525 0.01380 -0.01250
O14 0.01275 -0.00425 -0.00744
O15 0.00418 0.00003 -0.00041
O16 -0.03105 0.00192 0.00043
O17 -0.00405 0.01186 0.00776
O18 0.01716 -0.00535 0.00938
O19 0.00394 -0.00241 0.00170
O20 0.00016 -0.00065 0.00535
O21 -0.00449 -0.00335 0.00081
O22 0.00570 -0.00135 0.00078
O23 0.00438 -0.00600 0.00223
O24 -0.08024 0.06279 -0.06380
O25 -0.00608 -0.01316 0.01866
O26 0.00372 -0.00691 -0.00107
O27 0.00766 -0.00035 0.00323
O28 -0.00525 0.00236 -0.00019
O29 -0.00405 0.00264 0.00620
O30 0.00203 -0.00103 0.00138
O31 0.01434 -0.00484 0.00791
O32 -0.00481 0.01422 0.01321
O33 -0.04304 -0.00484 0.00186
O34 0.00523 0.00022 0.00031
O35 0.01722 -0.00500 -0.01020
O36 -0.00558 0.01264 -0.00833
Si1 -0.01231 0.00913 -0.00079
Si2 -0.00785 0.00138 0.01348
Si3 0.01377 -0.01019 0.00106
Ti1 0.34298 -0.09119 -0.00525
Ti2 -0.01116 0.00772 -0.00016
Ge1 -0.00610 0.00971 0.01018
Ge2 -0.00554 0.00933 -0.01001
Ge3 -0.00803 0.00401 -0.01219
Zr1 0.01653 -0.01001 0.00020
Zr2 -0.01756 0.00916 -0.00074
Ba1 0.00440 -0.00761 -0.01657
Ba2 -0.00461 0.00065 -0.00056
Ba3 -0.00334 0.00010 -0.00016
Ba4 0.00648 -0.00691 -0.01833
Ba5 0.01437 0.00630 0.00404
Ba6 -0.04294 0.02386 0.00354
Ba7 -0.00428 0.00072 0.00007
Ba8 0.00382 -0.00844 0.01599
Ba9 0.00631 -0.00702 0.01892
Ba10 -0.00349 -0.00008 0.00010
Ba11 -0.04320 0.02281 -0.00296
Ba12 0.01519 0.00495 -0.00391
Pb1 -0.04035 -0.02904 0.00612
Pb2 -0.04244 -0.03133 -0.00608

Ti1 moved by 0.00477 0.01422 0.00000; energy -144137.153055
O1 0.00090 -0.00114 -0.00827
O2 -0.00079 0.00056 -0.00164
O3 -0.00077 0.00298 -0.00170
O4 -0.00143 -0.00423 -0.00489
O5 -0.02958 0.10760 0.07326
O6 0.00454 -0.00493 -0.00195
O7 0.00556 -0.00588 0.00149
O8 0.01683 -0.00261 -0.02462
O9 -0.00034 -0.00591 -0.00214
O10 0.00528 0.00562 -0.00304
O11 0.00244 -0.00289 -0.00409
O12 0.00085 0.00247 -0.00702
O13 -0.00036 -0.01687 0.01319
O14 -0.01007 0.00838 0.00903
O15 -0.00178 -0.00553 -0.00074
O16 0.01402 0.03396 0.00137
O17 0.00162 -0.01527 -0.00666
O18 -0.01252 0.00790 -0.01224
O19 -0.00007 -0.00034 0.00272
O20 0.00086 -0.00093 0.00884
O21 -0.00197 -0.00512 0.00534
O22 -0.00034 0.00323 0.00185
O23 0.00528 -0.00536 0.00215
O24 -0.03318 0.10784 -0.07225
O25 0.01561 -0.00342 0.02228
O26 0.00556 -0.00608 -0.00163
O27 0.00634 0.00602 0.00277
O28 -0.00044 -0.00665 0.00203
O29 0.00036 0.00191 0.00886
O30 0.00163 -0.00185 0.00321
O31 -0.00882 0.00790 -0.00832
O32 -0.00004 -0.01604 -0.01345
O33 0.01639 0.03473 -0.00072
O34 -0.00102 -0.00500 0.00054
O35 -0.01257 0.00774 0.01263
O36 0.00084 -0.01471 0.00587
Si1 0.00648 -0.01318 0.00033
Si2 -0.01132 -0.00024 0.01555
Si3 -0.00638 0.01399 0.00005
Ti1 -0.02214 -0.36016 -0.00288
Ti2 -0.00193 0.01274 0.00013
Ge1 -0.00502 0.00932 0.01364
Ge2 -0.00545 0.00992 -0.01460
Ge3 -0.01154 0.00330 -0.01535
Zr1 0.00037 0.01525 -0.00069
Zr2 0.00523 -0.01809 -0.00101
Ba1 0.00601 -0.00854 0.01580
Ba2 0.00005 0.00158 0.00251
Ba3 0.00068 0.00287 0.00229
Ba4 0.00552 -0.00022 0.02376
Ba5 -0.00620 0.04653 0.00312
Ba6 -0.01235 -0.01388 0.00480
Ba7 -0.00001 0.00184 -0.00327
Ba8 0.00640 -0.00804 -0.01718
Ba9 0.00513 0.00066 -0.02146
Ba10 -0.00021 0.00293 -0.00209
Ba11 -0.01050 -0.01432 -0.00410
Ba12 -0.00549 0.04657 -0.00128
Pb1 0.03778 0.03074 -0.00576
Pb2 0.03611 0.03035 0.00563

Ti1 moved by -0.00477 -0.01422 0.00000; energy -144137.153026
O1 -0.00051 -0.00006 0.00872
O2 -0.00084 0.00091 0.00362
O3 -0.00076 -0.00264 0.00119
O4 0.00213 0.00438 0.00491
O5 0.03276 -0.11044 -0.07670
O6 -0.00548 0.00593 0.00171
O7 -0.00558 0.00622 -0.00166
O8 -0.01643 0.00268 0.02378
O9 0.00076 0.00497 0.00180
O10 -0.00590 -0.00517 0.00245
O11 -0.00199 0.00262 0.00425
O12 -0.00018 -0.00263 0.00820
O13 0.00083 0.01469 -0.01218
O14 0.00850 -0.00645 -0.00801
O15 0.00040 0.00579 -0.00043
O16 -0.00814 -0.03121 0.00008
O17 0.00033 0.01338 0.00632
O18 0.01191 -0.00620 0.01169
O19 -0.00038 0.00068 -0.00346
O20 -0.00084 0.00115 -0.00891
O21 0.00225 0.00462 -0.00463
O22 -0.00053 -0.00255 -0.00163
O23 -0.00546 0.00621 -0.00179
O24 0.03113 -0.10732 0.07037
O25 -0.01500 0.00276 -0.02285
O26 -0.00683 0.00741 0.00297
O27 -0.00744 -0.00646 -0.00276
O28 0.00150 0.00582 -0.00202
O29 0.00118 -0.00336 -0.01026
O30 -0.00196 0.00266 -0.00367
O31 0.00889 -0.00721 0.00794
O32 0.00122 0.01329 0.01137
O33 -0.02182 -0.03944 0.00037
O34 0.00096 0.00560 0.00042
O35 0.01177 -0.00497 -0.01065
O36 0.00016 0.01393 -0.00604
Si1 -0.00322 0.01189 -0.00017
Si2 0.01057 -0.00042 -0.01563
Si3 0.00249 -0.01192 0.00016
Ti1 0.02055 0.36265 0.00653
Ti2 0.00513 -0.01395 -0.00049
Ge1 0.00473 -0.00943 -0.01371
Ge2 0.00517 -0.01021 0.01388
Ge3 0.01220 -0.00242 0.01578
Zr1 -0.00438 -0.00993 0.00212
Zr2 -0.00036 0.01365 -0.00143
Ba1 -0.00615 0.00968 -0.01484
Ba2 0.00082 -0.00251 -0.00306
Ba3 0.00060 -0.00358 -0.00196
Ba4 -0.00622 0.00035 -0.02346
Ba5 0.00628 -0.04540 -0.00291
Ba6 0.01245 0.01272 -0.00460
Ba7 0.00131 -0.00229 0.00325
Ba8 -0.00751 0.00853 0.01658
Ba9 -0.00643 -0.00004 0.02234
Ba10 0.00090 -0.00352 0.00149
Ba11 0.01006 0.01396 0.00394
Ba12 0.00617 -0.04685 0.00125
Pb1 -0.03814 -0.03052 0.00565
Pb2 -0.03766 -0.03004 -0.00522

Ti1 moved by 0.00237 0.00695 0.01308; energy -144137.152598
O1 0.00204 -0.00480 -0.01127
O2 0.00053 -0.00198 -0.00435
O3 0.00213 0.00155 -0.00195
O4 -0.00302 -0.00668 -0.00540
O5 -0.07331 0.14124 0.18580
O6 0.00585 -0.00694 -0.00196
O7 0.00369 -0.00416 0.00285
O8 0.02136 -0.02051 -0.02229
O9 -0.00016 -0.00528 -0.00456
O10 0.00861 0.00388 -0.00435
O11 0.00297 -0.00537 -0.00754
O12 0.00019 0.00160 -0.01135
O13 0.00161 -0.00997 0.00868
O14 -0.00657 0.00682 0.00761
O15 -0.00126 -0.00292 -0.00015
O16 0.01086 0.01929 0.02719
O17 0.00113 -0.01053 -0.00298
O18 -0.00896 0.00413 -0.00531
O19 -0.00145 0.00241 -0.00287
O20 -0.00105 0.00357 -0.00278
O21 0.00167 0.00188 -0.00017
O22 -0.00367 0.00210 -0.00007
O23 -0.00121 0.00213 0.00020
O24 0.04176 -0.03599 0.10816
O25 -0.00334 0.01745 0.00452
O26 -0.00013 0.00078 0.00338
O27 -0.00522 0.00094 -0.00148
O28 0.00114 -0.00033 -0.00259
O29 0.00174 -0.00002 -0.00562
O30 -0.00071 0.00245 -0.00303
O31 -0.00306 0.00189 -0.00143
O32 -0.00129 -0.00778 -0.00481
O33 0.00376 0.01454 0.02553
O34 -0.00056 -0.00188 0.00105
O35 -0.00409 0.00467 0.00739
O36 0.00101 -0.00461 0.00348
Si1 0.00433 -0.00701 -0.00110
Si2 -0.01664 0.00310 0.02664
Si3 -0.00475 0.00707 0.00049
Ti1 -0.01211 -0.17641 -0.36906
Ti2 0.00038 0.00522 -0.00486
Ge1 -0.00783 0.01563 0.01824
Ge2 0.00231 -0.00585 0.00359
Ge3 0.00661 -0.00411 0.01233
Zr1 -0.00120 0.00939 0.00652
Zr2 0.00457 -0.00946 0.00139
Ba1 0.01800 0.00519 0.03015
Ba2 -0.00138 0.00041 0.00323
Ba3 -0.00049 0.00079 0.00256
Ba4 0.01391 0.01064 0.02748
Ba5 -0.00530 0.01789 -0.01089
Ba6 -0.00096 -0.00558 -0.01061
Ba7 0.00208 0.00108 0.00083
Ba8 -0.01236 -0.01395 0.01385
Ba9 -0.00929 -0.00919 0.00413
Ba10 0.00150 0.00135 0.00023
Ba11 -0.01005 -0.00844 -0.01522
Ba12 -0.00035 0.02853 -0.01332
Pb1 0.02480 0.02012 -0.00496
Pb2 0.01126 0.01005 0.00078

Ti1 moved by -0.00237 -0.00695 -0.01308; energy -144137.152544
O1 -0.00171 0.00362 0.01180
O2 -0.00220 0.00348 0.00633
O3 -0.00370 -0.00121 0.00143
O4 0.00375 0.00689 0.00537
O5 0.08353 -0.15384 -0.19760
O6 -0.00678 0.00797 0.00170
O7 -0.00370 0.00448 -0.00297
O8 -0.02081 0.02038 0.02170
O9 0.00057 0.00424 0.00429
O10 -0.00912 -0.00336 0.00373
O11 -0.00247 0.00508 0.00768
O12 0.00052 -0.00172 0.01239
O13 -0.00107 0.00775 -0.00765
O14 0.00496 -0.00487 -0.00657
O15 -0.00011 0.00315 -0.00102
O16 -0.00876 -0.01954 -0.02631
O17 0.00087 0.00851 0.00263
O18 0.00820 -0.00236 0.00469
O19 0.00097 -0.00204 0.00209
O20 0.00102 -0.00340 0.00266
O21 -0.00136 -0.00232 0.00082
O22 0.00281 -0.00143 0.00027
O23 0.00097 -0.00123 0.00012
O24 -0.04150 0.03644 -0.10763
O25 0.00411 -0.01782 -0.00489
O26 -0.00113 0.00058 -0.00203
O27 0.00410 -0.00133 0.00148
O28 -0.00005 -0.00055 0.00265
O29 -0.00018 -0.00142 0.00417
O30 0.00036 -0.00163 0.00256
O31 0.00305 -0.00117 0.00098
O32 0.00247 0.00493 0.00256
O33 -0.00444 -0.01644 -0.02668
O34 0.00044 0.00250 -0.00010
O35 0.00317 -0.00185 -0.00535
O36 0.00000 0.00370 -0.00353
Si1 -0.00101 0.00567 0.00132
Si2 0.01566 -0.00369 -0.02637
Si3 0.00077 -0.00485 -0.00040
Ti1 -0.00057 0.18856 0.37974
Ti2 0.00287 -0.00643 0.00448
Ge1 0.00765 -0.01591 -0.01833
Ge2 -0.00247 0.00551 -0.00414
Ge3 -0.00591 0.00494 -0.01188
Zr1 -0.00294 -0.00408 -0.00492
Zr2 0.00037 0.00486 -0.00385
Ba1 -0.01853 -0.00413 -0.02958
Ba2 0.00227 -0.00137 -0.00373
Ba3 0.00178 -0.00147 -0.00225
Ba4 -0.01434 -0.01029 -0.02681
Ba5 0.00547 -0.01742 0.01084
Ba6 0.00120 0.00430 0.01071
Ba7 -0.00075 -0.00154 -0.00083
Ba8 0.01128 0.01466 -0.01447
Ba9 0.00792 0.00968 -0.00346
Ba10 -0.00078 -0.00190 -0.00086
Ba11 0.00977 0.00798 0.01510
Ba12 0.00080 -0.02809 0.01345
Pb1 -0.02515 -0.01983 0.00471
Pb2 -0.01212 -0.00934 -0.00024

Ti2 moved by 0.01500 0.00000 0.00000; energy -144137.153220
O1 -0.00187 0.00091 -0.00156
O2 0.00417 -0.00275 -0.00570
O3 0.00488 -0.00282 -0.00012
O4 -0.00769 0.00023 -0.00315
O5 -0.00411 0.00682 0.00168
O6 0.00567 0.01281 -0.01829
O7 0.08138 -0.06834 0.07237
O8 -0.00399 0.00598 -0.00247
O9 -0.00595 0.00154 -0.00049
O10 0.00351 0.00265 -0.00025
O11 -0.00021 0.00111 -0.00479
O12 -0.00370 0.00238 -0.00138
O13 -0.01728 0.00552 -0.01032
O14 0.00484 -0.01200 -0.00784
O15 0.03036 -0.00285 0.00028
O16 -0.00449 -0.00022 0.00019
O17 -0.01287 0.00450 0.00846
O18 0.00584 -0.01417 0.01292
O19 0.00476 -0.00364 0.00631
O20 -0.00256 0.00156 0.00175
O21 -0.00837 -0.00023 0.00364
O22 0.00537 -0.00202 -0.00013
O23 0.00583 0.01385 0.01925
O24 -0.00420 0.00669 -0.00094
O25 -0.00429 0.00611 0.00171
O26 0.07688 -0.05530 -0.05963
O27 0.00408 0.00294 0.00056
O28 -0.00550 0.00135 0.00064
O29 -0.00344 0.00173 0.00159
O30 -0.00010 0.00068 0.00550
O31 0.00587 -0.01265 0.00805
O32 -0.01679 0.00519 0.01001
O33 -0.00544 -0.00040 -0.00027
O34 0.03401 -0.00061 -0.00004
O35 0.00499 -0.01439 -0.01323
O36 -0.01395 0.00490 -0.00792
Si1 -0.01432 0.01027 -0.00054
Si2 0.00308 -0.00741 0.00608
Si3 0.01209 -0.00895 0.00044
Ti1 0.01173 -0.00662 -0.00065
Ti2 -0.32700 0.09772 -0.01335
Ge1 0.00767 -0.00333 0.01268
Ge2 0.00819 -0.00273 -0.01321
Ge3 0.00624 -0.00949 -0.01083
Zr1 0.01838 -0.00854 0.00093
Zr2 -0.01561 0.01130 -0.00116
Ba1 0.00383 0.00015 0.00008
Ba2 -0.00618 0.00701 -0.01949
Ba3 -0.00486 0.00841 -0.01575
Ba4 0.00449 -0.00100 -0.00015
Ba5 0.04189 -0.02368 -0.00151
Ba6 -0.01372 -0.00659 -0.00326
Ba7 -0.00621 0.00683 0.01822
Ba8 0.00348 -0.00004 0.00019
Ba9 0.00456 -0.00069 0.00043
Ba10 -0.00286 0.00796 0.01800
Ba11 -0.01519 -0.00506 0.00395
Ba12 0.04461 -0.02355 0.00269
Pb1 0.03920 0.03030 -0.00646
Pb2 0.04085 0.03065 0.00625

Ti2 moved by -0.01500 0.00000 0.00000; energy -144137.153172
O1 0.00225 -0.00210 0.00214
O2 -0.00580 0.00423 0.00776
O3 -0.00643 0.00312 -0.00036
O4 0.00846 -0.00006 0.00323
O5 0.00463 -0.00776 -0.00173
O6 -0.00660 -0.01196 0.01838
O7 -0.08125 0.06636 -0.07025
O8 0.00420 -0.00590 0.00192
O9 0.00640 -0.00246 0.00018
O10 -0.00422 -0.00225 -0.00027
O11 0.00067 -0.00139 0.00506
O12 0.00439 -0.00257 0.00265
O13 0.01775 -0.00761 0.01126
O14 -0.00637 0.01391 0.00879
O15 -0.03755 -0.00065 -0.00202
O16 0.00533 -0.00063 0.00068
O17 0.01487 -0.00635 -0.00882
O18 -0.00647 0.01590 -0.01351
O19 -0.00520 0.00398 -0.00699
O20 0.00258 -0.00135 -0.00171
O21 0.00857 -0.00028 -0.00287
O22 -0.00620 0.00273 0.00037
O23 -0.00598 -0.01283 -0.01859
O24 0.00492 -0.00840 0.00248
O25 0.00503 -0.00675 -0.00202
O26 -0.07859 0.05904 0.06332
O27 -0.00508 -0.00330 -0.00049
O28 0.00653 -0.00221 -0.00060
O29 0.00496 -0.00317 -0.00289
O30 -0.00025 0.00014 -0.00585
O31 -0.00584 0.01336 -0.00849
O32 0.01797 -0.00801 -0.01216
O33 0.00545 -0.00077 -0.00067
O34 -0.02812 0.00476 0.00051
O35 -0.00577 0.01713 0.01515
O36 0.01490 -0.00570 0.00773
Si1 0.01756 -0.01155 0.00073
Si2 -0.00380 0.00678 -0.00640
Si3 -0.01598 0.01101 -0.00021
Ti1 -0.01379 0.00940 -0.00169
Ti2 0.33036 -0.09880 0.00900
Ge1 -0.00799 0.00311 -0.01299
Ge2 -0.00841 0.00251 0.01228
Ge3 -0.00556 0.01033 0.01096
Zr1 -0.02240 0.01385 0.00043
Zr2 0.02045 -0.01574 -0.00131
Ba1 -0.00405 0.00091 0.00086
Ba2 0.00705 -0.00787 0.01873
Ba3 0.00627 -0.00909 0.01608
Ba4 -0.00526 0.00111 0.00023
Ba5 -0.04090 0.02351 0.00181
Ba6 0.01368 0.00564 0.00363
Ba7 0.00752 -0.00735 -0.01843
Ba8 -0.00453 0.00063 -0.00079
Ba9 -0.00579 0.00133 0.00028
Ba10 0.00342 -0.00858 -0.01857
Ba11 0.01489 0.00449 -0.00393
Ba12 -0.04490 0.02462 -0.00262
Pb1 -0.04036 -0.03068 0.00639
Pb2 -0.04161 -0.02977 -0.00580

Ti2 moved by 0.00477 0.01422 0.00000; energy -144137.153129
O1 0.00194 -0.00310 0.00399
O2 -0.00134 0.00340 0.01048
O3 -0.00166 -0.00591 0.00198
O4 0.00747 0.00635 0.00290
O5 0.00640 -0.00715 -0.00225
O6 0.01464 -0.00257 0.02226
O7 -0.03551 0.11373 -0.08078
O8 0.00497 -0.00513 0.00220
O9 -0.00013 0.00203 0.00144
O10 -0.00202 -0.00363 0.00422
O11 0.00126 -0.00129 0.00827
O12 0.00032 -0.00037 0.00335
O13 -0.01209 0.00604 -0.01162
O14 -0.00003 -0.01319 -0.00567
O15 0.01010 0.03143 -0.00122
O16 -0.00075 -0.00604 0.00042
O17 -0.00848 0.00663 0.00864
O18 -0.00093 -0.01456 0.01179
O19 -0.00053 0.00374 -0.01008
O20 0.00224 -0.00220 -0.00354
O21 0.00722 0.00621 -0.00246
O22 -0.00162 -0.00574 -0.00159
O23 0.01541 -0.00326 -0.02245
O24 0.00656 -0.00795 0.00313
O25 0.00588 -0.00615 -0.00203
O26 -0.03003 0.10350 0.07046
O27 -0.00253 -0.00475 -0.00511
O28 0.00085 0.00248 -0.00162
O29 0.00090 -0.00103 -0.00369
O30 0.00036 0.00005 -0.00948
O31 0.00041 -0.01383 0.00598
O32 -0.01127 0.00513 0.01094
O33 -0.00096 -0.00577 -0.00034
O34 0.01227 0.03279 0.00007
O35 -0.00112 -0.01341 -0.01162
O36 -0.00823 0.00715 -0.00827
Si1 -0.00260 0.01239 -0.00037
Si2 -0.00309 0.00666 -0.01024
Si3 0.00295 -0.01134 0.00017
Ti1 -0.00487 0.01484 -0.00174
Ti2 -0.00969 -0.35269 0.01226
Ge1 -0.01221 0.00236 -0.01649
Ge2 -0.01207 0.00117 0.01558
Ge3 -0.00543 0.01071 0.01564
Zr1 -0.00003 -0.01405 0.00147
Zr2 0.00504 0.00898 -0.00108
Ba1 -0.00045 0.00414 -0.00168
Ba2 0.00675 -0.00086 -0.02288
Ba3 0.00814 -0.00846 -0.01795
Ba4 -0.00104 0.00227 -0.00298
Ba5 -0.01226 -0.01246 0.00421
Ba6 -0.00609 0.04392 0.00123
Ba7 0.00678 -0.00042 0.02270
Ba8 -0.00080 0.00366 0.00168
Ba9 -0.00128 0.00203 0.00365
Ba10 0.00641 -0.01021 0.01405
Ba11 -0.00511 0.04752 -0.00151
Ba12 -0.01113 -0.01436 -0.00436
Pb1 0.03627 0.03078 -0.00560
Pb2 0.03587 0.02982 0.00555

Ti2 moved by -0.00477 -0.01422 0.00000; energy -144137.153129
O1 -0.00154 0.00191 -0.00341
O2 -0.00029 -0.00192 -0.00843
O3 0.00011 0.00623 -0.00242
O4 -0.00666 -0.00615 -0.00287
O5 -0.00582 0.00625 0.00219
O6 -0.01539 0.00363 -0.02217
O7 0.03823 -0.11542 0.08424
O8 -0.00481 0.00517 -0.00273
O9 0.00057 -0.00296 -0.00171
O10 0.00128 0.00405 -0.00478
O11 -0.00082 0.00101 -0.00800
O12 0.00035 0.00020 -0.00210
O13 0.01256 -0.00818 0.01251
O14 -0.00149 0.01511 0.00669
O15 -0.01654 -0.03481 -0.00046
O16 0.00164 0.00513 0.00045
O17 0.01049 -0.00853 -0.00897
O18 0.00033 0.01628 -0.01244
O19 0.00008 -0.00340 0.00940
O20 -0.00223 0.00241 0.00359
O21 -0.00706 -0.00675 0.00319
O22 0.00077 0.00643 0.00187
O23 -0.01580 0.00405 0.02311
O24 -0.00590 0.00621 -0.00159
O25 -0.00509 0.00557 0.00173
O26 0.02623 -0.10008 -0.06582
O27 0.00156 0.00436 0.00513
O28 0.00019 -0.00333 0.00170
O29 0.00063 -0.00042 0.00236
O30 -0.00068 0.00078 0.00915
O31 -0.00038 0.01452 -0.00635
O32 0.01245 -0.00790 -0.01313
O33 0.00092 0.00466 -0.00059
O34 -0.00760 -0.02893 0.00052
O35 0.00031 0.01616 0.01350
O36 0.00919 -0.00791 0.00812
Si1 0.00585 -0.01367 0.00051
Si2 0.00246 -0.00728 0.00996
Si3 -0.00684 0.01341 0.00000
Ti1 0.00280 -0.01206 -0.00059
Ti2 0.01302 0.35186 -0.01907
Ge1 0.01181 -0.00256 0.01613
Ge2 0.01191 -0.00142 -0.01654
Ge3 0.00600 -0.00990 -0.01547
Zr1 -0.00399 0.01936 -0.00001
Zr2 -0.00018 -0.01342 -0.00134
Ba1 0.00024 -0.00310 0.00260
Ba2 -0.00578 -0.00009 0.02213
Ba3 -0.00680 0.00786 0.01825
Ba4 0.00025 -0.00213 0.00307
Ba5 0.01239 0.01287 -0.00388
Ba6 0.00624 -0.04578 -0.00088
Ba7 -0.00557 -0.00003 -0.02291
Ba8 -0.00026 -0.00305 -0.00230
Ba9 0.00007 -0.00141 -0.00294
Ba10 -0.00578 0.00952 -0.01468
Ba11 0.00465 -0.04711 0.00152
Ba12 0.01178 0.01482 0.00449
Pb1 -0.03746 -0.03089 0.00554
Pb2 -0.03663 -0.02924 -0.00510

Ti2 moved by 0.00237 0.00695 0.01308; energy -144137.152632
O1 -0.00022 0.00140 -0.00255
O2 0.00013 0.00143 -0.00378
O3 -0.00041 0.00007 -0.00286
O4 -0.00371 0.00146 -0.00137
O5 0.00111 -0.00085 0.00229
O6 -0.00377 0.01710 0.00522
O7 0.04674 -0.04653 0.11899
O8 -0.00104 0.00198 -0.00036
O9 -0.00306 0.00109 -0.00054
O10 0.00103 0.00239 -0.00083
O11 -0.00088 0.00351 -0.00303
O12 -0.00081 0.00226 -0.00192
O13 -0.00800 0.00213 -0.00434
O14 -0.00069 -0.00856 -0.00197
O15 0.00945 0.01779 0.02531
O16 0.00002 -0.00334 0.00095
O17 -0.00484 0.00507 0.00705
O18 0.00106 -0.00751 0.00732
O19 -0.00131 0.00241 -0.01377
O20 0.00236 -0.00408 -0.00648
O21 0.01066 0.00442 -0.00355
O22 -0.00171 -0.00527 -0.00433
O23 0.01842 -0.02007 -0.01622
O24 0.00518 -0.00665 0.00503
O25 0.00714 -0.00818 -0.00197
O26 -0.07423 0.14080 0.18142
O27 -0.00430 -0.00719 -0.00557
O28 0.00397 0.00095 -0.00202
O29 0.00216 -0.00351 -0.00629
O30 0.00166 -0.00383 -0.01245
O31 0.00050 -0.00413 0.00371
O32 -0.00320 0.00219 0.00595
O33 -0.00070 -0.00285 0.00016
O34 0.00145 0.01313 0.02623
O35 -0.00220 -0.00524 -0.00344
O36 -0.00261 0.00122 -0.00162
Si1 -0.00060 0.00572 -0.00009
Si2 0.00161 -0.00585 0.00302
Si3 0.00032 -0.00542 -0.00073
Ti1 -0.00290 0.00822 -0.00625
Ti2 -0.00962 -0.15897 -0.37921
Ge1 0.00564 -0.00444 0.01171
Ge2 -0.01694 0.00515 0.02595
Ge3 -0.00821 0.01714 0.01999
Zr1 -0.00097 -0.00519 0.00318
Zr2 0.00420 0.00375 0.00593
Ba1 0.00125 0.00253 0.00081
Ba2 -0.00856 -0.01053 0.00373
Ba3 -0.01169 -0.01483 0.01517
Ba4 0.00099 0.00144 0.00098
Ba5 0.00091 -0.00554 -0.01070
Ba6 -0.00505 0.01440 -0.01166
Ba7 0.01491 0.00985 0.02603
Ba8 -0.00212 0.00152 0.00206
Ba9 -0.00268 0.00100 0.00431
Ba10 0.01972 0.00415 0.03064
Ba11 -0.00017 0.02903 -0.01367
Ba12 -0.01047 -0.00824 -0.01557
Pb1 0.02338 0.01978 -0.00494
Pb2 0.01170 0.01030 0.00093

Ti2 moved by -0.00237 -0.00695 -0.01308; energy -144137.152703
O1 0.00062 -0.00260 0.00313
O2 -0.00178 0.00004 0.00588
O3 -0.00116 0.00030 0.00238
O4 0.00452 -0.00131 0.00141
O5 -0.00056 -0.00006 -0.00236
O6 0.00287 -0.01631 -0.00532
O7 -0.04622 0.04427 -0.11789
O8 0.00126 -0.00199 -0.00013
O9 0.00351 -0.00201 0.00028
O10 -0.00178 -0.00202 0.00030
O11 0.00135 -0.00374 0.00335
O12 0.00150 -0.00247 0.00321
O13 0.00862 -0.00434 0.00531
O14 -0.00087 0.01060 0.00300
O15 -0.01192 -0.01809 -0.02651
O16 0.00087 0.00246 -0.00008
O17 0.00688 -0.00700 -0.00741
O18 -0.00172 0.00927 -0.00799
O19 0.00084 -0.00212 0.01327
O20 -0.00238 0.00431 0.00654
O21 -0.01064 -0.00504 0.00431
O22 0.00088 0.00606 0.00456
O23 -0.01880 0.02090 0.01631
O24 -0.00454 0.00497 -0.00356
O25 -0.00639 0.00761 0.00170
O26 0.06405 -0.12823 -0.16907
O27 0.00330 0.00676 0.00564
O28 -0.00290 -0.00180 0.00211
O29 -0.00059 0.00203 0.00497
O30 -0.00193 0.00465 0.01207
O31 -0.00048 0.00497 -0.00419
O32 0.00448 -0.00501 -0.00820
O33 0.00071 0.00173 -0.00109
O34 -0.00083 -0.01176 -0.02504
O35 0.00140 0.00810 0.00548
O36 0.00364 -0.00202 0.00153
Si1 0.00392 -0.00715 0.00033
Si2 -0.00231 0.00528 -0.00342
Si3 -0.00427 0.00754 0.00085
Ti1 0.00082 -0.00547 0.00395
Ti2 0.02214 0.14949 0.36654
Ge1 -0.00606 0.00429 -0.01207
Ge2 0.01705 -0.00556 -0.02730
Ge3 0.00870 -0.01621 -0.01984
Zr1 -0.00310 0.01067 -0.00170
Zr2 0.00075 -0.00817 -0.00853
Ba1 -0.00148 -0.00153 0.00015
Ba2 0.00960 0.00973 -0.00425
Ba3 0.01299 0.01402 -0.01486
Ba4 -0.00180 -0.00130 -0.00092
Ba5 -0.00089 0.00608 0.01111
Ba6 0.00512 -0.01557 0.01224
Ba7 -0.01399 -0.01051 -0.02662
Ba8 0.00105 -0.00094 -0.00267
Ba9 0.00145 -0.00036 -0.00366
Ba10 -0.01871 -0.00477 -0.03088
Ba11 -0.00008 -0.02938 0.01354
Ba12 0.01100 0.00879 0.01568
Pb1 -0.02456 -0.01996 0.00502
Pb2 -0.01316 -0.01012 -0.00060

Ge1 moved by 0.01500 0.00000 0.00000; energy -144137.152167
O1 0.07361 -0.09020 0.05335
O2 0.07789 -0.03018 -0.05356
O3 -0.01200 -0.01799 -0.00170
O4 0.13143 0.06667 -0.00873
O5 0.00468 0.01081 0.01543
O6 0.10137 -0.03870 0.10632
O7 -0.00310 0.00434 -0.00236
O8 -0.00409 0.00125 -0.00023
O9 -0.00098 0.00170 -0.00192
O10 -0.01019 -0.00045 0.00148
O11 -0.00552 0.00076 0.00078
O12 -0.01192 0.00314 -0.00684
O13 0.00074 -0.01241 0.01056
O14 0.00158 -0.00476 -0.00261
O15 0.00605 0.00365 -0.00074
O16 0.00458 -0.00034 -0.00037
O17 0.00319 -0.00145 -0.00124
O18 0.00256 -0.00243 0.00767
O19 -0.00608 0.00861 -0.00339
O20 -0.00303 0.00318 -0.00119
O21 -0.01524 -0.00481 0.00007
O22 -0.00584 -0.00282 -0.00029
O23 -0.00365 0.00455 0.00055
O24 -0.00264 0.00271 -0.00017
O25 0.00354 -0.00129 -0.00020
O26 0.00104 0.00154 -0.00453
O27 0.00976 0.00542 0.00102
O28 0.00077 0.00101 -0.00177
O29 0.00080 -0.01197 -0.01063
O30 0.00315 -0.00295 -0.00108
O31 -0.00633 0.00075 -0.00368
O32 -0.01303 0.00477 0.00871
O33 -0.00470 -0.00102 0.00128
O34 -0.00592 0.00086 -0.00211
O35 -0.00498 0.00741 0.00668
O36 -0.00143 0.00104 -0.00065
Si1 0.01326 0.00943 0.00959
Si2 0.01160 -0.00333 0.00347
Si3 -0.00070 -0.00113 0.00334
Ti1 0.00487 -0.00573 -0.00734
Ti2 0.00937 -0.01583 0.01320
Ge1 -0.46441 0.09924 -0.10588
Ge2 0.01026 -0.00333 0.00200
Ge3 -0.01143 0.00409 0.00698
Zr1 0.06141 0.03618 -0.00337
Zr2 0.01603 -0.02842 -0.03254
Ba1 0.01789 -0.01385 0.00244
Ba2 0.04827 -0.01068 0.00261
Ba3 -0.00244 0.00931 -0.00872
Ba4 -0.00049 0.00475 0.02750
Ba5 0.00422 -0.00121 -0.00112
Ba6 0.00344 -0.00145 -0.00103
Ba7 -0.01512 0.00055 0.00053
Ba8 -0.00717 -0.00077 -0.00110
Ba9 0.00381 -0.00047 0.00151
Ba10 0.00296 -0.00147 0.00036
Ba11 -0.00270 0.00826 0.00959
Ba12 -0.00793 0.00317 -0.01743
Pb1 -0.01208 0.00604 -0.00483
Pb2 0.01099 -0.00374 -0.00368

Ge1 moved by -0.01500 0.00000 0.00000; energy -144137.152134
O1 -0.07203 0.09033 -0.05375
O2 -0.07753 0.02898 0.05101
O3 0.01024 0.01797 0.00113
O4 -0.14309 -0.07641 0.01002
O5 -0.00431 -0.01176 -0.01553
O6 -0.10074 0.03738 -0.10075
O7 0.00311 -0.00407 0.00224
O8 0.00424 -0.00116 -0.00027
O9 0.00139 -0.00264 0.00167
O10 0.00954 0.00092 -0.00202
O11 0.00595 -0.00100 -0.00052
O12 0.01261 -0.00326 0.00810
O13 -0.00018 0.01018 -0.00949
O14 -0.00314 0.00660 0.00356
O15 -0.00743 -0.00345 -0.00044
O16 -0.00372 -0.00054 0.00126
O17 -0.00119 -0.00046 0.00088
O18 -0.00325 0.00423 -0.00840
O19 0.00565 -0.00829 0.00268
O20 0.00302 -0.00303 0.00122
O21 0.01533 0.00424 0.00063
O22 0.00494 0.00342 0.00051
O23 0.00349 -0.00376 -0.00021
O24 0.00333 -0.00446 0.00170
O25 -0.00274 0.00063 -0.00008
O26 -0.00229 -0.00021 0.00593
O27 -0.01082 -0.00586 -0.00100
O28 0.00029 -0.00184 0.00181
O29 0.00075 0.01052 0.00927
O30 -0.00347 0.00371 0.00066
O31 0.00635 -0.00006 0.00322
O32 0.01416 -0.00740 -0.01077
O33 0.00470 -0.00010 -0.00223
O34 0.00586 -0.00021 0.00301
O35 0.00430 -0.00477 -0.00493
O36 0.00238 -0.00181 0.00047
Si1 -0.00981 -0.01055 -0.00920
Si2 -0.01225 0.00260 -0.00377
Si3 -0.00315 0.00319 -0.00317
Ti1 -0.00695 0.00852 0.00498
Ti2 -0.00629 0.01478 -0.01363
Ge1 0.47161 -0.08535 0.10427
Ge2 -0.01052 0.00320 -0.00278
Ge3 0.01199 -0.00311 -0.00671
Zr1 -0.06552 -0.03105 0.00478
Zr2 -0.01125 0.02407 0.03022
Ba1 -0.01832 0.01513 -0.00151
Ba2 -0.04647 0.00943 -0.00311
Ba3 0.00364 -0.01000 0.00890
Ba4 -0.00019 -0.00467 -0.02761
Ba5 -0.00394 0.00157 0.00136
Ba6 -0.00347 0.00037 0.00133
Ba7 0.01638 -0.00079 -0.00056
Ba8 0.00607 0.00131 0.00049
Ba9 -0.00505 0.00109 -0.00079
Ba10 -0.00227 0.00089 -0.00101
Ba11 0.00236 -0.00871 -0.00962
Ba12 0.00853 -0.00269 0.01753
Pb1 0.01130 -0.00595 0.00478
Pb2 -0.01216 0.00416 0.00420

Ge1 moved by 0.00477 0.01422 0.00000; energy -144137.152347
O1 -0.06431 0.21105 -0.11090
O2 -0.00954 0.05012 0.02568
O3 -0.02377 -0.01168 -0.00438
O4 0.10665 0.10344 -0.01208
O5 0.01339 -0.00714 -0.02272
O6 -0.00841 0.04753 -0.03058
O7 -0.00077 0.00067 0.00151
O8 0.00056 0.00042 -0.00341
O9 0.00498 -0.00177 0.00549
O10 0.00231 0.00139 -0.00262
O11 -0.00183 0.00381 0.00140
O12 -0.00677 0.00419 -0.00688
O13 -0.00089 -0.01388 0.00949
O14 -0.00115 -0.00714 -0.00431
O15 0.00182 -0.00035 0.00330
O16 -0.00355 -0.00481 -0.00217
O17 0.00059 0.00024 0.00504
O18 -0.00135 0.00350 -0.00499
O19 0.00240 -0.00256 -0.00106
O20 0.00196 -0.00445 0.00031
O21 -0.01061 -0.00709 0.00035
O22 -0.00346 -0.00746 -0.00053
O23 0.00116 -0.00122 0.00227
O24 0.00362 -0.00571 0.00196
O25 -0.00022 0.00086 -0.00341
O26 0.00006 0.00055 0.00209
O27 -0.00128 -0.00340 -0.00407
O28 0.00136 -0.00527 0.00488
O29 -0.00172 -0.01216 -0.00875
O30 -0.00094 -0.00617 0.00026
O31 -0.00472 0.00343 -0.00614
O32 -0.00952 0.00658 0.00897
O33 0.00453 0.00312 -0.00213
O34 -0.00124 -0.00051 0.00160
O35 0.00120 -0.00047 -0.00290
O36 0.00143 -0.00263 0.00326
Si1 0.01433 0.01112 0.01283
Si2 0.00095 -0.00770 0.00387
Si3 -0.00464 0.00601 -0.00962
Ti1 -0.00846 0.01166 0.00908
Ti2 0.00105 -0.00194 -0.00195
Ge1 -0.05120 -0.44801 0.13701
Ge2 0.00014 0.00768 -0.00104
Ge3 0.00028 0.00772 0.00556
Zr1 0.05334 0.03313 -0.00292
Zr2 -0.00503 0.00654 0.01534
Ba1 -0.01021 -0.00492 0.00289
Ba2 0.00680 -0.01332 -0.00119
Ba3 0.01006 0.00185 -0.01725
Ba4 0.00268 -0.01275 0.01479
Ba5 0.00101 0.00230 -0.00186
Ba6 -0.00118 0.00072 0.00129
Ba7 -0.00717 0.03576 -0.00236
Ba8 -0.00056 0.03118 0.00163
Ba9 -0.00031 0.00293 0.00221
Ba10 0.00011 0.00216 -0.00143
Ba11 0.00430 -0.00140 0.01099
Ba12 0.00083 -0.00564 -0.01618
Pb1 0.00005 0.00520 -0.00332
Pb2 0.00083 -0.00532 -0.00222

Ge1 moved by -0.00477 -0.01422 0.00000; energy -144137.152333
O1 0.05826 -0.20334 0.10383
O2 0.00805 -0.04813 -0.02374
O3 0.02166 0.01177 0.00379
O4 -0.11882 -0.11039 0.01334
O5 -0.01266 0.00630 0.02244
O6 0.00655 -0.04554 0.02881
O7 0.00073 -0.00036 -0.00167
O8 -0.00041 -0.00034 0.00287
O9 -0.00462 0.00088 -0.00584
O10 -0.00297 -0.00094 0.00202
O11 0.00223 -0.00401 -0.00117
O12 0.00744 -0.00434 0.00811
O13 0.00149 0.01161 -0.00842
O14 -0.00042 0.00900 0.00524
O15 -0.00319 0.00057 -0.00454
O16 0.00441 0.00392 0.00301
O17 0.00145 -0.00216 -0.00543
O18 0.00066 -0.00169 0.00421
O19 -0.00287 0.00283 0.00035
O20 -0.00195 0.00463 -0.00027
O21 0.01072 0.00647 0.00036
O22 0.00249 0.00811 0.00076
O23 -0.00137 0.00198 -0.00193
O24 -0.00290 0.00393 -0.00041
O25 0.00104 -0.00153 0.00313
O26 -0.00131 0.00077 -0.00071
O27 0.00019 0.00292 0.00412
O28 -0.00026 0.00447 -0.00483
O29 0.00332 0.01066 0.00740
O30 0.00062 0.00694 -0.00064
O31 0.00468 -0.00268 0.00567
O32 0.01065 -0.00924 -0.01098
O33 -0.00450 -0.00423 0.00119
O34 0.00116 0.00113 -0.00063
O35 -0.00190 0.00312 0.00466
O36 -0.00048 0.00188 -0.00345
Si1 -0.01080 -0.01220 -0.01234
Si2 -0.00159 0.00694 -0.00411
Si3 0.00074 -0.00400 0.00987
Ti1 0.00633 -0.00879 -0.01138
Ti2 0.00217 0.00084 0.00158
Ge1 0.07153 0.44486 -0.12900
Ge2 -0.00036 -0.00778 0.00023
Ge3 0.00025 -0.00672 -0.00533
Zr1 -0.05746 -0.02779 0.00431
Zr2 0.00985 -0.01074 -0.01752
Ba1 0.01010 0.00590 -0.00199
Ba2 -0.00609 0.01223 0.00060
Ba3 -0.00879 -0.00260 0.01733
Ba4 -0.00336 0.01301 -0.01459
Ba5 -0.00073 -0.00192 0.00211
Ba6 0.00116 -0.00182 -0.00098
Ba7 0.00858 -0.03682 0.00235
Ba8 -0.00067 -0.03027 -0.00230
Ba9 -0.00094 -0.00230 -0.00148
Ba10 0.00062 -0.00276 0.00076
Ba11 -0.00458 0.00092 -0.01095
Ba12 -0.00031 0.00621 0.01619
Pb1 -0.00087 -0.00511 0.00332
Pb2 -0.00199 0.00570 0.00269

Ge1 moved by 0.00237 0.00695 0.01308; energy -144137.152731
O1 0.01694 -0.01338 0.04595
O2 -0.04949 0.05552 0.10381
O3 -0.01024 -0.00662 0.00609
O4 0.04887 0.04458 0.02705
O5 0.02077 -0.02854 -0.02584
O6 0.08956 -0.03274 0.16150
O7 -0.00298 0.00603 -0.00440
O8 -0.00012 -0.00005 -0.00595
O9 0.00103 0.00180 0.00049
O10 0.00985 0.00159 -0.00383
O11 0.00048 0.00250 0.00104
O12 -0.00335 0.00097 0.00018
O13 0.00061 -0.00636 0.00667
O14 -0.00123 -0.00324 -0.00054
O15 0.00500 0.00851 -0.00186
O16 -0.00618 -0.00822 -0.00544
O17 0.00105 0.00158 -0.00217
O18 -0.00275 0.00565 -0.01545
O19 0.00682 -0.00994 0.00401
O20 0.00119 -0.00233 0.00197
O21 -0.00390 -0.00271 0.00239
O22 -0.00240 -0.00319 0.00055
O23 -0.00165 0.00332 0.00433
O24 0.00501 -0.00818 0.00489
O25 -0.00126 -0.00091 -0.00693
O26 -0.00140 0.00239 -0.00614
O27 -0.00765 -0.01101 -0.00767
O28 0.00034 -0.00084 0.00001
O29 -0.00126 -0.00463 -0.00260
O30 -0.00045 -0.00190 0.00025
O31 -0.00290 0.00083 -0.00153
O32 -0.00353 0.00313 0.00618
O33 0.00838 0.00304 -0.00349
O34 -0.00883 -0.00147 -0.00188
O35 0.00429 -0.00784 -0.01079
O36 0.00130 -0.00016 -0.00164
Si1 0.00827 0.00629 0.00471
Si2 -0.00403 -0.00647 0.00176
Si3 -0.00227 -0.00045 0.00041
Ti1 -0.01370 0.02214 0.01559
Ti2 0.01251 -0.01998 0.01873
Ge1 -0.12961 -0.05836 -0.39279
Ge2 -0.00185 0.00510 -0.00907
Ge3 0.00606 0.00720 0.00568
Zr1 0.02055 0.01454 -0.00563
Zr2 -0.02045 0.03513 0.04738
Ba1 -0.00220 -0.00259 -0.00451
Ba2 0.00707 -0.00730 -0.01860
Ba3 -0.00464 -0.01273 0.00329
Ba4 0.02484 -0.00036 0.03377
Ba5 0.00177 0.00108 0.00061
Ba6 -0.00246 -0.00085 0.00308
Ba7 -0.00254 0.01503 -0.01267
Ba8 -0.00090 0.01084 -0.00581
Ba9 -0.00205 0.00239 0.00299
Ba10 0.00075 0.00158 0.00103
Ba11 0.01133 0.01130 0.02144
Ba12 -0.01572 -0.01019 0.01399
Pb1 0.00009 -0.00040 0.00339
Pb2 -0.00072 -0.00015 0.00198

Ge1 moved by -0.00237 -0.00695 -0.01308; energy -144137.152721
O1 -0.01554 0.01028 -0.04376
O2 0.05556 -0.05898 -0.11037
O3 0.00862 0.00694 -0.00648
O4 -0.04921 -0.04484 -0.02614
O5 -0.01966 0.02700 0.02520
O6 -0.08443 0.02853 -0.15408
O7 0.00301 -0.00580 0.00429
O8 0.00036 0.00009 0.00537
O9 -0.00060 -0.00275 -0.00081
O10 -0.01050 -0.00114 0.00323
O11 -0.00002 -0.00274 -0.00085
O12 0.00403 -0.00112 0.00099
O13 -0.00007 0.00406 -0.00555
O14 -0.00037 0.00515 0.00160
O15 -0.00640 -0.00831 0.00069
O16 0.00692 0.00723 0.00631
O17 0.00095 -0.00352 0.00181
O18 0.00201 -0.00386 0.01473
O19 -0.00728 0.01026 -0.00475
O20 -0.00117 0.00251 -0.00193
O21 0.00406 0.00211 -0.00168
O22 0.00153 0.00384 -0.00031
O23 0.00151 -0.00259 -0.00399
O24 -0.00420 0.00626 -0.00325
O25 0.00206 0.00030 0.00657
O26 0.00012 -0.00098 0.00753
O27 0.00655 0.01062 0.00771
O28 0.00072 0.00001 0.00003
O29 0.00282 0.00314 0.00118
O30 0.00011 0.00271 -0.00069
O31 0.00296 -0.00012 0.00117
O32 0.00462 -0.00579 -0.00816
O33 -0.00820 -0.00409 0.00251
O34 0.00881 0.00211 0.00286
O35 -0.00497 0.01048 0.01251
O36 -0.00033 -0.00060 0.00147
Si1 -0.00494 -0.00753 -0.00450
Si2 0.00334 0.00576 -0.00193
Si3 -0.00161 0.00253 -0.00021
Ti1 0.01131 -0.01895 -0.01763
Ti2 -0.00937 0.01898 -0.01927
Ge1 0.11560 0.07113 0.39149
Ge2 0.00156 -0.00520 0.00827
Ge3 -0.00552 -0.00629 -0.00535
Zr1 -0.02434 -0.00907 0.00705
Zr2 0.02547 -0.03952 -0.04972
Ba1 0.00204 0.00355 0.00539
Ba2 -0.00642 0.00634 0.01802
Ba3 0.00592 0.01203 -0.00294
Ba4 -0.02613 0.00048 -0.03426
Ba5 -0.00151 -0.00064 -0.00037
Ba6 0.00238 -0.00022 -0.00279
Ba7 0.00383 -0.01545 0.01277
Ba8 -0.00017 -0.01021 0.00507
Ba9 0.00080 -0.00176 -0.00223
Ba10 -0.00006 -0.00219 -0.00166
Ba11 -0.01135 -0.01169 -0.02123
Ba12 0.01610 0.01046 -0.01386
Pb1 -0.00079 0.00055 -0.00352
Pb2 -0.00053 0.00050 -0.00157

Ge2 moved by 0.01500 0.00000 0.00000; energy -144137.152059
O1 -0.00271 0.00253 0.00149
O2 -0.00664 0.00889 0.00386
O3 -0.00595 -0.00294 0.00013
O4 -0.01452 -0.00453 0.00047
O5 -0.00259 0.00300 0.00100
O6 -0.00412 0.00484 -0.00059
O7 0.00089 0.00159 0.00510
O8 0.00357 -0.00066 0.00035
O9 0.00029 0.00118 0.00160
O10 0.00950 0.00546 -0.00110
O11 0.00384 -0.00360 0.00090
O12 0.00066 -0.01096 0.01073
O13 -0.01345 0.00510 -0.01005
O14 -0.00748 0.00138 0.00366
O15 -0.00672 0.00062 0.00196
O16 -0.00395 -0.00066 -0.00119
O17 -0.00104 0.00057 0.00035
O18 -0.00466 0.00665 -0.00599
O19 0.07492 -0.02860 0.04749
O20 0.07467 -0.09239 -0.05635
O21 0.14882 0.08093 0.01585
O22 -0.01087 -0.01742 0.00104
O23 0.10316 -0.03591 -0.10421
O24 0.00490 0.01004 -0.01414
O25 -0.00339 0.00112 -0.00020
O26 -0.00399 0.00493 0.00304
O27 -0.01047 -0.00133 -0.00205
O28 -0.00096 0.00163 0.00202
O29 -0.01223 0.00331 0.00807
O30 -0.00568 0.00098 -0.00106
O31 0.00180 -0.00511 0.00306
O32 0.00101 -0.01317 -0.01053
O33 0.00404 -0.00049 0.00000
O34 0.00671 0.00380 0.00059
O35 0.00320 -0.00223 -0.00693
O36 0.00216 -0.00074 0.00079
Si1 0.01394 0.00811 -0.00883
Si2 -0.01237 0.00336 -0.00686
Si3 -0.00061 -0.00135 -0.00302
Ti1 0.00443 -0.00605 0.00452
Ti2 0.00997 -0.01612 -0.01300
Ge1 0.01025 -0.00337 -0.00222
Ge2 -0.48134 0.08138 0.10773
Ge3 0.01211 -0.00245 -0.00420
Zr1 0.06402 0.03631 0.00246
Zr2 0.01594 -0.02657 0.02981
Ba1 -0.00683 -0.00052 0.00127
Ba2 -0.01567 0.00036 -0.00122
Ba3 0.00308 -0.00160 -0.00052
Ba4 0.00386 -0.00063 -0.00108
Ba5 -0.00839 0.00269 0.01691
Ba6 -0.00276 0.00824 -0.00974
Ba7 0.04837 -0.00946 -0.00197
Ba8 0.01738 -0.01416 -0.00204
Ba9 -0.00163 0.00537 -0.02639
Ba10 -0.00334 0.00879 0.00779
Ba11 0.00311 -0.00105 0.00108
Ba12 0.00443 -0.00091 0.00130
Pb1 0.01135 -0.00435 0.00369
Pb2 -0.01200 0.00618 0.00540

Ge2 moved by -0.01500 0.00000 0.00000; energy -144137.152102
O1 0.00312 -0.00366 -0.00093
O2 0.00499 -0.00739 -0.00184
O3 0.00445 0.00336 -0.00062
O4 0.01540 0.00477 -0.00045
O5 0.00313 -0.00389 -0.00106
O6 0.00315 -0.00375 0.00032
O7 -0.00094 -0.00125 -0.00521
O8 -0.00341 0.00074 -0.00087
O9 0.00015 -0.00211 -0.00191
O10 -0.01017 -0.00501 0.00053
O11 -0.00340 0.00339 -0.00068
O12 0.00000 0.01077 -0.00949
O13 0.01397 -0.00740 0.01107
O14 0.00597 0.00055 -0.00271
O15 0.00534 -0.00041 -0.00319
O16 0.00481 -0.00022 0.00205
O17 0.00305 -0.00246 -0.00069
O18 0.00394 -0.00481 0.00521
O19 -0.07720 0.03160 -0.05252
O20 -0.07579 0.09110 0.05529
O21 -0.13592 -0.07123 -0.01343
O22 0.01022 0.01845 -0.00087
O23 -0.10506 0.03908 0.11065
O24 -0.00404 -0.01173 0.01564
O25 0.00420 -0.00178 -0.00006
O26 0.00269 -0.00352 -0.00165
O27 0.00940 0.00087 0.00210
O28 0.00204 -0.00246 -0.00192
O29 0.01375 -0.00483 -0.00939
O30 0.00537 -0.00018 0.00067
O31 -0.00173 0.00588 -0.00350
O32 0.00008 0.01049 0.00852
O33 -0.00405 -0.00064 -0.00092
O34 -0.00677 -0.00314 0.00037
O35 -0.00391 0.00491 0.00871
O36 -0.00120 -0.00001 -0.00097
Si1 -0.01091 -0.00955 0.00921
Si2 0.01172 -0.00408 0.00660
Si3 -0.00333 0.00341 0.00318
Ti1 -0.00648 0.00882 -0.00688
Ti2 -0.00664 0.01474 0.01258
Ge1 -0.01053 0.00307 0.00203
Ge2 0.47331 -0.09577 -0.11080
Ge3 -0.01154 0.00343 0.00442
Zr1 -0.06793 -0.03080 -0.00104
Zr2 -0.01100 0.02205 -0.03211
Ba1 0.00666 0.00163 -0.00034
Ba2 0.01659 -0.00152 0.00065
Ba3 -0.00180 0.00088 0.00079
Ba4 -0.00462 0.00076 0.00118
Ba5 0.00857 -0.00231 -0.01661
Ba6 0.00279 -0.00930 0.01005
Ba7 -0.04802 0.00931 0.00199
Ba8 -0.01823 0.01454 0.00143
Ba9 0.00029 -0.00469 0.02692
Ba10 0.00411 -0.00940 -0.00852
Ba11 -0.00339 0.00062 -0.00112
Ba12 -0.00393 0.00142 -0.00126
Pb1 -0.01212 0.00442 -0.00369
Pb2 0.01083 -0.00577 -0.00494

Ge2 moved by 0.00477 0.01422 0.00000; energy -144137.152312
O1 0.00219 -0.00514 -0.00003
O2 0.00177 -0.00211 0.00167
O3 -0.00392 -0.00784 0.00037
O4 -0.01008 -0.00683 0.00028
O5 0.00343 -0.00504 -0.00126
O6 0.00086 -0.00092 -0.00230
O7 0.00039 0.00008 -0.00151
O8 -0.00031 0.00054 0.00297
O9 0.00158 -0.00528 -0.00536
O10 -0.00083 -0.00288 0.00371
O11 -0.00053 -0.00715 -0.00050
O12 -0.00221 -0.01060 0.00892
O13 -0.01034 0.00663 -0.01016
O14 -0.00560 0.00425 0.00618
O15 -0.00229 -0.00077 -0.00163
O16 0.00471 0.00301 0.00210
O17 0.00223 -0.00314 -0.00338
O18 0.00120 -0.00116 0.00371
O19 -0.00999 0.05126 -0.02730
O20 -0.05883 0.19820 0.10275
O21 0.12551 0.11396 0.01877
O22 -0.02310 -0.01205 0.00415
O23 -0.00570 0.04522 0.02606
O24 0.01284 -0.00760 0.02241
O25 0.00111 -0.00049 0.00311
O26 -0.00133 0.00149 -0.00041
O27 0.00264 0.00095 0.00253
O28 0.00518 -0.00100 -0.00515
O29 -0.00699 0.00483 0.00802
O30 -0.00238 0.00405 -0.00138
O31 -0.00037 -0.00758 0.00491
O32 -0.00095 -0.01444 -0.00915
O33 -0.00408 -0.00500 0.00185
O34 0.00278 0.00014 -0.00357
O35 -0.00155 0.00411 0.00568
O36 0.00002 0.00086 -0.00493
Si1 0.01579 0.01026 -0.01220
Si2 -0.00118 0.00739 -0.00568
Si3 -0.00535 0.00549 0.00971
Ti1 -0.00823 0.01205 -0.01083
Ti2 0.00175 -0.00345 0.00089
Ge1 0.00006 0.00757 0.00072
Ge2 -0.07837 -0.44532 -0.12738
Ge3 0.00101 -0.00675 -0.00430
Zr1 0.05573 0.03235 0.00219
Zr2 -0.00516 0.00665 -0.01816
Ba1 -0.00052 0.03066 -0.00138
Ba2 -0.00786 0.03726 0.00206
Ba3 0.00062 0.00214 0.00109
Ba4 -0.00004 0.00280 -0.00170
Ba5 -0.00008 -0.00594 0.01541
Ba6 0.00457 -0.00123 -0.01126
Ba7 0.00760 -0.01300 0.00141
Ba8 -0.01068 -0.00512 -0.00276
Ba9 0.00249 -0.01229 -0.01394
Ba10 0.00955 0.00263 0.01699
Ba11 -0.00123 0.00103 -0.00112
Ba12 0.00124 0.00240 0.00214
Pb1 0.00135 -0.00548 0.00235
Pb2 -0.00008 0.00537 0.00359

Ge2 moved by -0.00477 -0.01422 0.00000; energy -144137.152340
O1 -0.00179 0.00398 0.00060
O2 -0.00338 0.00366 0.00035
O3 0.00251 0.00820 -0.00086
O4 0.01095 0.00712 -0.00026
O5 -0.00292 0.00417 0.00122
O6 -0.00177 0.00203 0.00204
O7 -0.00044 0.00027 0.00138
O8 0.00045 -0.00045 -0.00350
O9 -0.00118 0.00430 0.00505
O10 0.00019 0.00338 -0.00426
O11 0.00096 0.00694 0.00077
O12 0.00282 0.01046 -0.00768
O13 0.01087 -0.00889 0.01124
O14 0.00415 -0.00239 -0.00525
O15 0.00093 0.00101 0.00047
O16 -0.00388 -0.00391 -0.00125
O17 -0.00022 0.00122 0.00302
O18 -0.00191 0.00299 -0.00447
O19 0.00924 -0.05136 0.02630
O20 0.06519 -0.20629 -0.11018
O21 -0.11200 -0.10721 -0.01642
O22 0.02282 0.01300 -0.00402
O23 0.00657 -0.04528 -0.02740
O24 -0.01233 0.00581 -0.02109
O25 -0.00029 -0.00017 -0.00341
O26 0.00009 -0.00014 0.00177
O27 -0.00371 -0.00139 -0.00254
O28 -0.00405 0.00013 0.00516
O29 0.00852 -0.00632 -0.00938
O30 0.00209 -0.00329 0.00097
O31 0.00045 0.00835 -0.00539
O32 0.00200 0.01181 0.00714
O33 0.00408 0.00388 -0.00281
O34 -0.00285 0.00050 0.00446
O35 0.00083 -0.00144 -0.00395
O36 0.00091 -0.00160 0.00470
Si1 -0.01285 -0.01173 0.01269
Si2 0.00056 -0.00813 0.00539
Si3 0.00145 -0.00337 -0.00946
Ti1 0.00624 -0.00937 0.00853
Ti2 0.00143 0.00212 -0.00125
Ge1 -0.00038 -0.00791 -0.00093
Ge2 0.05726 0.44712 0.13455
Ge3 -0.00046 0.00776 0.00458
Zr1 -0.05964 -0.02707 -0.00079
Zr2 0.01006 -0.01130 0.01598
Ba1 0.00048 -0.02992 0.00224
Ba2 0.00862 -0.03757 -0.00261
Ba3 0.00062 -0.00285 -0.00084
Ba4 -0.00072 -0.00268 0.00180
Ba5 0.00033 0.00624 -0.01521
Ba6 -0.00461 0.00021 0.01164
Ba7 -0.00614 0.01270 -0.00145
Ba8 0.00952 0.00578 0.00212
Ba9 -0.00382 0.01277 0.01476
Ba10 -0.00885 -0.00319 -0.01784
Ba11 0.00094 -0.00143 0.00109
Ba12 -0.00075 -0.00191 -0.00209
Pb1 -0.00213 0.00559 -0.00239
Pb2 -0.00105 -0.00497 -0.00307

Ge2 moved by 0.00237 0.00695 0.01308; energy -144137.151008
O1 0.00093 -0.00268 0.00193
O2 -0.00544 0.00822 0.00559
O3 -0.00187 -0.00401 0.00079
O4 -0.00649 -0.00447 0.00220
O5 -0.00106 0.00178 0.00291
O6 0.00231 -0.00392 0.00208
O7 0.00151 -0.00238 -0.00798
O8 0.00143 0.00181 -0.00369
O9 0.00171 -0.00461 -0.00521
O10 0.00549 0.00728 -0.00363
O11 0.00005 -0.00435 -0.00003
O12 0.00032 -0.00669 0.00715
O13 -0.00600 0.00224 -0.00277
O14 -0.00258 0.00357 0.00486
O15 0.00664 0.00102 -0.00398
O16 -0.00317 -0.00012 -0.00084
O17 0.00165 -0.00331 -0.00467
O18 -0.00286 0.00790 -0.00817
O19 0.04033 -0.00819 0.07875
O20 -0.07450 0.20488 0.14859
O21 0.06985 0.06479 0.04140
O22 -0.01345 -0.00469 0.01030
O23 -0.10176 0.07588 0.19519
O24 -0.00685 0.01976 -0.00205
O25 0.00131 0.00042 -0.00309
O26 0.00186 -0.00464 -0.00478
O27 -0.00831 -0.00090 -0.00170
O28 0.00461 -0.00340 -0.00462
O29 -0.00272 0.00327 0.00703
O30 -0.00257 0.00166 -0.00058
O31 0.00014 -0.00318 0.00355
O32 -0.00107 -0.00897 -0.00329
O33 0.00268 0.00293 -0.00374
O34 -0.00320 -0.00840 -0.00475
O35 0.00110 -0.00103 -0.00965
O36 -0.00010 -0.00185 -0.00678
Si1 0.00822 0.00354 -0.00751
Si2 -0.00752 0.00064 -0.00070
Si3 -0.00456 0.00697 0.00983
Ti1 0.00391 -0.00935 0.00492
Ti2 -0.00948 0.01645 0.01910
Ge1 0.00207 0.00234 -0.00807
Ge2 0.06152 -0.36739 -0.52657
Ge3 0.00424 -0.00030 -0.00118
Zr1 0.03216 0.02068 -0.00347
Zr2 0.01809 -0.02918 0.03129
Ba1 0.00005 0.02016 -0.00679
Ba2 -0.00451 0.02043 -0.01113
Ba3 0.00016 0.00006 0.00260
Ba4 0.00135 0.00064 0.00091
Ba5 0.01548 0.00400 0.02986
Ba6 -0.00686 -0.01335 0.01098
Ba7 0.00144 -0.00594 -0.01738
Ba8 -0.00835 -0.00204 -0.00756
Ba9 -0.02261 -0.01192 0.01976
Ba10 0.01406 0.01453 0.01975
Ba11 0.00104 0.00140 0.00167
Ba12 -0.00047 0.00158 0.00239
Pb1 0.00124 -0.00536 0.00399
Pb2 -0.00059 0.00579 0.00696

Ge2 moved by -0.00237 -0.00695 -0.01308; energy -144137.151010
O1 -0.00053 0.00152 -0.00138
O2 0.00382 -0.00672 -0.00360
O3 0.00034 0.00435 -0.00128
O4 0.00731 0.00472 -0.00217
O5 0.00158 -0.00266 -0.00295
O6 -0.00325 0.00501 -0.00232
O7 -0.00149 0.00271 0.00784
O8 -0.00127 -0.00171 0.00314
O9 -0.00132 0.00372 0.00490
O10 -0.00615 -0.00681 0.00305
O11 0.00040 0.00415 0.00023
O12 0.00034 0.00656 -0.00595
O13 0.00654 -0.00449 0.00387
O14 0.00103 -0.00166 -0.00385
O15 -0.00802 -0.00077 0.00284
O16 0.00399 -0.00076 0.00171
O17 0.00032 0.00143 0.00434
O18 0.00215 -0.00608 0.00742
O19 -0.04351 0.01149 -0.08256
O20 0.08252 -0.21969 -0.15558
O21 -0.06587 -0.06322 -0.04143
O22 0.01272 0.00539 -0.01022
O23 0.09156 -0.07114 -0.18284
O24 0.00753 -0.02132 0.00364
O25 -0.00053 -0.00108 0.00281
O26 -0.00311 0.00601 0.00615
O27 0.00725 0.00045 0.00170
O28 -0.00356 0.00256 0.00467
O29 0.00425 -0.00475 -0.00841
O30 0.00227 -0.00088 0.00013
O31 -0.00005 0.00387 -0.00392
O32 0.00214 0.00630 0.00131
O33 -0.00269 -0.00406 0.00282
O34 0.00314 0.00895 0.00565
O35 -0.00179 0.00367 0.01148
O36 0.00101 0.00110 0.00662
Si1 -0.00503 -0.00484 0.00772
Si2 0.00688 -0.00139 0.00048
Si3 0.00072 -0.00494 -0.00965
Ti1 -0.00591 0.01208 -0.00726
Ti2 0.01257 -0.01777 -0.01950
Ge1 -0.00236 -0.00264 0.00787
Ge2 -0.06118 0.37308 0.52468
Ge3 -0.00367 0.00130 0.00148
Zr1 -0.03627 -0.01544 0.00483
Zr2 -0.01325 0.02474 -0.03356
Ba1 -0.00022 -0.01916 0.00778
Ba2 0.00539 -0.02129 0.01042
Ba3 0.00111 -0.00077 -0.00230
Ba4 -0.00211 -0.00053 -0.00080
Ba5 -0.01489 -0.00360 -0.02913
Ba6 0.00677 0.01223 -0.01070
Ba7 0.00005 0.00550 0.01738
Ba8 0.00722 0.00269 0.00697
Ba9 0.02162 0.01272 -0.01916
Ba10 -0.01362 -0.01535 -0.02066
Ba11 -0.00133 -0.00179 -0.00174
Ba12 0.00097 -0.00108 -0.00236
Pb1 -0.00199 0.00543 -0.00408
Pb2 -0.00055 -0.00531 -0.00656

Ge3 moved by 0.01500 0.00000 0.00000; energy -144137.152198
O1 0.00351 -0.00405 -0.00046
O2 -0.00085 -0.01046 -0.00910
O3 -0.00062 0.00172 -0.00215
O4 0.01027 0.00565 0.00093
O5 0.00183 0.00030 -0.00520
O6 0.00272 -0.00041 -0.00003
O7 -0.00286 0.00380 -0.00098
O8 -0.00366 0.00378 0.00006
O9 -0.00528 -0.00371 -0.00050
O10 -0.01493 -0.00351 -0.00102
O11 -0.00311 0.00334 -0.00095
O12 -0.00579 0.00766 -0.00193
O13 0.00338 -0.00448 0.00848
O14 0.00137 0.00045 -0.00054
O15 0.00375 0.00037 -0.00114
O16 0.00738 0.00333 0.00008
O17 0.00342 -0.00702 -0.00361
O18 -0.00023 -0.01046 0.00974
O19 -0.01293 0.00424 -0.00904
O20 -0.00558 0.00074 0.00088
O21 -0.00981 -0.00136 0.00233
O22 -0.00192 0.00230 -0.00171
O23 -0.00387 0.00194 0.00031
O24 -0.00313 0.00365 -0.00163
O25 0.09990 -0.03870 0.09653
O26 0.00461 0.01279 0.01743
O27 0.13672 0.07690 -0.01093
O28 -0.01138 -0.01961 -0.00135
O29 0.07311 -0.02544 -0.04572
O30 0.07570 -0.09263 0.05579
O31 -0.00195 0.00178 -0.00074
O32 -0.00384 0.00465 0.00442
O33 -0.00615 -0.00017 -0.00293
O34 -0.00476 0.00001 0.00221
O35 -0.01407 0.00747 0.01074
O36 -0.00613 0.00005 -0.00380
Si1 0.00302 -0.00275 0.00345
Si2 0.01010 -0.00380 0.00201
Si3 0.01048 0.01141 0.00986
Ti1 0.00737 -0.01401 0.01268
Ti2 0.00751 -0.00861 -0.00667
Ge1 -0.01185 0.00380 0.00658
Ge2 0.01169 -0.00327 0.00373
Ge3 -0.46308 0.08510 -0.10783
Zr1 0.01169 -0.02205 -0.03001
Zr2 0.06730 0.02981 -0.00320
Ba1 0.00240 -0.00069 0.00120
Ba2 0.00494 -0.00130 0.00085
Ba3 -0.00611 -0.00172 -0.00068
Ba4 -0.01581 0.00025 0.00038
Ba5 0.00362 -0.00086 -0.00098
Ba6 0.00429 -0.00189 -0.00116
Ba7 -0.00042 0.00473 0.02755
Ba8 -0.00397 0.00997 -0.00914
Ba9 0.04649 -0.00935 0.00228
Ba10 0.01756 -0.01416 0.00124
Ba11 -0.00811 0.00304 -0.01826
Ba12 -0.00280 0.00909 0.00991
Pb1 -0.01236 0.00611 -0.00472
Pb2 0.01122 -0.00376 -0.00357

Ge3 moved by -0.01500 0.00000 0.00000; energy -144137.152225
O1 -0.00312 0.00291 0.00099
O2 -0.00080 0.01193 0.01112
O3 -0.00093 -0.00140 0.00167
O4 -0.00951 -0.00544 -0.00091
O5 -0.00128 -0.00120 0.00508
O6 -0.00368 0.00149 -0.00022
O7 0.00282 -0.00344 0.00081
O8 0.00381 -0.00369 -0.00058
O9 0.00576 0.00286 0.00022
O10 0.01438 0.00399 0.00045
O11 0.00357 -0.00354 0.00114
O12 0.00645 -0.00781 0.00315
O13 -0.00282 0.00224 -0.00739
O14 -0.00294 0.00149 0.00158
O15 -0.00509 -0.00013 -0.00005
O16 -0.00648 -0.00417 0.00079
O17 -0.00143 0.00521 0.00335
O18 -0.00046 0.01225 -0.01045
O19 0.01246 -0.00396 0.00828
O20 0.00561 -0.00055 -0.00092
O21 0.01001 0.00080 -0.00165
O22 0.00110 -0.00160 0.00191
O23 0.00371 -0.00115 0.00002
O24 0.00377 -0.00532 0.00312
O25 -0.10086 0.04063 -0.10266
O26 -0.00566 -0.01141 -0.01605
O27 -0.12602 -0.06748 0.00965
O28 0.01267 0.01915 0.00149
O29 -0.07340 0.02641 0.04863
O30 -0.07704 0.09170 -0.05501
O31 0.00203 -0.00108 0.00038
O32 0.00489 -0.00728 -0.00637
O33 0.00609 -0.00099 0.00205
O34 0.00466 0.00062 -0.00124
O35 0.01331 -0.00484 -0.00889
O36 0.00715 -0.00081 0.00371
Si1 0.00018 0.00146 -0.00328
Si2 -0.01075 0.00308 -0.00226
Si3 -0.01460 -0.00953 -0.00993
Ti1 -0.00930 0.01662 -0.01493
Ti2 -0.00429 0.00740 0.00634
Ge1 0.01157 -0.00409 -0.00675
Ge2 -0.01196 0.00313 -0.00446
Ge3 0.45669 -0.09777 0.10963
Zr1 -0.01563 0.02727 0.03134
Zr2 -0.06234 -0.03404 0.00079
Ba1 -0.00260 0.00172 -0.00021
Ba2 -0.00404 0.00037 -0.00142
Ba3 0.00742 0.00107 0.00100
Ba4 0.01507 -0.00033 -0.00028
Ba5 -0.00334 0.00119 0.00120
Ba6 -0.00432 0.00079 0.00144
Ba7 0.00159 -0.00513 -0.02739
Ba8 0.00298 -0.00938 0.00867
Ba9 -0.04863 0.01029 -0.00160
Ba10 -0.01668 0.01335 -0.00185
Ba11 0.00772 -0.00342 0.01813
Ba12 0.00334 -0.00854 -0.00991
Pb1 0.01156 -0.00610 0.00460
Pb2 -0.01237 0.00422 0.00391

Ge3 moved by 0.00477 0.01422 0.00000; energy -144137.152406
O1 -0.00058 -0.00721 0.00086
O2 -0.00327 -0.01083 -0.00762
O3 0.00007 -0.00453 0.00462
O4 -0.00013 -0.00290 -0.00408
O5 0.00090 -0.00054 0.00166
O6 -0.00100 0.00182 -0.00356
O7 0.00320 -0.00449 0.00074
O8 0.00144 -0.00183 0.00156
O9 -0.00280 -0.00865 -0.00071
O10 -0.01054 -0.00599 -0.00076
O11 0.00185 -0.00498 0.00030
O12 0.00273 -0.00246 -0.00021
O13 -0.00080 0.00139 -0.00412
O14 -0.00126 0.00216 0.00563
O15 -0.00467 -0.00440 -0.00310
O16 0.00292 -0.00107 0.00437
O17 0.00065 -0.00945 -0.00535
O18 -0.00181 -0.01216 0.00868
O19 -0.00799 0.00578 -0.00935
O20 -0.00215 0.00367 0.00136
O21 0.00282 0.00091 -0.00207
O22 0.00407 -0.00070 0.00553
O23 0.00059 0.00023 -0.00313
O24 -0.00012 -0.00053 0.00225
O25 -0.00817 0.04672 -0.03043
O26 0.01287 -0.00575 -0.02298
O27 0.11634 0.11273 -0.01415
O28 -0.02378 -0.01325 -0.00414
O29 -0.00554 0.04672 0.02154
O30 -0.05924 0.19432 -0.09937
O31 0.00093 -0.00185 0.00320
O32 0.00202 -0.00315 -0.00478
O33 -0.00098 -0.00134 0.00071
O34 0.00447 0.00397 -0.00122
O35 -0.01071 0.00933 0.01111
O36 -0.00469 0.00284 -0.00619
Si1 -0.00091 0.00402 -0.00943
Si2 0.00004 0.00681 -0.00014
Si3 0.01193 0.01325 0.01317
Ti1 -0.00176 0.00043 -0.00318
Ti2 -0.00589 0.01026 0.01041
Ge1 -0.00044 0.00718 0.00554
Ge2 0.00084 -0.00740 0.00390
Ge3 -0.06964 -0.43591 0.13161
Zr1 -0.00922 0.01070 0.01672
Zr2 0.06016 0.02707 -0.00259
Ba1 -0.00043 0.00300 -0.00065
Ba2 0.00086 0.00202 0.00165
Ba3 0.00017 0.02926 0.00193
Ba4 -0.00892 0.03675 -0.00210
Ba5 -0.00102 0.00171 0.00127
Ba6 0.00097 0.00184 -0.00191
Ba7 0.00356 -0.01300 0.01470
Ba8 0.00867 0.00283 -0.01787
Ba9 0.00624 -0.01294 -0.00049
Ba10 -0.00957 -0.00459 0.00167
Ba11 0.00068 -0.00674 -0.01696
Ba12 0.00497 -0.00114 0.01139
Pb1 0.00000 0.00568 -0.00325
Pb2 0.00103 -0.00563 -0.00222

Ge3 moved by -0.00477 -0.01422 0.00000; energy -144137.152416
O1 0.00097 0.00607 -0.00037
O2 0.00158 0.01234 0.00963
O3 -0.00167 0.00482 -0.00510
O4 0.00093 0.00316 0.00408
O5 -0.00035 -0.00036 -0.00176
O6 0.00003 -0.00073 0.00332
O7 -0.00328 0.00486 -0.00092
O8 -0.00124 0.00194 -0.00208
O9 0.00336 0.00777 0.00043
O10 0.00997 0.00651 0.00019
O11 -0.00140 0.00475 -0.00011
O12 -0.00204 0.00236 0.00143
O13 0.00136 -0.00364 0.00526
O14 -0.00035 -0.00021 -0.00455
O15 0.00334 0.00465 0.00195
O16 -0.00203 0.00021 -0.00344
O17 0.00134 0.00764 0.00512
O18 0.00108 0.01399 -0.00939
O19 0.00754 -0.00546 0.00862
O20 0.00220 -0.00352 -0.00136
O21 -0.00263 -0.00146 0.00280
O22 -0.00484 0.00135 -0.00524
O23 -0.00075 0.00057 0.00350
O24 0.00081 -0.00118 -0.00073
O25 0.00977 -0.04826 0.03146
O26 -0.01431 0.00700 0.02454
O27 -0.10430 -0.10551 0.01282
O28 0.02546 0.01269 0.00431
O29 0.00695 -0.04863 -0.02282
O30 0.06525 -0.20159 0.10607
O31 -0.00085 0.00252 -0.00355
O32 -0.00095 0.00050 0.00282
O33 0.00095 0.00020 -0.00166
O34 -0.00461 -0.00336 0.00219
O35 0.00996 -0.00666 -0.00931
O36 0.00576 -0.00367 0.00613
Si1 0.00416 -0.00525 0.00952
Si2 -0.00072 -0.00757 -0.00008
Si3 -0.01614 -0.01142 -0.01335
Ti1 -0.00031 0.00221 0.00087
Ti2 0.00916 -0.01157 -0.01080
Ge1 0.00019 -0.00748 -0.00568
Ge2 -0.00112 0.00728 -0.00469
Ge3 0.04958 0.43833 -0.13871
Zr1 0.00525 -0.00561 -0.01553
Zr2 -0.05518 -0.03152 0.00021
Ba1 0.00018 -0.00195 0.00164
Ba2 0.00005 -0.00297 -0.00223
Ba3 0.00128 -0.03027 -0.00155
Ba4 0.00801 -0.03603 0.00218
Ba5 0.00129 -0.00135 -0.00106
Ba6 -0.00100 -0.00296 0.00218
Ba7 -0.00239 0.01240 -0.01484
Ba8 -0.00973 -0.00219 0.01752
Ba9 -0.00729 0.01373 0.00123
Ba10 0.01017 0.00406 -0.00224
Ba11 -0.00099 0.00627 0.01693
Ba12 -0.00449 0.00173 -0.01146
Pb1 -0.00075 -0.00567 0.00306
Pb2 -0.00220 0.00614 0.00260

Ge3 moved by 0.00237 0.00695 0.01308; energy -144137.152845
O1 -0.00006 -0.00279 0.00092
O2 -0.00282 -0.00325 -0.00105
O3 -0.00101 -0.00015 -0.00022
O4 -0.00642 -0.01074 -0.00743
O5 -0.00033 0.00117 -0.00668
O6 -0.00209 0.00000 -0.00708
O7 0.00470 -0.00720 0.00416
O8 -0.00133 0.00216 0.00415
O9 -0.00186 -0.00409 0.00027
O10 -0.00388 -0.00198 0.00166
O11 0.00140 -0.00290 0.00229
O12 0.00768 -0.00932 0.00493
O13 -0.00231 0.00383 -0.01500
O14 -0.00076 0.00362 -0.00160
O15 -0.00748 -0.00809 -0.00654
O16 0.00633 0.00791 -0.00083
O17 0.00057 -0.00528 -0.00147
O18 -0.00012 -0.00456 0.00585
O19 -0.00461 0.00165 -0.00140
O20 0.00026 0.00245 0.00098
O21 0.01085 0.00154 -0.00383
O22 0.00010 0.00252 0.00067
O23 -0.00029 -0.00053 -0.00621
O24 -0.00265 0.00508 -0.00349
O25 0.08095 -0.02858 0.14487
O26 0.02047 -0.02843 -0.02730
O27 0.04710 0.04531 0.02565
O28 -0.00970 -0.00782 0.00668
O29 -0.04935 0.05446 0.10497
O30 0.01669 -0.01109 0.04453
O31 0.00074 0.00062 -0.00174
O32 0.00501 -0.01074 -0.01262
O33 -0.00884 -0.00248 -0.00287
O34 0.00830 0.00369 -0.00257
O35 -0.00446 0.00583 0.00814
O36 -0.00269 0.00016 -0.00148
Si1 0.00146 -0.00224 0.00052
Si2 -0.00207 0.00456 -0.00871
Si3 0.00534 0.00828 0.00501
Ti1 0.00949 -0.01714 0.01766
Ti2 -0.01140 0.02198 0.01717
Ge1 0.00566 0.00648 0.00547
Ge2 -0.00336 -0.00649 0.00253
Ge3 -0.11812 -0.06296 -0.37683
Zr1 -0.02544 0.03899 0.04944
Zr2 0.02578 0.00934 -0.00691
Ba1 0.00024 0.00246 0.00172
Ba2 -0.00097 0.00154 0.00244
Ba3 0.00017 0.00982 -0.00556
Ba4 -0.00399 0.01551 -0.01264
Ba5 -0.00226 -0.00006 0.00293
Ba6 0.00168 0.00044 0.00047
Ba7 0.02662 -0.00028 0.03543
Ba8 -0.00601 -0.01256 0.00268
Ba9 0.00550 -0.00652 -0.01785
Ba10 -0.00185 -0.00314 -0.00536
Ba11 -0.01616 -0.01126 0.01375
Ba12 0.01208 0.01169 0.02156
Pb1 0.00004 -0.00019 0.00369
Pb2 -0.00053 -0.00022 0.00212

Ge3 moved by -0.00237 -0.00695 -0.01308; energy -144137.152851
O1 0.00046 0.00161 -0.00036
O2 0.00117 0.00477 0.00313
O3 -0.00055 0.00047 -0.00025
O4 0.00723 0.01089 0.00744
O5 0.00091 -0.00215 0.00657
O6 0.00113 0.00104 0.00691
O7 -0.00487 0.00772 -0.00444
O8 0.00146 -0.00202 -0.00467
O9 0.00231 0.00319 -0.00056
O10 0.00326 0.00249 -0.00223
O11 -0.00096 0.00267 -0.00211
O12 -0.00699 0.00916 -0.00368
O13 0.00293 -0.00607 0.01608
O14 -0.00081 -0.00164 0.00266
O15 0.00627 0.00845 0.00537
O16 -0.00540 -0.00875 0.00170
O17 0.00146 0.00339 0.00110
O18 -0.00054 0.00641 -0.00661
O19 0.00416 -0.00134 0.00075
O20 -0.00026 -0.00227 -0.00095
O21 -0.01066 -0.00208 0.00457
O22 -0.00094 -0.00182 -0.00041
O23 0.00002 0.00138 0.00662
O24 0.00327 -0.00671 0.00497
O25 -0.08581 0.03304 -0.15202
O26 -0.02231 0.03043 0.02928
O27 -0.04703 -0.04525 -0.02652
O28 0.01084 0.00698 -0.00673
O29 0.04352 -0.05116 -0.09772
O30 -0.01802 0.01365 -0.04656
O31 -0.00068 0.00007 0.00137
O32 -0.00395 0.00811 0.01070
O33 0.00875 0.00132 0.00190
O34 -0.00859 -0.00315 0.00357
O35 0.00375 -0.00317 -0.00637
O36 0.00366 -0.00094 0.00130
Si1 0.00178 0.00094 -0.00038
Si2 0.00144 -0.00532 0.00846
Si3 -0.00932 -0.00626 -0.00488
Ti1 -0.01148 0.01970 -0.01979
Ti2 0.01494 -0.02366 -0.01784
Ge1 -0.00592 -0.00670 -0.00572
Ge2 0.00314 0.00633 -0.00338
Ge3 0.13169 0.05134 0.37727
Zr1 0.02127 -0.03372 -0.04807
Zr2 -0.02117 -0.01392 0.00449
Ba1 -0.00045 -0.00140 -0.00076
Ba2 0.00188 -0.00248 -0.00305
Ba3 0.00110 -0.01055 0.00601
Ba4 0.00321 -0.01542 0.01262
Ba5 0.00259 0.00038 -0.00270
Ba6 -0.00169 -0.00162 -0.00019
Ba7 -0.02482 -0.00016 -0.03484
Ba8 0.00495 0.01316 -0.00332
Ba9 -0.00649 0.00717 0.01858
Ba10 0.00251 0.00263 0.00481
Ba11 0.01600 0.01112 -0.01390
Ba12 -0.01188 -0.01120 -0.02182
Pb1 -0.00091 0.00014 -0.00373
Pb2 -0.00054 0.00076 -0.00168

Zr1 moved by 0.01500 0.00000 0.00000; energy -144137.152862
O1 -0.00607 -0.01821 0.00694
O2 -0.02134 0.00384 0.01238
O3 -0.00603 0.00420 -0.00075
O4 0.06842 0.02598 -0.00137
O5 0.00435 -0.01018 -0.00671
O6 -0.02238 -0.00083 -0.00916
O7 -0.00492 0.00291 -0.00136
O8 0.00281 -0.00018 -0.00884
O9 0.00570 -0.00331 -0.00065
O10 -0.01141 -0.00001 -0.00565
O11 -0.00501 0.00838 -0.00320
O12 0.03075 -0.00783 0.01113
O13 0.02962 -0.01195 0.01091
O14 -0.00568 0.00808 0.00158
O15 -0.01184 -0.00091 -0.00527
O16 0.00723 0.00419 0.00075
O17 0.00469 -0.00430 -0.00446
O18 -0.00378 0.00311 -0.00143
O19 -0.02146 0.00335 -0.01236
O20 -0.00638 -0.01814 -0.00736
O21 0.07040 0.02574 -0.00019
O22 -0.00562 0.00375 0.00046
O23 -0.02223 -0.00124 0.00917
O24 0.00463 -0.01089 0.00746
O25 0.00379 -0.00204 0.00706
O26 -0.00551 0.00358 0.00220
O27 -0.01105 -0.00071 0.00477
O28 0.00638 -0.00236 0.00082
O29 0.03173 -0.01155 -0.01402
O30 -0.00487 0.00768 0.00274
O31 -0.00486 0.00719 -0.00139
O32 0.02778 -0.01092 -0.00853
O33 0.00743 0.00420 -0.00046
O34 -0.01149 -0.00067 0.00539
O35 -0.00357 0.00356 0.00186
O36 0.00522 -0.00418 0.00440
Si1 0.00816 -0.00840 0.00038
Si2 0.01587 -0.01400 0.02419
Si3 -0.01236 0.00782 -0.00016
Ti1 -0.01956 0.01012 -0.00144
Ti2 0.02199 -0.00537 -0.00006
Ge1 0.06363 0.03729 -0.00558
Ge2 0.06549 0.03831 0.00633
Ge3 0.01383 -0.01172 -0.02259
Zr1 -0.37104 -0.01398 0.00067
Zr2 0.02574 -0.01192 -0.00074
Ba1 -0.01173 0.00452 -0.00011
Ba2 0.04072 -0.02453 -0.00071
Ba3 0.00575 -0.00169 -0.00053
Ba4 -0.00904 0.00939 -0.02014
Ba5 -0.00273 0.00951 -0.02092
Ba6 0.00433 -0.00097 -0.00042
Ba7 0.04103 -0.02347 0.00049
Ba8 -0.01227 0.00423 0.00070
Ba9 -0.00858 0.01046 0.02115
Ba10 0.00528 -0.00152 0.00050
Ba11 0.00430 -0.00077 0.00033
Ba12 -0.00194 0.01053 0.02258
Pb1 0.00931 -0.01195 0.01580
Pb2 0.00837 -0.01124 -0.01659

Zr1 moved by -0.01500 0.00000 0.00000; energy -144137.152917
O1 0.00645 0.01700 -0.00641
O2 0.01968 -0.00240 -0.01032
O3 0.00448 -0.00392 0.00025
O4 -0.05973 -0.02113 0.00124
O5 -0.00380 0.00923 0.00662
O6 0.02145 0.00184 0.00888
O7 0.00487 -0.00257 0.00118
O8 -0.00268 0.00028 0.00826
O9 -0.00527 0.00239 0.00038
O10 0.01064 0.00042 0.00510
O11 0.00539 -0.00860 0.00342
O12 -0.03015 0.00809 -0.01045
O13 -0.02899 0.00926 -0.00939
O14 0.00416 -0.00618 -0.00059
O15 0.01060 0.00120 0.00405
O16 -0.00642 -0.00515 0.00018
O17 -0.00269 0.00240 0.00417
O18 0.00313 -0.00137 0.00079
O19 0.02105 -0.00299 0.01170
O20 0.00641 0.01839 0.00736
O21 -0.07889 -0.03128 0.00104
O22 0.00477 -0.00302 -0.00024
O23 0.02204 0.00210 -0.00885
O24 -0.00396 0.00920 -0.00596
O25 -0.00297 0.00138 -0.00741
O26 0.00427 -0.00225 -0.00087
O27 0.01011 0.00031 -0.00472
O28 -0.00533 0.00149 -0.00076
O29 -0.03019 0.00959 0.01213
O30 0.00461 -0.00689 -0.00317
O31 0.00490 -0.00648 0.00099
O32 -0.02678 0.00865 0.00688
O33 -0.00739 -0.00526 -0.00043
O34 0.01131 0.00124 -0.00449
O35 0.00281 -0.00083 0.00001
O36 -0.00426 0.00342 -0.00451
Si1 -0.00491 0.00713 -0.00014
Si2 -0.01634 0.01330 -0.02443
Si3 0.00847 -0.00575 0.00028
Ti1 0.01750 -0.00734 -0.00087
Ti2 -0.01879 0.00415 -0.00019
Ge1 -0.06329 -0.03699 0.00535
Ge2 -0.06645 -0.03910 -0.00715
Ge3 -0.01348 0.01271 0.02292
Zr1 0.36799 0.01974 0.00114
Zr2 -0.02088 0.00749 -0.00184
Ba1 0.01148 -0.00359 0.00108
Ba2 -0.04031 0.02399 0.00015
Ba3 -0.00448 0.00101 0.00080
Ba4 0.00813 -0.00926 0.02012
Ba5 0.00313 -0.00918 0.02131
Ba6 -0.00436 -0.00016 0.00071
Ba7 -0.03930 0.02264 -0.00050
Ba8 0.01125 -0.00349 -0.00127
Ba9 0.00750 -0.00986 -0.02055
Ba10 -0.00458 0.00089 -0.00114
Ba11 -0.00458 0.00039 -0.00038
Ba12 0.00229 -0.01001 -0.02239
Pb1 -0.01027 0.01211 -0.01601
Pb2 -0.00936 0.01159 0.01691

Zr1 moved by 0.00477 0.01422 0.00000; energy -144137.153132
O1 -0.00805 -0.01951 0.00495
O2 -0.01362 0.00502 0.01214
O3 0.00012 -0.00380 -0.00034
O4 0.04667 0.04274 -0.00169
O5 -0.00120 -0.01069 -0.00658
O6 -0.01428 0.00023 -0.00888
O7 -0.00166 0.00167 0.00182
O8 0.00000 -0.00233 0.01210
O9 -0.00195 -0.00432 0.00357
O10 0.00908 0.00524 0.00433
O11 0.00659 -0.00831 0.00389
O12 0.00741 0.02636 -0.00196
O13 -0.00293 0.04238 -0.02137
O14 0.00623 -0.00704 -0.00095
O15 0.00996 0.00902 0.00180
O16 -0.00561 -0.00843 0.00656
O17 -0.00142 0.00198 0.00803
O18 -0.00045 0.00082 0.00145
O19 -0.01313 0.00472 -0.01161
O20 -0.00829 -0.01859 -0.00496
O21 0.04917 0.04355 0.00017
O22 0.00073 -0.00385 0.00059
O23 -0.01385 -0.00015 0.00880
O24 -0.00112 -0.01126 0.00700
O25 -0.00049 -0.00082 -0.01254
O26 -0.00209 0.00158 -0.00212
O27 0.00872 0.00563 -0.00414
O28 -0.00237 -0.00494 -0.00450
O29 0.00541 0.02931 0.00625
O30 0.00659 -0.00793 -0.00370
O31 0.00707 -0.00799 0.00179
O32 -0.00214 0.04027 0.01726
O33 -0.00718 -0.00959 -0.00681
O34 0.01168 0.00943 -0.00193
O35 -0.00065 0.00114 -0.00121
O36 -0.00255 0.00373 -0.00937
Si1 -0.00539 0.00832 -0.00071
Si2 -0.01974 0.01163 -0.02607
Si3 0.00656 -0.00044 0.00092
Ti1 0.00508 0.01273 -0.00062
Ti2 -0.00252 -0.01528 0.00014
Ge1 0.05221 0.03150 -0.00526
Ge2 0.05241 0.03123 0.00553
Ge3 -0.01877 0.01264 0.02820
Zr1 -0.13533 -0.31211 -0.00239
Zr2 0.00126 -0.01594 -0.00109
Ba1 -0.00064 0.03772 -0.00465
Ba2 -0.00486 -0.01396 -0.00096
Ba3 0.00032 0.00429 -0.00146
Ba4 0.00827 -0.00133 -0.02580
Ba5 0.01024 -0.00174 -0.02281
Ba6 -0.00089 0.00385 -0.00301
Ba7 -0.00447 -0.01352 -0.00003
Ba8 -0.00117 0.03844 0.00346
Ba9 0.00920 -0.00201 0.02612
Ba10 -0.00015 0.00420 0.00148
Ba11 -0.00130 0.00399 0.00315
Ba12 0.01170 -0.00220 0.02479
Pb1 -0.01563 0.01602 -0.02449
Pb2 -0.01678 0.01670 0.02772

Zr1 moved by -0.00477 -0.01422 0.00000; energy -144137.153075
O1 0.00838 0.01837 -0.00436
O2 0.01197 -0.00351 -0.01013
O3 -0.00171 0.00415 -0.00015
O4 -0.04048 -0.03993 0.00159
O5 0.00172 0.00975 0.00646
O6 0.01331 0.00088 0.00864
O7 0.00162 -0.00134 -0.00199
O8 0.00017 0.00243 -0.01269
O9 0.00237 0.00340 -0.00379
O10 -0.00984 -0.00480 -0.00494
O11 -0.00615 0.00814 -0.00368
O12 -0.00704 -0.02606 0.00265
O13 0.00446 -0.04605 0.02441
O14 -0.00780 0.00893 0.00194
O15 -0.01118 -0.00870 -0.00298
O16 0.00640 0.00752 -0.00570
O17 0.00339 -0.00384 -0.00830
O18 -0.00024 0.00094 -0.00214
O19 0.01269 -0.00440 0.01086
O20 0.00835 0.01873 0.00502
O21 -0.05487 -0.04675 0.00063
O22 -0.00153 0.00451 -0.00035
O23 0.01366 0.00092 -0.00843
O24 0.00184 0.00954 -0.00553
O25 0.00127 0.00015 0.01215
O26 0.00082 -0.00023 0.00346
O27 -0.00965 -0.00604 0.00412
O28 0.00343 0.00408 0.00462
O29 -0.00331 -0.03160 -0.00864
O30 -0.00690 0.00865 0.00327
O31 -0.00699 0.00871 -0.00220
O32 0.00222 -0.04127 -0.01737
O33 0.00725 0.00849 0.00585
O34 -0.01187 -0.00887 0.00287
O35 -0.00007 0.00157 0.00304
O36 0.00354 -0.00453 0.00925
Si1 0.00863 -0.00959 0.00090
Si2 0.01912 -0.01243 0.02590
Si3 -0.01044 0.00250 -0.00082
Ti1 -0.00714 -0.00994 -0.00165
Ti2 0.00572 0.01405 -0.00046
Ge1 -0.05191 -0.03165 0.00508
Ge2 -0.05319 -0.03147 -0.00630
Ge3 0.01930 -0.01158 -0.02783
Zr1 0.13156 0.31754 0.00142
Zr2 0.00360 0.01149 -0.00134
Ba1 0.00036 -0.03618 0.00549
Ba2 0.00587 0.01294 0.00037
Ba3 0.00098 -0.00499 0.00173
Ba4 -0.00905 0.00136 0.02574
Ba5 -0.00999 0.00215 0.02317
Ba6 0.00084 -0.00494 0.00331
Ba7 0.00562 0.01313 0.00000
Ba8 0.00018 -0.03832 -0.00414
Ba9 -0.01042 0.00273 -0.02552
Ba10 0.00082 -0.00480 -0.00213
Ba11 0.00105 -0.00440 -0.00319
Ba12 -0.01115 0.00263 -0.02459
Pb1 0.01494 -0.01589 0.02448
Pb2 0.01547 -0.01627 -0.02711

Zr1 moved by 0.00237 0.00695 0.01308; energy -144137.153164
O1 -0.00283 -0.00767 0.00415
O2 -0.00610 0.00409 0.00895
O3 0.00051 -0.00068 0.00377
O4 0.02350 0.02054 0.01950
O5 -0.00214 -0.00658 -0.00238
O6 -0.00686 -0.00083 -0.00023
O7 -0.00068 0.00367 -0.00408
O8 -0.00006 0.00329 -0.01483
O9 0.00156 0.00284 -0.00233
O10 -0.01024 0.00157 -0.00564
O11 -0.00641 0.01149 -0.00126
O12 0.01020 0.00219 0.03119
O13 0.00973 -0.00152 0.03569
O14 -0.00258 0.00366 0.00449
O15 -0.00799 0.00128 -0.00107
O16 0.00369 0.00456 -0.00498
O17 0.00183 -0.00047 -0.00911
O18 -0.00141 0.00418 -0.00529
O19 -0.00720 0.00100 -0.00298
O20 -0.00507 -0.01082 -0.00034
O21 0.02308 0.02089 0.02068
O22 -0.00072 -0.00272 0.00432
O23 -0.00672 0.00135 0.00826
O24 0.00111 -0.00445 0.00452
O25 -0.00058 -0.00278 -0.02526
O26 -0.00136 -0.00240 -0.00625
O27 0.01687 0.00442 -0.00863
O28 -0.00419 -0.00949 -0.00696
O29 -0.00512 0.02808 0.03896
O30 0.01208 -0.01668 -0.00451
O31 0.00817 -0.00966 0.00452
O32 -0.01063 0.03964 0.04823
O33 -0.00961 -0.01342 -0.01183
O34 0.01719 0.00746 -0.00218
O35 0.00006 -0.00206 -0.00599
O36 -0.00320 0.00208 -0.01753
Si1 -0.00142 0.00347 -0.01042
Si2 0.02068 -0.02000 0.02961
Si3 0.00262 0.00115 0.01202
Ti1 0.00241 0.00557 0.00545
Ti2 -0.00015 -0.00722 0.00204
Ge1 0.02183 0.01320 -0.00722
Ge2 0.02739 0.01625 -0.00230
Ge3 -0.03549 0.02997 0.05447
Zr1 -0.06795 -0.15366 -0.28960
Zr2 0.00201 -0.00873 0.00437
Ba1 -0.00048 0.01670 -0.01396
Ba2 -0.00052 -0.00827 -0.01610
Ba3 0.00289 0.00284 0.00293
Ba4 -0.01535 -0.01761 0.01098
Ba5 -0.01387 -0.01395 0.00796
Ba6 0.00120 0.00145 0.00235
Ba7 -0.00384 -0.00546 -0.01565
Ba8 -0.00055 0.02133 -0.01112
Ba9 0.02389 0.01621 0.03703
Ba10 -0.00223 0.00082 0.00395
Ba11 -0.00238 0.00185 0.00504
Ba12 0.02613 0.01402 0.03237
Pb1 0.01023 -0.01495 0.01854
Pb2 -0.02495 0.02896 0.04366

Zr1 moved by -0.00237 -0.00695 -0.01308; energy -144137.153121
O1 0.00324 0.00657 -0.00362
O2 0.00454 -0.00263 -0.00702
O3 -0.00207 0.00103 -0.00428
O4 -0.02235 -0.02024 -0.01969
O5 0.00266 0.00562 0.00234
O6 0.00590 0.00193 0.00001
O7 0.00063 -0.00332 0.00392
O8 0.00022 -0.00325 0.01433
O9 -0.00113 -0.00373 0.00204
O10 0.00958 -0.00117 0.00506
O11 0.00682 -0.01170 0.00144
O12 -0.00994 -0.00152 -0.03080
O13 -0.00879 -0.00155 -0.03383
O14 0.00105 -0.00180 -0.00349
O15 0.00674 -0.00096 -0.00008
O16 -0.00292 -0.00556 0.00591
O17 0.00015 -0.00136 0.00884
O18 0.00074 -0.00243 0.00463
O19 0.00673 -0.00066 0.00217
O20 0.00507 0.01094 0.00030
O21 -0.02347 -0.02157 -0.01966
O22 -0.00011 0.00338 -0.00411
O23 0.00646 -0.00057 -0.00787
O24 -0.00041 0.00265 -0.00295
O25 0.00131 0.00213 0.02504
O26 0.00004 0.00379 0.00762
O27 -0.01798 -0.00487 0.00865
O28 0.00527 0.00874 0.00703
O29 0.00961 -0.03391 -0.04583
O30 -0.01243 0.01748 0.00409
O31 -0.00812 0.01039 -0.00493
O32 0.00877 -0.03652 -0.04482
O33 0.00971 0.01230 0.01097
O34 -0.01735 -0.00691 0.00313
O35 -0.00077 0.00476 0.00784
O36 0.00421 -0.00284 0.01736
Si1 0.00465 -0.00473 0.01063
Si2 -0.02141 0.01949 -0.02987
Si3 -0.00651 0.00080 -0.01186
Ti1 -0.00443 -0.00264 -0.00786
Ti2 0.00336 0.00592 -0.00241
Ge1 -0.02222 -0.01356 0.00698
Ge2 -0.02755 -0.01627 0.00165
Ge3 0.03655 -0.02942 -0.05470
Zr1 0.06427 0.15751 0.29123
Zr2 0.00286 0.00435 -0.00671
Ba1 0.00029 -0.01558 0.01481
Ba2 0.00148 0.00723 0.01550
Ba3 -0.00161 -0.00357 -0.00262
Ba4 0.01464 0.01787 -0.01087
Ba5 0.01412 0.01419 -0.00778
Ba6 -0.00125 -0.00253 -0.00210
Ba7 0.00501 0.00511 0.01573
Ba8 -0.00052 -0.02082 0.01067
Ba9 -0.02559 -0.01580 -0.03683
Ba10 0.00292 -0.00143 -0.00456
Ba11 0.00213 -0.00223 -0.00514
Ba12 -0.02517 -0.01339 -0.03189
Pb1 -0.01111 0.01506 -0.01884
Pb2 0.02344 -0.02819 -0.04293

Zr2 moved by 0.01500 0.00000 0.00000; energy -144137.153010
O1 -0.00448 0.00664 0.00306
O2 0.03014 -0.01128 -0.01300
O3 0.00499 -0.00196 0.00067
O4 -0.01007 -0.00041 0.00483
O5 -0.00450 0.00232 0.00143
O6 0.00274 -0.00104 0.00689
O7 0.00422 -0.00801 0.00501
O8 -0.02453 -0.00385 0.00965
O9 -0.00471 0.00354 0.00012
O10 0.06070 0.02176 0.00027
O11 -0.00844 -0.02047 -0.00777
O12 -0.02282 0.00199 -0.01211
O13 -0.00296 0.00111 -0.00056
O14 0.00300 -0.00232 -0.00351
O15 0.00543 0.00435 -0.00043
O16 -0.00983 -0.00115 -0.00427
O17 -0.00361 0.00584 0.00085
O18 0.02772 -0.00842 0.00798
O19 0.03013 -0.00916 0.01125
O20 -0.00458 0.00731 -0.00291
O21 -0.01029 -0.00075 -0.00425
O22 0.00519 -0.00136 -0.00044
O23 0.00315 -0.00104 -0.00687
O24 -0.00446 0.00193 -0.00076
O25 -0.02179 -0.00161 -0.00924
O26 0.00322 -0.00949 -0.00623
O27 0.06824 0.02406 -0.00072
O28 -0.00501 0.00343 -0.00047
O29 -0.01980 0.00215 0.01100
O30 -0.00625 -0.01771 0.00679
O31 0.00464 -0.00338 0.00458
O32 -0.00261 0.00086 -0.00018
O33 -0.01220 -0.00207 0.00451
O34 0.00758 0.00530 0.00051
O35 0.02744 -0.00922 -0.00819
O36 -0.00461 0.00658 -0.00128
Si1 -0.00866 0.00589 -0.00047
Si2 0.07108 0.03856 0.00892
Si3 0.00449 -0.00670 0.00066
Ti1 0.01897 -0.00238 -0.00043
Ti2 -0.01643 0.00820 0.00037
Ge1 0.01360 -0.01257 -0.02231
Ge2 0.01323 -0.01262 0.02177
Ge3 0.06477 0.03927 -0.00541
Zr1 0.02131 -0.00642 0.00092
Zr2 -0.35572 -0.01011 0.00101
Ba1 0.00499 -0.00052 0.00140
Ba2 -0.00775 0.00941 0.02046
Ba3 -0.01069 0.00405 0.00114
Ba4 0.03738 -0.02260 0.00062
Ba5 0.00425 -0.00038 -0.00056
Ba6 -0.00233 0.01006 -0.02214
Ba7 -0.00714 0.00937 -0.02063
Ba8 0.00453 -0.00092 -0.00096
Ba9 0.04024 -0.02392 -0.00014
Ba10 -0.01053 0.00322 -0.00094
Ba11 -0.00273 0.00985 0.02297
Ba12 0.00487 -0.00023 0.00039
Pb1 0.00845 -0.01128 0.01442
Pb2 0.00883 -0.01166 -0.01730

Zr2 moved by -0.01500 0.00000 0.00000; energy -144137.152930
O1 0.00482 -0.00779 -0.00251
O2 -0.03176 0.01321 0.01550
O3 -0.00653 0.00231 -0.00117
O4 0.01073 0.00057 -0.00483
O5 0.00503 -0.00321 -0.00147
O6 -0.00371 0.00213 -0.00706
O7 -0.00425 0.00831 -0.00515
O8 0.02462 0.00386 -0.01010
O9 0.00513 -0.00452 -0.00040
O10 -0.05380 -0.01712 -0.00063
O11 0.00884 0.02008 0.00793
O12 0.02340 -0.00218 0.01324
O13 0.00348 -0.00330 0.00157
O14 -0.00457 0.00425 0.00449
O15 -0.00673 -0.00405 -0.00079
O16 0.01059 0.00022 0.00519
O17 0.00556 -0.00771 -0.00116
O18 -0.02850 0.01054 -0.00903
O19 -0.03064 0.00909 -0.01155
O20 0.00465 -0.00714 0.00293
O21 0.01060 0.00025 0.00493
O22 -0.00605 0.00202 0.00067
O23 -0.00331 0.00182 0.00729
O24 0.00516 -0.00368 0.00231
O25 0.02256 0.00102 0.00898
O26 -0.00448 0.01087 0.00761
O27 -0.07810 -0.02939 0.00071
O28 0.00607 -0.00422 0.00054
O29 0.02137 -0.00358 -0.01241
O30 0.00594 0.01856 -0.00722
O31 -0.00456 0.00408 -0.00500
O32 0.00375 -0.00358 -0.00190
O33 0.01227 0.00099 -0.00539
O34 -0.00773 -0.00475 0.00040
O35 -0.02814 0.01143 0.00960
O36 0.00560 -0.00735 0.00114
Si1 0.01190 -0.00717 0.00068
Si2 -0.07086 -0.03860 -0.00906
Si3 -0.00838 0.00875 -0.00055
Ti1 -0.02102 0.00516 -0.00201
Ti2 0.01963 -0.00942 -0.00074
Ge1 -0.01367 0.01226 0.02206
Ge2 -0.01371 0.01248 -0.02261
Ge3 -0.06486 -0.03890 0.00571
Zr1 -0.02531 0.01172 0.00069
Zr2 0.36192 0.00657 -0.00387
Ba1 -0.00519 0.00160 -0.00042
Ba2 0.00848 -0.01034 -0.02091
Ba3 0.01191 -0.00490 -0.00086
Ba4 -0.03856 0.02310 -0.00054
Ba5 -0.00397 0.00077 0.00078
Ba6 0.00216 -0.01114 0.02227
Ba7 0.00857 -0.00983 0.02072
Ba8 -0.00559 0.00149 0.00039
Ba9 -0.04102 0.02415 0.00085
Ba10 0.01126 -0.00368 0.00030
Ba11 0.00258 -0.01027 -0.02319
Ba12 -0.00438 0.00071 -0.00038
Pb1 -0.00906 0.01122 -0.01438
Pb2 -0.01017 0.01219 0.01782

Zr2 moved by 0.00477 0.01422 0.00000; energy -144137.153163
O1 0.00719 -0.00945 -0.00334
O2 0.00202 0.03226 0.01045
O3 -0.00388 -0.00459 -0.00470
O4 0.01027 0.00602 -0.00420
O5 -0.00087 0.00013 -0.00282
O6 -0.00124 -0.00018 -0.01291
O7 -0.00203 -0.00883 0.00524
O8 -0.01585 -0.00249 0.00866
O9 0.00173 -0.00440 0.00010
O10 0.03817 0.03957 0.00014
O11 -0.00947 -0.01992 -0.00540
O12 -0.01449 0.00374 -0.01082
O13 0.00022 -0.00127 0.00256
O14 -0.00347 0.00388 0.00910
O15 -0.00717 -0.00843 0.00548
O16 0.01166 0.00815 0.00259
O17 0.00814 -0.00931 -0.00174
O18 -0.00089 0.03947 -0.01682
O19 0.00388 0.03070 -0.00843
O20 0.00650 -0.00820 0.00333
O21 0.00960 0.00541 0.00445
O22 -0.00320 -0.00378 0.00405
O23 -0.00089 -0.00093 0.01232
O24 -0.00124 0.00028 0.00308
O25 -0.01292 -0.00050 -0.00865
O26 -0.00234 -0.00931 -0.00585
O27 0.04680 0.04284 -0.00063
O28 0.00136 -0.00455 -0.00027
O29 -0.01158 0.00323 0.01014
O30 -0.00804 -0.01802 0.00427
O31 -0.00289 0.00421 -0.00901
O32 0.00026 -0.00149 -0.00310
O33 0.01114 0.00832 -0.00298
O34 -0.00679 -0.00809 -0.00622
O35 -0.00282 0.04199 0.01949
O36 0.00731 -0.00833 0.00170
Si1 0.01071 -0.00183 0.00033
Si2 0.05671 0.03083 0.00810
Si3 -0.00911 0.01005 -0.00001
Ti1 -0.00545 -0.01206 -0.00026
Ti2 0.00868 0.00909 0.00047
Ge1 -0.02069 0.01286 0.02888
Ge2 -0.01889 0.01268 -0.02736
Ge3 0.05092 0.03201 -0.00464
Zr1 -0.00378 -0.01086 0.00096
Zr2 -0.11911 -0.30984 -0.00690
Ba1 -0.00061 0.00530 0.00223
Ba2 0.01038 -0.00287 0.02596
Ba3 0.00072 0.03795 0.00349
Ba4 -0.00538 -0.01284 -0.00015
Ba5 -0.00085 0.00461 -0.00304
Ba6 0.01186 -0.00188 -0.02449
Ba7 0.01045 -0.00202 -0.02567
Ba8 -0.00107 0.00516 -0.00186
Ba9 -0.00625 -0.01318 -0.00035
Ba10 -0.00023 0.03436 -0.00344
Ba11 0.01055 -0.00272 0.02444
Ba12 -0.00094 0.00441 0.00317
Pb1 -0.01667 0.01674 -0.02550
Pb2 -0.01612 0.01593 0.02636

Zr2 moved by -0.00477 -0.01422 0.00000; energy -144137.153199
O1 -0.00680 0.00833 0.00387
O2 -0.00422 -0.03003 -0.00745
O3 0.00232 0.00492 0.00415
O4 -0.00961 -0.00584 0.00426
O5 0.00143 -0.00105 0.00275
O6 0.00030 0.00127 0.01274
O7 0.00196 0.00914 -0.00534
O8 0.01596 0.00260 -0.00916
O9 -0.00134 0.00350 -0.00039
O10 -0.03399 -0.03691 -0.00057
O11 0.00984 0.01968 0.00555
O12 0.01512 -0.00388 0.01204
O13 0.00033 -0.00094 -0.00151
O14 0.00194 -0.00198 -0.00814
O15 0.00589 0.00870 -0.00663
O16 -0.01091 -0.00909 -0.00172
O17 -0.00613 0.00744 0.00143
O18 -0.00067 -0.03626 0.01434
O19 -0.00383 -0.03112 0.00869
O20 -0.00648 0.00832 -0.00332
O21 -0.00928 -0.00592 -0.00371
O22 0.00236 0.00446 -0.00387
O23 0.00070 0.00171 -0.01188
O24 0.00192 -0.00201 -0.00154
O25 0.01372 -0.00018 0.00835
O26 0.00112 0.01066 0.00724
O27 -0.05354 -0.04576 0.00063
O28 -0.00026 0.00368 0.00033
O29 0.01312 -0.00472 -0.01148
O30 0.00777 0.01877 -0.00474
O31 0.00292 -0.00348 0.00857
O32 0.00084 -0.00121 0.00106
O33 -0.01103 -0.00938 0.00205
O34 0.00661 0.00868 0.00719
O35 0.00307 -0.04088 -0.01954
O36 -0.00636 0.00753 -0.00184
Si1 -0.00745 0.00055 -0.00010
Si2 -0.05673 -0.03140 -0.00833
Si3 0.00521 -0.00798 0.00016
Ti1 0.00338 0.01484 -0.00211
Ti2 -0.00547 -0.01030 -0.00088
Ge1 0.02040 -0.01322 -0.02910
Ge2 0.01861 -0.01275 0.02652
Ge3 -0.05086 -0.03113 0.00490
Zr1 -0.00023 0.01616 0.00049
Zr2 0.12482 0.30578 0.00613
Ba1 0.00042 -0.00424 -0.00125
Ba2 -0.00949 0.00184 -0.02639
Ba3 0.00050 -0.03816 -0.00311
Ba4 0.00472 0.01290 0.00026
Ba5 0.00116 -0.00426 0.00325
Ba6 -0.01184 0.00071 0.02461
Ba7 -0.00917 0.00166 0.02579
Ba8 -0.00002 -0.00456 0.00130
Ba9 0.00488 0.01387 0.00108
Ba10 0.00100 -0.03539 0.00289
Ba11 -0.01087 0.00239 -0.02464
Ba12 0.00140 -0.00388 -0.00315
Pb1 0.01577 -0.01675 0.02531
Pb2 0.01507 -0.01544 -0.02604

Zr2 moved by 0.00237 0.00695 0.01308; energy -144137.153065
O1 0.01241 -0.01816 -0.00401
O2 -0.01133 0.03677 0.04842
O3 -0.00541 -0.00880 -0.00712
O4 0.01828 0.00465 -0.00852
O5 -0.00004 -0.00366 -0.00705
O6 -0.00128 -0.00238 -0.02558
O7 0.00043 -0.00255 0.00296
O8 -0.00813 -0.00041 0.00849
O9 0.00005 -0.00325 0.00431
O10 0.01828 0.01948 0.02129
O11 -0.00560 -0.01157 -0.00064
O12 -0.00794 0.00065 -0.00236
O13 -0.00072 0.00219 -0.00452
O14 0.00022 0.00164 -0.00850
O15 0.00234 0.00489 -0.00597
O16 -0.00623 0.00091 0.00010
O17 -0.00064 0.00172 0.00372
O18 0.00732 0.00307 0.03070
O19 0.01065 -0.00032 0.03281
O20 -0.00577 0.00938 -0.00063
O21 -0.00850 0.00089 -0.00430
O22 0.00139 0.00436 -0.00249
O23 0.00015 0.00272 -0.01315
O24 -0.00041 0.00301 -0.00365
O25 -0.00621 -0.00180 -0.00035
O26 -0.00308 -0.00593 -0.00206
O27 0.02445 0.02152 0.02109
O28 0.00169 -0.00140 0.00403
O29 -0.00471 0.00258 0.00775
O30 -0.00304 -0.00707 0.00408
O31 -0.00357 0.00317 -0.01793
O32 0.00100 -0.00481 -0.00801
O33 0.01764 0.00683 -0.00345
O34 -0.00986 -0.01269 -0.01149
O35 -0.00960 0.03779 0.04697
O36 0.00878 -0.01040 0.00480
Si1 0.00582 -0.00096 0.01224
Si2 0.03098 0.01655 -0.00082
Si3 -0.00506 0.00521 -0.01057
Ti1 -0.00353 -0.00484 0.00182
Ti2 0.00507 0.00418 0.00736
Ge1 -0.03778 0.03072 0.05488
Ge2 0.01775 -0.01875 0.02716
Ge3 0.02361 0.01534 -0.00718
Zr1 -0.00236 -0.00404 0.00627
Zr2 -0.05586 -0.15863 -0.30046
Ba1 -0.00274 0.00175 0.00484
Ba2 0.02538 0.01483 0.03732
Ba3 0.00089 0.02043 -0.01110
Ba4 -0.00440 -0.00551 -0.01495
Ba5 0.00125 0.00223 0.00194
Ba6 -0.01478 -0.01575 0.00773
Ba7 -0.01497 -0.01780 0.01108
Ba8 0.00177 0.00382 0.00248
Ba9 -0.00168 -0.00739 -0.01554
Ba10 -0.00031 0.01517 -0.01370
Ba11 0.02531 0.01341 0.03260
Ba12 -0.00203 0.00234 0.00521
Pb1 0.00970 -0.01450 0.01785
Pb2 -0.02508 0.02919 0.04383

Zr2 moved by -0.00237 -0.00695 -0.01308; energy -144137.153113
O1 -0.01199 0.01698 0.00454
O2 0.00667 -0.03075 -0.04077
O3 0.00383 0.00905 0.00662
O4 -0.01745 -0.00443 0.00854
O5 0.00066 0.00270 0.00696
O6 0.00039 0.00347 0.02527
O7 -0.00048 0.00293 -0.00315
O8 0.00837 0.00053 -0.00905
O9 0.00036 0.00234 -0.00458
O10 -0.01824 -0.01880 -0.02207
O11 0.00605 0.01140 0.00090
O12 0.00863 -0.00081 0.00368
O13 0.00126 -0.00439 0.00554
O14 -0.00178 0.00022 0.00947
O15 -0.00359 -0.00456 0.00475
O16 0.00702 -0.00187 0.00075
O17 0.00260 -0.00356 -0.00404
O18 -0.00830 -0.00060 -0.03208
O19 -0.01077 -0.00018 -0.03282
O20 0.00582 -0.00925 0.00068
O21 0.00874 -0.00138 0.00503
O22 -0.00225 -0.00372 0.00274
O23 -0.00033 -0.00189 0.01350
O24 0.00111 -0.00476 0.00518
O25 0.00701 0.00113 0.00003
O26 0.00186 0.00732 0.00337
O27 -0.02611 -0.02214 -0.02085
O28 -0.00062 0.00054 -0.00396
O29 0.00616 -0.00403 -0.00902
O30 0.00269 0.00778 -0.00450
O31 0.00358 -0.00248 0.01755
O32 0.00008 0.00212 0.00595
O33 -0.01757 -0.00788 0.00253
O34 0.00964 0.01330 0.01238
O35 0.01201 -0.04096 -0.05086
O36 -0.00780 0.00959 -0.00493
Si1 -0.00256 -0.00022 -0.01207
Si2 -0.03169 -0.01738 0.00043
Si3 0.00119 -0.00317 0.01071
Ti1 0.00145 0.00769 -0.00413
Ti2 -0.00190 -0.00553 -0.00764
Ge1 0.03698 -0.03055 -0.05454
Ge2 -0.01798 0.01843 -0.02800
Ge3 -0.02293 -0.01428 0.00752
Zr1 -0.00168 0.00929 -0.00491
Zr2 0.06042 0.15571 0.29789
Ba1 0.00253 -0.00068 -0.00391
Ba2 -0.02403 -0.01558 -0.03736
Ba3 0.00040 -0.02104 0.01127
Ba4 0.00372 0.00554 0.01495
Ba5 -0.00094 -0.00190 -0.00168
Ba6 0.01479 0.01477 -0.00738
Ba7 0.01618 0.01721 -0.01114
Ba8 -0.00285 -0.00318 -0.00308
Ba9 0.00037 0.00811 0.01630
Ba10 0.00099 -0.01584 0.01317
Ba11 -0.02606 -0.01393 -0.03311
Ba12 0.00248 -0.00185 -0.00514
Pb1 -0.01041 0.01450 -0.01774
Pb2 0.02428 -0.02907 -0.04370

Ba1 moved by 0.01500 0.00000 0.00000; energy -144137.155141
O1 0.00086 0.00127 -0.00127
O2 -0.00695 0.00600 0.00434
O3 -0.01099 -0.00112 -0.00172
O4 0.00307 0.00988 -0.00116
O5 -0.00041 -0.00377 -0.01119
O6 -0.00521 0.00360 -0.00248
O7 -0.00098 0.00141 -0.00256
O8 0.00375 -0.00191 -0.00410
O9 0.00776 -0.00034 -0.00111
O10 -0.00323 -0.00415 -0.00188
O11 0.00075 -0.00407 -0.00649
O12 0.00565 -0.00654 0.00045
O13 0.00035 -0.00212 0.00050
O14 -0.00833 0.00516 0.00414
O15 -0.00207 0.00078 -0.00051
O16 -0.00292 -0.00264 -0.00004
O17 -0.00005 -0.00053 0.00157
O18 -0.00194 0.00150 0.00013
O19 0.00098 -0.00036 0.00023
O20 0.00692 0.00545 -0.00252
O21 0.00101 -0.00296 0.00044
O22 -0.00195 0.00656 0.00002
O23 0.00167 0.00058 0.00003
O24 0.00543 -0.00520 -0.00178
O25 -0.00035 0.00038 -0.00179
O26 -0.00246 0.00157 0.00058
O27 -0.00203 0.00067 0.00003
O28 -0.00046 -0.00265 0.00325
O29 0.00118 -0.00134 -0.00050
O30 -0.00343 0.00128 -0.00086
O31 -0.00339 -0.00285 0.00901
O32 0.00579 -0.00452 -0.00085
O33 0.00800 0.00182 -0.00050
O34 -0.00173 -0.00184 0.00143
O35 -0.00070 0.00245 0.00282
O36 0.00275 -0.00286 0.00232
Si1 0.03233 -0.00673 -0.00649
Si2 -0.00299 0.01260 0.01082
Si3 -0.00127 0.00491 -0.00970
Ti1 -0.00555 0.00935 0.01638
Ti2 0.00555 -0.00231 0.00160
Ge1 0.01807 -0.01707 0.00313
Ge2 -0.00684 0.00158 0.00004
Ge3 0.00277 -0.00066 0.00069
Zr1 -0.01365 0.00611 0.00056
Zr2 0.00753 -0.00448 -0.00395
Ba1 -0.06913 -0.00738 0.01123
Ba2 0.01050 0.00813 -0.00132
Ba3 0.00758 -0.00049 -0.00011
Ba4 -0.00179 -0.00612 -0.00650
Ba5 -0.00166 0.00249 0.00033
Ba6 -0.00222 -0.00424 -0.00437
Ba7 0.00361 -0.00606 0.00001
Ba8 0.01768 0.01480 0.00043
Ba9 -0.00201 0.00299 -0.00003
Ba10 0.00002 -0.00895 0.01247
Ba11 0.00568 -0.00049 0.00019
Ba12 0.00017 -0.00317 0.00321
Pb1 0.00397 -0.00145 -0.00252
Pb2 -0.00470 0.00802 -0.01414

Ba1 moved by -0.01500 0.00000 0.00000; energy -144137.155144
O1 0.00047 -0.00264 0.00155
O2 0.00531 -0.00448 -0.00232
O3 0.00948 0.00146 0.00123
O4 -0.00219 -0.00967 0.00117
O5 0.00124 0.00284 0.01120
O6 0.00425 -0.00248 0.00219
O7 0.00091 -0.00105 0.00238
O8 -0.00361 0.00200 0.00358
O9 -0.00727 -0.00056 0.00069
O10 0.00250 0.00460 0.00132
O11 -0.00068 0.00376 0.00643
O12 -0.00506 0.00635 0.00078
O13 0.00021 -0.00012 0.00054
O14 0.00677 -0.00325 -0.00312
O15 0.00073 -0.00055 -0.00067
O16 0.00382 0.00176 0.00091
O17 0.00212 -0.00141 -0.00196
O18 0.00127 0.00027 -0.00081
O19 -0.00149 0.00075 -0.00101
O20 -0.00703 -0.00519 0.00257
O21 -0.00074 0.00248 0.00029
O22 0.00052 -0.00564 0.00024
O23 -0.00187 0.00024 0.00033
O24 -0.00461 0.00344 0.00345
O25 0.00118 -0.00104 0.00152
O26 0.00122 -0.00024 0.00075
O27 0.00102 -0.00110 -0.00001
O28 0.00157 0.00178 -0.00315
O29 0.00036 -0.00015 -0.00084
O30 0.00310 -0.00050 0.00043
O31 0.00309 0.00362 -0.00931
O32 -0.00471 0.00181 -0.00118
O33 -0.00801 -0.00296 -0.00038
O34 0.00162 0.00248 -0.00050
O35 -0.00005 0.00027 -0.00099
O36 -0.00181 0.00216 -0.00254
Si1 -0.02956 0.00567 0.00686
Si2 0.00245 -0.01337 -0.01109
Si3 -0.00281 -0.00291 0.00988
Ti1 0.00333 -0.00645 -0.01872
Ti2 -0.00233 0.00107 -0.00190
Ge1 -0.01814 0.01651 -0.00330
Ge2 0.00665 -0.00191 -0.00087
Ge3 -0.00224 0.00166 -0.00042
Zr1 0.00956 -0.00064 0.00083
Zr2 -0.00264 0.00001 0.00156
Ba1 0.06904 0.00812 -0.01013
Ba2 -0.00966 -0.00922 0.00076
Ba3 -0.00630 -0.00021 0.00036
Ba4 0.00092 0.00628 0.00658
Ba5 0.00196 -0.00213 -0.00007
Ba6 0.00225 0.00314 0.00464
Ba7 -0.00233 0.00565 -0.00004
Ba8 -0.01859 -0.01393 -0.00101
Ba9 0.00076 -0.00237 0.00077
Ba10 0.00082 0.00838 -0.01315
Ba11 -0.00596 0.00008 -0.00023
Ba12 0.00027 0.00368 -0.00317
Pb1 -0.00479 0.00153 0.00247
Pb2 0.00368 -0.00765 0.01464

Ba1 moved by 0.00477 0.01422 0.00000; energy -144137.154946
O1 0.00444 0.00540 -0.00088
O2 -0.00042 0.00048 -0.00013
O3 -0.00238 0.00358 -0.00063
O4 0.00872 -0.00437 -0.00003
O5 -0.00146 0.00645 0.00031
O6 -0.00021 0.00137 0.00097
O7 0.00005 0.00011 -0.00133
O8 0.00097 -0.00043 -0.00664
O9 0.00302 0.00673 -0.00085
O10 -0.00494 -0.00320 -0.00294
O11 -0.00340 0.00513 -0.00487
O12 -0.00253 -0.00930 -0.00564
O13 0.00149 -0.00684 0.00334
O14 -0.00086 0.00168 -0.00145
O15 -0.00019 -0.00073 -0.00080
O16 -0.00238 -0.00184 -0.00189
O17 0.00016 -0.00002 0.00099
O18 -0.00024 0.00072 -0.00118
O19 0.00403 -0.00826 0.00377
O20 0.00542 0.02389 -0.00951
O21 -0.00883 -0.01322 -0.00114
O22 0.00329 0.00885 -0.00136
O23 0.00207 -0.00505 -0.00297
O24 -0.00345 0.00334 -0.01137
O25 -0.00009 -0.00013 -0.00106
O26 -0.00019 0.00074 0.00171
O27 -0.00019 -0.00123 0.00002
O28 -0.00138 -0.00019 0.00412
O29 0.00200 -0.00593 -0.00303
O30 0.00011 -0.00055 0.00065
O31 -0.00296 0.00700 0.00048
O32 -0.00057 -0.00294 0.00459
O33 0.00547 0.00574 0.00084
O34 -0.00384 -0.00225 0.00229
O35 -0.00047 0.00114 0.00209
O36 0.00137 -0.00200 0.00441
Si1 0.00193 -0.01157 0.00488
Si2 0.00819 0.00423 0.01737
Si3 -0.00008 0.00022 -0.00962
Ti1 0.00531 -0.00790 0.01428
Ti2 0.00248 0.00261 0.00070
Ge1 -0.00814 -0.00617 0.00048
Ge2 -0.00338 0.03136 0.00506
Ge3 -0.00007 0.00297 0.00109
Zr1 -0.00178 0.03916 -0.00140
Zr2 0.00302 0.00220 -0.00330
Ba1 -0.02953 -0.09143 0.02043
Ba2 0.01205 0.00577 -0.00132
Ba3 0.00275 -0.00222 0.00032
Ba4 -0.00580 0.00131 0.00805
Ba5 0.00112 0.00404 0.00123
Ba6 -0.00348 -0.00055 0.00599
Ba7 -0.00262 0.00326 0.00018
Ba8 0.01894 0.00549 0.00016
Ba9 0.00168 0.00638 -0.00262
Ba10 -0.00784 -0.00289 -0.00949
Ba11 0.00176 -0.00128 -0.00023
Ba12 -0.00355 0.00061 -0.00505
Pb1 -0.00012 0.00194 -0.00057
Pb2 0.00551 -0.00144 -0.01751

Ba1 moved by -0.00477 -0.01422 0.00000; energy -144137.154940
O1 -0.00389 -0.00667 0.00143
O2 -0.00116 0.00093 0.00210
O3 0.00083 -0.00324 0.00014
O4 -0.00811 0.00444 0.00007
O5 0.00203 -0.00725 -0.00022
O6 -0.00073 -0.00033 -0.00122
O7 -0.00011 0.00025 0.00112
O8 -0.00083 0.00049 0.00615
O9 -0.00253 -0.00759 0.00041
O10 0.00425 0.00361 0.00240
O11 0.00376 -0.00552 0.00496
O12 0.00314 0.00892 0.00691
O13 -0.00097 0.00466 -0.00236
O14 -0.00077 0.00029 0.00251
O15 -0.00115 0.00097 -0.00039
O16 0.00327 0.00098 0.00276
O17 0.00191 -0.00190 -0.00141
O18 -0.00042 0.00103 0.00051
O19 -0.00443 0.00852 -0.00446
O20 -0.00503 -0.02141 0.00871
O21 0.00905 0.01263 0.00184
O22 -0.00433 -0.00797 0.00158
O23 -0.00218 0.00580 0.00326
O24 0.00427 -0.00471 0.01304
O25 0.00090 -0.00054 0.00081
O26 -0.00104 0.00057 -0.00038
O27 -0.00082 0.00080 0.00001
O28 0.00244 -0.00062 -0.00402
O29 -0.00050 0.00449 0.00173
O30 -0.00047 0.00136 -0.00109
O31 0.00298 -0.00638 -0.00075
O32 0.00155 -0.00037 -0.00643
O33 -0.00550 -0.00690 -0.00171
O34 0.00378 0.00288 -0.00136
O35 -0.00027 0.00158 -0.00022
O36 -0.00043 0.00133 -0.00465
Si1 0.00151 0.01028 -0.00476
Si2 -0.00894 -0.00483 -0.01780
Si3 -0.00395 0.00164 0.00982
Ti1 -0.00733 0.01049 -0.01669
Ti2 0.00069 -0.00380 -0.00098
Ge1 0.00781 0.00611 -0.00071
Ge2 0.00297 -0.03101 -0.00580
Ge3 0.00063 -0.00201 -0.00084
Zr1 -0.00207 -0.03432 0.00287
Zr2 0.00180 -0.00659 0.00087
Ba1 0.02911 0.09081 -0.01896
Ba2 -0.01133 -0.00671 0.00076
Ba3 -0.00148 0.00150 0.00001
Ba4 0.00506 -0.00107 -0.00795
Ba5 -0.00082 -0.00368 -0.00092
Ba6 0.00343 -0.00061 -0.00572
Ba7 0.00389 -0.00372 -0.00021
Ba8 -0.01976 -0.00497 -0.00074
Ba9 -0.00290 -0.00572 0.00326
Ba10 0.00853 0.00214 0.00891
Ba11 -0.00204 0.00089 0.00014
Ba12 0.00405 -0.00007 0.00510
Pb1 -0.00067 -0.00190 0.00052
Pb2 -0.00670 0.00200 0.01804

Ba1 moved by 0.00237 0.00695 0.01308; energy -144137.155135
O1 0.00176 0.00173 0.00721
O2 0.00009 -0.00062 0.00052
O3 0.00002 0.00236 0.00306
O4 0.00279 -0.00168 0.00379
O5 -0.00757 0.00297 -0.00186
O6 -0.00081 0.00131 0.00188
O7 -0.00123 -0.00012 -0.00389
O8 0.00011 -0.00436 -0.00933
O9 0.00117 0.00300 0.01446
O10 -0.00531 -0.00489 -0.00376
O11 -0.00683 -0.00015 -0.00134
O12 -0.00059 -0.01081 0.00237
O13 0.00062 -0.00362 0.00213
O14 0.00010 -0.00019 0.00046
O15 -0.00008 -0.00004 -0.00123
O16 -0.00615 -0.00547 -0.00424
O17 0.00588 -0.00246 -0.00636
O18 0.00010 0.00044 -0.00271
O19 0.00078 -0.00180 0.00117
O20 0.00077 0.00450 0.00465
O21 -0.00230 -0.00416 0.00176
O22 0.00216 0.00212 0.00657
O23 0.00076 -0.00273 0.00043
O24 -0.00476 -0.00533 -0.00751
O25 -0.00101 0.00080 -0.00417
O26 -0.00134 0.00165 0.00000
O27 -0.00047 -0.00138 -0.00084
O28 0.00401 0.00368 0.00051
O29 0.00135 -0.00322 -0.00092
O30 -0.00076 0.00078 0.00076
O31 0.00467 0.00285 0.00147
O32 0.00004 0.00366 0.00534
O33 0.00407 0.00434 -0.01167
O34 0.00018 0.00112 0.00038
O35 0.00121 0.00113 -0.00261
O36 -0.00001 0.00618 -0.00670
Si1 -0.00448 -0.00130 -0.00552
Si2 0.00961 0.01551 0.01860
Si3 -0.01516 -0.01072 0.01321
Ti1 0.01711 0.00603 0.02902
Ti2 0.00171 -0.00088 0.00163
Ge1 -0.00232 -0.00147 -0.00596
Ge2 -0.00100 0.01323 -0.00421
Ge3 0.00073 0.00043 0.00242
Zr1 -0.00247 0.01616 -0.01217
Zr2 0.00353 0.00125 0.00134
Ba1 -0.00544 -0.02904 -0.06447
Ba2 0.00545 0.00181 -0.00567
Ba3 0.00230 -0.00150 0.00072
Ba4 -0.00894 0.01161 0.01061
Ba5 0.00125 0.00430 0.00584
Ba6 -0.00604 0.00678 0.00978
Ba7 -0.00056 0.00168 -0.00094
Ba8 0.00850 0.00283 -0.00714
Ba9 -0.00006 0.00173 0.00286
Ba10 0.00756 -0.01385 0.00467
Ba11 0.00160 -0.00165 0.00164
Ba12 0.00155 -0.00597 0.00259
Pb1 0.00004 0.00436 0.00274
Pb2 -0.00788 -0.01293 0.00866

Ba1 moved by -0.00237 -0.00695 -0.01308; energy -144137.155110
O1 -0.00129 -0.00293 -0.00669
O2 -0.00169 0.00206 0.00143
O3 -0.00158 -0.00203 -0.00356
O4 -0.00205 0.00180 -0.00379
O5 0.00815 -0.00373 0.00202
O6 -0.00015 -0.00023 -0.00212
O7 0.00119 0.00044 0.00373
O8 0.00006 0.00447 0.00883
O9 -0.00041 -0.00375 -0.01624
O10 0.00464 0.00536 0.00319
O11 0.00707 -0.00027 0.00114
O12 0.00115 0.01050 -0.00137
O13 -0.00008 0.00139 -0.00108
O14 -0.00173 0.00216 0.00064
O15 -0.00126 0.00026 0.00006
O16 0.00696 0.00458 0.00513
O17 -0.00389 0.00053 0.00603
O18 -0.00078 0.00133 0.00202
O19 -0.00126 0.00220 -0.00195
O20 -0.00076 -0.00431 -0.00464
O21 0.00257 0.00366 -0.00104
O22 -0.00311 -0.00140 -0.00633
O23 -0.00092 0.00352 -0.00004
O24 0.00559 0.00384 0.00934
O25 0.00181 -0.00143 0.00387
O26 0.00011 -0.00033 0.00134
O27 -0.00056 0.00097 0.00084
O28 -0.00299 -0.00457 -0.00047
O29 0.00018 0.00177 -0.00044
O30 0.00041 0.00003 -0.00122
O31 -0.00467 -0.00217 -0.00169
O32 0.00106 -0.00647 -0.00735
O33 -0.00400 -0.00537 0.01068
O34 -0.00030 -0.00051 0.00058
O35 -0.00193 0.00159 0.00444
O36 0.00094 -0.00695 0.00656
Si1 0.00791 -0.00001 0.00563
Si2 -0.01053 -0.01647 -0.01904
Si3 0.01139 0.01291 -0.01316
Ti1 -0.01875 -0.00323 -0.03087
Ti2 0.00150 -0.00030 -0.00196
Ge1 0.00195 0.00127 0.00574
Ge2 0.00072 -0.01345 0.00328
Ge3 -0.00017 0.00053 -0.00212
Zr1 -0.00152 -0.01079 0.01373
Zr2 0.00132 -0.00570 -0.00366
Ba1 0.00491 0.03002 0.06689
Ba2 -0.00454 -0.00273 0.00515
Ba3 -0.00104 0.00081 -0.00039
Ba4 0.00831 -0.01162 -0.01058
Ba5 -0.00095 -0.00388 -0.00562
Ba6 0.00588 -0.00781 -0.00944
Ba7 0.00185 -0.00214 0.00091
Ba8 -0.00961 -0.00230 0.00646
Ba9 -0.00119 -0.00113 -0.00209
Ba10 -0.00689 0.01336 -0.00518
Ba11 -0.00185 0.00124 -0.00172
Ba12 -0.00107 0.00645 -0.00259
Pb1 -0.00078 -0.00431 -0.00288
Pb2 0.00665 0.01330 -0.00838

Ba2 moved by 0.01500 0.00000 0.00000; energy -144137.154781
O1 -0.00594 0.00340 -0.00055
O2 0.00736 -0.00310 -0.00368
O3 0.01027 -0.00171 0.00117
O4 -0.01532 -0.00415 -0.00020
O5 -0.00415 0.00296 0.00249
O6 0.00827 0.00022 -0.00140
O7 0.00288 -0.00221 0.00228
O8 -0.00022 0.00036 0.00431
O9 -0.00204 -0.00060 0.00043
O10 0.01210 0.00336 0.00165
O11 0.00569 -0.00563 0.00476
O12 -0.00420 0.00130 0.00613
O13 -0.00421 0.00334 -0.00302
O14 0.00004 0.00222 0.00263
O15 -0.00197 -0.00134 0.00071
O16 -0.00100 0.00046 0.00034
O17 -0.00071 -0.00024 -0.00034
O18 -0.00033 0.00146 -0.00307
O19 0.00652 -0.00464 0.00004
O20 0.00200 0.00013 0.00101
O21 0.00683 0.00352 0.00029
O22 0.00303 -0.00119 0.00064
O23 0.00574 -0.00332 0.00029
O24 -0.00021 0.00002 0.00002
O25 -0.00146 0.00031 0.00042
O26 0.00008 -0.00052 0.00219
O27 -0.00308 -0.00232 -0.00100
O28 -0.00111 0.00061 -0.00057
O29 -0.00406 0.00287 0.00226
O30 -0.00104 0.00180 -0.00053
O31 0.00842 -0.00258 0.00092
O32 -0.00439 -0.00199 -0.00891
O33 -0.00258 -0.00312 -0.00122
O34 0.01193 0.00222 0.00031
O35 0.00248 -0.00121 -0.00192
O36 -0.00033 0.00045 -0.00179
Si1 -0.01286 -0.00083 -0.00698
Si2 -0.00131 0.00271 -0.03028
Si3 0.00115 -0.00008 0.00081
Ti1 0.00401 -0.00070 -0.00308
Ti2 -0.00490 0.00820 -0.01402
Ge1 0.04675 -0.00913 0.00387
Ge2 -0.01632 -0.00324 -0.00140
Ge3 0.00477 -0.00061 -0.00174
Zr1 0.03875 -0.01683 0.00247
Zr2 -0.00558 0.01092 0.02154
Ba1 0.01000 0.00955 -0.00038
Ba2 -0.11737 0.01336 0.00060
Ba3 -0.00064 -0.00537 0.00677
Ba4 0.00685 -0.00005 0.00042
Ba5 -0.00072 -0.00276 0.00342
Ba6 -0.00156 0.00118 -0.00013
Ba7 0.00590 0.00715 -0.00022
Ba8 0.00238 -0.00420 -0.00067
Ba9 -0.00093 -0.00324 -0.00292
Ba10 -0.00112 0.00275 -0.00089
Ba11 -0.00024 -0.00555 -0.00758
Ba12 0.00703 0.00010 -0.00104
Pb1 0.00362 -0.00201 0.00173
Pb2 -0.00297 0.00755 0.02259

Ba2 moved by -0.01500 0.00000 0.00000; energy -144137.154759
O1 0.00636 -0.00463 0.00113
O2 -0.01010 0.00453 0.00516
O3 -0.01201 0.00243 -0.00170
O4 0.01611 0.00437 0.00022
O5 0.00470 -0.00389 -0.00257
O6 -0.01062 0.00091 0.00176
O7 -0.00296 0.00256 -0.00247
O8 0.00040 -0.00031 -0.00480
O9 0.00249 -0.00032 -0.00070
O10 -0.01281 -0.00293 -0.00226
O11 -0.00508 0.00542 -0.00471
O12 0.00536 -0.00154 -0.00500
O13 0.00474 -0.00550 0.00401
O14 -0.00165 -0.00022 -0.00155
O15 0.00060 0.00158 -0.00191
O16 0.00186 -0.00134 0.00054
O17 0.00273 -0.00168 -0.00002
O18 -0.00037 0.00031 0.00241
O19 -0.00706 0.00492 -0.00085
O20 -0.00197 0.00004 -0.00098
O21 -0.00628 -0.00425 0.00042
O22 -0.00387 0.00188 -0.00042
O23 -0.00595 0.00402 0.00008
O24 0.00093 -0.00179 0.00153
O25 0.00227 -0.00097 -0.00069
O26 -0.00137 0.00187 -0.00087
O27 0.00204 0.00191 0.00103
O28 0.00217 -0.00147 0.00063
O29 0.00558 -0.00429 -0.00356
O30 0.00069 -0.00098 0.00009
O31 -0.00825 0.00339 -0.00114
O32 0.00597 -0.00080 0.00694
O33 0.00258 0.00196 0.00028
O34 -0.01205 -0.00161 0.00069
O35 -0.00323 0.00396 0.00380
O36 0.00129 -0.00120 0.00159
Si1 0.01613 -0.00073 0.00713
Si2 0.00044 -0.00328 0.02979
Si3 -0.00505 0.00216 -0.00066
Ti1 -0.00609 0.00351 0.00071
Ti2 0.00834 -0.00947 0.01380
Ge1 -0.04799 0.00908 -0.00414
Ge2 0.01593 0.00329 0.00064
Ge3 -0.00420 0.00155 0.00200
Zr1 -0.04229 0.02171 -0.00105
Zr2 0.01065 -0.01548 -0.02404
Ba1 -0.01016 -0.00835 0.00131
Ba2 0.12009 -0.01424 -0.00096
Ba3 0.00200 0.00468 -0.00645
Ba4 -0.00762 0.00017 -0.00037
Ba5 0.00095 0.00314 -0.00317
Ba6 0.00152 -0.00229 0.00040
Ba7 -0.00463 -0.00772 0.00019
Ba8 -0.00342 0.00481 0.00008
Ba9 -0.00034 0.00387 0.00363
Ba10 0.00181 -0.00336 0.00026
Ba11 0.00005 0.00517 0.00754
Ba12 -0.00655 0.00041 0.00112
Pb1 -0.00438 0.00203 -0.00181
Pb2 0.00156 -0.00703 -0.02207

Ba2 moved by 0.00477 0.01422 0.00000; energy -144137.154977
O1 0.00030 0.00294 0.00034
O2 0.00112 0.00738 0.00086
O3 0.00206 0.00852 0.00041
O4 -0.00173 0.00132 -0.00003
O5 0.00022 0.00020 -0.00044
O6 0.00257 0.00784 -0.00141
O7 0.00007 -0.00114 0.00388
O8 -0.00059 0.00161 0.00187
O9 -0.00145 -0.00138 0.00122
O10 0.00521 0.00844 -0.00001
O11 -0.00164 0.00363 0.00624
O12 -0.00116 0.00815 -0.00084
O13 0.00175 -0.00190 0.00206
O14 0.00223 -0.00773 -0.00388
O15 -0.00229 -0.00078 0.00112
O16 0.00079 -0.00111 0.00005
O17 0.00112 -0.00054 0.00091
O18 -0.00139 0.00308 -0.00381
O19 -0.00389 -0.00547 -0.00898
O20 0.00118 -0.00686 -0.00084
O21 0.00748 0.00461 -0.00009
O22 -0.00449 -0.00917 0.00147
O23 -0.00285 -0.01059 0.00611
O24 0.00118 -0.00407 0.00203
O25 0.00066 -0.00036 -0.00092
O26 -0.00159 0.00194 0.00247
O27 -0.00325 -0.00165 -0.00177
O28 0.00140 -0.00141 0.00022
O29 0.00141 -0.00103 -0.00182
O30 -0.00003 -0.00283 0.00083
O31 -0.00374 0.00516 -0.00863
O32 -0.00081 0.00666 -0.00062
O33 -0.00246 -0.00155 -0.00238
O34 0.00454 0.00824 -0.00041
O35 0.00068 -0.00003 -0.00457
O36 0.00076 -0.00059 -0.00002
Si1 0.00215 0.04041 0.00803
Si2 0.00406 -0.01500 -0.01583
Si3 -0.00161 0.00182 -0.00051
Ti1 -0.00049 0.00312 -0.00190
Ti2 0.00657 -0.00046 -0.01536
Ge1 0.00552 -0.01264 0.00060
Ge2 -0.00429 0.03565 0.00206
Ge3 0.00090 0.00291 0.00040
Zr1 -0.01217 -0.00912 0.00003
Zr2 0.00921 -0.00342 0.02377
Ba1 0.01140 0.00686 -0.00067
Ba2 -0.02415 -0.08789 -0.00638
Ba3 -0.00519 0.00126 -0.00936
Ba4 0.00155 -0.00090 0.00041
Ba5 -0.00257 0.00220 -0.00566
Ba6 0.00173 0.00422 0.00025
Ba7 0.00929 0.00694 -0.00041
Ba8 -0.00515 0.00435 -0.00070
Ba9 -0.00386 0.00162 0.00539
Ba10 0.00234 0.00558 -0.00233
Ba11 -0.00511 -0.00146 0.00619
Ba12 0.00174 -0.00027 -0.00055
Pb1 -0.00090 0.00281 0.00165
Pb2 0.00562 -0.00812 0.02023

Ba2 moved by -0.00477 -0.01422 0.00000; energy -144137.154992
O1 0.00009 -0.00408 0.00022
O2 -0.00290 -0.00596 0.00099
O3 -0.00388 -0.00727 -0.00091
O4 0.00243 -0.00115 0.00004
O5 0.00030 -0.00107 0.00040
O6 -0.00369 -0.00673 0.00121
O7 -0.00013 0.00145 -0.00406
O8 0.00075 -0.00151 -0.00242
O9 0.00187 0.00047 -0.00149
O10 -0.00593 -0.00801 -0.00064
O11 0.00224 -0.00355 -0.00634
O12 0.00188 -0.00829 0.00208
O13 -0.00119 -0.00034 -0.00102
O14 -0.00379 0.00962 0.00488
O15 0.00094 0.00098 -0.00231
O16 0.00008 0.00023 0.00081
O17 0.00090 -0.00138 -0.00128
O18 0.00071 -0.00131 0.00311
O19 0.00337 0.00553 0.00821
O20 -0.00122 0.00707 0.00089
O21 -0.00708 -0.00561 0.00080
O22 0.00363 0.00977 -0.00122
O23 0.00266 0.01132 -0.00581
O24 -0.00050 0.00233 -0.00051
O25 0.00015 -0.00030 0.00065
O26 0.00033 -0.00062 -0.00112
O27 0.00223 0.00121 0.00179
O28 -0.00033 0.00055 -0.00015
O29 0.00013 -0.00045 0.00047
O30 -0.00029 0.00362 -0.00125
O31 0.00391 -0.00373 0.00853
O32 0.00202 -0.00932 -0.00138
O33 0.00244 0.00042 0.00144
O34 -0.00465 -0.00761 0.00144
O35 -0.00141 0.00275 0.00641
O36 0.00020 -0.00017 -0.00014
Si1 0.00099 -0.04087 -0.00760
Si2 -0.00479 0.01411 0.01567
Si3 -0.00229 0.00025 0.00065
Ti1 -0.00156 -0.00035 -0.00047
Ti2 -0.00332 -0.00057 0.01513
Ge1 -0.00558 0.01231 -0.00073
Ge2 0.00421 -0.03650 -0.00289
Ge3 -0.00037 -0.00192 -0.00014
Zr1 0.00803 0.01461 0.00136
Zr2 -0.00436 -0.00082 -0.02627
Ba1 -0.01146 -0.00580 0.00160
Ba2 0.02521 0.08577 0.00572
Ba3 0.00643 -0.00201 0.00960
Ba4 -0.00233 0.00101 -0.00030
Ba5 0.00287 -0.00180 0.00593
Ba6 -0.00175 -0.00533 0.00009
Ba7 -0.00815 -0.00739 0.00038
Ba8 0.00406 -0.00374 0.00010
Ba9 0.00265 -0.00097 -0.00470
Ba10 -0.00164 -0.00619 0.00164
Ba11 0.00482 0.00097 -0.00626
Ba12 -0.00125 0.00077 0.00057
Pb1 0.00010 -0.00273 -0.00171
Pb2 -0.00681 0.00832 -0.01975

Ba2 moved by 0.00237 0.00695 0.01308; energy -144137.154770
O1 -0.00095 0.00262 0.00266
O2 -0.00205 0.00446 0.00936
O3 0.00228 0.00368 0.00801
O4 -0.00029 0.00110 0.00411
O5 0.00166 -0.00181 -0.00031
O6 -0.00007 0.00243 0.01080
O7 -0.00024 0.00503 -0.00422
O8 0.00395 0.00089 -0.00543
O9 0.00098 0.00084 -0.00071
O10 0.00090 0.00025 -0.00628
O11 0.00382 0.00959 0.00107
O12 0.00816 0.00000 0.00607
O13 0.00109 -0.00147 0.00282
O14 0.00185 -0.00459 -0.00067
O15 0.00194 0.00285 -0.00006
O16 0.00003 -0.00187 -0.00092
O17 0.00045 0.00006 -0.00109
O18 -0.00324 0.00338 -0.00726
O19 -0.00311 -0.01000 -0.00134
O20 0.00127 -0.00433 0.00095
O21 0.00423 0.00174 0.00589
O22 -0.00255 -0.00502 0.00409
O23 -0.00089 0.00129 0.00721
O24 0.00073 -0.00202 0.00153
O25 0.00099 -0.00099 -0.00228
O26 0.00209 0.00100 -0.00232
O27 -0.00522 -0.00364 -0.00271
O28 0.00023 -0.00092 -0.00084
O29 0.00124 -0.00134 0.00025
O30 -0.00020 -0.00062 0.00015
O31 -0.00163 -0.00071 0.00075
O32 -0.00631 0.00536 0.00572
O33 -0.00276 -0.00281 -0.00322
O34 0.00162 0.00308 0.01421
O35 0.00125 -0.00671 -0.01100
O36 -0.00211 0.00121 -0.00427
Si1 -0.00282 0.02628 -0.00665
Si2 -0.02439 -0.01163 0.02130
Si3 -0.00069 -0.00084 0.00273
Ti1 -0.00051 0.00472 0.00056
Ti2 -0.01271 -0.01571 0.00737
Ge1 0.00529 -0.00790 -0.01756
Ge2 -0.00303 0.01994 -0.01099
Ge3 0.00157 0.00310 0.00207
Zr1 -0.00733 -0.00363 -0.01510
Zr2 0.02353 0.01509 0.03534
Ba1 0.00458 0.00297 -0.00501
Ba2 -0.01121 -0.04879 -0.10784
Ba3 0.00315 -0.00854 0.00228
Ba4 0.00000 -0.00074 0.00184
Ba5 0.00188 -0.00591 0.00135
Ba6 0.00099 0.00178 0.00484
Ba7 0.00525 0.00364 -0.00390
Ba8 -0.00274 0.00202 -0.00153
Ba9 -0.00501 0.00681 0.00633
Ba10 0.00090 -0.00037 0.00281
Ba11 -0.00849 0.00707 0.01014
Ba12 0.00067 -0.00019 0.00109
Pb1 -0.00051 -0.00004 0.00342
Pb2 0.02248 0.00886 0.03434

Ba2 moved by -0.00237 -0.00695 -0.01308; energy -144137.154786
O1 0.00134 -0.00381 -0.00212
O2 -0.00004 -0.00313 -0.00785
O3 -0.00382 -0.00316 -0.00843
O4 0.00101 -0.00091 -0.00410
O5 -0.00113 0.00094 0.00029
O6 -0.00106 -0.00138 -0.01098
O7 0.00018 -0.00469 0.00403
O8 -0.00383 -0.00083 0.00490
O9 -0.00054 -0.00173 0.00040
O10 -0.00166 0.00003 0.00507
O11 -0.00334 -0.00988 -0.00107
O12 -0.00743 -0.00022 -0.00493
O13 -0.00053 -0.00075 -0.00177
O14 -0.00342 0.00654 0.00176
O15 -0.00328 -0.00263 -0.00110
O16 0.00085 0.00099 0.00180
O17 0.00156 -0.00198 0.00072
O18 0.00260 -0.00165 0.00663
O19 0.00258 0.01022 0.00034
O20 -0.00128 0.00454 -0.00095
O21 -0.00395 -0.00235 -0.00521
O22 0.00171 0.00568 -0.00382
O23 0.00071 -0.00058 -0.00688
O24 -0.00002 0.00025 0.00003
O25 -0.00017 0.00034 0.00201
O26 -0.00331 0.00034 0.00365
O27 0.00427 0.00324 0.00272
O28 0.00081 0.00007 0.00088
O29 0.00030 -0.00013 -0.00160
O30 -0.00014 0.00144 -0.00062
O31 0.00193 0.00210 -0.00060
O32 0.00762 -0.00802 -0.00754
O33 0.00271 0.00166 0.00230
O34 -0.00174 -0.00267 -0.01189
O35 -0.00199 0.00943 0.01282
O36 0.00302 -0.00192 0.00406
Si1 0.00594 -0.02738 0.00661
Si2 0.02413 0.01126 -0.02160
Si3 -0.00320 0.00288 -0.00254
Ti1 -0.00154 -0.00193 -0.00297
Ti2 0.01581 0.01443 -0.00773
Ge1 -0.00533 0.00764 0.01752
Ge2 0.00283 -0.02015 0.01042
Ge3 -0.00105 -0.00216 -0.00177
Zr1 0.00312 0.00902 0.01649
Zr2 -0.01913 -0.01974 -0.03822
Ba1 -0.00482 -0.00196 0.00591
Ba2 0.01210 0.04753 0.10659
Ba3 -0.00184 0.00787 -0.00190
Ba4 -0.00078 0.00088 -0.00173
Ba5 -0.00159 0.00625 -0.00113
Ba6 -0.00101 -0.00285 -0.00460
Ba7 -0.00398 -0.00406 0.00392
Ba8 0.00169 -0.00143 0.00094
Ba9 0.00386 -0.00625 -0.00563
Ba10 -0.00022 -0.00029 -0.00341
Ba11 0.00807 -0.00741 -0.01015
Ba12 -0.00017 0.00069 -0.00107
Pb1 -0.00029 0.00012 -0.00354
Pb2 -0.02314 -0.00832 -0.03338

Ba3 moved by 0.01500 0.00000 0.00000; energy -144137.155169
O1 -0.00040 -0.00375 0.00738
O2 0.00497 -0.00449 0.00098
O3 0.00707 0.00042 0.00065
O4 -0.00240 -0.00388 0.00134
O5 -0.00057 0.00082 0.00265
O6 0.00292 -0.00144 0.00333
O7 0.00153 -0.00402 0.01028
O8 -0.00496 0.00316 0.00253
O9 -0.00951 -0.00116 0.00157
O10 0.00213 0.01027 0.00061
O11 -0.00332 0.00295 -0.00042
O12 -0.00553 0.00544 -0.00230
O13 -0.00022 0.00003 -0.00173
O14 0.00167 -0.00144 -0.00175
O15 0.00764 0.00266 -0.00085
O16 -0.00137 -0.00286 -0.00065
O17 0.00121 -0.00430 -0.00749
O18 0.00487 -0.00280 -0.00108
O19 0.00030 -0.00056 -0.00034
O20 -0.00323 0.00069 0.00041
O21 -0.00155 0.00046 0.00032
O22 -0.00129 -0.00185 -0.00359
O23 -0.00082 0.00097 0.00187
O24 -0.00158 0.00012 0.00064
O25 0.00207 -0.00035 -0.00001
O26 0.00486 -0.00448 0.00280
O27 0.00022 -0.00287 -0.00009
O28 -0.00278 0.00758 0.00062
O29 0.00200 -0.00112 -0.00137
O30 0.00645 0.00537 0.00218
O31 -0.00060 0.00081 -0.00173
O32 -0.00107 -0.00065 -0.00139
O33 -0.00149 0.00004 -0.00048
O34 -0.00340 -0.00201 0.00116
O35 -0.00034 0.00012 0.00097
O36 -0.00667 0.00374 -0.00387
Si1 0.00124 0.00284 0.00973
Si2 0.01555 -0.01824 -0.00328
Si3 0.02808 -0.00585 0.00576
Ti1 0.00295 0.00009 -0.00253
Ti2 -0.00404 0.00921 -0.01851
Ge1 -0.00312 0.01080 -0.01142
Ge2 0.00229 -0.00089 -0.00094
Ge3 -0.00644 0.00209 -0.00004
Zr1 0.00312 0.00057 0.00345
Zr2 -0.00890 0.00178 -0.00093
Ba1 0.00684 0.00042 0.00121
Ba2 -0.00092 -0.00614 0.00584
Ba3 -0.06616 -0.01185 -0.00905
Ba4 0.00946 0.00810 0.00057
Ba5 0.00620 -0.00027 -0.00043
Ba6 -0.00003 -0.00448 -0.00350
Ba7 -0.00078 0.00234 0.00051
Ba8 -0.00058 -0.00746 -0.01160
Ba9 0.00239 -0.00545 0.00022
Ba10 0.01999 0.01495 -0.00069
Ba11 -0.00173 0.00226 -0.00015
Ba12 -0.00182 -0.00362 0.00455
Pb1 -0.00420 0.00826 0.01560
Pb2 0.00382 -0.00112 0.00245

Ba3 moved by -0.01500 0.00000 0.00000; energy -144137.155147
O1 0.00043 0.00254 -0.00663
O2 -0.00666 0.00593 0.00103
O3 -0.00857 -0.00006 -0.00100
O4 0.00311 0.00409 -0.00132
O5 0.00109 -0.00171 -0.00270
O6 -0.00391 0.00253 -0.00358
O7 -0.00120 0.00434 -0.01063
O8 0.00510 -0.00304 -0.00302
O9 0.00997 0.00024 -0.00186
O10 -0.00268 -0.00979 -0.00117
O11 0.00447 -0.00339 0.00076
O12 0.00619 -0.00557 0.00353
O13 0.00076 -0.00223 0.00278
O14 -0.00325 0.00343 0.00284
O15 -0.00899 -0.00243 -0.00037
O16 0.00223 0.00200 0.00154
O17 0.00022 0.00248 0.00696
O18 -0.00559 0.00456 0.00038
O19 -0.00073 0.00087 -0.00041
O20 0.00323 -0.00052 -0.00040
O21 0.00181 -0.00099 0.00039
O22 0.00049 0.00252 0.00378
O23 0.00067 -0.00018 -0.00154
O24 0.00228 -0.00186 0.00090
O25 -0.00129 -0.00029 -0.00028
O26 -0.00599 0.00579 -0.00159
O27 -0.00121 0.00249 0.00009
O28 0.00338 -0.00830 -0.00060
O29 -0.00053 -0.00029 0.00006
O30 -0.00690 -0.00450 -0.00265
O31 0.00075 -0.00015 0.00142
O32 0.00218 -0.00206 -0.00065
O33 0.00149 -0.00118 -0.00044
O34 0.00333 0.00264 -0.00020
O35 -0.00038 0.00256 0.00087
O36 0.00764 -0.00452 0.00372
Si1 0.00182 -0.00421 -0.00958
Si2 -0.01601 0.01725 0.00303
Si3 -0.03246 0.00815 -0.00577
Ti1 -0.00500 0.00267 0.00014
Ti2 0.00709 -0.01030 0.01816
Ge1 0.00297 -0.01114 0.01125
Ge2 -0.00259 0.00075 0.00016
Ge3 0.00708 -0.00129 0.00037
Zr1 -0.00712 0.00470 -0.00205
Zr2 0.01369 -0.00605 -0.00143
Ba1 -0.00704 0.00063 -0.00021
Ba2 0.00172 0.00523 -0.00640
Ba3 0.06784 0.01088 0.00959
Ba4 -0.01030 -0.00812 -0.00048
Ba5 -0.00593 0.00064 0.00064
Ba6 -0.00004 0.00338 0.00377
Ba7 0.00205 -0.00279 -0.00056
Ba8 -0.00035 0.00808 0.01106
Ba9 -0.00362 0.00610 0.00050
Ba10 -0.01912 -0.01526 0.00007
Ba11 0.00147 -0.00267 0.00007
Ba12 0.00236 0.00413 -0.00452
Pb1 0.00355 -0.00830 -0.01579
Pb2 -0.00502 0.00159 -0.00205

Ba3 moved by 0.00477 0.01422 0.00000; energy -144137.154947
O1 -0.00322 0.00465 0.00519
O2 -0.00312 -0.00602 0.00690
O3 0.00235 0.00754 0.00062
O4 -0.00376 -0.00302 0.00231
O5 0.00021 -0.00044 0.00146
O6 0.00041 -0.00039 0.00604
O7 -0.00123 0.00706 -0.00022
O8 0.00080 0.00110 -0.00137
O9 -0.00165 0.00307 0.00031
O10 0.00783 -0.00457 0.00012
O11 0.00349 0.00632 0.00089
O12 0.00140 -0.00042 0.00208
O13 0.00019 -0.00123 -0.00067
O14 0.00006 -0.00015 -0.00376
O15 0.00463 0.00652 -0.00169
O16 -0.00312 -0.00287 -0.00122
O17 -0.00076 0.00588 -0.00034
O18 -0.00208 -0.00262 -0.00759
O19 0.00097 -0.00517 0.00216
O20 0.00015 -0.00086 -0.00096
O21 0.00040 -0.00133 0.00039
O22 -0.00220 0.00081 -0.00428
O23 -0.00062 0.00067 0.00113
O24 0.00079 -0.00075 -0.00029
O25 0.00250 -0.00569 0.00278
O26 -0.00452 0.00339 0.01346
O27 -0.00950 -0.01307 0.00132
O28 0.00584 0.00662 0.00144
O29 0.00510 -0.00881 -0.00487
O30 0.00464 0.02295 0.00922
O31 -0.00041 0.00114 -0.00120
O32 0.00071 -0.00159 -0.00012
O33 0.00053 -0.00137 -0.00026
O34 -0.00304 -0.00127 0.00283
O35 0.00086 -0.00447 -0.00171
O36 0.00050 0.00047 0.00173
Si1 0.00225 -0.00235 0.00937
Si2 -0.00905 -0.00573 -0.00164
Si3 -0.00150 -0.01035 -0.00490
Ti1 -0.00021 0.00436 -0.00212
Ti2 0.00816 -0.00856 -0.01734
Ge1 0.00801 0.00256 -0.01828
Ge2 -0.00053 0.00254 -0.00143
Ge3 -0.00327 0.03148 -0.00468
Zr1 -0.00168 0.00708 0.00262
Zr2 0.00314 0.03541 0.00117
Ba1 0.00196 -0.00133 0.00042
Ba2 -0.00472 0.00101 -0.00811
Ba3 -0.03154 -0.08984 -0.01618
Ba4 0.01035 0.00574 0.00085
Ba5 0.00211 -0.00109 0.00021
Ba6 -0.00417 -0.00034 0.00568
Ba7 0.00296 0.00556 0.00307
Ba8 -0.00788 -0.00193 0.00805
Ba9 -0.00389 0.00407 0.00018
Ba10 0.02099 0.00461 -0.00043
Ba11 0.00111 0.00415 -0.00113
Ba12 -0.00344 0.00041 -0.00566
Pb1 0.00594 -0.00185 0.01775
Pb2 -0.00023 0.00226 0.00070

Ba3 moved by -0.00477 -0.01422 0.00000; energy -144137.154959
O1 0.00354 -0.00593 -0.00455
O2 0.00139 0.00710 -0.00484
O3 -0.00386 -0.00716 -0.00100
O4 0.00451 0.00319 -0.00231
O5 0.00032 -0.00044 -0.00148
O6 -0.00139 0.00146 -0.00633
O7 0.00121 -0.00660 -0.00013
O8 -0.00063 -0.00106 0.00084
O9 0.00207 -0.00398 -0.00060
O10 -0.00865 0.00490 -0.00070
O11 -0.00290 -0.00665 -0.00069
O12 -0.00069 0.00019 -0.00081
O13 0.00034 -0.00097 0.00167
O14 -0.00165 0.00217 0.00485
O15 -0.00598 -0.00630 0.00044
O16 0.00400 0.00199 0.00212
O17 0.00269 -0.00784 -0.00011
O18 0.00131 0.00389 0.00681
O19 -0.00145 0.00553 -0.00294
O20 -0.00016 0.00107 0.00099
O21 -0.00014 0.00080 0.00032
O22 0.00134 -0.00008 0.00447
O23 0.00045 0.00012 -0.00081
O24 -0.00009 -0.00101 0.00185
O25 -0.00164 0.00499 -0.00301
O26 0.00339 -0.00168 -0.01222
O27 0.00847 0.01259 -0.00129
O28 -0.00493 -0.00727 -0.00136
O29 -0.00352 0.00728 0.00348
O30 -0.00463 -0.01995 -0.00885
O31 0.00056 -0.00047 0.00091
O32 0.00041 -0.00114 -0.00194
O33 -0.00053 0.00023 -0.00066
O34 0.00297 0.00192 -0.00187
O35 -0.00163 0.00721 0.00360
O36 0.00040 -0.00119 -0.00193
Si1 0.00087 0.00086 -0.00924
Si2 0.00837 0.00524 0.00145
Si3 -0.00222 0.01238 0.00510
Ti1 -0.00188 -0.00156 -0.00030
Ti2 -0.00489 0.00713 0.01705
Ge1 -0.00836 -0.00272 0.01827
Ge2 0.00027 -0.00271 0.00067
Ge3 0.00369 -0.03001 0.00492
Zr1 -0.00238 -0.00173 -0.00118
Zr2 0.00187 -0.04035 -0.00361
Ba1 -0.00219 0.00237 0.00050
Ba2 0.00565 -0.00185 0.00754
Ba3 0.03264 0.08759 0.01589
Ba4 -0.01127 -0.00561 -0.00076
Ba5 -0.00184 0.00146 0.00005
Ba6 0.00416 -0.00072 -0.00540
Ba7 -0.00166 -0.00597 -0.00302
Ba8 0.00681 0.00239 -0.00868
Ba9 0.00265 -0.00346 0.00055
Ba10 -0.02004 -0.00530 -0.00020
Ba11 -0.00137 -0.00456 0.00100
Ba12 0.00391 0.00005 0.00570
Pb1 -0.00675 0.00203 -0.01792
Pb2 -0.00094 -0.00183 -0.00031

Ba3 moved by 0.00237 0.00695 0.01308; energy -144137.154869
O1 0.00403 0.00438 0.00302
O2 -0.00238 0.00288 0.00965
O3 0.00149 0.00378 0.01712
O4 0.00090 0.00164 -0.00083
O5 0.00161 -0.00035 -0.00261
O6 0.00038 0.00453 -0.00301
O7 0.00512 0.00488 -0.00253
O8 0.00080 0.00023 0.00099
O9 -0.00239 0.00089 0.00364
O10 0.00480 -0.00218 0.00371
O11 0.00061 0.00408 0.00752
O12 0.00018 0.00093 0.00160
O13 -0.00147 -0.00087 -0.00427
O14 0.00084 -0.00724 -0.01027
O15 0.00008 0.00157 -0.01323
O16 -0.00329 -0.00372 -0.00132
O17 -0.00453 0.00308 0.00224
O18 -0.00143 -0.00742 -0.00054
O19 0.00031 -0.00223 0.00152
O20 0.00065 -0.00115 0.00004
O21 0.00036 -0.00012 -0.00050
O22 -0.00587 -0.00378 -0.00386
O23 0.00080 -0.00044 -0.00298
O24 0.00150 -0.00174 -0.00098
O25 0.00151 -0.00245 0.00301
O26 0.00028 0.00960 0.00519
O27 -0.00654 -0.00866 0.00276
O28 0.00284 0.00522 0.00779
O29 0.00393 -0.00681 -0.00324
O30 0.00394 0.01825 0.01382
O31 -0.00523 0.00248 -0.00787
O32 0.00022 -0.00108 -0.00254
O33 -0.00010 -0.00118 -0.00085
O34 0.00374 0.00391 -0.00180
O35 0.00037 -0.00147 0.00024
O36 -0.00061 0.00173 0.00158
Si1 0.01546 0.01081 0.02395
Si2 -0.00513 -0.00570 -0.00634
Si3 0.00456 -0.00971 -0.01038
Ti1 -0.00035 0.00469 -0.00027
Ti2 -0.00902 -0.01632 0.01532
Ge1 -0.00383 -0.01216 0.00246
Ge2 -0.00090 0.00229 0.00106
Ge3 -0.00219 0.01739 -0.00887
Zr1 -0.00241 0.00356 0.00517
Zr2 0.00362 0.01903 -0.01271
Ba1 0.00073 -0.00018 0.00091
Ba2 0.00368 -0.01047 0.00258
Ba3 -0.02344 -0.05623 -0.08734
Ba4 0.00533 0.00366 -0.00417
Ba5 0.00005 0.00047 0.00183
Ba6 -0.00562 0.00652 0.00835
Ba7 0.00225 0.00424 0.00556
Ba8 -0.01420 0.01044 0.01214
Ba9 -0.00251 0.00190 -0.00077
Ba10 0.01095 0.00224 -0.00809
Ba11 -0.00018 -0.00016 0.00430
Ba12 0.00289 -0.00685 0.00360
Pb1 0.01334 0.01166 0.02612
Pb2 -0.00054 -0.00226 0.00340

Ba3 moved by -0.00237 -0.00695 -0.01308; energy -144137.154878
O1 -0.00373 -0.00557 -0.00228
O2 0.00073 -0.00155 -0.00765
O3 -0.00266 -0.00334 -0.01561
O4 -0.00020 -0.00149 0.00088
O5 -0.00106 -0.00052 0.00257
O6 -0.00133 -0.00344 0.00277
O7 -0.00508 -0.00454 0.00218
O8 -0.00064 -0.00017 -0.00154
O9 0.00282 -0.00181 -0.00395
O10 -0.00553 0.00254 -0.00434
O11 0.00003 -0.00440 -0.00724
O12 0.00053 -0.00115 -0.00032
O13 0.00204 -0.00137 0.00532
O14 -0.00243 0.00917 0.01127
O15 -0.00146 -0.00143 0.01210
O16 0.00420 0.00285 0.00219
O17 0.00630 -0.00508 -0.00285
O18 0.00064 0.00884 -0.00043
O19 -0.00076 0.00255 -0.00227
O20 -0.00065 0.00135 0.00002
O21 -0.00011 -0.00041 0.00121
O22 0.00491 0.00440 0.00407
O23 -0.00098 0.00122 0.00332
O24 -0.00080 -0.00001 0.00252
O25 -0.00068 0.00180 -0.00328
O26 -0.00145 -0.00824 -0.00399
O27 0.00553 0.00823 -0.00276
O28 -0.00192 -0.00596 -0.00774
O29 -0.00240 0.00533 0.00192
O30 -0.00400 -0.01593 -0.01383
O31 0.00528 -0.00176 0.00747
O32 0.00088 -0.00162 0.00050
O33 0.00009 0.00006 -0.00009
O34 -0.00382 -0.00327 0.00273
O35 -0.00111 0.00420 0.00158
O36 0.00153 -0.00247 -0.00180
Si1 -0.01197 -0.01204 -0.02339
Si2 0.00440 0.00514 0.00616
Si3 -0.00830 0.01182 0.01068
Ti1 -0.00174 -0.00193 -0.00210
Ti2 0.01237 0.01530 -0.01559
Ge1 0.00354 0.01187 -0.00280
Ge2 0.00063 -0.00244 -0.00187
Ge3 0.00270 -0.01636 0.00909
Zr1 -0.00161 0.00181 -0.00381
Zr2 0.00130 -0.02350 0.01055
Ba1 -0.00092 0.00120 0.00000
Ba2 -0.00278 0.00947 -0.00322
Ba3 0.02449 0.05451 0.08576
Ba4 -0.00611 -0.00350 0.00433
Ba5 0.00023 -0.00010 -0.00156
Ba6 0.00570 -0.00768 -0.00812
Ba7 -0.00096 -0.00461 -0.00562
Ba8 0.01290 -0.00977 -0.01270
Ba9 0.00128 -0.00129 0.00149
Ba10 -0.01029 -0.00295 0.00737
Ba11 -0.00011 -0.00029 -0.00433
Ba12 -0.00240 0.00739 -0.00351
Pb1 -0.01445 -0.01169 -0.02651
Pb2 -0.00061 0.00266 -0.00294

Ba4 moved by 0.01500 0.00000 0.00000; energy -144137.154849
O1 0.00580 -0.00447 -0.00360
O2 -0.00701 0.00201 -0.00492
O3 -0.00309 -0.00019 -0.00102
O4 0.01193 0.00305 -0.00109
O5 0.00318 -0.00298 -0.00272
O6 -0.00110 0.00132 -0.00385
O7 -0.00418 0.00332 -0.00213
O8 0.00619 -0.00104 -0.00236
O9 0.01081 -0.00219 -0.00103
O10 -0.01626 -0.00364 0.00011
O11 -0.00724 0.00515 0.00205
O12 0.00773 -0.00466 0.00769
O13 0.00305 -0.00358 0.00346
O14 -0.00135 0.00154 0.00189
O15 -0.00296 -0.00212 0.00008
O16 0.01174 0.00153 0.00034
O17 0.00911 -0.00338 -0.00091
O18 -0.00807 0.00084 0.00838
O19 -0.00488 0.00364 -0.00327
O20 -0.00079 0.00145 0.00040
O21 -0.00203 -0.00230 0.00144
O22 -0.00210 0.00122 0.00068
O23 -0.00188 0.00105 -0.00042
O24 0.00134 -0.00227 -0.00046
O25 0.00653 -0.00387 -0.00003
O26 -0.00105 0.00157 0.00128
O27 0.00608 0.00342 0.00025
O28 0.00376 -0.00225 -0.00061
O29 0.00708 -0.00533 -0.00073
O30 0.00164 0.00063 -0.00116
O31 -0.00164 0.00096 -0.00010
O32 0.00042 -0.00081 0.00157
O33 -0.00109 -0.00211 -0.00187
O34 -0.00153 0.00128 0.00061
O35 -0.00470 0.00547 0.00400
O36 0.00175 0.00038 -0.00190
Si1 0.00473 -0.00137 -0.00033
Si2 0.04771 -0.00596 -0.00647
Si3 -0.01657 0.00307 0.00649
Ti1 -0.00779 0.00987 0.01170
Ti2 0.00647 -0.00291 0.00180
Ge1 -0.00039 0.00315 0.02754
Ge2 0.00411 -0.00116 0.00139
Ge3 -0.01522 -0.00315 0.00078
Zr1 -0.01049 0.01461 -0.02127
Zr2 0.04062 -0.02049 -0.00312
Ba1 -0.00141 -0.00474 -0.00638
Ba2 0.00768 -0.00086 -0.00092
Ba3 0.01054 0.00781 0.00063
Ba4 -0.10748 0.00928 -0.00004
Ba5 0.00002 -0.00582 0.00843
Ba6 0.00694 -0.00063 0.00174
Ba7 0.00046 -0.00352 0.00314
Ba8 -0.00188 0.00326 0.00029
Ba9 0.00444 0.00817 0.00071
Ba10 0.00335 -0.00481 -0.00002
Ba11 -0.00082 -0.00343 -0.00365
Ba12 -0.00119 0.00206 0.00019
Pb1 -0.00226 0.00650 -0.02114
Pb2 0.00322 -0.00158 -0.00156

Ba4 moved by -0.01500 0.00000 0.00000; energy -144137.154850
O1 -0.00525 0.00337 0.00429
O2 0.00580 -0.00059 0.00698
O3 0.00156 0.00053 0.00052
O4 -0.01121 -0.00287 0.00116
O5 -0.00267 0.00209 0.00268
O6 0.00016 -0.00025 0.00357
O7 0.00414 -0.00300 0.00199
O8 -0.00741 0.00120 0.00140
O9 -0.01053 0.00163 0.00075
O10 0.01561 0.00409 -0.00068
O11 0.00774 -0.00547 -0.00189
O12 -0.00816 0.00443 -0.00609
O13 -0.00253 0.00140 -0.00247
O14 -0.00021 0.00040 -0.00084
O15 0.00163 0.00233 -0.00125
O16 -0.01092 -0.00242 0.00050
O17 -0.00699 0.00162 0.00041
O18 0.00766 0.00086 -0.00903
O19 0.00442 -0.00327 0.00250
O20 0.00078 -0.00124 -0.00037
O21 0.00227 0.00179 -0.00074
O22 0.00125 -0.00056 -0.00045
O23 0.00171 -0.00026 0.00076
O24 -0.00069 0.00054 0.00201
O25 -0.00577 0.00312 -0.00027
O26 -0.00017 -0.00027 0.00005
O27 -0.00679 -0.00405 -0.00023
O28 -0.00269 0.00142 0.00068
O29 -0.00563 0.00383 -0.00055
O30 -0.00196 0.00015 0.00071
O31 0.00173 -0.00029 -0.00025
O32 0.00067 -0.00189 -0.00363
O33 0.00106 0.00098 0.00096
O34 0.00143 -0.00066 0.00033
O35 0.00396 -0.00272 -0.00212
O36 -0.00084 -0.00107 0.00168
Si1 -0.00148 0.00010 0.00051
Si2 -0.04940 0.00538 0.00635
Si3 0.01267 -0.00127 -0.00629
Ti1 0.00597 -0.00714 -0.01415
Ti2 -0.00329 0.00173 -0.00211
Ge1 -0.00009 -0.00331 -0.02752
Ge2 -0.00437 0.00097 -0.00217
Ge3 0.01566 0.00432 -0.00052
Zr1 0.00669 -0.00943 0.02280
Zr2 -0.03532 0.01567 0.00072
Ba1 0.00129 0.00580 0.00731
Ba2 -0.00679 -0.00009 0.00039
Ba3 -0.00922 -0.00837 -0.00032
Ba4 0.10883 -0.00909 -0.00012
Ba5 0.00036 0.00622 -0.00823
Ba6 -0.00699 -0.00048 -0.00151
Ba7 0.00078 0.00307 -0.00316
Ba8 0.00081 -0.00267 -0.00087
Ba9 -0.00569 -0.00767 0.00001
Ba10 -0.00263 0.00423 -0.00061
Ba11 0.00048 0.00305 0.00358
Ba12 0.00167 -0.00156 -0.00014
Pb1 0.00124 -0.00638 0.02099
Pb2 -0.00436 0.00199 0.00199

Ba4 moved by 0.00477 0.01422 0.00000; energy -144137.154974
O1 -0.00082 0.00430 -0.00479
O2 -0.00260 0.00897 0.00286
O3 -0.00270 -0.00074 -0.00168
O4 0.00617 0.00842 0.00032
O5 0.00073 -0.00209 -0.00466
O6 -0.00119 0.00205 -0.00201
O7 -0.00010 0.00066 0.00049
O8 0.00170 0.00752 -0.00041
O9 0.00365 0.00592 -0.00118
O10 -0.00302 0.00131 -0.00034
O11 0.00021 0.00432 0.00028
O12 0.00151 0.00560 0.00207
O13 0.00145 -0.00279 0.00646
O14 -0.00038 0.00053 0.00027
O15 -0.00325 -0.00092 0.00150
O16 0.00521 0.00772 0.00109
O17 -0.00279 0.00609 0.00720
O18 -0.00243 0.00839 -0.00046
O19 0.00046 -0.00019 0.00081
O20 0.00009 -0.00326 -0.00113
O21 -0.00257 -0.00194 0.00217
O22 0.00057 -0.00072 -0.00019
O23 0.00020 0.00029 0.00092
O24 -0.00063 0.00037 -0.00102
O25 -0.00206 -0.01108 -0.00603
O26 0.00038 -0.00280 -0.00092
O27 0.00719 0.00416 0.00043
O28 -0.00374 -0.00985 -0.00137
O29 -0.00290 -0.00736 0.00843
O30 0.00112 -0.00637 0.00050
O31 0.00013 0.00077 -0.00135
O32 -0.00050 0.00105 0.00235
O33 -0.00165 -0.00149 -0.00227
O34 0.00022 -0.00043 0.00087
O35 0.00093 0.00048 -0.00056
O36 0.00320 -0.00913 0.00488
Si1 0.00190 0.00025 0.00098
Si2 0.00891 -0.01197 -0.00084
Si3 0.00036 0.04189 -0.00797
Ti1 0.00346 0.00168 0.01440
Ti2 0.00217 0.00118 0.00079
Ge1 0.00425 -0.01359 0.01502
Ge2 0.00054 0.00256 -0.00064
Ge3 -0.00427 0.03527 -0.00216
Zr1 0.00408 0.00226 -0.02484
Zr2 -0.00720 -0.01349 -0.00091
Ba1 -0.00643 0.00198 0.01034
Ba2 0.00265 -0.00152 -0.00087
Ba3 0.01155 0.00532 0.00117
Ba4 -0.02607 -0.08803 0.00555
Ba5 -0.00501 -0.00117 -0.00613
Ba6 0.00155 -0.00111 0.00092
Ba7 -0.00258 0.00116 -0.00508
Ba8 0.00156 0.00631 0.00162
Ba9 0.00813 0.00795 0.00079
Ba10 -0.00455 0.00369 0.00005
Ba11 -0.00320 0.00192 0.00591
Ba12 0.00197 0.00506 -0.00019
Pb1 0.00550 -0.00849 -0.01998
Pb2 -0.00109 0.00312 -0.00149

Ba4 moved by -0.00477 -0.01422 0.00000; energy -144137.154983
O1 0.00141 -0.00505 0.00569
O2 0.00103 -0.00747 -0.00084
O3 0.00114 0.00109 0.00117
O4 -0.00545 -0.00823 -0.00021
O5 -0.00019 0.00115 0.00460
O6 0.00023 -0.00096 0.00177
O7 0.00004 -0.00028 -0.00067
O8 -0.00171 -0.00743 -0.00016
O9 -0.00343 -0.00595 0.00089
O10 0.00227 -0.00089 -0.00022
O11 0.00022 -0.00452 -0.00008
O12 -0.00105 -0.00584 -0.00066
O13 -0.00090 0.00059 -0.00542
O14 -0.00119 0.00140 0.00075
O15 0.00189 0.00116 -0.00267
O16 -0.00435 -0.00860 -0.00031
O17 0.00495 -0.00713 -0.00786
O18 0.00185 -0.00658 -0.00026
O19 -0.00090 0.00051 -0.00155
O20 -0.00008 0.00344 0.00113
O21 0.00282 0.00139 -0.00147
O22 -0.00141 0.00139 0.00041
O23 -0.00037 0.00050 -0.00058
O24 0.00131 -0.00213 0.00254
O25 0.00284 0.01032 0.00578
O26 -0.00164 0.00413 0.00227
O27 -0.00806 -0.00503 -0.00042
O28 0.00478 0.00893 0.00142
O29 0.00438 0.00569 -0.00977
O30 -0.00149 0.00719 -0.00096
O31 -0.00004 -0.00010 0.00099
O32 0.00160 -0.00376 -0.00438
O33 0.00163 0.00032 0.00136
O34 -0.00031 0.00106 0.00009
O35 -0.00165 0.00220 0.00239
O36 -0.00223 0.00831 -0.00501
Si1 0.00135 -0.00153 -0.00078
Si2 -0.00934 0.01124 0.00052
Si3 -0.00432 -0.03899 0.00788
Ti1 -0.00547 0.00130 -0.01685
Ti2 0.00106 -0.00241 -0.00110
Ge1 -0.00460 0.01312 -0.01527
Ge2 -0.00083 -0.00270 -0.00014
Ge3 0.00502 -0.03494 0.00247
Zr1 -0.00812 0.00323 0.02636
Zr2 0.01194 0.00922 -0.00146
Ba1 0.00619 -0.00098 -0.00932
Ba2 -0.00175 0.00057 0.00029
Ba3 -0.01012 -0.00602 -0.00085
Ba4 0.02531 0.08670 -0.00536
Ba5 0.00528 0.00143 0.00638
Ba6 -0.00157 0.00000 -0.00062
Ba7 0.00388 -0.00158 0.00507
Ba8 -0.00262 -0.00571 -0.00214
Ba9 -0.00950 -0.00733 -0.00007
Ba10 0.00521 -0.00427 -0.00067
Ba11 0.00294 -0.00228 -0.00601
Ba12 -0.00148 -0.00455 0.00018
Pb1 -0.00632 0.00829 0.01983
Pb2 -0.00009 -0.00266 0.00190

Ba4 moved by 0.00237 0.00695 0.01308; energy -144137.154858
O1 -0.00377 -0.00404 -0.00294
O2 -0.00958 0.00842 0.00766
O3 -0.00341 -0.00210 -0.00217
O4 0.00396 0.00754 -0.00481
O5 0.00130 -0.00733 -0.00907
O6 -0.00441 0.00177 -0.00659
O7 -0.00146 0.00202 0.00017
O8 0.00095 0.00443 0.01095
O9 0.00049 0.00295 0.00704
O10 -0.00199 0.00036 0.00403
O11 0.00134 0.00074 0.00316
O12 0.00300 0.00225 0.00983
O13 -0.00030 0.00544 -0.00578
O14 0.00205 -0.00085 -0.00375
O15 -0.00041 0.00136 -0.00137
O16 0.00342 0.00411 0.01506
O17 -0.00095 0.00481 0.00891
O18 0.00588 0.00162 0.00500
O19 -0.00003 0.00043 0.00148
O20 0.00010 -0.00215 -0.00057
O21 0.00199 0.00148 -0.00052
O22 0.00097 -0.00040 -0.00094
O23 -0.00039 0.00100 -0.00121
O24 -0.00328 -0.00020 -0.00405
O25 -0.00113 -0.01200 0.00128
O26 0.00001 -0.00162 -0.00020
O27 0.00298 0.00279 0.00579
O28 -0.00141 -0.00410 0.00258
O29 0.00002 0.00338 0.00678
O30 -0.00011 -0.00192 0.00144
O31 0.00069 -0.00024 -0.00220
O32 0.00251 -0.00172 -0.00449
O33 -0.00442 -0.00424 -0.00169
O34 0.00052 0.00108 -0.00053
O35 0.00004 0.00103 0.00188
O36 0.00065 -0.00304 0.00296
Si1 0.00063 0.00215 0.00340
Si2 0.00173 -0.00386 -0.01881
Si3 0.00359 0.01336 -0.01356
Ti1 0.01705 0.01771 0.02186
Ti2 0.00172 -0.00248 0.00275
Ge1 0.02634 -0.00126 0.03447
Ge2 -0.00078 -0.00006 0.00119
Ge3 -0.00171 0.01561 -0.01248
Zr1 -0.01666 -0.01540 0.01160
Zr2 -0.00174 -0.00814 -0.01591
Ba1 -0.00898 0.01056 0.01200
Ba2 0.00190 -0.00078 0.00103
Ba3 0.00642 0.00301 -0.00402
Ba4 -0.01323 -0.03769 -0.10020
Ba5 0.00376 -0.00874 0.00426
Ba6 0.00120 -0.00070 0.00192
Ba7 0.00178 -0.00506 0.00078
Ba8 0.00099 0.00588 0.00459
Ba9 0.00356 0.00367 -0.00313
Ba10 -0.00203 0.00183 -0.00123
Ba11 -0.00500 0.00797 0.00682
Ba12 0.00096 0.00253 0.00442
Pb1 -0.01657 -0.01617 0.01301
Pb2 -0.00080 0.00302 0.00214

Ba4 moved by -0.00237 -0.00695 -0.01308; energy -144137.154855
O1 0.00442 0.00330 0.00403
O2 0.00804 -0.00686 -0.00548
O3 0.00183 0.00245 0.00169
O4 -0.00314 -0.00730 0.00535
O5 -0.00076 0.00645 0.00901
O6 0.00341 -0.00064 0.00631
O7 0.00139 -0.00166 -0.00036
O8 -0.00129 -0.00435 -0.01179
O9 -0.00015 -0.00353 -0.00730
O10 0.00124 0.00007 -0.00460
O11 -0.00092 -0.00095 -0.00295
O12 -0.00246 -0.00248 -0.00843
O13 0.00086 -0.00770 0.00686
O14 -0.00367 0.00280 0.00482
O15 -0.00092 -0.00112 0.00018
O16 -0.00264 -0.00527 -0.01603
O17 0.00302 -0.00667 -0.00937
O18 -0.00651 0.00013 -0.00581
O19 -0.00041 -0.00010 -0.00221
O20 -0.00010 0.00232 0.00061
O21 -0.00175 -0.00202 0.00126
O22 -0.00182 0.00106 0.00119
O23 0.00023 -0.00021 0.00155
O24 0.00403 -0.00159 0.00562
O25 0.00191 0.01130 -0.00175
O26 -0.00125 0.00296 0.00152
O27 -0.00392 -0.00335 -0.00580
O28 0.00249 0.00325 -0.00249
O29 0.00149 -0.00493 -0.00807
O30 -0.00023 0.00269 -0.00188
O31 -0.00061 0.00093 0.00185
O32 -0.00139 -0.00096 0.00246
O33 0.00446 0.00313 0.00074
O34 -0.00062 -0.00045 0.00147
O35 -0.00077 0.00167 -0.00007
O36 0.00027 0.00234 -0.00318
Si1 0.00264 -0.00344 -0.00323
Si2 -0.00208 0.00310 0.01859
Si3 -0.00753 -0.01143 0.01361
Ti1 -0.01949 -0.01513 -0.02461
Ti2 0.00149 0.00123 -0.00304
Ge1 -0.02604 0.00089 -0.03401
Ge2 0.00050 -0.00006 -0.00200
Ge3 0.00232 -0.01456 0.01294
Zr1 0.01252 0.02065 -0.01041
Zr2 0.00643 0.00375 0.01353
Ba1 0.00861 -0.00941 -0.01099
Ba2 -0.00097 -0.00018 -0.00163
Ba3 -0.00513 -0.00373 0.00427
Ba4 0.01231 0.03758 0.10114
Ba5 -0.00349 0.00916 -0.00396
Ba6 -0.00124 -0.00040 -0.00161
Ba7 -0.00051 0.00462 -0.00085
Ba8 -0.00204 -0.00521 -0.00520
Ba9 -0.00479 -0.00301 0.00389
Ba10 0.00273 -0.00244 0.00060
Ba11 0.00482 -0.00849 -0.00692
Ba12 -0.00049 -0.00206 -0.00435
Pb1 0.01600 0.01648 -0.01304
Pb2 -0.00036 -0.00261 -0.00168

Ba5 moved by 0.01500 0.00000 0.00000; energy -144137.154875
O1 -0.00101 0.00011 -0.00057
O2 -0.00251 0.00145 0.00085
O3 -0.00212 0.00113 0.00005
O4 -0.00253 -0.00157 0.00062
O5 0.00107 -0.00059 0.00009
O6 -0.00368 0.00266 -0.00234
O7 0.00443 0.00530 -0.00778
O8 0.00825 0.00039 -0.00136
O9 0.00548 -0.00108 -0.00668
O10 -0.00118 -0.00126 0.00088
O11 0.00110 -0.00088 0.00318
O12 0.00333 -0.00226 0.00480
O13 -0.00056 -0.00319 0.00519
O14 -0.00513 0.00380 0.00229
O15 -0.01428 -0.00412 -0.00175
O16 0.00282 0.01002 -0.00017
O17 -0.00558 -0.00077 -0.00541
O18 -0.00506 0.00321 -0.00175
O19 -0.00044 0.00151 -0.00449
O20 0.00247 -0.00105 -0.00149
O21 0.01159 0.00161 0.00175
O22 -0.00209 -0.00055 0.00027
O23 0.00048 -0.00195 -0.00801
O24 0.01013 0.00021 0.00579
O25 -0.00011 0.00053 -0.00014
O26 -0.00779 0.00819 0.00455
O27 -0.00221 0.00061 0.00007
O28 -0.00093 -0.00348 -0.00277
O29 -0.00029 0.00010 0.00214
O30 -0.00186 0.00113 0.00091
O31 -0.00027 0.00085 -0.00139
O32 0.00498 -0.00853 -0.00040
O33 0.00100 -0.00350 -0.00077
O34 0.01259 0.00725 -0.00041
O35 -0.00001 0.00250 0.00253
O36 0.00711 -0.00589 0.00124
Si1 0.00518 -0.00223 -0.00116
Si2 -0.00158 0.00458 -0.00889
Si3 0.00200 0.01526 0.02230
Ti1 -0.01536 -0.00024 -0.00387
Ti2 0.04266 -0.02721 0.00763
Ge1 0.00394 -0.00058 0.00129
Ge2 -0.00852 0.00254 0.01714
Ge3 0.00374 -0.00189 -0.00200
Zr1 -0.00503 0.01436 -0.02111
Zr2 0.00656 -0.00466 0.00063
Ba1 -0.00190 0.00216 0.00120
Ba2 -0.00037 -0.00307 0.00323
Ba3 0.00670 -0.00030 -0.00105
Ba4 -0.00060 -0.00531 0.00709
Ba5 -0.10463 -0.00740 -0.00147
Ba6 0.01523 0.01642 -0.00002
Ba7 0.00703 -0.00084 0.00041
Ba8 -0.00053 -0.00347 -0.00382
Ba9 -0.00208 0.00284 0.00056
Ba10 -0.00211 -0.00393 -0.00623
Ba11 0.00265 -0.00525 0.00025
Ba12 0.00847 0.00608 0.00022
Pb1 0.03576 -0.01281 -0.00046
Pb2 -0.01441 0.00305 -0.00142

Ba5 moved by -0.01500 0.00000 0.00000; energy -144137.154865
O1 0.00142 -0.00129 0.00112
O2 0.00089 0.00002 0.00113
O3 0.00057 -0.00078 -0.00054
O4 0.00327 0.00175 -0.00058
O5 -0.00048 -0.00038 -0.00017
O6 0.00272 -0.00161 0.00211
O7 -0.00587 -0.00479 0.00821
O8 -0.00818 -0.00044 0.00103
O9 -0.00494 0.00019 0.00643
O10 0.00041 0.00170 -0.00146
O11 -0.00070 0.00066 -0.00299
O12 -0.00263 0.00208 -0.00348
O13 0.00171 0.00096 -0.00446
O14 0.00354 -0.00183 -0.00122
O15 0.01295 0.00433 0.00059
O16 -0.00168 -0.01097 0.00106
O17 0.00794 -0.00112 0.00513
O18 0.00439 -0.00142 0.00104
O19 -0.00004 -0.00117 0.00376
O20 -0.00249 0.00125 0.00151
O21 -0.01131 -0.00211 -0.00111
O22 0.00123 0.00124 -0.00002
O23 -0.00120 0.00276 0.00813
O24 -0.00937 -0.00218 -0.00425
O25 0.00094 -0.00122 -0.00012
O26 0.00658 -0.00695 -0.00327
O27 0.00120 -0.00103 -0.00005
O28 0.00202 0.00260 0.00280
O29 0.00183 -0.00156 -0.00346
O30 0.00153 -0.00033 -0.00136
O31 0.00034 -0.00015 0.00104
O32 -0.00380 0.00583 -0.00166
O33 -0.00106 0.00234 -0.00016
O34 -0.01310 -0.00635 0.00136
O35 -0.00074 0.00023 -0.00068
O36 -0.00609 0.00520 -0.00138
Si1 -0.00191 0.00092 0.00132
Si2 0.00110 -0.00536 0.00857
Si3 -0.00605 -0.01305 -0.02187
Ti1 0.01310 0.00335 0.00141
Ti2 -0.04014 0.02660 -0.00804
Ge1 -0.00422 0.00033 -0.00148
Ge2 0.00844 -0.00271 -0.01796
Ge3 -0.00322 0.00288 0.00228
Zr1 0.00082 -0.00895 0.02233
Zr2 -0.00167 0.00021 -0.00299
Ba1 0.00171 -0.00110 -0.00025
Ba2 0.00130 0.00211 -0.00380
Ba3 -0.00543 -0.00040 0.00140
Ba4 -0.00026 0.00543 -0.00698
Ba5 0.10621 0.00734 0.00146
Ba6 -0.01535 -0.01783 0.00029
Ba7 -0.00576 0.00040 -0.00048
Ba8 -0.00059 0.00406 0.00323
Ba9 0.00085 -0.00218 0.00016
Ba10 0.00289 0.00332 0.00562
Ba11 -0.00293 0.00485 -0.00033
Ba12 -0.00795 -0.00545 -0.00019
Pb1 -0.03604 0.01255 0.00038
Pb2 0.01328 -0.00275 0.00187

Ba5 moved by 0.00477 0.01422 0.00000; energy -144137.154817
O1 0.00017 -0.00094 -0.00093
O2 -0.00038 0.00071 0.00185
O3 -0.00035 -0.00077 -0.00022
O4 -0.00193 -0.00093 0.00177
O5 0.00456 -0.00992 -0.00446
O6 0.00059 -0.00027 0.00049
O7 0.00323 0.01018 -0.00541
O8 0.00191 0.01015 0.00041
O9 0.00140 0.00580 -0.00700
O10 -0.00508 -0.00192 0.00322
O11 -0.00104 0.00227 0.00292
O12 0.00123 -0.00234 0.00924
O13 -0.00166 0.00572 0.00049
O14 -0.00039 0.00075 -0.00071
O15 -0.00278 0.00158 -0.00013
O16 0.01406 0.00193 0.00170
O17 -0.00476 0.00692 -0.00127
O18 -0.00019 0.00098 0.00166
O19 -0.00012 0.00028 -0.00180
O20 -0.00009 0.00071 -0.00365
O21 0.00427 0.00577 0.00305
O22 -0.00088 -0.00034 -0.00125
O23 -0.00065 0.00695 -0.00222
O24 0.00703 0.00643 0.00993
O25 0.00123 -0.00375 0.00218
O26 0.00012 0.00116 0.00011
O27 -0.00023 -0.00102 0.00037
O28 -0.00318 -0.00127 -0.00445
O29 -0.00039 0.00016 0.00195
O30 0.00017 0.00013 -0.00055
O31 0.00088 -0.00395 0.00090
O32 -0.00378 -0.00884 0.00751
O33 -0.00849 -0.01210 0.00092
O34 0.00805 0.00330 0.00137
O35 0.00083 -0.00393 -0.00133
O36 -0.00005 -0.00092 -0.00178
Si1 0.00086 0.00161 -0.00049
Si2 0.00778 -0.00100 -0.01761
Si3 0.01421 -0.00105 0.02421
Ti1 -0.01129 0.04835 -0.00723
Ti2 -0.00748 -0.01446 0.00284
Ge1 -0.00014 0.00226 0.00016
Ge2 -0.00044 -0.00603 0.01260
Ge3 0.00042 0.00158 -0.00158
Zr1 0.00589 0.00133 -0.02053
Zr2 0.00318 0.00163 -0.00069
Ba1 0.00151 0.00417 0.00307
Ba2 -0.00263 0.00163 -0.00684
Ba3 0.00214 -0.00146 0.00074
Ba4 -0.00614 -0.00100 -0.00674
Ba5 -0.04012 -0.10509 -0.00793
Ba6 0.02127 0.00907 -0.00037
Ba7 0.00254 -0.00085 0.00031
Ba8 -0.00373 0.00015 0.00541
Ba9 0.00059 0.00562 0.00059
Ba10 -0.00455 0.00012 0.00694
Ba11 -0.00407 0.00414 -0.00038
Ba12 0.00852 0.00617 -0.00091
Pb1 -0.00194 -0.01348 0.00057
Pb2 0.00028 0.03795 -0.00103

Ba5 moved by -0.00477 -0.01422 0.00000; energy -144137.154801
O1 0.00023 -0.00024 0.00150
O2 -0.00124 0.00076 0.00012
O3 -0.00120 0.00112 -0.00025
O4 0.00266 0.00115 -0.00173
O5 -0.00408 0.00908 0.00446
O6 -0.00157 0.00138 -0.00076
O7 -0.00345 -0.00973 0.00524
O8 -0.00203 -0.01090 -0.00024
O9 -0.00092 -0.00664 0.00677
O10 0.00438 0.00236 -0.00382
O11 0.00149 -0.00254 -0.00272
O12 -0.00054 0.00220 -0.00801
O13 0.00228 -0.00789 0.00049
O14 -0.00118 0.00118 0.00177
O15 0.00142 -0.00135 -0.00105
O16 -0.01325 -0.00311 -0.00084
O17 0.00684 -0.00875 0.00095
O18 -0.00046 0.00077 -0.00235
O19 -0.00035 0.00007 0.00099
O20 0.00010 -0.00054 0.00370
O21 -0.00398 -0.00624 -0.00250
O22 0.00003 0.00100 0.00150
O23 0.00034 -0.00625 0.00244
O24 -0.00664 -0.00976 -0.00915
O25 -0.00045 0.00311 -0.00249
O26 -0.00141 0.00023 0.00125
O27 -0.00078 0.00061 -0.00037
O28 0.00422 0.00044 0.00448
O29 0.00192 -0.00162 -0.00331
O30 -0.00051 0.00067 0.00011
O31 -0.00076 0.00461 -0.00121
O32 0.00489 0.00621 -0.00948
O33 0.00848 0.01100 -0.00187
O34 -0.00830 -0.00218 -0.00047
O35 -0.00153 0.00663 0.00314
O36 0.00127 0.00081 0.00194
Si1 0.00237 -0.00287 0.00064
Si2 -0.00846 0.00031 0.01748
Si3 -0.01799 0.00291 -0.02379
Ti1 0.00953 -0.04639 0.00488
Ti2 0.01090 0.01297 -0.00307
Ge1 -0.00011 -0.00255 -0.00036
Ge2 0.00021 0.00607 -0.01330
Ge3 0.00015 -0.00062 0.00188
Zr1 -0.00995 0.00374 0.02186
Zr2 0.00166 -0.00606 -0.00163
Ba1 -0.00172 -0.00312 -0.00218
Ba2 0.00350 -0.00261 0.00626
Ba3 -0.00085 0.00076 -0.00046
Ba4 0.00538 0.00119 0.00683
Ba5 0.04093 0.10719 0.00778
Ba6 -0.02162 -0.01017 0.00065
Ba7 -0.00125 0.00041 -0.00032
Ba8 0.00268 0.00050 -0.00603
Ba9 -0.00182 -0.00498 0.00019
Ba10 0.00522 -0.00079 -0.00757
Ba11 0.00379 -0.00456 0.00032
Ba12 -0.00791 -0.00567 0.00096
Pb1 0.00099 0.01365 -0.00068
Pb2 -0.00157 -0.03696 0.00143

Ba5 moved by 0.00237 0.00695 0.01308; energy -144137.154976
O1 -0.00067 -0.00084 -0.00267
O2 -0.00097 0.00133 0.00012
O3 -0.00051 -0.00035 -0.00129
O4 0.00248 0.00217 -0.00060
O5 0.00342 -0.00692 -0.00278
O6 -0.00002 0.00048 0.00101
O7 0.00248 0.00122 0.00780
O8 0.00013 0.00470 0.00570
O9 -0.00366 -0.00052 -0.01423
O10 0.00154 0.00179 -0.00080
O11 0.00208 0.00202 -0.00305
O12 0.00038 0.00361 -0.00325
O13 0.00321 0.00059 0.00649
O14 0.00031 -0.00027 0.00015
O15 0.00051 0.00231 0.00257
O16 0.00784 0.00193 0.00724
O17 -0.00864 0.00512 0.00421
O18 -0.00110 0.00214 0.00070
O19 -0.00318 0.00144 -0.00655
O20 -0.00118 -0.00381 -0.00617
O21 0.00364 0.00472 -0.00407
O22 -0.00092 -0.00129 -0.00242
O23 -0.00656 0.00316 0.00059
O24 0.00693 0.00240 0.01675
O25 0.00085 -0.00193 0.00143
O26 0.00076 -0.00062 0.00060
O27 -0.00031 0.00007 -0.00054
O28 -0.00430 -0.00368 -0.00470
O29 0.00212 -0.00102 -0.00339
O30 0.00089 -0.00089 -0.00172
O31 0.00026 -0.00116 0.00036
O32 -0.00026 0.00266 0.00521
O33 -0.00549 -0.00724 0.00234
O34 0.00277 -0.00010 0.00760
O35 0.00073 -0.00214 -0.00001
O36 0.00120 -0.00536 0.00521
Si1 0.00088 0.00109 0.00074
Si2 -0.00428 -0.00770 0.00695
Si3 0.02621 0.01420 0.02437
Ti1 -0.00955 0.02840 -0.01637
Ti2 -0.00411 -0.00323 -0.01153
Ge1 -0.00121 -0.00044 0.00151
Ge2 0.01412 0.00616 0.02770
Ge3 -0.00060 0.00241 0.00153
Zr1 -0.01650 -0.01283 0.00949
Zr2 0.00223 -0.00302 0.00238
Ba1 0.00084 0.00321 0.00698
Ba2 0.00183 -0.00573 0.00061
Ba3 0.00093 -0.00067 0.00208
Ba4 0.00406 -0.00872 0.00388
Ba5 -0.02123 -0.05825 -0.06998
Ba6 0.01034 0.00377 -0.00758
Ba7 0.00253 -0.00029 0.00164
Ba8 -0.00482 0.00559 0.00758
Ba9 -0.00016 0.00292 0.00479
Ba10 -0.00705 0.00785 0.01099
Ba11 -0.00232 0.00233 -0.00108
Ba12 0.00400 0.00366 -0.00364
Pb1 -0.00247 -0.00676 -0.01098
Pb2 -0.00046 0.02029 -0.00992

Ba5 moved by -0.00237 -0.00695 -0.01308; energy -144137.154966
O1 0.00106 -0.00031 0.00323
O2 -0.00066 0.00015 0.00187
O3 -0.00104 0.00071 0.00080
O4 -0.00175 -0.00197 0.00061
O5 -0.00290 0.00606 0.00273
O6 -0.00097 0.00062 -0.00129
O7 -0.00270 -0.00081 -0.00800
O8 -0.00001 -0.00468 -0.00611
O9 0.00412 -0.00029 0.01397
O10 -0.00229 -0.00137 0.00026
O11 -0.00161 -0.00222 0.00325
O12 0.00030 -0.00378 0.00455
O13 -0.00260 -0.00277 -0.00557
O14 -0.00189 0.00221 0.00088
O15 -0.00189 -0.00210 -0.00377
O16 -0.00700 -0.00290 -0.00643
O17 0.01075 -0.00692 -0.00437
O18 0.00044 -0.00038 -0.00137
O19 0.00276 -0.00113 0.00583
O20 0.00120 0.00399 0.00622
O21 -0.00344 -0.00528 0.00425
O22 0.00010 0.00197 0.00263
O23 0.00617 -0.00248 -0.00057
O24 -0.00656 -0.00540 -0.01586
O25 -0.00005 0.00127 -0.00171
O26 -0.00204 0.00200 0.00077
O27 -0.00070 -0.00050 0.00056
O28 0.00532 0.00282 0.00476
O29 -0.00059 -0.00046 0.00205
O30 -0.00122 0.00169 0.00128
O31 -0.00017 0.00186 -0.00073
O32 0.00141 -0.00531 -0.00731
O33 0.00549 0.00610 -0.00328
O34 -0.00290 0.00086 -0.00663
O35 -0.00145 0.00484 0.00187
O36 0.00003 0.00506 -0.00494
Si1 0.00236 -0.00239 -0.00053
Si2 0.00367 0.00690 -0.00733
Si3 -0.02946 -0.01189 -0.02374
Ti1 0.00761 -0.02576 0.01421
Ti2 0.00759 0.00188 0.01130
Ge1 0.00095 0.00014 -0.00168
Ge2 -0.01475 -0.00629 -0.02899
Ge3 0.00116 -0.00144 -0.00127
Zr1 0.01259 0.01824 -0.00800
Zr2 0.00263 -0.00137 -0.00478
Ba1 -0.00107 -0.00221 -0.00600
Ba2 -0.00093 0.00480 -0.00113
Ba3 0.00037 -0.00004 -0.00181
Ba4 -0.00484 0.00877 -0.00383
Ba5 0.02143 0.05906 0.07092
Ba6 -0.01036 -0.00479 0.00798
Ba7 -0.00127 -0.00014 -0.00165
Ba8 0.00384 -0.00505 -0.00823
Ba9 -0.00106 -0.00224 -0.00408
Ba10 0.00759 -0.00838 -0.01153
Ba11 0.00205 -0.00275 0.00101
Ba12 -0.00350 -0.00318 0.00365
Pb1 0.00154 0.00686 0.01087
Pb2 -0.00080 -0.01986 0.01017

Ba6 moved by 0.01500 0.00000 0.00000; energy -144137.154807
O1 -0.00150 0.00011 0.00144
O2 -0.00185 0.00157 0.00398
O3 -0.00195 -0.00268 -0.00283
O4 -0.00136 0.00085 0.00005
O5 -0.00692 0.00704 0.00423
O6 -0.00104 0.00137 -0.00016
O7 0.00934 0.00158 0.00431
O8 0.00278 -0.00131 -0.00717
O9 -0.00152 -0.00126 -0.00008
O10 0.01187 0.00237 0.00058
O11 0.00322 -0.00187 -0.00222
O12 0.00049 0.00120 -0.00409
O13 -0.00422 0.00117 -0.00093
O14 -0.00715 0.00095 -0.00533
O15 0.00107 0.01128 -0.00174
O16 -0.01362 -0.00471 -0.00074
O17 -0.00352 0.00207 0.00163
O18 0.00146 -0.00105 0.00175
O19 0.00288 -0.00214 0.00366
O20 0.00110 -0.00070 0.00269
O21 -0.00063 -0.00179 0.00155
O22 0.00485 -0.00010 -0.00568
O23 0.00796 0.00084 -0.00098
O24 0.00771 0.00333 -0.00722
O25 -0.00294 0.00191 -0.00242
O26 0.00001 0.00059 0.00086
O27 -0.00384 -0.00211 0.00077
O28 -0.00088 0.00060 0.00031
O29 -0.00098 0.00000 -0.00079
O30 -0.00132 0.00112 -0.00094
O31 0.00640 -0.00537 0.00063
O32 0.00089 -0.00015 0.00058
O33 0.01348 0.00589 -0.00138
O34 0.00104 -0.00251 0.00017
O35 0.00451 -0.00620 0.00124
O36 0.00007 0.00007 -0.00132
Si1 0.00381 0.01208 0.02068
Si2 -0.00997 0.00094 0.01930
Si3 0.00175 -0.00066 -0.00123
Ti1 0.04188 -0.02630 0.00443
Ti2 -0.01200 -0.00266 -0.00245
Ge1 0.00333 -0.00254 -0.00223
Ge2 -0.00300 0.00573 -0.01075
Ge3 0.00459 0.00007 0.00151
Zr1 0.00232 0.00030 0.00257
Zr2 0.00028 0.01098 -0.02468
Ba1 -0.00238 -0.00237 -0.00442
Ba2 -0.00109 0.00187 -0.00011
Ba3 0.00068 -0.00474 -0.00400
Ba4 0.00658 -0.00063 0.00058
Ba5 0.01547 0.01782 -0.00006
Ba6 -0.11398 -0.00692 0.00660
Ba7 0.00059 -0.00490 0.00624
Ba8 0.00531 0.00037 -0.00139
Ba9 -0.00149 -0.00264 0.00401
Ba10 -0.00146 0.00155 0.00037
Ba11 0.00811 0.00575 0.00039
Ba12 0.00317 -0.00487 0.00032
Pb1 0.03618 -0.01299 0.00099
Pb2 -0.01456 0.00274 -0.00111

Ba6 moved by -0.01500 0.00000 0.00000; energy -144137.154814
O1 0.00189 -0.00128 -0.00088
O2 0.00021 -0.00009 -0.00201
O3 0.00037 0.00305 0.00237
O4 0.00208 -0.00066 -0.00003
O5 0.00743 -0.00786 -0.00423
O6 0.00005 -0.00025 -0.00011
O7 -0.00945 -0.00101 -0.00450
O8 -0.00201 0.00142 0.00698
O9 0.00196 0.00033 -0.00022
O10 -0.01259 -0.00196 -0.00110
O11 -0.00274 0.00162 0.00242
O12 0.00022 -0.00138 0.00533
O13 0.00476 -0.00341 0.00200
O14 0.00525 0.00098 0.00631
O15 -0.00266 -0.01102 0.00055
O16 0.01448 0.00385 0.00160
O17 0.00555 -0.00402 -0.00203
O18 -0.00294 0.00284 -0.00199
O19 -0.00335 0.00249 -0.00447
O20 -0.00106 0.00088 -0.00264
O21 0.00095 0.00126 -0.00083
O22 -0.00580 0.00074 0.00586
O23 -0.00807 0.00006 0.00117
O24 -0.00558 -0.00525 0.00810
O25 0.00375 -0.00254 0.00212
O26 -0.00130 0.00081 0.00050
O27 0.00282 0.00170 -0.00077
O28 0.00194 -0.00147 -0.00026
O29 0.00251 -0.00146 -0.00054
O30 0.00097 -0.00031 0.00050
O31 -0.00639 0.00600 -0.00102
O32 0.00023 -0.00257 -0.00263
O33 -0.01305 -0.00733 0.00044
O34 -0.00109 0.00317 0.00077
O35 -0.00532 0.00891 0.00062
O36 0.00088 -0.00085 0.00113
Si1 -0.00038 -0.01350 -0.02072
Si2 0.00915 -0.00164 -0.01949
Si3 -0.00566 0.00275 0.00141
Ti1 -0.04325 0.02847 -0.00679
Ti2 0.01540 0.00112 0.00224
Ge1 -0.00358 0.00225 0.00203
Ge2 0.00255 -0.00582 0.01002
Ge3 -0.00402 0.00088 -0.00123
Zr1 -0.00637 0.00504 -0.00119
Zr2 0.00477 -0.01554 0.02251
Ba1 0.00210 0.00342 0.00536
Ba2 0.00199 -0.00283 -0.00046
Ba3 0.00067 0.00405 0.00430
Ba4 -0.00735 0.00075 -0.00044
Ba5 -0.01510 -0.01716 0.00031
Ba6 0.11269 0.00625 -0.00628
Ba7 0.00078 0.00446 -0.00628
Ba8 -0.00637 0.00022 0.00075
Ba9 0.00022 0.00329 -0.00329
Ba10 0.00213 -0.00217 -0.00099
Ba11 -0.00843 -0.00628 -0.00046
Ba12 -0.00268 0.00537 -0.00027
Pb1 -0.03750 0.01337 -0.00112
Pb2 0.01336 -0.00215 0.00152

Ba6 moved by 0.00477 0.01422 0.00000; energy -144137.154812
O1 0.00049 -0.00077 -0.00004
O2 -0.00202 0.00183 0.00378
O3 -0.00431 -0.00057 -0.00476
O4 0.00050 -0.00071 0.00037
O5 0.00104 -0.00002 -0.00068
O6 0.00028 -0.00272 0.00216
O7 0.00725 0.00786 0.01037
O8 0.00034 0.00699 -0.00205
O9 -0.00024 -0.00102 -0.00133
O10 0.00430 0.00626 0.00263
O11 0.00035 0.00057 -0.00377
O12 0.00080 0.00019 -0.00086
O13 0.00053 -0.00097 0.00239
O14 -0.00642 0.00833 -0.00105
O15 0.01299 0.00187 0.00099
O16 -0.00179 0.00110 0.00087
O17 0.00127 -0.00103 -0.00129
O18 -0.00152 0.00774 -0.00118
O19 0.00105 -0.00247 0.00846
O20 -0.00085 0.00162 0.00187
O21 -0.00470 -0.00248 0.00350
O22 0.00109 0.00625 -0.00624
O23 0.00194 0.01380 -0.00071
O24 0.00379 0.00951 -0.00519
O25 0.00154 -0.00124 0.00051
O26 0.00366 -0.00916 -0.00352
O27 -0.00317 -0.00142 0.00174
O28 0.00099 -0.00141 0.00009
O29 0.00118 -0.00073 0.00024
O30 -0.00016 -0.00007 -0.00139
O31 -0.00117 -0.00152 -0.00314
O32 0.00175 -0.00638 -0.00323
O33 0.00845 0.00263 -0.00010
O34 -0.00845 -0.01103 0.00176
O35 -0.00468 -0.00656 0.00910
O36 0.00137 -0.00474 0.00097
Si1 0.01576 -0.00317 0.02303
Si2 -0.00263 -0.00653 0.01145
Si3 -0.00264 0.00324 -0.00067
Ti1 -0.01048 -0.01281 0.00232
Ti2 -0.00871 0.04600 -0.00847
Ge1 0.00010 0.00067 -0.00179
Ge2 0.00731 -0.00178 -0.01728
Ge3 0.00037 0.00319 0.00043
Zr1 -0.00100 0.00643 0.00110
Zr2 0.01177 -0.00254 -0.02458
Ba1 -0.00431 0.00083 0.00685
Ba2 0.00160 0.00449 -0.00028
Ba3 -0.00310 -0.00033 0.00647
Ba4 0.00175 -0.00069 0.00033
Ba5 0.02140 0.00992 -0.00045
Ba6 -0.04260 -0.10481 -0.00040
Ba7 -0.00431 -0.00139 -0.00606
Ba8 0.00098 -0.00069 0.00041
Ba9 -0.00391 0.00274 -0.00623
Ba10 0.00210 0.00367 0.00255
Ba11 0.00819 0.00595 -0.00077
Ba12 -0.00370 0.00452 -0.00032
Pb1 -0.00135 -0.01361 0.00091
Pb2 -0.00007 0.03717 0.00016

Ba6 moved by -0.00477 -0.01422 0.00000; energy -144137.154838
O1 -0.00008 -0.00041 0.00060
O2 0.00040 -0.00036 -0.00177
O3 0.00278 0.00090 0.00429
O4 0.00022 0.00089 -0.00034
O5 -0.00046 -0.00094 0.00060
O6 -0.00122 0.00379 -0.00238
O7 -0.00700 -0.00594 -0.00984
O8 -0.00001 -0.00682 0.00168
O9 0.00067 0.00013 0.00102
O10 -0.00505 -0.00589 -0.00304
O11 0.00008 -0.00077 0.00395
O12 -0.00009 -0.00038 0.00218
O13 0.00000 -0.00122 -0.00135
O14 0.00477 -0.00647 0.00205
O15 -0.01424 -0.00137 -0.00215
O16 0.00268 -0.00197 0.00002
O17 0.00072 -0.00086 0.00093
O18 0.00076 -0.00602 0.00055
O19 -0.00151 0.00277 -0.00919
O20 0.00085 -0.00141 -0.00185
O21 0.00494 0.00194 -0.00276
O22 -0.00198 -0.00565 0.00642
O23 -0.00188 -0.01208 0.00036
O24 -0.00293 -0.01136 0.00670
O25 -0.00071 0.00056 -0.00078
O26 -0.00485 0.01043 0.00480
O27 0.00215 0.00097 -0.00173
O28 0.00006 0.00055 -0.00004
O29 0.00035 -0.00073 -0.00157
O30 -0.00017 0.00087 0.00093
O31 0.00103 0.00164 0.00248
O32 -0.00067 0.00369 0.00121
O33 -0.00829 -0.00427 -0.00079
O34 0.00835 0.01163 -0.00078
O35 0.00393 0.00916 -0.00731
O36 -0.00046 0.00399 -0.00119
Si1 -0.01260 0.00208 -0.02307
Si2 0.00194 0.00565 -0.01183
Si3 -0.00123 -0.00120 0.00086
Ti1 0.00819 0.01586 -0.00475
Ti2 0.01162 -0.04639 0.00806
Ge1 -0.00038 -0.00093 0.00159
Ge2 -0.00754 0.00157 0.01640
Ge3 0.00017 -0.00220 -0.00015
Zr1 -0.00300 -0.00111 0.00024
Zr2 -0.00688 -0.00164 0.02229
Ba1 0.00412 0.00027 -0.00589
Ba2 -0.00071 -0.00545 -0.00035
Ba3 0.00435 -0.00042 -0.00614
Ba4 -0.00254 0.00081 -0.00026
Ba5 -0.02080 -0.00956 0.00068
Ba6 0.04199 0.10189 0.00108
Ba7 0.00558 0.00090 0.00604
Ba8 -0.00206 0.00128 -0.00098
Ba9 0.00270 -0.00207 0.00697
Ba10 -0.00141 -0.00426 -0.00311
Ba11 -0.00859 -0.00634 0.00069
Ba12 0.00417 -0.00400 0.00036
Pb1 0.00073 0.01353 -0.00097
Pb2 -0.00096 -0.03726 0.00027

Ba6 moved by 0.00237 0.00695 0.01308; energy -144137.154987
O1 0.00114 -0.00183 -0.00126
O2 0.00059 0.00060 -0.00160
O3 -0.00543 -0.00300 -0.00525
O4 0.00066 0.00035 -0.00065
O5 0.00184 -0.00194 -0.00043
O6 -0.00005 -0.00098 0.00123
O7 0.00685 0.00438 0.01658
O8 -0.00632 0.00325 0.00189
O9 -0.00030 -0.00211 -0.00241
O10 0.00389 0.00629 -0.00415
O11 -0.00107 -0.00497 -0.00696
O12 -0.00304 0.00134 -0.00630
O13 -0.00043 0.00022 0.00138
O14 -0.01072 0.00657 0.00387
O15 0.00619 0.00243 0.00601
O16 0.00196 0.00190 0.00367
O17 0.00204 -0.00216 -0.00038
O18 0.00081 0.00250 0.00701
O19 -0.00001 0.00392 -0.00396
O20 0.00129 0.00199 -0.00247
O21 0.00182 0.00134 -0.00015
O22 -0.00374 0.00024 -0.01398
O23 -0.00035 0.00504 0.00617
O24 0.00300 0.00024 0.00861
O25 0.00095 -0.00043 0.00123
O26 0.00240 -0.00575 -0.00164
O27 0.00156 0.00180 -0.00039
O28 0.00085 -0.00096 -0.00094
O29 0.00056 -0.00011 -0.00159
O30 -0.00094 0.00004 -0.00304
O31 -0.00007 -0.00567 0.00362
O32 0.00167 -0.00484 -0.00217
O33 0.00279 -0.00130 0.00656
O34 -0.00517 -0.00589 0.00301
O35 -0.00140 0.00501 0.00779
O36 0.00077 -0.00201 0.00061
Si1 0.02700 0.01126 0.02402
Si2 0.01357 0.00420 0.02925
Si3 -0.00271 0.00282 0.00057
Ti1 -0.00860 -0.00029 -0.01242
Ti2 -0.00645 0.02399 -0.01676
Ge1 -0.00105 0.00164 0.00147
Ge2 -0.00514 -0.00848 0.00787
Ge3 -0.00080 0.00032 0.00161
Zr1 -0.00201 0.00173 0.00470
Zr2 -0.01243 -0.01854 0.00685
Ba1 -0.00603 0.00733 0.01029
Ba2 0.00077 0.00209 0.00442
Ba3 -0.00441 0.00586 0.00879
Ba4 0.00210 -0.00008 0.00157
Ba5 0.01035 0.00452 -0.00775
Ba6 -0.01536 -0.05383 -0.07156
Ba7 0.00458 -0.00800 0.00386
Ba8 -0.00016 0.00005 0.00185
Ba9 0.00077 -0.00527 0.00091
Ba10 0.00143 0.00288 0.00584
Ba11 0.00380 0.00342 -0.00363
Ba12 -0.00196 0.00278 -0.00102
Pb1 -0.00147 -0.00686 -0.01110
Pb2 -0.00035 0.02097 -0.00918

Ba6 moved by -0.00237 -0.00695 -0.01308; energy -144137.154996
O1 -0.00074 0.00066 0.00181
O2 -0.00220 0.00089 0.00359
O3 0.00393 0.00336 0.00476
O4 0.00007 -0.00016 0.00067
O5 -0.00127 0.00100 0.00034
O6 -0.00090 0.00207 -0.00149
O7 -0.00659 -0.00281 -0.01620
O8 0.00672 -0.00305 -0.00199
O9 0.00070 0.00119 0.00214
O10 -0.00451 -0.00580 0.00413
O11 0.00149 0.00472 0.00711
O12 0.00369 -0.00148 0.00753
O13 0.00097 -0.00242 -0.00036
O14 0.00907 -0.00475 -0.00303
O15 -0.00752 -0.00211 -0.00713
O16 -0.00106 -0.00276 -0.00277
O17 -0.00004 0.00026 0.00004
O18 -0.00155 -0.00078 -0.00759
O19 -0.00045 -0.00358 0.00318
O20 -0.00131 -0.00183 0.00249
O21 -0.00152 -0.00185 0.00084
O22 0.00288 0.00035 0.01425
O23 0.00021 -0.00419 -0.00590
O24 -0.00216 -0.00203 -0.00707
O25 -0.00012 -0.00024 -0.00148
O26 -0.00362 0.00705 0.00297
O27 -0.00258 -0.00224 0.00043
O28 0.00022 0.00009 0.00101
O29 0.00097 -0.00135 0.00025
O30 0.00062 0.00074 0.00260
O31 -0.00010 0.00594 -0.00442
O32 -0.00057 0.00214 0.00011
O33 -0.00275 0.00003 -0.00752
O34 0.00507 0.00652 -0.00206
O35 0.00063 -0.00237 -0.00590
O36 0.00017 0.00124 -0.00078
Si1 -0.02433 -0.01277 -0.02431
Si2 -0.01385 -0.00498 -0.02897
Si3 -0.00117 -0.00075 -0.00044
Ti1 0.00628 0.00319 0.01000
Ti2 0.00955 -0.02511 0.01624
Ge1 0.00077 -0.00192 -0.00164
Ge2 0.00486 0.00842 -0.00854
Ge3 0.00134 0.00068 -0.00134
Zr1 -0.00202 0.00354 -0.00327
Zr2 0.01719 0.01401 -0.00935
Ba1 0.00595 -0.00634 -0.00942
Ba2 0.00011 -0.00308 -0.00498
Ba3 0.00558 -0.00649 -0.00842
Ba4 -0.00285 0.00019 -0.00148
Ba5 -0.01008 -0.00423 0.00787
Ba6 0.01529 0.05229 0.07102
Ba7 -0.00329 0.00762 -0.00385
Ba8 -0.00092 0.00056 -0.00242
Ba9 -0.00201 0.00588 -0.00023
Ba10 -0.00071 -0.00343 -0.00649
Ba11 -0.00409 -0.00380 0.00359
Ba12 0.00244 -0.00226 0.00106
Pb1 0.00085 0.00687 0.01104
Pb2 -0.00071 -0.02055 0.00979

Ba7 moved by 0.01500 0.00000 0.00000; energy -144137.154791
O1 0.00208 -0.00063 -0.00069
O2 0.00550 -0.00435 0.00091
O3 0.00260 -0.00160 -0.00086
O4 0.00659 0.00445 0.00020
O5 -0.00026 0.00039 0.00068
O6 0.00540 -0.00307 -0.00019
O7 0.00111 -0.00114 -0.00147
O8 -0.00185 0.00063 -0.00082
O9 -0.00145 0.00053 0.00053
O10 -0.00281 -0.00176 0.00070
O11 -0.00069 0.00137 0.00040
O12 -0.00441 0.00303 -0.00205
O13 -0.00667 -0.00114 0.00905
O14 0.00761 -0.00116 -0.00055
O15 0.01078 0.00213 -0.00059
O16 -0.00189 -0.00269 0.00108
O17 0.00055 -0.00042 0.00127
O18 0.00250 -0.00170 0.00274
O19 0.01045 -0.00339 0.00289
O20 -0.00625 0.00407 0.00092
O21 -0.01599 -0.00466 0.00061
O22 0.01009 -0.00002 -0.00099
O23 0.00869 0.00014 0.00131
O24 -0.00400 0.00254 -0.00164
O25 -0.00012 0.00044 -0.00396
O26 0.00232 -0.00193 -0.00211
O27 0.01149 0.00274 -0.00096
O28 -0.00186 -0.00091 -0.00076
O29 -0.00419 0.00027 -0.00621
O30 0.00581 -0.00344 -0.00397
O31 0.00131 0.00122 -0.00207
O32 -0.00370 0.00293 0.00200
O33 -0.00150 0.00033 -0.00033
O34 -0.00121 -0.00114 -0.00084
O35 -0.00070 0.00203 0.00379
O36 -0.00123 0.00026 0.00001
Si1 -0.01351 0.00039 0.00686
Si2 0.00416 -0.00147 0.00162
Si3 0.00122 0.00029 -0.00051
Ti1 0.00390 -0.00097 0.00080
Ti2 -0.00538 0.00824 0.01301
Ge1 -0.01583 -0.00325 0.00072
Ge2 0.04855 -0.00912 -0.00359
Ge3 -0.00061 0.00389 0.02787
Zr1 0.03792 -0.01595 -0.00164
Zr2 -0.00553 0.01085 -0.02461
Ba1 0.00285 -0.00392 0.00091
Ba2 0.00572 0.00703 0.00011
Ba3 -0.00077 0.00257 0.00070
Ba4 -0.00052 -0.00329 0.00317
Ba5 0.00654 0.00003 0.00125
Ba6 -0.00015 -0.00575 0.00744
Ba7 -0.11692 0.00838 0.00049
Ba8 0.00973 0.00930 0.00039
Ba9 0.00667 0.00011 -0.00009
Ba10 -0.00077 -0.00536 -0.00667
Ba11 -0.00157 0.00155 0.00010
Ba12 -0.00053 -0.00296 -0.00353
Pb1 -0.00260 0.00674 -0.02123
Pb2 0.00333 -0.00167 -0.00163

Ba7 moved by -0.01500 0.00000 0.00000; energy -144137.154782
O1 -0.00170 -0.00052 0.00125
O2 -0.00704 0.00587 0.00102
O3 -0.00416 0.00192 0.00036
O4 -0.00617 -0.00406 -0.00018
O5 0.00077 -0.00126 -0.00072
O6 -0.00632 0.00424 -0.00004
O7 -0.00112 0.00147 0.00128
O8 0.00201 -0.00055 0.00030
O9 0.00188 -0.00143 -0.00082
O10 0.00213 0.00219 -0.00126
O11 0.00114 -0.00164 -0.00021
O12 0.00510 -0.00323 0.00334
O13 0.00688 -0.00099 -0.00801
O14 -0.00930 0.00295 0.00173
O15 -0.01208 -0.00187 -0.00054
O16 0.00274 0.00183 -0.00022
O17 0.00145 -0.00149 -0.00164
O18 -0.00315 0.00342 -0.00338
O19 -0.00971 0.00380 -0.00417
O20 0.00624 -0.00382 -0.00088
O21 0.01618 0.00410 0.00009
O22 -0.01074 0.00034 0.00120
O23 -0.00756 0.00061 -0.00037
O24 0.00469 -0.00426 0.00315
O25 0.00090 -0.00108 0.00371
O26 -0.00354 0.00325 0.00343
O27 -0.01248 -0.00314 0.00092
O28 0.00290 0.00007 0.00084
O29 0.00520 -0.00166 0.00475
O30 -0.00629 0.00418 0.00338
O31 -0.00119 -0.00059 0.00175
O32 0.00482 -0.00568 -0.00408
O33 0.00149 -0.00147 -0.00060
O34 0.00114 0.00176 0.00177
O35 -0.00002 0.00067 -0.00193
O36 0.00217 -0.00100 -0.00020
Si1 0.01675 -0.00141 -0.00670
Si2 -0.00482 0.00079 -0.00188
Si3 -0.00511 0.00175 0.00066
Ti1 -0.00594 0.00372 -0.00317
Ti2 0.00835 -0.00940 -0.01324
Ge1 0.01566 0.00277 -0.00088
Ge2 -0.04783 0.00875 0.00275
Ge3 0.00139 -0.00304 -0.02780
Zr1 -0.04241 0.02168 0.00307
Zr2 0.01019 -0.01514 0.02208
Ba1 -0.00308 0.00495 0.00004
Ba2 -0.00481 -0.00784 -0.00068
Ba3 0.00206 -0.00326 -0.00040
Ba4 -0.00021 0.00341 -0.00308
Ba5 -0.00625 0.00033 -0.00096
Ba6 0.00004 0.00462 -0.00713
Ba7 0.11621 -0.00887 -0.00022
Ba8 -0.01084 -0.00886 -0.00100
Ba9 -0.00790 0.00053 0.00077
Ba10 0.00138 0.00474 0.00606
Ba11 0.00131 -0.00195 -0.00018
Ba12 0.00108 0.00345 0.00357
Pb1 0.00205 -0.00676 0.02121
Pb2 -0.00452 0.00214 0.00206

Ba7 moved by 0.00477 0.01422 0.00000; energy -144137.154973
O1 0.00141 -0.00756 0.00103
O2 -0.00461 -0.00555 0.00993
O3 -0.00459 -0.00899 -0.00171
O4 0.00771 0.00474 0.00033
O5 0.00117 -0.00369 -0.00141
O6 -0.00310 -0.01010 -0.00605
O7 -0.00096 0.00123 -0.00193
O8 0.00028 -0.00013 0.00050
O9 0.00114 -0.00148 -0.00032
O10 -0.00278 -0.00109 0.00133
O11 0.00024 -0.00326 -0.00093
O12 0.00068 -0.00015 0.00150
O13 -0.00165 0.00652 0.00036
O14 -0.00414 0.00858 0.00709
O15 0.00405 0.00828 -0.00018
O16 -0.00212 -0.00141 0.00248
O17 0.00140 -0.00138 -0.00039
O18 0.00080 -0.00071 0.00543
O19 0.00221 0.00674 -0.00048
O20 -0.00015 0.00370 0.00001
O21 -0.00227 0.00082 0.00034
O22 0.00459 0.00421 -0.00100
O23 0.00226 0.00779 0.00093
O24 0.00019 -0.00021 0.00116
O25 -0.00024 0.00114 -0.00203
O26 -0.00016 -0.00097 -0.00402
O27 0.00540 0.00801 0.00061
O28 -0.00155 -0.00142 -0.00148
O29 -0.00085 0.00754 0.00119
O30 -0.00088 0.00556 -0.00487
O31 0.00272 -0.00807 0.00455
O32 0.00180 -0.00210 -0.00242
O33 0.00015 -0.00125 -0.00012
O34 -0.00153 -0.00045 -0.00125
O35 -0.00151 0.00361 0.00437
O36 0.00048 0.00007 -0.00122
Si1 0.00231 0.03910 -0.00737
Si2 0.00051 0.00223 -0.00026
Si3 -0.00145 0.00199 0.00088
Ti1 -0.00036 0.00301 -0.00022
Ti2 0.00612 -0.00034 0.01522
Ge1 -0.00461 0.03531 -0.00257
Ge2 0.00620 -0.01276 -0.00075
Ge3 0.00468 -0.01259 0.01571
Zr1 -0.01101 -0.00941 0.00134
Zr2 0.00903 -0.00308 -0.02675
Ba1 -0.00470 0.00446 0.00085
Ba2 0.00924 0.00670 0.00020
Ba3 0.00262 0.00552 0.00204
Ba4 -0.00357 0.00140 -0.00495
Ba5 0.00159 -0.00030 0.00072
Ba6 -0.00447 -0.00182 -0.00542
Ba7 -0.02824 -0.08705 0.00666
Ba8 0.01108 0.00676 0.00092
Ba9 0.00159 -0.00069 -0.00005
Ba10 -0.00537 0.00143 0.00842
Ba11 0.00156 0.00453 -0.00025
Ba12 -0.00279 0.00233 0.00599
Pb1 0.00548 -0.00821 -0.02016
Pb2 -0.00101 0.00293 -0.00150

Ba7 moved by -0.00477 -0.01422 0.00000; energy -144137.154966
O1 -0.00098 0.00637 -0.00046
O2 0.00303 0.00724 -0.00793
O3 0.00305 0.00940 0.00123
O4 -0.00712 -0.00410 -0.00031
O5 -0.00061 0.00279 0.00134
O6 0.00216 0.01126 0.00576
O7 0.00092 -0.00087 0.00177
O8 -0.00012 0.00021 -0.00101
O9 -0.00071 0.00057 0.00004
O10 0.00207 0.00155 -0.00189
O11 0.00019 0.00303 0.00115
O12 -0.00001 0.00001 -0.00025
O13 0.00210 -0.00878 0.00071
O14 0.00240 -0.00756 -0.00567
O15 -0.00538 -0.00804 -0.00089
O16 0.00300 0.00053 -0.00161
O17 0.00060 -0.00053 0.00006
O18 -0.00148 0.00247 -0.00612
O19 -0.00247 -0.00634 -0.00042
O20 0.00015 -0.00355 0.00002
O21 0.00256 -0.00132 0.00036
O22 -0.00527 -0.00430 0.00124
O23 -0.00227 -0.00702 -0.00052
O24 0.00053 -0.00157 0.00039
O25 0.00104 -0.00180 0.00173
O26 -0.00108 0.00233 0.00536
O27 -0.00641 -0.00842 -0.00069
O28 0.00262 0.00056 0.00156
O29 0.00233 -0.00903 -0.00256
O30 0.00036 -0.00520 0.00403
O31 -0.00266 0.00880 -0.00494
O32 -0.00071 -0.00057 0.00039
O33 -0.00017 0.00012 -0.00082
O34 0.00145 0.00112 0.00218
O35 0.00078 -0.00090 -0.00255
O36 0.00046 -0.00082 0.00104
Si1 0.00106 -0.04121 0.00780
Si2 -0.00114 -0.00296 0.00000
Si3 -0.00244 0.00006 -0.00074
Ti1 -0.00172 -0.00022 -0.00215
Ti2 -0.00296 -0.00106 -0.01545
Ge1 0.00415 -0.03493 0.00235
Ge2 -0.00669 0.01266 0.00001
Ge3 -0.00405 0.01375 -0.01536
Zr1 0.00712 0.01455 0.00005
Zr2 -0.00415 -0.00155 0.02425
Ba1 0.00451 -0.00343 0.00010
Ba2 -0.00821 -0.00763 -0.00077
Ba3 -0.00134 -0.00622 -0.00180
Ba4 0.00278 -0.00130 0.00503
Ba5 -0.00131 0.00067 -0.00050
Ba6 0.00445 0.00080 0.00569
Ba7 0.02956 0.08802 -0.00681
Ba8 -0.01231 -0.00617 -0.00153
Ba9 -0.00282 0.00133 0.00079
Ba10 0.00610 -0.00199 -0.00910
Ba11 -0.00184 -0.00493 0.00024
Ba12 0.00326 -0.00186 -0.00592
Pb1 -0.00624 0.00851 0.02013
Pb2 -0.00014 -0.00251 0.00196

Ba7 moved by 0.00237 0.00695 0.01308; energy -144137.154879
O1 0.00018 -0.00295 0.00192
O2 -0.00157 0.00503 0.00835
O3 -0.00253 -0.00341 0.00230
O4 0.00354 0.00298 0.00592
O5 0.00077 -0.00252 -0.00067
O6 -0.00224 -0.01099 0.00120
O7 -0.00353 0.00060 -0.00486
O8 -0.00019 0.00065 -0.00167
O9 0.00157 -0.00105 -0.00117
O10 0.00148 0.00197 -0.00106
O11 0.00033 -0.00204 -0.00048
O12 0.00036 0.00038 0.00226
O13 0.00643 -0.00044 0.00625
O14 -0.00275 0.00669 0.00948
O15 0.00211 0.00461 0.01318
O16 0.00073 0.00091 -0.00038
O17 0.00389 -0.00288 -0.00456
O18 -0.00090 0.00737 -0.00660
O19 0.00235 0.00254 0.00882
O20 0.00102 0.00039 0.00243
O21 -0.00170 -0.00021 0.00450
O22 0.00062 0.00245 0.00740
O23 0.00189 0.00559 0.01187
O24 -0.00122 0.00129 0.00079
O25 -0.00343 0.00091 -0.00660
O26 0.00033 -0.00630 -0.00837
O27 0.00322 0.00736 -0.00654
O28 -0.00235 -0.00284 -0.00203
O29 -0.00764 0.00691 0.00644
O30 -0.00381 -0.00279 -0.00332
O31 0.00014 -0.00219 0.00272
O32 0.00098 -0.00166 -0.00003
O33 0.00056 0.00019 -0.00148
O34 -0.00420 -0.00316 -0.00077
O35 0.00157 0.00083 -0.00258
O36 0.00105 -0.00097 -0.00210
Si1 0.00659 0.01135 -0.01339
Si2 -0.00119 -0.00023 0.00119
Si3 -0.00274 0.00394 0.00343
Ti1 -0.00076 -0.00079 0.00170
Ti2 0.01997 0.01529 0.02269
Ge1 -0.00187 0.01465 -0.01296
Ge2 0.00125 -0.00437 -0.01868
Ge3 0.02607 -0.00036 0.03531
Zr1 -0.00582 -0.00342 -0.01467
Zr2 -0.01233 -0.02015 0.01013
Ba1 -0.00233 0.00262 -0.00036
Ba2 0.00454 0.00273 -0.00378
Ba3 0.00206 0.00514 0.00520
Ba4 0.00081 -0.00488 0.00092
Ba5 0.00125 0.00010 0.00190
Ba6 0.00327 -0.00863 0.00422
Ba7 -0.01337 -0.03673 -0.09771
Ba8 0.00576 0.00415 -0.00452
Ba9 0.00086 0.00011 0.00169
Ba10 -0.00763 0.00910 0.01000
Ba11 0.00056 0.00203 0.00438
Ba12 -0.00465 0.00867 0.00703
Pb1 -0.01652 -0.01651 0.01364
Pb2 -0.00087 0.00296 0.00206

Ba7 moved by -0.00237 -0.00695 -0.01308; energy -144137.154881
O1 0.00022 0.00181 -0.00137
O2 -0.00003 -0.00347 -0.00641
O3 0.00095 0.00375 -0.00282
O4 -0.00290 -0.00265 -0.00586
O5 -0.00023 0.00160 0.00063
O6 0.00130 0.01210 -0.00128
O7 0.00343 -0.00022 0.00466
O8 0.00034 -0.00056 0.00115
O9 -0.00114 0.00015 0.00086
O10 -0.00218 -0.00152 0.00047
O11 0.00011 0.00181 0.00066
O12 0.00031 -0.00054 -0.00102
O13 -0.00593 -0.00175 -0.00508
O14 0.00111 -0.00479 -0.00833
O15 -0.00335 -0.00409 -0.01263
O16 0.00012 -0.00180 0.00127
O17 -0.00184 0.00096 0.00417
O18 0.00021 -0.00555 0.00587
O19 -0.00266 -0.00214 -0.00971
O20 -0.00100 -0.00022 -0.00241
O21 0.00197 -0.00031 -0.00378
O22 -0.00139 -0.00207 -0.00721
O23 -0.00153 -0.00477 -0.01114
O24 0.00193 -0.00306 0.00077
O25 0.00428 -0.00161 0.00635
O26 -0.00157 0.00762 0.00972
O27 -0.00431 -0.00785 0.00611
O28 0.00344 0.00199 0.00208
O29 0.00904 -0.00846 -0.00800
O30 0.00321 0.00310 0.00227
O31 -0.00004 0.00283 -0.00304
O32 0.00012 -0.00104 -0.00198
O33 -0.00056 -0.00133 0.00055
O34 0.00406 0.00376 0.00174
O35 -0.00231 0.00186 0.00439
O36 -0.00011 0.00022 0.00191
Si1 -0.00329 -0.01248 0.01368
Si2 0.00055 -0.00050 -0.00142
Si3 -0.00118 -0.00187 -0.00325
Ti1 -0.00131 0.00360 -0.00410
Ti2 -0.01640 -0.01632 -0.02263
Ge1 0.00153 -0.01500 0.01259
Ge2 -0.00181 0.00428 0.01784
Ge3 -0.02610 0.00142 -0.03570
Zr1 0.00200 0.00868 0.01607
Zr2 0.01731 0.01578 -0.01230
Ba1 0.00212 -0.00157 0.00131
Ba2 -0.00365 -0.00370 0.00317
Ba3 -0.00080 -0.00590 -0.00488
Ba4 -0.00158 0.00500 -0.00078
Ba5 -0.00096 0.00025 -0.00168
Ba6 -0.00328 0.00747 -0.00398
Ba7 0.01479 0.03655 0.09696
Ba8 -0.00684 -0.00354 0.00398
Ba9 -0.00213 0.00054 -0.00094
Ba10 0.00847 -0.00980 -0.01067
Ba11 -0.00082 -0.00239 -0.00447
Ba12 0.00504 -0.00805 -0.00694
Pb1 0.01552 0.01629 -0.01377
Pb2 -0.00029 -0.00249 -0.00166

Ba8 moved by 0.01500 0.00000 0.00000; energy -144137.155132
O1 0.00703 0.00489 0.00290
O2 0.00058 0.00011 0.00021
O3 -0.00396 0.00795 0.00040
O4 0.00114 -0.00269 -0.00002
O5 0.00515 -0.00457 0.00242
O6 0.00131 0.00044 0.00018
O7 -0.00192 0.00105 -0.00003
O8 -0.00069 0.00043 0.00118
O9 -0.00057 -0.00252 -0.00383
O10 -0.00196 0.00097 -0.00028
O11 -0.00297 0.00062 0.00060
O12 0.00081 -0.00038 0.00058
O13 0.00547 -0.00505 -0.00016
O14 0.00061 -0.00262 -0.00633
O15 -0.00245 -0.00236 -0.00164
O16 0.00844 0.00191 0.00042
O17 0.00342 -0.00330 -0.00243
O18 -0.00094 0.00206 -0.00262
O19 -0.00626 0.00543 -0.00360
O20 -0.00055 0.00218 0.00099
O21 0.00278 0.00950 0.00143
O22 -0.01059 -0.00085 0.00185
O23 -0.00474 0.00337 0.00244
O24 -0.00071 -0.00423 0.01207
O25 0.00376 -0.00225 0.00318
O26 -0.00136 0.00207 0.00349
O27 -0.00323 -0.00425 0.00127
O28 0.00835 -0.00001 0.00039
O29 0.00673 -0.00578 -0.00090
O30 -0.00016 -0.00284 0.00662
O31 -0.00706 0.00454 -0.00418
O32 0.00048 -0.00246 -0.00081
O33 -0.00339 -0.00289 0.00019
O34 -0.00149 0.00097 0.00041
O35 -0.00199 0.00201 0.00048
O36 -0.00017 0.00009 -0.00169
Si1 0.03224 -0.00717 0.00621
Si2 0.00180 -0.00139 -0.00086
Si3 -0.00232 0.00443 0.01004
Ti1 -0.00537 0.01015 -0.01862
Ti2 0.00560 -0.00222 -0.00182
Ge1 -0.00679 0.00224 -0.00055
Ge2 0.01756 -0.01657 -0.00370
Ge3 -0.00326 0.01139 -0.01130
Zr1 -0.01373 0.00582 0.00108
Zr2 0.00748 -0.00445 0.00174
Ba1 0.01795 0.01471 -0.00003
Ba2 0.00335 -0.00632 -0.00025
Ba3 0.00046 -0.00807 -0.01129
Ba4 -0.00172 0.00272 0.00063
Ba5 0.00020 -0.00321 -0.00305
Ba6 0.00583 -0.00091 -0.00028
Ba7 0.01096 0.00874 0.00064
Ba8 -0.07007 -0.01090 -0.01292
Ba9 -0.00167 -0.00567 0.00661
Ba10 0.00714 -0.00048 0.00021
Ba11 -0.00232 -0.00409 0.00454
Ba12 -0.00144 0.00269 -0.00009
Pb1 -0.00465 0.00827 0.01536
Pb2 0.00386 -0.00124 0.00253

Ba8 moved by -0.01500 0.00000 0.00000; energy -144137.155149
O1 -0.00652 -0.00613 -0.00231
O2 -0.00214 0.00131 0.00174
O3 0.00287 -0.00774 -0.00086
O4 -0.00043 0.00284 0.00006
O5 -0.00473 0.00369 -0.00234
O6 -0.00224 0.00062 -0.00042
O7 0.00186 -0.00070 -0.00015
O8 0.00083 -0.00034 -0.00170
O9 0.00095 0.00162 0.00359
O10 0.00125 -0.00053 -0.00029
O11 0.00341 -0.00084 -0.00038
O12 -0.00015 0.00024 0.00067
O13 -0.00489 0.00285 0.00121
O14 -0.00158 0.00447 0.00757
O15 0.00112 0.00257 0.00044
O16 -0.00757 -0.00278 0.00050
O17 -0.00141 0.00133 0.00203
O18 0.00028 -0.00030 0.00193
O19 0.00583 -0.00513 0.00289
O20 -0.00035 -0.00179 -0.00122
O21 -0.00268 -0.01005 -0.00074
O22 0.00972 0.00152 -0.00162
O23 0.00458 -0.00261 -0.00213
O24 0.00112 0.00252 -0.01047
O25 -0.00294 0.00159 -0.00346
O26 0.00013 -0.00076 -0.00215
O27 0.00224 0.00381 -0.00124
O28 -0.00734 -0.00085 -0.00046
O29 -0.00512 0.00436 -0.00046
O30 0.00020 0.00368 -0.00727
O31 0.00711 -0.00383 0.00379
O32 0.00061 -0.00021 -0.00123
O33 0.00334 0.00176 -0.00112
O34 0.00139 -0.00034 0.00054
O35 0.00125 0.00070 0.00136
O36 0.00105 -0.00082 0.00146
Si1 -0.02850 0.00566 -0.00585
Si2 -0.00242 0.00066 0.00060
Si3 -0.00137 -0.00229 -0.00985
Ti1 0.00346 -0.00750 0.01628
Ti2 -0.00241 0.00104 0.00152
Ge1 0.00644 -0.00234 0.00032
Ge2 -0.01804 0.01669 0.00293
Ge3 0.00368 -0.01036 0.01157
Zr1 0.00979 -0.00067 0.00029
Zr2 -0.00264 0.00005 -0.00412
Ba1 -0.01832 -0.01394 0.00098
Ba2 -0.00245 0.00535 -0.00032
Ba3 0.00069 0.00734 0.01155
Ba4 0.00097 -0.00259 -0.00051
Ba5 0.00013 0.00357 0.00330
Ba6 -0.00585 -0.00020 0.00059
Ba7 -0.00961 -0.00903 -0.00066
Ba8 0.06867 0.01170 0.01226
Ba9 0.00053 0.00627 -0.00590
Ba10 -0.00645 -0.00013 -0.00088
Ba11 0.00197 0.00368 -0.00461
Ba12 0.00191 -0.00218 0.00014
Pb1 0.00372 -0.00814 -0.01535
Pb2 -0.00499 0.00165 -0.00207

Ba8 moved by 0.00477 0.01422 0.00000; energy -144137.154931
O1 0.00528 0.02211 0.00986
O2 0.00358 -0.00759 -0.00321
O3 0.00451 0.00719 0.00123
O4 -0.00863 -0.01301 0.00145
O5 -0.00376 0.00349 0.01235
O6 0.00164 -0.00501 0.00300
O7 0.00046 0.00030 -0.00116
O8 -0.00035 0.00007 0.00065
O9 -0.00163 0.00022 -0.00461
O10 0.00004 -0.00087 -0.00023
O11 0.00045 -0.00136 -0.00085
O12 0.00179 -0.00502 0.00302
O13 -0.00137 -0.00478 -0.00685
O14 -0.00242 0.00768 0.00046
O15 -0.00420 -0.00240 -0.00237
O16 0.00577 0.00578 -0.00055
O17 0.00183 -0.00201 -0.00446
O18 -0.00046 0.00073 -0.00153
O19 0.00012 -0.00007 0.00079
O20 0.00371 0.00609 0.00089
O21 0.00883 -0.00460 0.00024
O22 -0.00225 0.00380 0.00063
O23 0.00019 0.00131 -0.00092
O24 -0.00164 0.00612 0.00082
O25 0.00134 -0.00136 0.00610
O26 -0.00075 0.00067 0.00234
O27 -0.00478 -0.00344 0.00239
O28 0.00374 0.00712 0.00064
O29 -0.00125 -0.00669 0.00492
O30 -0.00373 0.00572 0.00480
O31 0.00004 0.00123 0.00163
O32 0.00177 -0.00731 -0.00364
O33 -0.00306 -0.00225 0.00184
O34 0.00046 -0.00044 0.00068
O35 -0.00021 0.00113 0.00178
O36 0.00005 0.00047 -0.00109
Si1 0.00233 -0.01197 -0.00495
Si2 -0.00122 0.00235 -0.00142
Si3 -0.00129 -0.00089 0.00965
Ti1 0.00581 -0.00677 -0.01791
Ti2 0.00257 0.00233 -0.00112
Ge1 -0.00317 0.03139 -0.00509
Ge2 -0.00804 -0.00636 -0.00112
Ge3 0.00838 0.00332 -0.01892
Zr1 -0.00219 0.04110 0.00337
Zr2 0.00292 0.00229 0.00095
Ba1 0.01916 0.00578 0.00029
Ba2 -0.00290 0.00316 -0.00053
Ba3 -0.00676 -0.00242 0.00869
Ba4 0.00199 0.00596 0.00302
Ba5 -0.00342 0.00011 0.00500
Ba6 0.00192 -0.00168 0.00024
Ba7 0.01261 0.00618 0.00092
Ba8 -0.03321 -0.09131 -0.01609
Ba9 -0.00612 0.00174 -0.00739
Ba10 0.00244 -0.00217 -0.00030
Ba11 -0.00373 -0.00002 -0.00582
Ba12 0.00143 0.00444 -0.00103
Pb1 0.00561 -0.00179 0.01773
Pb2 -0.00023 0.00222 0.00077

Ba8 moved by -0.00477 -0.01422 0.00000; energy -144137.154919
O1 -0.00527 -0.02562 -0.01019
O2 -0.00526 0.00914 0.00525
O3 -0.00591 -0.00705 -0.00175
O4 0.00938 0.01326 -0.00143
O5 0.00417 -0.00480 -0.01225
O6 -0.00265 0.00615 -0.00332
O7 -0.00052 0.00006 0.00098
O8 0.00051 0.00001 -0.00115
O9 0.00207 -0.00119 0.00437
O10 -0.00076 0.00131 -0.00034
O11 0.00001 0.00111 0.00106
O12 -0.00108 0.00483 -0.00173
O13 0.00200 0.00303 0.00796
O14 0.00092 -0.00569 0.00069
O15 0.00284 0.00263 0.00117
O16 -0.00489 -0.00664 0.00149
O17 0.00019 0.00003 0.00406
O18 -0.00020 0.00103 0.00088
O19 -0.00062 0.00047 -0.00155
O20 -0.00384 -0.00582 -0.00087
O21 -0.00845 0.00418 0.00048
O22 0.00141 -0.00313 -0.00040
O23 -0.00037 -0.00048 0.00127
O24 0.00231 -0.00798 0.00087
O25 -0.00052 0.00072 -0.00634
O26 -0.00048 0.00065 -0.00104
O27 0.00375 0.00304 -0.00235
O28 -0.00273 -0.00802 -0.00070
O29 0.00289 0.00567 -0.00634
O30 0.00348 -0.00481 -0.00533
O31 0.00008 -0.00059 -0.00196
O32 -0.00064 0.00457 0.00154
O33 0.00303 0.00109 -0.00277
O34 -0.00056 0.00107 0.00026
O35 -0.00054 0.00160 0.00007
O36 0.00083 -0.00121 0.00084
Si1 0.00074 0.01070 0.00509
Si2 0.00056 -0.00304 0.00115
Si3 -0.00247 0.00317 -0.00944
Ti1 -0.00793 0.00975 0.01553
Ti2 0.00066 -0.00356 0.00085
Ge1 0.00303 -0.03219 0.00495
Ge2 0.00783 0.00599 0.00028
Ge3 -0.00775 -0.00247 0.01902
Zr1 -0.00200 -0.03528 -0.00190
Zr2 0.00199 -0.00677 -0.00337
Ba1 -0.01962 -0.00466 0.00067
Ba2 0.00380 -0.00409 -0.00004
Ba3 0.00805 0.00186 -0.00836
Ba4 -0.00278 -0.00587 -0.00300
Ba5 0.00369 0.00022 -0.00476
Ba6 -0.00194 0.00057 0.00002
Ba7 -0.01116 -0.00663 -0.00094
Ba8 0.03236 0.09363 0.01620
Ba9 0.00486 -0.00121 0.00811
Ba10 -0.00174 0.00159 -0.00030
Ba11 0.00347 -0.00032 0.00574
Ba12 -0.00096 -0.00394 0.00114
Pb1 -0.00637 0.00171 -0.01774
Pb2 -0.00093 -0.00177 -0.00031

Ba8 moved by 0.00237 0.00695 0.01308; energy -144137.154875
O1 0.00458 0.01830 0.01463
O2 0.00237 -0.00546 -0.00159
O3 0.00130 0.00594 0.00759
O4 -0.00573 -0.00851 0.00277
O5 0.00140 0.00781 0.00431
O6 0.00074 -0.00172 0.00317
O7 0.00113 -0.00056 -0.00192
O8 0.00086 -0.00058 -0.00302
O9 -0.00486 -0.00402 -0.00413
O10 -0.00012 0.00033 -0.00104
O11 0.00082 -0.00150 0.00001
O12 0.00106 -0.00225 0.00252
O13 -0.00068 -0.00969 0.00033
O14 -0.00580 0.00487 0.00318
O15 -0.00443 -0.00324 -0.00244
O16 0.00173 0.00091 -0.01198
O17 0.00244 -0.00901 -0.01067
O18 -0.00203 0.00109 -0.00510
O19 -0.00086 0.00131 0.00025
O20 0.00198 0.00356 0.00770
O21 0.00580 -0.00276 0.00411
O22 -0.00322 0.00161 0.00391
O23 0.00043 0.00051 0.00115
O24 0.00643 0.00281 -0.00155
O25 0.00123 0.00364 -0.00294
O26 0.00068 0.00090 -0.00180
O27 -0.00012 0.00123 -0.00084
O28 0.00222 0.00333 0.01473
O29 -0.00087 0.00128 0.00829
O30 0.00349 0.00532 0.00279
O31 -0.00110 0.00252 0.00145
O32 0.00127 -0.00426 -0.00173
O33 0.00373 0.00298 -0.00272
O34 -0.00014 -0.00018 0.00008
O35 -0.00065 0.00159 -0.00063
O36 -0.00474 0.00171 -0.00741
Si1 0.00860 -0.01140 -0.01039
Si2 -0.00157 0.00170 0.00112
Si3 0.01184 0.01185 0.02344
Ti1 -0.01197 -0.01349 0.01303
Ti2 0.00252 0.00252 0.00075
Ge1 -0.00234 0.01741 -0.00892
Ge2 -0.00544 -0.00494 -0.00684
Ge3 -0.00354 -0.01174 0.00259
Zr1 -0.00125 0.02456 -0.01088
Zr2 0.00208 -0.00129 0.00344
Ba1 0.01005 0.00336 -0.00660
Ba2 -0.00151 0.00104 -0.00145
Ba3 -0.01275 0.00956 0.01263
Ba4 0.00128 0.00448 0.00551
Ba5 -0.00472 0.00646 0.00764
Ba6 0.00001 -0.00016 0.00198
Ba7 0.00708 0.00383 -0.00444
Ba8 -0.02758 -0.05547 -0.08506
Ba9 0.00265 -0.00952 0.00304
Ba10 0.00105 -0.00093 0.00017
Ba11 0.00238 -0.00750 0.00374
Ba12 0.00030 0.00037 0.00429
Pb1 0.01310 0.01174 0.02641
Pb2 -0.00061 -0.00225 0.00335

Ba8 moved by -0.00237 -0.00695 -0.01308; energy -144137.154869
O1 -0.00449 -0.02111 -0.01451
O2 -0.00399 0.00696 0.00357
O3 -0.00270 -0.00572 -0.00807
O4 0.00646 0.00871 -0.00273
O5 -0.00094 -0.00874 -0.00423
O6 -0.00172 0.00281 -0.00344
O7 -0.00119 0.00091 0.00175
O8 -0.00069 0.00068 0.00250
O9 0.00540 0.00315 0.00386
O10 -0.00058 0.00011 0.00047
O11 -0.00037 0.00125 0.00016
O12 -0.00038 0.00210 -0.00126
O13 0.00132 0.00778 0.00099
O14 0.00446 -0.00284 -0.00188
O15 0.00304 0.00345 0.00127
O16 -0.00081 -0.00170 0.01281
O17 -0.00041 0.00711 0.01035
O18 0.00133 0.00071 0.00440
O19 0.00037 -0.00093 -0.00102
O20 -0.00222 -0.00328 -0.00775
O21 -0.00551 0.00231 -0.00334
O22 0.00237 -0.00093 -0.00365
O23 -0.00060 0.00030 -0.00078
O24 -0.00578 -0.00453 0.00324
O25 -0.00043 -0.00431 0.00265
O26 -0.00193 0.00040 0.00311
O27 -0.00086 -0.00162 0.00084
O28 -0.00153 -0.00427 -0.01662
O29 0.00242 -0.00258 -0.00963
O30 -0.00372 -0.00450 -0.00342
O31 0.00121 -0.00185 -0.00176
O32 -0.00016 0.00155 -0.00029
O33 -0.00376 -0.00412 0.00181
O34 0.00005 0.00080 0.00088
O35 -0.00008 0.00112 0.00246
O36 0.00571 -0.00249 0.00727
Si1 -0.00550 0.01005 0.01042
Si2 0.00092 -0.00241 -0.00134
Si3 -0.01597 -0.00983 -0.02366
Ti1 0.00977 0.01607 -0.01545
Ti2 0.00071 -0.00372 -0.00107
Ge1 0.00210 -0.01775 0.00878
Ge2 0.00526 0.00465 0.00599
Ge3 0.00412 0.01273 -0.00215
Zr1 -0.00283 -0.01919 0.01205
Zr2 0.00278 -0.00320 -0.00578
Ba1 -0.01023 -0.00222 0.00764
Ba2 0.00240 -0.00196 0.00088
Ba3 0.01426 -0.01033 -0.01236
Ba4 -0.00206 -0.00442 -0.00539
Ba5 0.00490 -0.00605 -0.00736
Ba6 -0.00003 -0.00096 -0.00172
Ba7 -0.00579 -0.00431 0.00435
Ba8 0.02673 0.05722 0.08641
Ba9 -0.00389 0.01021 -0.00224
Ba10 -0.00038 0.00036 -0.00075
Ba11 -0.00266 0.00707 -0.00385
Ba12 0.00020 0.00019 -0.00428
Pb1 -0.01357 -0.01161 -0.02618
Pb2 -0.00057 0.00274 -0.00295

Ba9 moved by 0.01500 0.00000 0.00000; energy -144137.154770
O1 -0.00059 0.00088 -0.00004
O2 -0.00553 0.00436 0.00391
O3 -0.00243 0.00120 -0.00087
O4 -0.00203 -0.00202 -0.00103
O5 0.00111 -0.00161 0.00135
O6 -0.00231 0.00118 0.00043
O7 -0.00081 0.00101 -0.00077
O8 0.00646 -0.00296 -0.00039
O9 0.00376 -0.00206 0.00033
O10 0.00652 0.00319 -0.00013
O11 0.00277 0.00002 0.00114
O12 0.00833 -0.00362 0.00196
O13 0.00020 -0.00051 -0.00225
O14 -0.00254 0.00169 0.00037
O15 -0.00217 0.00103 -0.00067
O16 -0.00078 -0.00189 0.00185
O17 0.00189 0.00044 0.00197
O18 -0.00465 0.00515 -0.00367
O19 -0.00604 0.00121 0.00596
O20 0.00570 -0.00388 0.00376
O21 0.01187 0.00264 0.00146
O22 -0.00272 -0.00002 0.00077
O23 -0.00066 0.00107 0.00393
O24 0.00332 -0.00341 0.00329
O25 0.01014 -0.00058 -0.00173
O26 -0.00516 0.00422 0.00340
O27 -0.01653 -0.00462 -0.00027
O28 0.01232 -0.00338 0.00145
O29 0.00951 -0.00428 -0.00500
O30 -0.00635 0.00425 -0.00097
O31 -0.00071 0.00111 -0.00187
O32 0.00329 -0.00398 -0.00374
O33 0.01192 0.00155 -0.00082
O34 -0.00260 -0.00218 -0.00032
O35 -0.00567 0.00103 -0.00697
O36 0.00904 -0.00310 0.00117
Si1 0.00477 -0.00169 0.00074
Si2 -0.01812 -0.00443 -0.00164
Si3 -0.01722 0.00042 -0.00695
Ti1 -0.00806 0.00983 -0.01432
Ti2 0.00678 -0.00307 -0.00216
Ge1 0.00428 -0.00128 -0.00191
Ge2 -0.00099 0.00351 -0.02742
Ge3 0.04832 -0.00846 0.00313
Zr1 -0.01016 0.01576 0.02366
Zr2 0.04282 -0.02152 0.00064
Ba1 -0.00149 0.00341 -0.00016
Ba2 0.00017 -0.00381 -0.00354
Ba3 0.00363 -0.00482 -0.00020
Ba4 0.00468 0.00772 -0.00011
Ba5 -0.00132 0.00195 -0.00003
Ba6 -0.00084 -0.00375 0.00359
Ba7 0.00792 -0.00034 0.00047
Ba8 -0.00167 -0.00513 0.00653
Ba9 -0.11849 0.01430 -0.00184
Ba10 0.00981 0.00843 -0.00077
Ba11 0.00653 -0.00034 -0.00105
Ba12 0.00015 -0.00506 -0.00752
Pb1 0.00362 -0.00198 0.00166
Pb2 -0.00299 0.00718 0.02219

Ba9 moved by -0.01500 0.00000 0.00000; energy -144137.154798
O1 0.00100 -0.00208 0.00060
O2 0.00392 -0.00293 -0.00195
O3 0.00088 -0.00085 0.00037
O4 0.00278 0.00219 0.00104
O5 -0.00053 0.00069 -0.00140
O6 0.00135 -0.00010 -0.00069
O7 0.00074 -0.00064 0.00059
O8 -0.00627 0.00313 -0.00016
O9 -0.00334 0.00112 -0.00061
O10 -0.00753 -0.00253 -0.00044
O11 -0.00235 -0.00024 -0.00095
O12 -0.00756 0.00352 -0.00062
O13 0.00037 -0.00171 0.00326
O14 0.00095 0.00026 0.00068
O15 0.00083 -0.00080 -0.00051
O16 0.00167 0.00100 -0.00095
O17 0.00016 -0.00241 -0.00236
O18 0.00400 -0.00343 0.00303
O19 0.00514 -0.00080 -0.00663
O20 -0.00585 0.00401 -0.00358
O21 -0.01161 -0.00315 -0.00070
O22 0.00185 0.00070 -0.00055
O23 0.00046 -0.00025 -0.00361
O24 -0.00259 0.00166 -0.00173
O25 -0.00798 -0.00009 0.00083
O26 0.00391 -0.00287 -0.00203
O27 0.01546 0.00416 0.00029
O28 -0.01103 0.00210 -0.00136
O29 -0.00687 0.00288 0.00415
O30 0.00600 -0.00340 0.00051
O31 0.00078 -0.00043 0.00153
O32 -0.00216 0.00124 0.00166
O33 -0.01190 -0.00267 -0.00016
O34 0.00250 0.00283 0.00128
O35 0.00447 0.00177 0.00873
O36 -0.00818 0.00223 -0.00148
Si1 -0.00151 0.00039 -0.00055
Si2 0.01760 0.00349 0.00136
Si3 0.01329 0.00192 0.00713
Ti1 0.00577 -0.00701 0.01186
Ti2 -0.00356 0.00183 0.00184
Ge1 -0.00457 0.00103 0.00174
Ge2 0.00093 -0.00379 0.02684
Ge3 -0.04680 0.00921 -0.00280
Zr1 0.00592 -0.01032 -0.02214
Zr2 -0.03845 0.01752 -0.00304
Ba1 0.00129 -0.00235 0.00111
Ba2 0.00077 0.00286 0.00298
Ba3 -0.00238 0.00410 0.00050
Ba4 -0.00545 -0.00747 0.00021
Ba5 0.00161 -0.00158 0.00028
Ba6 0.00087 0.00263 -0.00331
Ba7 -0.00664 -0.00010 -0.00045
Ba8 0.00052 0.00572 -0.00713
Ba9 0.11537 -0.01373 0.00241
Ba10 -0.00915 -0.00919 0.00016
Ba11 -0.00680 -0.00006 0.00094
Ba12 0.00025 0.00554 0.00753
Pb1 -0.00443 0.00206 -0.00175
Pb2 0.00207 -0.00681 -0.02185

Ba9 moved by 0.00477 0.01422 0.00000; energy -144137.154903
O1 0.00027 -0.00380 0.00128
O2 -0.00008 0.00054 -0.00013
O3 0.00002 -0.00089 -0.00004
O4 -0.00226 -0.00134 -0.00177
O5 -0.00072 0.00068 0.00178
O6 -0.00017 0.00051 -0.00094
O7 0.00067 -0.00273 0.00088
O8 -0.00296 -0.01199 0.00668
O9 -0.00332 -0.00972 0.00117
O10 0.00798 0.00645 -0.00031
O11 0.00173 -0.00863 -0.00111
O12 -0.00319 -0.00340 -0.00825
O13 -0.00089 0.00124 -0.00313
O14 -0.00071 0.00139 0.00167
O15 -0.00041 -0.00057 -0.00098
O16 -0.00115 -0.00140 0.00220
O17 0.00390 -0.00960 -0.00449
O18 0.00105 0.00020 0.00107
O19 -0.00203 0.00846 -0.00196
O20 -0.00114 0.00466 0.00487
O21 0.00595 0.00806 -0.00038
O22 -0.00239 -0.00063 0.00159
O23 -0.00084 0.00185 0.00219
O24 0.00069 -0.00246 0.00504
O25 0.00340 0.00730 -0.00152
O26 -0.00070 0.00155 0.00042
O27 -0.00279 0.00093 -0.00007
O28 0.00374 0.00729 0.00088
O29 0.00234 0.00638 -0.00092
O30 -0.00010 0.00397 -0.00011
O31 0.00037 0.00004 -0.00002
O32 0.00152 -0.00283 -0.00655
O33 0.00455 0.00754 -0.00107
O34 -0.00243 -0.00052 -0.00157
O35 -0.00173 0.00939 0.00131
O36 -0.00323 0.00475 -0.00826
Si1 0.00216 0.00030 -0.00075
Si2 -0.00658 0.04049 0.00377
Si3 -0.00226 0.04276 0.00826
Ti1 0.00364 0.00201 -0.01584
Ti2 0.00228 0.00066 -0.00097
Ge1 0.00054 0.00235 0.00020
Ge2 0.00435 -0.01296 -0.01580
Ge3 0.00600 -0.01250 0.00071
Zr1 0.00508 0.00111 0.02670
Zr2 -0.00736 -0.01440 -0.00179
Ba1 0.00199 0.00664 -0.00136
Ba2 -0.00303 0.00088 0.00511
Ba3 -0.00387 0.00382 -0.00021
Ba4 0.00881 0.00761 -0.00045
Ba5 0.00205 0.00524 0.00003
Ba6 -0.00311 0.00176 -0.00611
Ba7 0.00276 -0.00120 0.00043
Ba8 -0.00652 0.00197 -0.00959
Ba9 -0.02460 -0.09819 -0.00787
Ba10 0.01136 0.00629 -0.00110
Ba11 0.00137 -0.00074 -0.00063
Ba12 -0.00467 -0.00108 0.00615
Pb1 -0.00076 0.00279 0.00169
Pb2 0.00538 -0.00829 0.01997

Ba9 moved by -0.00477 -0.01422 0.00000; energy -144137.154896
O1 0.00011 0.00263 -0.00075
O2 -0.00156 0.00096 0.00212
O3 -0.00157 0.00124 -0.00046
O4 0.00299 0.00155 0.00178
O5 0.00127 -0.00157 -0.00186
O6 -0.00080 0.00057 0.00068
O7 -0.00070 0.00307 -0.00103
O8 0.00311 0.01210 -0.00711
O9 0.00376 0.00888 -0.00147
O10 -0.00881 -0.00550 -0.00025
O11 -0.00125 0.00837 0.00130
O12 0.00396 0.00366 0.00960
O13 0.00144 -0.00344 0.00418
O14 -0.00087 0.00056 -0.00063
O15 -0.00093 0.00080 -0.00019
O16 0.00203 0.00056 -0.00130
O17 -0.00191 0.00774 0.00417
O18 -0.00174 0.00160 -0.00176
O19 0.00152 -0.00816 0.00125
O20 0.00096 -0.00488 -0.00446
O21 -0.00569 -0.00857 0.00118
O22 0.00155 0.00130 -0.00138
O23 0.00066 -0.00107 -0.00183
O24 0.00001 0.00075 -0.00350
O25 -0.00241 -0.00797 0.00117
O26 -0.00052 -0.00026 0.00090
O27 0.00181 -0.00133 0.00010
O28 -0.00241 -0.00903 -0.00081
O29 -0.00065 -0.00777 -0.00028
O30 -0.00023 -0.00320 -0.00033
O31 -0.00030 0.00065 -0.00036
O32 -0.00042 0.00011 0.00450
O33 -0.00454 -0.00866 0.00002
O34 0.00234 0.00114 0.00253
O35 0.00089 -0.00671 0.00048
O36 0.00408 -0.00630 0.00777
Si1 0.00110 -0.00160 0.00095
Si2 0.00571 -0.04035 -0.00395
Si3 -0.00149 -0.04156 -0.00837
Ti1 -0.00576 0.00059 0.01340
Ti2 0.00091 -0.00186 0.00065
Ge1 -0.00080 -0.00264 -0.00038
Ge2 -0.00456 0.01298 0.01495
Ge3 -0.00566 0.01354 -0.00049
Zr1 -0.00908 0.00401 -0.02517
Zr2 0.01234 0.00978 -0.00059
Ba1 -0.00221 -0.00559 0.00238
Ba2 0.00390 -0.00185 -0.00566
Ba3 0.00517 -0.00454 0.00052
Ba4 -0.00943 -0.00747 0.00055
Ba5 -0.00177 -0.00488 0.00015
Ba6 0.00306 -0.00290 0.00635
Ba7 -0.00148 0.00076 -0.00048
Ba8 0.00549 -0.00133 0.00905
Ba9 0.02321 0.09977 0.00854
Ba10 -0.01082 -0.00691 0.00049
Ba11 -0.00166 0.00033 0.00059
Ba12 0.00517 0.00167 -0.00610
Pb1 -0.00001 -0.00276 -0.00180
Pb2 -0.00651 0.00898 -0.01957

Ba9 moved by 0.00237 0.00695 0.01308; energy -144137.154788
O1 0.00017 -0.00161 0.00074
O2 -0.00033 0.00028 0.00186
O3 -0.00106 -0.00033 -0.00105
O4 -0.00420 -0.00332 -0.00257
O5 0.00285 -0.00024 -0.00306
O6 0.00014 -0.00013 -0.00224
O7 0.00033 -0.00089 0.00048
O8 -0.00110 -0.00027 0.00781
O9 -0.00178 -0.00578 0.00382
O10 0.00492 0.00267 0.00552
O11 0.00177 -0.00566 0.00122
O12 -0.00205 -0.00801 0.00026
O13 -0.00286 0.00168 -0.00666
O14 -0.00133 0.00199 -0.00036
O15 -0.00096 -0.00143 -0.00199
O16 0.00315 0.00229 0.00099
O17 0.00364 -0.00671 -0.00157
O18 0.00045 0.00058 0.00192
O19 0.00639 0.00065 0.00474
O20 0.00282 0.00797 0.00178
O21 0.00230 0.00046 -0.00701
O22 0.00033 0.00163 -0.00038
O23 0.00302 0.00072 -0.00429
O24 -0.00010 0.00430 -0.00350
O25 0.00104 0.00153 0.01055
O26 0.00091 -0.00081 0.00027
O27 -0.00098 0.00080 0.00409
O28 0.00375 0.00293 0.00816
O29 -0.00029 0.00358 0.00793
O30 -0.00127 0.00365 0.00219
O31 -0.00234 0.00186 -0.00419
O32 0.00210 -0.00925 -0.01275
O33 0.00217 0.00289 0.01051
O34 -0.00282 -0.00189 -0.00242
O35 -0.00737 0.00820 0.00729
O36 -0.00123 -0.00072 0.00072
Si1 0.00280 -0.00243 0.00264
Si2 -0.00464 0.02324 -0.01146
Si3 -0.00653 0.02934 -0.00612
Ti1 -0.01480 -0.01296 0.00620
Ti2 0.00200 0.00301 0.00184
Ge1 0.00121 0.00245 0.00174
Ge2 -0.02135 -0.01196 0.01857
Ge3 0.00481 -0.00726 -0.01743
Zr1 0.01984 0.01972 0.03795
Zr2 -0.00264 -0.00872 -0.01704
Ba1 0.00058 0.00096 0.00346
Ba2 -0.00414 0.00582 0.00587
Ba3 -0.00169 0.00156 -0.00107
Ba4 0.00439 0.00405 -0.00394
Ba5 0.00124 0.00276 0.00444
Ba6 0.00166 -0.00656 0.00090
Ba7 0.00132 -0.00097 0.00172
Ba8 0.00197 -0.00788 0.00153
Ba9 -0.01447 -0.05481 -0.10199
Ba10 0.00522 0.00250 -0.00537
Ba11 0.00025 -0.00063 0.00105
Ba12 -0.00800 0.00730 0.01014
Pb1 -0.00054 -0.00004 0.00362
Pb2 0.02132 0.00787 0.03392

Ba9 moved by -0.00237 -0.00695 -0.01308; energy -144137.154773
O1 0.00023 0.00041 -0.00017
O2 -0.00130 0.00121 0.00014
O3 -0.00048 0.00067 0.00058
O4 0.00488 0.00349 0.00260
O5 -0.00233 -0.00067 0.00302
O6 -0.00111 0.00121 0.00199
O7 -0.00038 0.00125 -0.00068
O8 0.00127 0.00043 -0.00830
O9 0.00219 0.00488 -0.00415
O10 -0.00563 -0.00215 -0.00605
O11 -0.00130 0.00539 -0.00100
O12 0.00284 0.00810 0.00130
O13 0.00337 -0.00385 0.00765
O14 -0.00025 -0.00005 0.00141
O15 -0.00040 0.00168 0.00081
O16 -0.00228 -0.00315 -0.00014
O17 -0.00163 0.00479 0.00117
O18 -0.00113 0.00121 -0.00261
O19 -0.00691 -0.00026 -0.00539
O20 -0.00286 -0.00778 -0.00157
O21 -0.00196 -0.00082 0.00821
O22 -0.00120 -0.00098 0.00063
O23 -0.00315 0.00010 0.00464
O24 0.00080 -0.00604 0.00506
O25 -0.00008 -0.00216 -0.01090
O26 -0.00214 0.00211 0.00103
O27 -0.00003 -0.00122 -0.00405
O28 -0.00270 -0.00396 -0.00817
O29 0.00228 -0.00489 -0.00881
O30 0.00094 -0.00284 -0.00262
O31 0.00245 -0.00122 0.00386
O32 -0.00099 0.00653 0.01072
O33 -0.00215 -0.00381 -0.01272
O34 0.00276 0.00253 0.00336
O35 0.00643 -0.00554 -0.00567
O36 0.00195 -0.00083 -0.00146
Si1 0.00044 0.00117 -0.00248
Si2 0.00391 -0.02384 0.01095
Si3 0.00278 -0.02749 0.00650
Ti1 0.01283 0.01580 -0.00853
Ti2 0.00118 -0.00423 -0.00212
Ge1 -0.00146 -0.00271 -0.00195
Ge2 0.02078 0.01150 -0.01935
Ge3 -0.00449 0.00821 0.01757
Zr1 -0.02340 -0.01420 -0.03604
Zr2 0.00768 0.00420 0.01468
Ba1 -0.00077 0.00015 -0.00253
Ba2 0.00495 -0.00670 -0.00642
Ba3 0.00296 -0.00225 0.00137
Ba4 -0.00516 -0.00394 0.00399
Ba5 -0.00097 -0.00244 -0.00417
Ba6 -0.00169 0.00547 -0.00060
Ba7 -0.00003 0.00052 -0.00177
Ba8 -0.00307 0.00845 -0.00221
Ba9 0.01314 0.05566 0.10353
Ba10 -0.00451 -0.00306 0.00480
Ba11 -0.00055 0.00024 -0.00110
Ba12 0.00863 -0.00686 -0.01016
Pb1 -0.00024 0.00006 -0.00368
Pb2 -0.02297 -0.00751 -0.03403

Ba10 moved by 0.01500 0.00000 0.00000; energy -144137.155142
O1 -0.00326 0.00027 -0.00043
O2 -0.00057 0.00009 0.00117
O3 -0.00188 -0.00198 0.00346
O4 -0.00123 0.00095 -0.00005
O5 -0.00158 0.00048 -0.00005
O6 -0.00136 0.00126 -0.00191
O7 0.00475 -0.00289 -0.00288
O8 0.00209 0.00037 -0.00051
O9 -0.00084 0.00447 -0.00041
O10 0.00080 -0.00214 -0.00023
O11 0.00729 0.00286 -0.00161
O12 0.00142 -0.00093 0.00101
O13 -0.00138 -0.00046 0.00097
O14 -0.00175 0.00151 0.00219
O15 -0.00432 -0.00219 -0.00128
O16 -0.00102 0.00029 0.00060
O17 -0.00682 0.00322 0.00367
O18 -0.00038 -0.00018 -0.00043
O19 0.00547 -0.00525 -0.00037
O20 0.00117 -0.00323 -0.00598
O21 -0.00264 -0.00438 -0.00088
O22 0.00734 0.00071 -0.00057
O23 0.00337 -0.00160 -0.00317
O24 -0.00044 0.00059 -0.00182
O25 -0.00413 0.00270 -0.00226
O26 -0.00321 -0.00172 -0.01093
O27 0.00176 0.00927 -0.00095
O28 -0.00976 -0.00206 -0.00147
O29 -0.00514 0.00434 0.00264
O30 -0.00026 0.00236 -0.00146
O31 0.00233 -0.00200 0.00212
O32 0.00031 -0.00024 0.00074
O33 -0.00159 -0.00271 0.00042
O34 0.00806 0.00252 0.00039
O35 0.00476 -0.00200 0.00140
O36 -0.00236 -0.00406 0.00903
Si1 0.00182 0.00253 -0.00971
Si2 -0.00560 0.00247 0.00100
Si3 0.02970 -0.00384 -0.00679
Ti1 0.00281 -0.00048 0.00042
Ti2 -0.00146 0.00680 0.01845
Ge1 0.00249 -0.00130 0.00051
Ge2 -0.00392 0.01090 0.01034
Ge3 0.01730 -0.01555 0.00312
Zr1 0.00291 0.00051 -0.00200
Zr2 -0.00842 0.00072 -0.00155
Ba1 -0.00058 -0.00800 0.01338
Ba2 -0.00101 0.00213 -0.00077
Ba3 0.02011 0.01457 0.00078
Ba4 0.00261 -0.00611 0.00004
Ba5 -0.00240 -0.00413 -0.00552
Ba6 -0.00182 0.00191 0.00038
Ba7 -0.00039 -0.00592 -0.00602
Ba8 0.00626 0.00023 -0.00064
Ba9 0.00889 0.00891 -0.00030
Ba10 -0.06949 -0.00750 0.00743
Ba11 -0.00018 -0.00375 0.00303
Ba12 0.00628 -0.00008 0.00031
Pb1 0.00416 -0.00145 -0.00249
Pb2 -0.00510 0.00822 -0.01355

Ba10 moved by -0.01500 0.00000 0.00000; energy -144137.155133
O1 0.00365 -0.00142 0.00096
O2 -0.00107 0.00141 0.00082
O3 0.00028 0.00234 -0.00400
O4 0.00195 -0.00075 0.00007
O5 0.00212 -0.00138 0.00000
O6 0.00038 -0.00017 0.00165
O7 -0.00492 0.00323 0.00254
O8 -0.00190 -0.00031 -0.00003
O9 0.00190 -0.00565 0.00010
O10 -0.00153 0.00253 -0.00036
O11 -0.00676 -0.00317 0.00178
O12 -0.00069 0.00069 0.00027
O13 0.00192 -0.00175 0.00007
O14 0.00011 0.00045 -0.00111
O15 0.00294 0.00243 0.00011
O16 0.00188 -0.00116 0.00028
O17 0.00880 -0.00510 -0.00399
O18 -0.00031 0.00197 -0.00024
O19 -0.00585 0.00562 -0.00035
O20 -0.00077 0.00346 0.00625
O21 0.00290 0.00383 0.00158
O22 -0.00825 -0.00004 0.00094
O23 -0.00352 0.00239 0.00351
O24 0.00116 -0.00235 0.00336
O25 0.00494 -0.00339 0.00201
O26 0.00172 0.00308 0.01225
O27 -0.00290 -0.00973 0.00098
O28 0.01080 0.00120 0.00154
O29 0.00669 -0.00584 -0.00401
O30 -0.00098 -0.00133 0.00129
O31 -0.00225 0.00263 -0.00244
O32 0.00081 -0.00247 -0.00277
O33 0.00159 0.00156 -0.00134
O34 -0.00815 -0.00189 0.00051
O35 -0.00546 0.00474 0.00042
O36 0.00369 0.00322 -0.00926
Si1 0.00163 -0.00374 0.00987
Si2 0.00489 -0.00299 -0.00119
Si3 -0.03308 0.00570 0.00676
Ti1 -0.00489 0.00328 -0.00281
Ti2 0.00483 -0.00815 -0.01881
Ge1 -0.00274 0.00100 -0.00068
Ge2 0.00353 -0.01101 -0.01111
Ge3 -0.01693 0.01677 -0.00285
Zr1 -0.00695 0.00484 0.00340
Zr2 0.01336 -0.00531 -0.00081
Ba1 0.00022 0.00902 -0.01237
Ba2 0.00192 -0.00306 0.00018
Ba3 -0.01901 -0.01557 -0.00049
Ba4 -0.00338 0.00620 0.00005
Ba5 0.00260 0.00449 0.00577
Ba6 0.00178 -0.00300 -0.00012
Ba7 0.00176 0.00545 0.00600
Ba8 -0.00733 0.00037 0.00010
Ba9 -0.01007 -0.00813 0.00102
Ba10 0.06989 0.00724 -0.00818
Ba11 -0.00005 0.00335 -0.00310
Ba12 -0.00579 0.00059 -0.00030
Pb1 -0.00491 0.00147 0.00237
Pb2 0.00380 -0.00770 0.01391

Ba10 moved by 0.00477 0.01422 0.00000; energy -144137.155000
O1 0.00039 -0.00147 0.00116
O2 0.00036 -0.00450 -0.00138
O3 -0.00271 0.00072 0.00423
O4 0.00058 -0.00099 0.00002
O5 0.00062 -0.00021 0.00112
O6 -0.00108 0.00078 -0.00105
O7 -0.00317 0.00683 -0.01079
O8 0.00261 -0.00624 -0.00423
O9 0.00298 0.00807 -0.00150
O10 -0.00862 -0.01258 -0.00213
O11 0.00384 0.01666 -0.00611
O12 0.00443 -0.00896 0.00419
O13 0.00033 -0.00119 -0.00046
O14 -0.00135 0.00192 0.00144
O15 -0.00353 -0.00131 -0.00291
O16 0.00084 -0.00130 0.00019
O17 0.00081 -0.00021 -0.00207
O18 0.00077 -0.00474 0.00230
O19 -0.00254 -0.00800 -0.00673
O20 -0.00313 0.00518 -0.00481
O21 -0.00395 -0.00351 -0.00189
O22 0.00274 0.00791 -0.00093
O23 0.00084 -0.00046 -0.00574
O24 0.00033 -0.00101 -0.00066
O25 0.00063 0.00036 0.00097
O26 -0.00276 0.00816 0.00136
O27 0.00749 -0.00466 0.00008
O28 -0.00106 0.00286 -0.00036
O29 0.00127 -0.00118 -0.00176
O30 0.00422 0.00585 -0.00118
O31 0.00093 -0.00085 0.00398
O32 0.00048 -0.00164 0.00018
O33 -0.00362 -0.00308 0.00125
O34 0.00546 0.00665 0.00203
O35 -0.00200 -0.00229 0.00753
O36 -0.00235 0.00599 0.00070
Si1 0.00247 -0.00248 -0.00904
Si2 -0.00314 0.03093 0.00575
Si3 -0.00071 -0.00960 0.00439
Ti1 0.00000 0.00408 -0.00064
Ti2 0.00843 -0.01064 0.01587
Ge1 -0.00042 0.00233 0.00086
Ge2 0.00734 0.00336 0.01778
Ge3 -0.00729 -0.00471 0.00031
Zr1 -0.00156 0.00683 -0.00130
Zr2 0.00215 0.03274 -0.00301
Ba1 -0.00844 -0.00186 -0.00888
Ba2 0.00286 0.00526 -0.00358
Ba3 0.02105 0.00464 0.00050
Ba4 -0.00371 0.00353 0.00027
Ba5 -0.00408 0.00045 0.00692
Ba6 0.00117 0.00360 0.00150
Ba7 -0.00451 0.00124 0.00745
Ba8 0.00147 -0.00154 -0.00013
Ba9 0.01083 0.00682 -0.00035
Ba10 -0.02872 -0.08282 0.01203
Ba11 -0.00376 0.00008 -0.00491
Ba12 0.00218 -0.00080 -0.00019
Pb1 -0.00006 0.00200 -0.00037
Pb2 0.00541 -0.00102 -0.01727

Ba10 moved by -0.00477 -0.01422 0.00000; energy -144137.154997
O1 0.00003 0.00028 -0.00060
O2 -0.00195 0.00595 0.00333
O3 0.00117 -0.00044 -0.00477
O4 0.00015 0.00118 0.00000
O5 -0.00009 -0.00068 -0.00116
O6 0.00012 0.00031 0.00077
O7 0.00294 -0.00694 0.01036
O8 -0.00251 0.00639 0.00379
O9 -0.00239 -0.00914 0.00123
O10 0.00794 0.01309 0.00157
O11 -0.00368 -0.01909 0.00699
O12 -0.00380 0.00887 -0.00299
O13 0.00021 -0.00101 0.00149
O14 -0.00029 0.00004 -0.00033
O15 0.00217 0.00152 0.00173
O16 0.00002 0.00042 0.00070
O17 0.00125 -0.00174 0.00168
O18 -0.00141 0.00647 -0.00293
O19 0.00215 0.00861 0.00599
O20 0.00324 -0.00487 0.00494
O21 0.00419 0.00301 0.00258
O22 -0.00363 -0.00728 0.00130
O23 -0.00100 0.00128 0.00605
O24 0.00038 -0.00075 0.00223
O25 0.00016 -0.00098 -0.00125
O26 0.00149 -0.00693 -0.00016
O27 -0.00838 0.00432 -0.00007
O28 0.00212 -0.00371 0.00042
O29 0.00022 -0.00021 0.00044
O30 -0.00468 -0.00496 0.00073
O31 -0.00084 0.00146 -0.00428
O32 0.00063 -0.00107 -0.00225
O33 0.00358 0.00194 -0.00216
O34 -0.00554 -0.00600 -0.00115
O35 0.00136 0.00548 -0.00578
O36 0.00337 -0.00667 -0.00098
Si1 0.00092 0.00139 0.00916
Si2 0.00262 -0.03217 -0.00603
Si3 -0.00336 0.01166 -0.00417
Ti1 -0.00203 -0.00132 -0.00177
Ti2 -0.00526 0.00961 -0.01615
Ge1 0.00014 -0.00260 -0.00102
Ge2 -0.00754 -0.00364 -0.01840
Ge3 0.00789 0.00547 0.00003
Zr1 -0.00241 -0.00156 0.00274
Zr2 0.00256 -0.03674 0.00058
Ba1 0.00824 0.00307 0.00979
Ba2 -0.00199 -0.00623 0.00309
Ba3 -0.02003 -0.00526 -0.00020
Ba4 0.00296 -0.00339 -0.00017
Ba5 0.00439 -0.00002 -0.00667
Ba6 -0.00122 -0.00471 -0.00129
Ba7 0.00576 -0.00178 -0.00748
Ba8 -0.00252 0.00215 -0.00049
Ba9 -0.01190 -0.00619 0.00107
Ba10 0.02959 0.08391 -0.01303
Ba11 0.00346 -0.00052 0.00483
Ba12 -0.00169 0.00129 0.00024
Pb1 -0.00073 -0.00193 0.00026
Pb2 -0.00653 0.00135 0.01760

Ba10 moved by 0.00237 0.00695 0.01308; energy -144137.155078
O1 -0.00040 -0.00019 0.00126
O2 -0.00021 -0.00190 0.00059
O3 0.00296 0.00451 0.00027
O4 0.00030 -0.00099 -0.00082
O5 -0.00042 0.00047 -0.00071
O6 -0.00189 0.00172 -0.00411
O7 -0.00526 -0.00074 -0.00768
O8 0.00099 -0.00372 -0.00013
O9 0.00250 0.00150 0.00633
O10 -0.00305 -0.00404 0.00083
O11 0.00087 0.00394 0.00575
O12 0.00157 -0.00251 0.00222
O13 0.00066 -0.00151 -0.00195
O14 0.00421 -0.00058 -0.00568
O15 -0.00730 -0.00486 -0.00512
O16 0.00107 -0.00079 -0.00022
O17 0.00180 -0.00202 -0.00016
O18 0.00003 -0.00183 0.00135
O19 -0.00100 -0.00985 0.00149
O20 -0.00637 0.00010 -0.00146
O21 -0.00450 -0.00505 -0.00289
O22 0.00068 0.00406 0.01455
O23 0.00002 -0.00444 -0.00864
O24 -0.00103 -0.00130 -0.00332
O25 0.00007 0.00042 0.00184
O26 -0.00948 0.00532 -0.00087
O27 0.00213 -0.00223 0.00353
O28 0.00133 0.00174 0.00325
O29 0.00180 -0.00218 -0.00120
O30 0.00141 0.00264 0.00677
O31 -0.00028 0.00715 -0.00685
O32 0.00216 -0.00149 -0.00457
O33 0.00012 0.00012 -0.00057
O34 0.00424 0.00580 -0.01078
O35 -0.00103 0.00604 0.00768
O36 0.00491 0.00222 0.00182
Si1 -0.01247 -0.01259 0.01411
Si2 -0.00053 0.01150 -0.00274
Si3 -0.00732 0.00013 -0.00560
Ti1 -0.00088 0.00116 0.00052
Ti2 0.02067 0.00233 0.03113
Ge1 0.00033 -0.00013 0.00223
Ge2 0.01073 0.01540 0.02026
Ge3 -0.00201 -0.00073 -0.00581
Zr1 -0.00107 0.00613 0.00305
Zr2 0.00176 0.01202 -0.01404
Ba1 0.00700 -0.01297 0.00527
Ba2 0.00114 0.00069 0.00214
Ba3 0.01041 0.00214 -0.00730
Ba4 -0.00176 0.00200 -0.00093
Ba5 -0.00702 0.00865 0.01112
Ba6 0.00115 0.00386 0.00562
Ba7 -0.00749 0.01049 0.00972
Ba8 0.00094 -0.00076 0.00023
Ba9 0.00455 0.00290 -0.00471
Ba10 -0.00707 -0.03169 -0.07067
Ba11 0.00083 -0.00632 0.00226
Ba12 0.00208 -0.00119 0.00165
Pb1 -0.00001 0.00447 0.00276
Pb2 -0.00759 -0.01302 0.00786

Ba10 moved by -0.00237 -0.00695 -0.01308; energy -144137.155094
O1 0.00081 -0.00099 -0.00069
O2 -0.00141 0.00337 0.00142
O3 -0.00447 -0.00413 -0.00073
O4 0.00043 0.00117 0.00085
O5 0.00095 -0.00136 0.00066
O6 0.00094 -0.00066 0.00387
O7 0.00499 0.00064 0.00707
O8 -0.00084 0.00381 -0.00044
O9 -0.00196 -0.00245 -0.00662
O10 0.00232 0.00444 -0.00142
O11 -0.00044 -0.00426 -0.00555
O12 -0.00087 0.00228 -0.00093
O13 -0.00011 -0.00071 0.00299
O14 -0.00576 0.00253 0.00669
O15 0.00602 0.00511 0.00393
O16 -0.00021 -0.00008 0.00109
O17 0.00026 0.00007 -0.00026
O18 -0.00070 0.00361 -0.00205
O19 0.00065 0.01038 -0.00198
O20 0.00660 0.00022 0.00184
O21 0.00471 0.00450 0.00360
O22 -0.00183 -0.00348 -0.01282
O23 -0.00020 0.00522 0.00899
O24 0.00171 -0.00042 0.00485
O25 0.00074 -0.00107 -0.00214
O26 0.00823 -0.00414 0.00200
O27 -0.00314 0.00187 -0.00348
O28 -0.00026 -0.00259 -0.00318
O29 -0.00028 0.00075 -0.00010
O30 -0.00181 -0.00182 -0.00718
O31 0.00037 -0.00645 0.00646
O32 -0.00107 -0.00121 0.00253
O33 -0.00011 -0.00123 -0.00037
O34 -0.00443 -0.00529 0.01176
O35 0.00030 -0.00322 -0.00587
O36 -0.00386 -0.00296 -0.00214
Si1 0.01558 0.01119 -0.01381
Si2 -0.00012 -0.01211 0.00264
Si3 0.00323 0.00195 0.00582
Ti1 -0.00118 0.00159 -0.00288
Ti2 -0.01790 -0.00352 -0.03200
Ge1 -0.00060 -0.00012 -0.00244
Ge2 -0.01074 -0.01533 -0.02082
Ge3 0.00264 0.00162 0.00612
Zr1 -0.00294 -0.00080 -0.00171
Zr2 0.00308 -0.01649 0.01150
Ba1 -0.00719 0.01391 -0.00444
Ba2 -0.00023 -0.00161 -0.00276
Ba3 -0.00909 -0.00277 0.00770
Ba4 0.00097 -0.00185 0.00104
Ba5 0.00746 -0.00838 -0.01095
Ba6 -0.00119 -0.00502 -0.00532
Ba7 0.00863 -0.01080 -0.00969
Ba8 -0.00199 0.00136 -0.00085
Ba9 -0.00579 -0.00230 0.00538
Ba10 0.00814 0.03129 0.06876
Ba11 -0.00110 0.00593 -0.00229
Ba12 -0.00163 0.00170 -0.00159
Pb1 -0.00081 -0.00442 -0.00280
Pb2 0.00650 0.01351 -0.00727

Ba11 moved by 0.01500 0.00000 0.00000; energy -144137.154845
O1 0.00123 -0.00131 -0.00235
O2 0.00235 -0.00149 -0.00315
O3 0.00482 -0.00033 0.00585
O4 -0.00058 -0.00138 -0.00103
O5 0.00409 0.00362 0.00632
O6 0.00718 0.00045 0.00016
O7 0.00124 -0.00044 0.00001
O8 -0.00304 0.00160 0.00161
O9 -0.00115 0.00050 -0.00043
O10 -0.00319 -0.00126 -0.00096
O11 -0.00103 0.00055 0.00093
O12 -0.00149 0.00065 0.00076
O13 0.00038 0.00012 -0.00114
O14 0.00586 -0.00584 0.00040
O15 0.00004 -0.00293 -0.00035
O16 0.01259 0.00663 0.00138
O17 0.00100 -0.00039 0.00083
O18 0.00465 -0.00640 -0.00081
O19 -0.00110 0.00100 -0.00317
O20 -0.00163 0.00078 -0.00103
O21 -0.00161 0.00055 0.00031
O22 -0.00172 -0.00295 0.00323
O23 -0.00050 0.00104 0.00012
O24 -0.00670 0.00640 -0.00303
O25 0.00038 -0.00277 0.00826
O26 0.00983 0.00186 -0.00478
O27 0.01147 0.00185 -0.00114
O28 -0.00119 -0.00134 -0.00007
O29 0.00044 0.00051 0.00358
O30 0.00214 -0.00076 0.00133
O31 -0.00219 0.00059 0.00337
O32 -0.00406 0.00120 0.00063
O33 -0.01395 -0.00494 0.00065
O34 0.00277 0.01109 0.00129
O35 -0.00184 -0.00030 -0.00372
O36 -0.00392 0.00243 -0.00175
Si1 0.00316 0.01407 -0.02265
Si2 0.00375 -0.00067 -0.00158
Si3 0.00141 -0.00034 0.00164
Ti1 0.04204 -0.02375 -0.00689
Ti2 -0.01353 -0.00053 0.00261
Ge1 -0.00258 0.00536 0.01044
Ge2 0.00310 -0.00231 0.00156
Ge3 -0.00754 0.00402 -0.01873
Zr1 0.00244 -0.00009 -0.00125
Zr2 -0.00033 0.01002 0.02237
Ba1 0.00571 0.00058 0.00135
Ba2 0.00026 -0.00566 -0.00701
Ba3 -0.00095 0.00149 -0.00058
Ba4 -0.00101 -0.00296 -0.00387
Ba5 0.00293 -0.00490 -0.00018
Ba6 0.00828 0.00559 -0.00005
Ba7 -0.00080 0.00206 -0.00017
Ba8 -0.00265 -0.00278 0.00461
Ba9 0.00605 -0.00033 -0.00003
Ba10 0.00026 -0.00409 0.00282
Ba11 -0.10847 -0.00766 0.00180
Ba12 0.01440 0.01563 0.00043
Pb1 -0.01433 0.00232 0.00122
Pb2 0.03683 -0.01368 0.00002

Ba11 moved by -0.01500 0.00000 0.00000; energy -144137.154844
O1 -0.00086 0.00015 0.00292
O2 -0.00395 0.00295 0.00509
O3 -0.00626 0.00069 -0.00638
O4 0.00125 0.00157 0.00107
O5 -0.00486 -0.00437 -0.00696
O6 -0.00822 0.00054 -0.00056
O7 -0.00123 0.00072 -0.00016
O8 0.00319 -0.00155 -0.00215
O9 0.00159 -0.00140 0.00014
O10 0.00249 0.00168 0.00037
O11 0.00149 -0.00081 -0.00073
O12 0.00217 -0.00082 0.00050
O13 0.00015 -0.00231 0.00217
O14 -0.00736 0.00779 0.00063
O15 -0.00142 0.00314 -0.00083
O16 -0.01217 -0.00722 -0.00051
O17 0.00100 -0.00150 -0.00119
O18 -0.00523 0.00818 0.00017
O19 0.00066 -0.00067 0.00242
O20 0.00164 -0.00059 0.00106
O21 0.00186 -0.00108 0.00040
O22 0.00088 0.00360 -0.00297
O23 0.00036 -0.00027 0.00021
O24 0.00743 -0.00822 0.00462
O25 -0.00014 0.00213 -0.00832
O26 -0.01103 -0.00078 0.00613
O27 -0.01246 -0.00225 0.00124
O28 0.00224 0.00050 0.00012
O29 0.00106 -0.00197 -0.00493
O30 -0.00250 0.00156 -0.00176
O31 0.00285 0.00013 -0.00396
O32 0.00517 -0.00388 -0.00265
O33 0.01394 0.00378 -0.00159
O34 -0.00260 -0.01053 -0.00036
O35 0.00170 0.00298 0.00584
O36 0.00486 -0.00315 0.00153
Si1 -0.00008 -0.01521 0.02257
Si2 -0.00440 -0.00002 0.00135
Si3 -0.00529 0.00237 -0.00145
Ti1 -0.04482 0.02710 0.00455
Ti2 0.01655 -0.00035 -0.00283
Ge1 0.00247 -0.00571 -0.01060
Ge2 -0.00341 0.00217 -0.00236
Ge3 0.00830 -0.00307 0.01906
Zr1 -0.00644 0.00538 0.00263
Zr2 0.00498 -0.01435 -0.02456
Ba1 -0.00593 0.00047 -0.00044
Ba2 0.00055 0.00471 0.00642
Ba3 0.00225 -0.00219 0.00088
Ba4 0.00028 0.00307 0.00396
Ba5 -0.00265 0.00527 0.00044
Ba6 -0.00827 -0.00656 0.00034
Ba7 0.00208 -0.00249 0.00014
Ba8 0.00165 0.00337 -0.00521
Ba9 -0.00728 0.00096 0.00079
Ba10 0.00038 0.00348 -0.00344
Ba11 0.10922 0.00689 -0.00153
Ba12 -0.01401 -0.01540 -0.00039
Pb1 0.01359 -0.00242 -0.00131
Pb2 -0.03745 0.01378 0.00038

Ba11 moved by 0.00477 0.01422 0.00000; energy -144137.154806
O1 -0.00052 0.00097 -0.00149
O2 0.00057 -0.00156 -0.00767
O3 0.00081 0.00605 0.00592
O4 -0.00423 -0.00192 -0.00307
O5 0.00296 0.00988 0.00549
O6 0.00082 0.01114 -0.00181
O7 0.00393 -0.00927 0.00403
O8 0.00096 -0.00069 -0.00084
O9 0.00068 -0.00149 -0.00023
O10 -0.00273 -0.00063 -0.00207
O11 0.00020 -0.00072 0.00109
O12 0.00068 -0.00012 -0.00027
O13 0.00139 -0.00604 0.00256
O14 -0.00187 -0.00226 0.00435
O15 -0.00912 -0.01146 -0.00191
O16 0.00894 0.00315 -0.00016
O17 0.00199 -0.00529 -0.00152
O18 -0.00472 -0.00595 -0.00854
O19 -0.00141 0.00121 -0.00306
O20 0.00030 -0.00010 0.00032
O21 0.00029 -0.00102 -0.00001
O22 -0.00392 -0.00051 0.00453
O23 0.00059 -0.00283 -0.00196
O24 0.00102 -0.00013 0.00134
O25 -0.00041 0.00633 0.00214
O26 0.00619 0.00985 -0.00913
O27 0.00419 0.00648 -0.00261
O28 -0.00006 -0.00118 0.00125
O29 0.00080 -0.00058 0.00080
O30 -0.00024 0.00103 0.00370
O31 -0.00458 0.00859 0.00035
O32 0.00085 -0.00098 -0.00282
O33 -0.00216 0.00086 -0.00095
O34 0.01381 0.00216 -0.00113
O35 -0.00273 0.00878 0.00085
O36 0.00067 -0.00069 0.00126
Si1 0.01612 -0.00225 -0.02404
Si2 0.00022 0.00158 0.00035
Si3 -0.00286 0.00355 0.00076
Ti1 -0.00916 -0.01356 -0.00440
Ti2 -0.00758 0.04775 0.00729
Ge1 0.00709 -0.00221 0.01631
Ge2 0.00011 0.00070 0.00130
Ge3 0.00084 -0.00581 -0.01461
Zr1 -0.00116 0.00617 0.00005
Zr2 0.01111 -0.00422 0.02252
Ba1 0.00148 -0.00045 -0.00022
Ba2 -0.00467 -0.00161 0.00612
Ba3 0.00247 0.00380 -0.00230
Ba4 -0.00367 0.00221 0.00665
Ba5 -0.00375 0.00451 0.00049
Ba6 0.00838 0.00561 0.00071
Ba7 0.00184 0.00468 -0.00021
Ba8 -0.00491 0.00068 -0.00672
Ba9 0.00137 -0.00037 0.00003
Ba10 -0.00302 -0.00006 -0.00610
Ba11 -0.04135 -0.10577 0.00623
Ba12 0.01965 0.00911 0.00101
Pb1 -0.00033 0.03857 0.00014
Pb2 -0.00215 -0.01368 -0.00008

Ba11 moved by -0.00477 -0.01422 0.00000; energy -144137.154802
O1 0.00093 -0.00217 0.00204
O2 -0.00219 0.00307 0.00968
O3 -0.00232 -0.00564 -0.00647
O4 0.00497 0.00212 0.00312
O5 -0.00260 -0.01069 -0.00557
O6 -0.00202 -0.01093 0.00093
O7 -0.00404 0.00967 -0.00427
O8 -0.00082 0.00079 0.00033
O9 -0.00025 0.00058 -0.00007
O10 0.00203 0.00109 0.00149
O11 0.00024 0.00048 -0.00091
O12 0.00000 -0.00005 0.00153
O13 -0.00081 0.00382 -0.00150
O14 0.00047 0.00468 -0.00356
O15 0.00778 0.01173 0.00075
O16 -0.00823 -0.00355 0.00108
O17 0.00006 0.00337 0.00112
O18 0.00410 0.00791 0.00787
O19 0.00096 -0.00087 0.00234
O20 -0.00030 0.00030 -0.00029
O21 -0.00003 0.00050 0.00073
O22 0.00305 0.00121 -0.00428
O23 -0.00078 0.00364 0.00234
O24 -0.00036 -0.00156 0.00018
O25 0.00108 -0.00708 -0.00231
O26 -0.00783 -0.01023 0.01125
O27 -0.00515 -0.00685 0.00278
O28 0.00113 0.00030 -0.00121
O29 0.00071 -0.00087 -0.00208
O30 -0.00009 -0.00027 -0.00417
O31 0.00477 -0.00782 -0.00078
O32 0.00027 -0.00175 0.00079
O33 0.00213 -0.00200 0.00003
O34 -0.01397 -0.00183 0.00210
O35 0.00206 -0.00601 0.00103
O36 0.00030 -0.00008 -0.00145
Si1 -0.01276 0.00076 0.02400
Si2 -0.00085 -0.00230 -0.00059
Si3 -0.00106 -0.00147 -0.00057
Ti1 0.00732 0.01609 0.00196
Ti2 0.01107 -0.04986 -0.00769
Ge1 -0.00740 0.00199 -0.01658
Ge2 -0.00038 -0.00086 -0.00211
Ge3 -0.00024 0.00700 0.01484
Zr1 -0.00288 -0.00086 0.00130
Zr2 -0.00629 -0.00047 -0.02481
Ba1 -0.00168 0.00150 0.00120
Ba2 0.00558 0.00072 -0.00668
Ba3 -0.00119 -0.00451 0.00266
Ba4 0.00288 -0.00213 -0.00654
Ba5 0.00404 -0.00417 -0.00025
Ba6 -0.00829 -0.00672 -0.00045
Ba7 -0.00055 -0.00511 0.00012
Ba8 0.00382 -0.00014 0.00614
Ba9 -0.00260 0.00101 0.00067
Ba10 0.00375 -0.00051 0.00552
Ba11 0.04169 0.10732 -0.00611
Ba12 -0.01947 -0.00861 -0.00098
Pb1 -0.00060 -0.03796 -0.00022
Pb2 0.00081 0.01426 0.00053

Ba11 moved by 0.00237 0.00695 0.01308; energy -144137.155012
O1 -0.00182 -0.00102 -0.00381
O2 0.00033 -0.00540 -0.01116
O3 0.00398 0.00582 -0.00856
O4 -0.00558 -0.00338 -0.00350
O5 -0.00011 0.00831 0.01315
O6 0.00073 0.00581 0.00398
O7 0.00101 -0.00282 0.00165
O8 0.00059 -0.00073 0.00021
O9 0.00027 -0.00095 -0.00119
O10 -0.00467 -0.00258 -0.00259
O11 0.00094 -0.00057 -0.00161
O12 0.00086 -0.00068 -0.00116
O13 0.00032 -0.00261 0.00153
O14 -0.00210 0.00533 0.00722
O15 -0.00371 -0.00479 0.00075
O16 0.00587 0.00340 0.00698
O17 0.00172 -0.00376 -0.00083
O18 -0.00364 -0.01000 -0.00065
O19 -0.00279 0.00145 -0.00573
O20 -0.00062 0.00112 -0.00115
O21 0.00005 -0.00130 -0.00060
O22 0.00077 0.00284 -0.00048
O23 0.00020 -0.00123 -0.00058
O24 -0.00040 0.00112 0.00115
O25 0.00610 0.00313 0.00337
O26 -0.00073 0.00491 0.00781
O27 0.00053 0.00143 -0.00444
O28 0.00068 0.00054 -0.00100
O29 0.00395 -0.00170 -0.00547
O30 0.00096 0.00499 -0.00243
O31 0.00324 0.00201 0.00610
O32 0.00174 -0.00261 -0.00204
O33 -0.00333 -0.00139 0.00230
O34 0.00631 -0.00028 0.00573
O35 -0.00551 0.00686 0.00741
O36 -0.00020 0.00046 0.00098
Si1 -0.01014 -0.01595 0.00244
Si2 0.00099 0.00227 0.00147
Si3 -0.00222 0.00168 0.00123
Ti1 -0.00232 -0.01050 -0.01596
Ti2 0.00046 0.02070 -0.00922
Ge1 0.01165 0.00606 0.02376
Ge2 0.00095 -0.00106 0.00270
Ge3 -0.01546 -0.01300 0.01506
Zr1 -0.00129 0.00716 0.00396
Zr2 0.02705 0.01279 0.03147
Ba1 0.00085 -0.00018 0.00191
Ba2 -0.00856 0.00685 0.00990
Ba3 0.00145 0.00075 0.00376
Ba4 -0.00519 0.00770 0.00724
Ba5 -0.00151 0.00188 -0.00058
Ba6 0.00445 0.00167 -0.00285
Ba7 0.00134 0.00189 0.00447
Ba8 0.00132 -0.00614 0.00321
Ba9 -0.00050 -0.00030 0.00157
Ba10 0.00136 -0.00559 0.00150
Ba11 -0.01908 -0.04667 -0.07070
Ba12 0.01007 0.00537 -0.00606
Pb1 -0.00055 0.01661 -0.00992
Pb2 -0.00108 -0.00574 -0.01169

Ba11 moved by -0.00237 -0.00695 -0.01308; energy -144137.155016
O1 0.00225 -0.00018 0.00439
O2 -0.00196 0.00689 0.01317
O3 -0.00557 -0.00557 0.00794
O4 0.00638 0.00361 0.00353
O5 0.00020 -0.00921 -0.01342
O6 -0.00208 -0.00581 -0.00517
O7 -0.00105 0.00313 -0.00182
O8 -0.00044 0.00081 -0.00072
O9 0.00017 0.00002 0.00091
O10 0.00391 0.00299 0.00203
O11 -0.00051 0.00031 0.00182
O12 -0.00018 0.00051 0.00243
O13 0.00022 0.00043 -0.00053
O14 0.00051 -0.00333 -0.00618
O15 0.00234 0.00501 -0.00195
O16 -0.00511 -0.00405 -0.00604
O17 0.00031 0.00182 0.00047
O18 0.00303 0.01182 0.00020
O19 0.00230 -0.00108 0.00495
O20 0.00062 -0.00092 0.00118
O21 0.00020 0.00079 0.00130
O22 -0.00161 -0.00215 0.00067
O23 -0.00036 0.00204 0.00090
O24 0.00109 -0.00285 0.00038
O25 -0.00534 -0.00377 -0.00350
O26 -0.00047 -0.00364 -0.00655
O27 -0.00148 -0.00172 0.00518
O28 0.00039 -0.00140 0.00107
O29 -0.00239 0.00026 0.00414
O30 -0.00127 -0.00415 0.00198
O31 -0.00303 -0.00135 -0.00654
O32 -0.00062 -0.00012 -0.00003
O33 0.00329 0.00024 -0.00321
O34 -0.00633 0.00078 -0.00487
O35 0.00498 -0.00406 -0.00526
O36 0.00114 -0.00120 -0.00117
Si1 0.01345 0.01473 -0.00204
Si2 -0.00161 -0.00296 -0.00173
Si3 -0.00167 0.00040 -0.00108
Ti1 0.00047 0.01319 0.01357
Ti2 0.00277 -0.02190 0.00919
Ge1 -0.01217 -0.00646 -0.02428
Ge2 -0.00122 0.00087 -0.00346
Ge3 0.01577 0.01378 -0.01475
Zr1 -0.00277 -0.00187 -0.00251
Zr2 -0.02169 -0.01706 -0.03340
Ba1 -0.00109 0.00124 -0.00094
Ba2 0.00963 -0.00787 -0.01056
Ba3 -0.00015 -0.00142 -0.00349
Ba4 0.00432 -0.00749 -0.00712
Ba5 0.00179 -0.00153 0.00082
Ba6 -0.00448 -0.00279 0.00309
Ba7 -0.00007 -0.00238 -0.00446
Ba8 -0.00238 0.00678 -0.00375
Ba9 -0.00073 0.00092 -0.00087
Ba10 -0.00067 0.00496 -0.00214
Ba11 0.01909 0.04710 0.07029
Ba12 -0.00958 -0.00482 0.00620
Pb1 -0.00028 -0.01658 0.00967
Pb2 -0.00027 0.00625 0.01206

Ba12 moved by 0.01500 0.00000 0.00000; energy -144137.154787
O1 0.00263 -0.00182 0.00181
O2 -0.00117 0.00204 0.00530
O3 -0.00248 -0.00064 -0.00043
O4 0.01197 0.00197 -0.00130
O5 0.01035 0.00059 -0.00504
O6 0.00079 -0.00191 0.00777
O7 -0.00708 0.00751 -0.00410
O8 -0.00056 0.00078 -0.00024
O9 -0.00087 -0.00371 0.00300
O10 -0.00218 0.00096 -0.00033
O11 -0.00151 0.00073 -0.00095
O12 -0.00060 0.00065 -0.00187
O13 0.00545 -0.00863 0.00017
O14 -0.00087 0.00162 0.00163
O15 0.01351 0.00594 0.00038
O16 0.00139 -0.00322 0.00075
O17 0.00782 -0.00795 -0.00038
O18 -0.00029 0.00219 -0.00206
O19 -0.00202 0.00090 -0.00019
O20 -0.00118 0.00075 0.00080
O21 -0.00298 -0.00200 -0.00030
O22 -0.00183 0.00129 -0.00016
O23 -0.00334 0.00250 0.00230
O24 0.00121 -0.00103 0.00058
O25 0.00847 -0.00054 0.00049
O26 0.00753 0.00401 0.00888
O27 -0.00132 -0.00180 -0.00118
O28 0.00647 -0.00088 0.00612
O29 0.00395 -0.00291 -0.00469
O30 0.00098 -0.00033 -0.00308
O31 -0.00435 0.00319 -0.00181
O32 -0.00138 -0.00285 -0.00581
O33 0.00281 0.01037 0.00032
O34 -0.01400 -0.00385 0.00151
O35 -0.00507 0.00393 0.00260
O36 -0.00172 -0.00012 0.00337
Si1 0.00504 -0.00207 0.00164
Si2 0.00260 -0.00240 0.00128
Si3 -0.00069 0.01592 -0.02310
Ti1 -0.01588 0.00010 0.00141
Ti2 0.04675 -0.02803 -0.00618
Ge1 -0.00847 0.00323 -0.01866
Ge2 0.00405 -0.00044 -0.00179
Ge3 -0.00288 0.00655 0.01122
Zr1 -0.00402 0.01535 0.02363
Zr2 0.00704 -0.00499 -0.00312
Ba1 -0.00013 -0.00346 0.00410
Ba2 0.00724 -0.00117 -0.00068
Ba3 -0.00149 -0.00353 0.00526
Ba4 -0.00182 0.00236 -0.00008
Ba5 0.00833 0.00603 -0.00020
Ba6 0.00291 -0.00569 -0.00019
Ba7 -0.00018 -0.00313 -0.00387
Ba8 -0.00222 0.00212 -0.00090
Ba9 -0.00062 -0.00485 -0.00641
Ba10 0.00639 -0.00029 0.00074
Ba11 0.01411 0.01580 0.00023
Ba12 -0.11690 -0.00358 0.00058
Pb1 -0.01460 0.00214 0.00124
Pb2 0.03692 -0.01369 -0.00004

Ba12 moved by -0.01500 0.00000 0.00000; energy -144137.154786
O1 -0.00220 0.00064 -0.00126
O2 -0.00043 -0.00057 -0.00330
O3 0.00094 0.00098 -0.00004
O4 -0.01126 -0.00180 0.00124
O5 -0.00985 -0.00124 0.00498
O6 -0.00115 0.00299 -0.00826
O7 0.00701 -0.00709 0.00387
O8 0.00069 -0.00067 -0.00028
O9 0.00128 0.00282 -0.00332
O10 0.00147 -0.00052 -0.00024
O11 0.00195 -0.00097 0.00114
O12 0.00127 -0.00081 0.00313
O13 -0.00499 0.00640 0.00082
O14 -0.00070 0.00030 -0.00058
O15 -0.01439 -0.00605 -0.00156
O16 -0.00049 0.00236 0.00014
O17 -0.00589 0.00601 0.00004
O18 -0.00036 -0.00045 0.00138
O19 0.00157 -0.00056 -0.00056
O20 0.00117 -0.00055 -0.00077
O21 0.00322 0.00149 0.00102
O22 0.00097 -0.00063 0.00040
O23 0.00317 -0.00167 -0.00194
O24 -0.00056 -0.00064 0.00094
O25 -0.00758 -0.00002 -0.00062
O26 -0.00729 -0.00284 -0.00687
O27 0.00037 0.00137 0.00119
O28 -0.00552 0.00001 -0.00601
O29 -0.00244 0.00146 0.00341
O30 -0.00129 0.00112 0.00261
O31 0.00444 -0.00255 0.00149
O32 0.00189 0.00018 0.00348
O33 -0.00309 -0.01145 -0.00123
O34 0.01390 0.00449 -0.00055
O35 0.00433 -0.00125 -0.00079
O36 0.00206 -0.00067 -0.00328
Si1 -0.00180 0.00081 -0.00149
Si2 -0.00322 0.00168 -0.00152
Si3 -0.00301 -0.01400 0.02351
Ti1 0.01401 0.00235 -0.00388
Ti2 -0.04278 0.02620 0.00582
Ge1 0.00799 -0.00350 0.01843
Ge2 -0.00431 0.00026 0.00100
Ge3 0.00326 -0.00549 -0.01097
Zr1 0.00021 -0.01016 -0.02242
Zr2 -0.00220 0.00058 0.00077
Ba1 -0.00002 0.00452 -0.00316
Ba2 -0.00634 0.00023 0.00007
Ba3 0.00270 0.00283 -0.00494
Ba4 0.00104 -0.00225 0.00018
Ba5 -0.00809 -0.00579 0.00045
Ba6 -0.00294 0.00458 0.00046
Ba7 0.00142 0.00270 0.00385
Ba8 0.00113 -0.00152 0.00031
Ba9 -0.00053 0.00549 0.00715
Ba10 -0.00568 -0.00031 -0.00132
Ba11 -0.01430 -0.01592 -0.00031
Ba12 0.11613 0.00454 -0.00099
Pb1 0.01377 -0.00194 -0.00131
Pb2 -0.03864 0.01448 0.00049

Ba12 moved by 0.00477 0.01422 0.00000; energy -144137.154825
O1 0.00012 -0.00001 0.00398
O2 -0.00080 0.00088 0.00247
O3 -0.00126 -0.00055 0.00089
O4 0.00484 0.00653 -0.00258
O5 0.00683 0.00742 -0.00908
O6 -0.00091 0.00706 0.00207
O7 0.00065 0.00116 0.00031
O8 0.00059 -0.00267 -0.00216
O9 -0.00320 -0.00125 0.00432
O10 -0.00029 -0.00048 -0.00069
O11 0.00049 -0.00037 0.00032
O12 -0.00078 0.00068 -0.00183
O13 -0.00404 -0.00791 -0.00787
O14 0.00020 -0.00331 -0.00080
O15 0.00707 0.00471 -0.00106
O16 -0.00795 -0.01182 -0.00089
O17 -0.00025 -0.00460 0.00387
O18 0.00087 -0.00411 0.00174
O19 0.00016 0.00021 -0.00131
O20 0.00000 -0.00035 0.00109
O21 -0.00250 -0.00129 -0.00133
O22 0.00006 -0.00064 0.00007
O23 0.00099 -0.00039 -0.00038
O24 0.00448 -0.01047 0.00487
O25 0.00178 0.01069 -0.00154
O26 0.00296 0.01141 0.00685
O27 -0.00519 -0.00230 -0.00309
O28 0.00231 0.00568 0.00620
O29 0.00211 -0.00294 -0.00929
O30 -0.00086 0.00187 -0.00199
O31 0.00028 0.00004 0.00117
O32 -0.00168 0.00595 -0.00098
O33 0.01365 0.00142 -0.00205
O34 -0.00226 0.00171 0.00005
O35 -0.00004 0.00172 -0.00082
O36 -0.00382 0.00779 0.00024
Si1 0.00060 0.00182 0.00071
Si2 -0.00014 0.00017 0.00168
Si3 0.01245 -0.00041 -0.02456
Ti1 -0.01032 0.04965 0.00566
Ti2 -0.00709 -0.01603 -0.00349
Ge1 0.00000 -0.00603 -0.01404
Ge2 0.00008 0.00235 -0.00054
Ge3 0.00768 -0.00187 0.01690
Zr1 0.00707 0.00116 0.02414
Zr2 0.00346 0.00119 -0.00171
Ba1 -0.00338 0.00066 -0.00531
Ba2 0.00246 -0.00117 -0.00060
Ba3 -0.00369 0.00008 -0.00606
Ba4 0.00087 0.00502 -0.00003
Ba5 0.00816 0.00614 0.00058
Ba6 -0.00394 0.00371 0.00053
Ba7 -0.00264 0.00198 0.00673
Ba8 0.00124 0.00430 -0.00265
Ba9 -0.00566 -0.00105 0.00664
Ba10 0.00194 -0.00124 -0.00101
Ba11 0.01923 0.00877 0.00085
Ba12 -0.04097 -0.10440 0.00482
Pb1 -0.00001 0.03738 0.00013
Pb2 -0.00200 -0.01368 -0.00016

Ba12 moved by -0.00477 -0.01422 0.00000; energy -144137.154825
O1 0.00027 -0.00113 -0.00340
O2 -0.00080 0.00058 -0.00054
O3 -0.00030 0.00091 -0.00137
O4 -0.00416 -0.00640 0.00245
O5 -0.00596 -0.00680 0.00834
O6 0.00009 -0.00589 -0.00243
O7 -0.00067 -0.00087 -0.00047
O8 -0.00042 0.00273 0.00160
O9 0.00365 0.00031 -0.00464
O10 -0.00042 0.00092 0.00011
O11 -0.00004 0.00013 -0.00012
O12 0.00146 -0.00085 0.00307
O13 0.00454 0.00550 0.00891
O14 -0.00181 0.00527 0.00188
O15 -0.00823 -0.00502 -0.00017
O16 0.00881 0.01092 0.00175
O17 0.00209 0.00220 -0.00398
O18 -0.00157 0.00588 -0.00244
O19 -0.00061 0.00013 0.00055
O20 0.00001 0.00055 -0.00104
O21 0.00275 0.00073 0.00205
O22 -0.00092 0.00131 0.00018
O23 -0.00114 0.00116 0.00071
O24 -0.00373 0.00867 -0.00328
O25 -0.00074 -0.01049 0.00187
O26 -0.00402 -0.01017 -0.00548
O27 0.00416 0.00187 0.00308
O28 -0.00128 -0.00661 -0.00607
O29 -0.00058 0.00145 0.00793
O30 0.00052 -0.00105 0.00155
O31 -0.00021 0.00066 -0.00151
O32 0.00272 -0.00872 -0.00110
O33 -0.01358 -0.00226 0.00110
O34 0.00219 -0.00107 0.00090
O35 -0.00071 0.00101 0.00265
O36 0.00465 -0.00862 -0.00035
Si1 0.00267 -0.00313 -0.00056
Si2 -0.00050 -0.00087 -0.00190
Si3 -0.01645 0.00268 0.02495
Ti1 0.00797 -0.04600 -0.00797
Ti2 0.01007 0.01508 0.00324
Ge1 -0.00032 0.00555 0.01392
Ge2 -0.00037 -0.00249 -0.00026
Ge3 -0.00708 0.00278 -0.01653
Zr1 -0.01106 0.00441 -0.02284
Zr2 0.00142 -0.00563 -0.00062
Ba1 0.00315 0.00034 0.00623
Ba2 -0.00157 0.00022 0.00004
Ba3 0.00499 -0.00073 0.00635
Ba4 -0.00165 -0.00491 0.00018
Ba5 -0.00799 -0.00578 -0.00032
Ba6 0.00391 -0.00480 -0.00024
Ba7 0.00395 -0.00239 -0.00677
Ba8 -0.00230 -0.00369 0.00200
Ba9 0.00442 0.00162 -0.00594
Ba10 -0.00126 0.00063 0.00037
Ba11 -0.01922 -0.00917 -0.00091
Ba12 0.04087 0.10322 -0.00507
Pb1 -0.00064 -0.03788 -0.00022
Pb2 0.00102 0.01399 0.00057

Ba12 moved by 0.00237 0.00695 0.01308; energy -144137.155013
O1 0.00132 0.00388 -0.00199
O2 0.00231 -0.00037 -0.00376
O3 -0.00063 0.00112 -0.00133
O4 0.00125 0.00147 -0.00613
O5 0.00009 0.00347 0.00723
O6 0.00507 0.00399 0.00332
O7 -0.00076 0.00224 0.00029
O8 0.00032 -0.00132 -0.00109
O9 0.00136 0.00198 -0.00075
O10 -0.00047 -0.00080 -0.00131
O11 -0.00036 0.00079 -0.00112
O12 -0.00203 0.00065 -0.00423
O13 -0.00294 -0.01203 -0.00027
O14 -0.00009 -0.00182 -0.00013
O15 0.00448 0.00460 0.00609
O16 -0.00263 -0.00530 0.00181
O17 -0.00021 0.00356 0.00669
O18 -0.00026 -0.00072 0.00076
O19 0.00037 -0.00037 -0.00217
O20 0.00078 -0.00003 -0.00171
O21 -0.00457 -0.00334 -0.00176
O22 -0.00031 -0.00002 -0.00090
O23 0.00047 -0.00033 0.00085
O24 0.00138 -0.00392 0.00250
O25 0.00208 0.00571 0.00489
O26 0.00105 0.00952 0.01507
O27 -0.00655 -0.00378 -0.00347
O28 0.00525 0.00538 -0.00817
O29 0.00186 -0.00674 -0.01267
O30 -0.00220 -0.00009 -0.00430
O31 -0.00064 0.00120 0.00088
O32 -0.00436 0.00399 0.00512
O33 0.00604 -0.00108 0.00480
O34 -0.00340 -0.00045 0.00322
O35 0.00080 0.00014 -0.00006
O36 0.00334 0.00125 0.00657
Si1 0.00133 -0.00003 0.00125
Si2 0.00079 -0.00116 0.00288
Si3 -0.01444 -0.01493 0.00262
Ti1 -0.00216 0.02245 -0.01076
Ti2 -0.00028 -0.01307 -0.01527
Ge1 -0.01520 -0.01265 0.01489
Ge2 0.00109 0.00266 0.00088
Ge3 0.01264 0.00703 0.02459
Zr1 0.02178 0.01793 0.03203
Zr2 0.00329 0.00225 0.00214
Ba1 0.00109 -0.00500 0.00274
Ba2 0.00050 -0.00101 0.00092
Ba3 0.00247 -0.00673 0.00343
Ba4 0.00038 0.00230 0.00445
Ba5 0.00429 0.00220 -0.00283
Ba6 -0.00167 0.00112 -0.00055
Ba7 -0.00402 0.00731 0.00734
Ba8 0.00022 0.00127 0.00340
Ba9 -0.00973 0.00752 0.01064
Ba10 0.00142 -0.00105 0.00107
Ba11 0.00964 0.00499 -0.00627
Ba12 -0.01950 -0.04656 -0.07095
Pb1 -0.00036 0.01646 -0.00973
Pb2 -0.00075 -0.00575 -0.01171

Ba12 moved by -0.00237 -0.00695 -0.01308; energy -144137.155010
O1 -0.00094 -0.00509 0.00254
O2 -0.00397 0.00183 0.00575
O3 -0.00092 -0.00076 0.00084
O4 -0.00058 -0.00140 0.00551
O5 0.00042 -0.00429 -0.00719
O6 -0.00599 -0.00292 -0.00372
O7 0.00073 -0.00191 -0.00046
O8 -0.00016 0.00139 0.00060
O9 -0.00093 -0.00290 0.00049
O10 -0.00024 0.00123 0.00075
O11 0.00081 -0.00105 0.00132
O12 0.00274 -0.00085 0.00551
O13 0.00342 0.00977 0.00108
O14 -0.00151 0.00377 0.00117
O15 -0.00570 -0.00461 -0.00733
O16 0.00353 0.00444 -0.00091
O17 0.00222 -0.00553 -0.00703
O18 -0.00041 0.00245 -0.00141
O19 -0.00082 0.00071 0.00142
O20 -0.00077 0.00024 0.00173
O21 0.00488 0.00283 0.00245
O22 -0.00055 0.00071 0.00113
O23 -0.00062 0.00112 -0.00054
O24 -0.00069 0.00220 -0.00097
O25 -0.00090 -0.00529 -0.00425
O26 -0.00179 -0.00819 -0.01350
O27 0.00546 0.00331 0.00348
O28 -0.00416 -0.00615 0.00838
O29 -0.00033 0.00527 0.01131
O30 0.00184 0.00091 0.00383
O31 0.00072 -0.00052 -0.00123
O32 0.00525 -0.00679 -0.00747
O33 -0.00612 0.00007 -0.00565
O34 0.00334 0.00110 -0.00229
O35 -0.00155 0.00260 0.00193
O36 -0.00253 -0.00199 -0.00666
Si1 0.00193 -0.00127 -0.00106
Si2 -0.00144 0.00048 -0.00315
Si3 0.01049 0.01691 -0.00268
Ti1 0.00007 -0.01968 0.00811
Ti2 0.00327 0.01195 0.01498
Ge1 0.01516 0.01255 -0.01511
Ge2 -0.00138 -0.00284 -0.00165
Ge3 -0.01184 -0.00593 -0.02396
Zr1 -0.02629 -0.01279 -0.03106
Zr2 0.00160 -0.00666 -0.00457
Ba1 -0.00129 0.00607 -0.00177
Ba2 0.00038 0.00007 -0.00148
Ba3 -0.00119 0.00599 -0.00317
Ba4 -0.00114 -0.00212 -0.00439
Ba5 -0.00400 -0.00182 0.00311
Ba6 0.00164 -0.00222 0.00083
Ba7 0.00540 -0.00784 -0.00741
Ba8 -0.00130 -0.00071 -0.00396
Ba9 0.00832 -0.00682 -0.00982
Ba10 -0.00070 0.00044 -0.00172
Ba11 -0.00992 -0.00544 0.00610
Ba12 0.01965 0.04625 0.07117
Pb1 -0.00037 -0.01638 0.00981
Pb2 -0.00022 0.00612 0.01220

Pb1 moved by 0.01500 0.00000 0.00000; energy -144137.153277
O1 0.00413 -0.00270 0.00058
O2 0.00310 -0.00145 -0.00448
O3 0.00095 0.00676 0.00436
O4 0.00829 0.00248 0.00000
O5 0.00193 -0.01128 -0.00609
O6 0.00160 -0.00618 0.00328
O7 -0.01369 0.00213 -0.00528
O8 -0.00961 0.00075 0.00299
O9 -0.00523 0.00178 0.00417
O10 -0.00907 -0.00023 -0.00263
O11 -0.00372 0.00158 -0.00031
O12 -0.00526 0.00338 -0.00354
O13 0.03879 -0.01885 0.02740
O14 0.01766 -0.01620 -0.01825
O15 0.05688 0.03429 -0.01200
O16 0.05018 0.02458 -0.00928
O17 0.02041 -0.01955 -0.02045
O18 0.03845 -0.01769 0.02801
O19 -0.00550 0.00395 -0.00466
O20 -0.00375 0.00161 -0.00053
O21 -0.00930 -0.00113 -0.00199
O22 -0.00602 0.00232 0.00425
O23 -0.00973 0.00159 0.00384
O24 -0.01393 0.00201 -0.00472
O25 0.00257 -0.00737 0.00341
O26 0.00100 -0.01044 -0.00520
O27 0.00781 0.00227 -0.00011
O28 0.00253 0.00621 0.00471
O29 0.00485 -0.00301 -0.00610
O30 0.00379 -0.00171 0.00006
O31 -0.00498 0.00723 -0.00116
O32 -0.00408 0.00518 0.00134
O33 -0.01159 -0.00464 0.00116
O34 -0.01104 -0.00330 0.00169
O35 -0.00512 0.00793 0.00325
O36 -0.00442 0.00645 -0.00103
Si1 0.01658 -0.01609 -0.01171
Si2 0.01070 -0.00216 -0.00018
Si3 0.01246 -0.01466 -0.01186
Ti1 0.03908 0.02786 0.00614
Ti2 0.04140 0.02504 0.00652
Ge1 -0.01182 0.00428 0.00018
Ge2 0.01160 -0.00219 0.00042
Ge3 -0.01169 0.00489 0.00051
Zr1 0.00782 -0.01679 0.02151
Zr2 0.01115 -0.02223 0.01937
Ba1 0.00428 -0.00066 0.00077
Ba2 0.00445 -0.00234 -0.00014
Ba3 -0.00327 0.00765 0.01258
Ba4 -0.00209 0.00688 -0.02188
Ba5 0.03578 -0.01329 -0.00144
Ba6 0.03709 -0.01416 -0.00070
Ba7 -0.00174 0.00675 -0.02172
Ba8 -0.00468 0.00801 0.01161
Ba9 0.00341 -0.00144 0.00039
Ba10 0.00488 -0.00147 -0.00004
Ba11 -0.01409 0.00471 -0.00024
Ba12 -0.01395 0.00529 -0.00011
Pb1 -0.31742 0.01225 0.00213
Pb2 0.01119 -0.00490 0.00118

Pb1 moved by -0.01500 0.00000 0.00000; energy -144137.153289
O1 -0.00374 0.00153 -0.00002
O2 -0.00474 0.00293 0.00650
O3 -0.00250 -0.00647 -0.00489
O4 -0.00754 -0.00227 0.00001
O5 -0.00138 0.01042 0.00605
O6 -0.00256 0.00725 -0.00352
O7 0.01367 -0.00192 0.00512
O8 0.00979 -0.00065 -0.00358
O9 0.00560 -0.00271 -0.00445
O10 0.00841 0.00069 0.00204
O11 0.00416 -0.00183 0.00049
O12 0.00591 -0.00351 0.00472
O13 -0.03877 0.01805 -0.02830
O14 -0.01929 0.01757 0.01864
O15 -0.05386 -0.02958 0.00973
O16 -0.05378 -0.02972 0.01123
O17 -0.01831 0.01821 0.02074
O18 -0.03854 0.01803 -0.02674
O19 0.00508 -0.00365 0.00398
O20 0.00376 -0.00142 0.00056
O21 0.00950 0.00058 0.00273
O22 0.00523 -0.00164 -0.00403
O23 0.00953 -0.00082 -0.00342
O24 0.01461 -0.00363 0.00625
O25 -0.00176 0.00673 -0.00370
O26 -0.00225 0.01173 0.00653
O27 -0.00885 -0.00270 0.00013
O28 -0.00147 -0.00702 -0.00460
O29 -0.00331 0.00155 0.00474
O30 -0.00412 0.00251 -0.00051
O31 0.00511 -0.00657 0.00084
O32 0.00516 -0.00787 -0.00336
O33 0.01156 0.00355 -0.00210
O34 0.01096 0.00389 -0.00073
O35 0.00440 -0.00523 -0.00143
O36 0.00532 -0.00718 0.00082
Si1 -0.01345 0.01487 0.01191
Si2 -0.01135 0.00145 0.00001
Si3 -0.01623 0.01665 0.01199
Ti1 -0.04118 -0.02529 -0.00840
Ti2 -0.03817 -0.02603 -0.00694
Ge1 0.01156 -0.00455 -0.00038
Ge2 -0.01187 0.00203 -0.00128
Ge3 0.01223 -0.00392 -0.00022
Zr1 -0.01176 0.02204 -0.02004
Zr2 -0.00637 0.01788 -0.02182
Ba1 -0.00449 0.00170 0.00016
Ba2 -0.00356 0.00141 -0.00044
Ba3 0.00447 -0.00833 -0.01220
Ba4 0.00142 -0.00677 0.02209
Ba5 -0.03602 0.01391 0.00170
Ba6 -0.03658 0.01278 0.00099
Ba7 0.00291 -0.00718 0.02158
Ba8 0.00369 -0.00743 -0.01228
Ba9 -0.00464 0.00206 0.00034
Ba10 -0.00419 0.00088 -0.00056
Ba11 0.01383 -0.00497 0.00016
Ba12 0.01442 -0.00492 0.00016
Pb1 0.31664 -0.01240 -0.00225
Pb2 -0.01236 0.00534 -0.00075

Pb1 moved by 0.00477 0.01422 0.00000; energy -144137.153293
O1 0.00024 -0.00135 -0.00172
O2 -0.00186 0.00202 0.00679
O3 -0.00170 -0.00673 -0.00774
O4 -0.00193 -0.00423 0.00470
O5 -0.00123 -0.01558 -0.00643
O6 -0.00251 -0.00807 0.00348
O7 -0.00991 0.00546 -0.00650
O8 -0.00515 0.00354 0.00434
O9 0.00832 0.00043 -0.00790
O10 0.00342 0.00083 0.00243
O11 -0.00005 0.00130 -0.00110
O12 0.00143 -0.00188 0.00531
O13 -0.00920 0.02676 -0.01678
O14 -0.00787 0.02770 0.02111
O15 0.04924 0.05509 -0.01239
O16 0.03857 0.04415 -0.00856
O17 -0.00902 0.02939 0.02542
O18 -0.00833 0.02834 -0.01620
O19 0.00086 -0.00204 0.00469
O20 -0.00031 0.00125 -0.00146
O21 0.00411 0.00052 0.00298
O22 0.00756 0.00123 -0.00740
O23 -0.00593 0.00478 0.00522
O24 -0.00959 0.00508 -0.00591
O25 -0.00142 -0.00922 0.00358
O26 -0.00255 -0.01527 -0.00558
O27 -0.00287 -0.00464 0.00462
O28 -0.00044 -0.00743 -0.00743
O29 -0.00030 0.00057 0.00513
O30 -0.00015 -0.00031 -0.00218
O31 0.00573 -0.00700 0.00044
O32 0.00338 -0.00632 -0.00083
O33 -0.00881 -0.00914 0.00162
O34 -0.00857 -0.00783 0.00230
O35 0.00242 -0.00359 0.00110
O36 0.00636 -0.00768 0.00048
Si1 -0.01188 0.02014 0.01576
Si2 -0.00092 -0.00407 -0.00365
Si3 -0.01545 0.02218 0.01618
Ti1 0.03936 0.03114 0.00655
Ti2 0.04329 0.02868 0.00707
Ge1 0.00183 0.00451 -0.00331
Ge2 -0.00055 -0.00488 -0.00305
Ge3 0.00225 0.00562 -0.00291
Zr1 -0.01029 0.01617 -0.01737
Zr2 -0.00545 0.01183 -0.01933
Ba1 -0.00013 0.00254 0.00426
Ba2 -0.00019 0.00234 -0.00180
Ba3 0.00726 -0.00243 0.01785
Ba4 0.00517 -0.00815 -0.02022
Ba5 -0.00038 -0.01368 -0.00056
Ba6 -0.00086 -0.01421 -0.00034
Ba7 0.00628 -0.00857 -0.02033
Ba8 0.00592 -0.00157 0.01706
Ba9 -0.00126 0.00319 -0.00114
Ba10 0.00041 0.00176 0.00358
Ba11 -0.00230 0.03855 -0.00238
Ba12 -0.00238 0.03915 -0.00218
Pb1 -0.08976 -0.30291 0.02062
Pb2 -0.00192 0.01252 -0.00002

Pb1 moved by -0.00477 -0.01422 0.00000; energy -144137.153300
O1 0.00016 0.00017 0.00229
O2 0.00021 -0.00053 -0.00473
O3 0.00012 0.00703 0.00722
O4 0.00273 0.00445 -0.00464
O5 0.00186 0.01462 0.00636
O6 0.00153 0.00916 -0.00366
O7 0.00979 -0.00513 0.00632
O8 0.00534 -0.00347 -0.00489
O9 -0.00792 -0.00134 0.00763
O10 -0.00408 -0.00038 -0.00299
O11 0.00049 -0.00153 0.00129
O12 -0.00077 0.00174 -0.00411
O13 0.00918 -0.02896 0.01721
O14 0.00708 -0.02623 -0.02120
O15 -0.04425 -0.05029 0.00988
O16 -0.04359 -0.04904 0.01064
O17 0.01015 -0.03076 -0.02451
O18 0.00820 -0.02658 0.01610
O19 -0.00130 0.00234 -0.00539
O20 0.00032 -0.00107 0.00149
O21 -0.00391 -0.00106 -0.00229
O22 -0.00839 -0.00056 0.00762
O23 0.00572 -0.00397 -0.00484
O24 0.01036 -0.00682 0.00746
O25 0.00225 0.00855 -0.00392
O26 0.00121 0.01667 0.00692
O27 0.00179 0.00419 -0.00464
O28 0.00153 0.00662 0.00751
O29 0.00185 -0.00205 -0.00653
O30 -0.00019 0.00111 0.00172
O31 -0.00565 0.00766 -0.00077
O32 -0.00226 0.00366 -0.00117
O33 0.00883 0.00799 -0.00256
O34 0.00844 0.00847 -0.00134
O35 -0.00317 0.00626 0.00070
O36 -0.00541 0.00695 -0.00069
Si1 0.01512 -0.02136 -0.01559
Si2 0.00027 0.00334 0.00343
Si3 0.01157 -0.02019 -0.01601
Ti1 -0.04166 -0.02841 -0.00882
Ti2 -0.03983 -0.02984 -0.00750
Ge1 -0.00210 -0.00479 0.00305
Ge2 0.00029 0.00475 0.00223
Ge3 -0.00171 -0.00465 0.00327
Zr1 0.00629 -0.01105 0.01891
Zr2 0.01030 -0.01606 0.01681
Ba1 -0.00010 -0.00149 -0.00333
Ba2 0.00110 -0.00330 0.00121
Ba3 -0.00599 0.00164 -0.01744
Ba4 -0.00591 0.00839 0.02037
Ba5 0.00080 0.01403 0.00078
Ba6 0.00068 0.01311 0.00064
Ba7 -0.00503 0.00801 0.02024
Ba8 -0.00698 0.00225 -0.01776
Ba9 0.00001 -0.00254 0.00189
Ba10 0.00029 -0.00236 -0.00418
Ba11 0.00210 -0.03955 0.00234
Ba12 0.00279 -0.03806 0.00219
Pb1 0.08864 0.30233 -0.02070
Pb2 0.00076 -0.01208 0.00045

Pb1 moved by 0.00237 0.00695 0.01308; energy -144137.153275
O1 0.00028 -0.00320 -0.00600
O2 0.00042 0.00081 -0.00592
O3 -0.00291 -0.01309 -0.01459
O4 0.00515 0.00552 -0.00197
O5 -0.00140 -0.00700 -0.00076
O6 -0.00120 -0.00277 0.00119
O7 -0.00459 0.00080 0.00010
O8 -0.00105 0.00183 0.00269
O9 0.01320 -0.00272 -0.01225
O10 -0.00593 -0.00008 -0.00240
O11 -0.00083 0.00026 -0.00276
O12 -0.00183 0.00393 -0.00583
O13 0.02117 -0.00761 0.04215
O14 -0.01612 0.03583 0.04867
O15 0.01520 0.02040 0.01186
O16 0.01390 0.01797 0.01398
O17 -0.02036 0.04310 0.05780
O18 0.02107 -0.00668 0.04199
O19 -0.00193 0.00462 -0.00709
O20 -0.00112 0.00038 -0.00297
O21 -0.00650 -0.00103 -0.00171
O22 0.01248 -0.00161 -0.01153
O23 -0.00129 0.00257 0.00366
O24 -0.00428 0.00023 0.00077
O25 -0.00020 -0.00375 0.00123
O26 -0.00238 -0.00619 -0.00002
O27 0.00438 0.00517 -0.00185
O28 -0.00182 -0.01403 -0.01421
O29 0.00203 -0.00090 -0.00787
O30 -0.00010 -0.00222 -0.00644
O31 0.00995 -0.01271 0.00402
O32 -0.00093 0.00307 0.00276
O33 -0.00269 -0.00356 0.00174
O34 -0.00256 -0.00259 0.00269
O35 -0.00189 0.00565 0.00459
O36 0.01066 -0.01359 0.00408
Si1 -0.02349 0.03508 0.02874
Si2 0.00321 -0.00114 0.00147
Si3 -0.02700 0.03769 0.02967
Ti1 0.01356 0.01263 0.00061
Ti2 0.01631 0.01043 0.00112
Ge1 -0.00339 0.00046 0.00347
Ge2 0.00290 -0.00132 0.00121
Ge3 -0.00285 0.00150 0.00386
Zr1 0.00785 -0.01796 0.02258
Zr2 0.01115 -0.02301 0.02013
Ba1 -0.00228 0.00173 0.00542
Ba2 0.00169 0.00191 0.00164
Ba3 0.01769 0.01054 0.02653
Ba4 -0.01611 -0.01620 0.01287
Ba5 -0.00037 -0.00595 -0.01146
Ba6 0.00055 -0.00666 -0.01162
Ba7 -0.01504 -0.01650 0.01362
Ba8 0.01586 0.01113 0.02567
Ba9 0.00056 0.00284 0.00241
Ba10 -0.00173 0.00113 0.00451
Ba11 -0.00016 0.01867 -0.01101
Ba12 0.00007 0.01894 -0.01097
Pb1 -0.04257 -0.12966 -0.28818
Pb2 -0.00242 0.00691 -0.01209

Pb1 moved by -0.00237 -0.00695 -0.01308; energy -144137.153279
O1 0.00014 0.00209 0.00651
O2 -0.00207 0.00072 0.00793
O3 0.00131 0.01349 0.01407
O4 -0.00438 -0.00530 0.00197
O5 0.00199 0.00604 0.00063
O6 0.00024 0.00390 -0.00148
O7 0.00456 -0.00048 -0.00021
O8 0.00120 -0.00174 -0.00318
O9 -0.01272 0.00180 0.01192
O10 0.00525 0.00054 0.00185
O11 0.00125 -0.00047 0.00297
O12 0.00249 -0.00406 0.00704
O13 -0.02163 0.00693 -0.04217
O14 0.01744 -0.03780 -0.05187
O15 -0.01622 -0.02001 -0.01341
O16 -0.01333 -0.01898 -0.01278
O17 0.01926 -0.04073 -0.05361
O18 -0.02072 0.00694 -0.04161
O19 0.00149 -0.00433 0.00639
O20 0.00116 -0.00022 0.00298
O21 0.00672 0.00048 0.00239
O22 -0.01339 0.00228 0.01181
O23 0.00113 -0.00179 -0.00335
O24 0.00496 -0.00195 0.00070
O25 0.00101 0.00305 -0.00147
O26 0.00109 0.00758 0.00143
O27 -0.00543 -0.00563 0.00189
O28 0.00293 0.01312 0.01430
O29 -0.00048 -0.00061 0.00652
O30 -0.00025 0.00294 0.00604
O31 -0.00995 0.01347 -0.00440
O32 0.00203 -0.00574 -0.00479
O33 0.00264 0.00238 -0.00266
O34 0.00251 0.00327 -0.00175
O35 0.00116 -0.00297 -0.00276
O36 -0.00964 0.01276 -0.00423
Si1 0.02698 -0.03661 -0.02881
Si2 -0.00384 0.00039 -0.00174
Si3 0.02286 -0.03537 -0.02926
Ti1 -0.01546 -0.00970 -0.00288
Ti2 -0.01328 -0.01179 -0.00154
Ge1 0.00312 -0.00081 -0.00360
Ge2 -0.00318 0.00120 -0.00196
Ge3 0.00340 -0.00046 -0.00364
Zr1 -0.01184 0.02321 -0.02103
Zr2 -0.00632 0.01864 -0.02266
Ba1 0.00206 -0.00070 -0.00445
Ba2 -0.00079 -0.00289 -0.00220
Ba3 -0.01614 -0.01111 -0.02590
Ba4 0.01521 0.01615 -0.01280
Ba5 0.00077 0.00624 0.01166
Ba6 -0.00070 0.00563 0.01193
Ba7 0.01644 0.01623 -0.01364
Ba8 -0.01720 -0.01066 -0.02659
Ba9 -0.00181 -0.00216 -0.00169
Ba10 0.00243 -0.00172 -0.00516
Ba11 -0.00015 -0.01911 0.01107
Ba12 0.00044 -0.01840 0.01089
Pb1 0.04195 0.12928 0.28784
Pb2 0.00126 -0.00647 0.01251

Pb2 moved by 0.01500 0.00000 0.00000; energy -144137.153210
O1 -0.00362 0.00098 0.00086
O2 -0.00582 0.00441 0.00504
O3 -0.00693 0.00220 -0.00505
O4 -0.00822 -0.00050 0.00234
O5 -0.01371 0.00274 0.00589
O6 -0.01024 0.00188 -0.00379
O7 0.00031 -0.01043 0.00555
O8 0.00258 -0.00583 -0.00340
O9 0.00233 0.00635 -0.00559
O10 0.00736 0.00226 -0.00023
O11 0.00454 -0.00259 -0.00024
O12 0.00422 -0.00195 0.00542
O13 -0.00415 0.00542 -0.00172
O14 -0.00658 0.00819 0.00132
O15 -0.01188 -0.00346 -0.00190
O16 -0.01092 -0.00449 -0.00099
O17 -0.00466 0.00621 0.00059
O18 -0.00466 0.00746 -0.00266
O19 0.00342 -0.00193 0.00503
O20 0.00400 -0.00204 -0.00019
O21 0.00803 0.00198 0.00034
O22 0.00201 0.00710 -0.00532
O23 0.00186 -0.00623 -0.00301
O24 0.00169 -0.01231 0.00676
O25 -0.00946 0.00116 -0.00412
O26 -0.01509 0.00369 0.00616
O27 -0.00955 -0.00097 0.00231
O28 -0.00562 0.00148 -0.00472
O29 -0.00421 0.00269 0.00326
O30 -0.00398 0.00191 0.00035
O31 0.01989 -0.01721 0.01653
O32 0.03994 -0.01988 -0.03506
O33 0.05465 0.03132 0.01041
O34 0.05396 0.03038 0.00969
O35 0.03896 -0.01639 -0.03142
O36 0.02018 -0.01794 0.01682
Si1 0.01684 -0.01712 0.01389
Si2 -0.01136 0.00354 0.00061
Si3 0.01353 -0.01524 0.01385
Ti1 0.04066 0.02642 -0.00850
Ti2 0.04282 0.02369 -0.00638
Ge1 0.01144 -0.00254 -0.00106
Ge2 -0.01156 0.00427 -0.00067
Ge3 0.01207 -0.00177 -0.00075
Zr1 0.00681 -0.01728 -0.01799
Zr2 0.01198 -0.02190 -0.02082
Ba1 -0.00433 0.00838 -0.01131
Ba2 -0.00176 0.00683 0.02233
Ba3 0.00506 -0.00146 -0.00002
Ba4 0.00340 -0.00174 0.00007
Ba5 -0.01369 0.00587 -0.00016
Ba6 -0.01398 0.00454 0.00013
Ba7 0.00457 -0.00200 -0.00012
Ba8 0.00389 -0.00081 -0.00054
Ba9 -0.00320 0.00744 0.02249
Ba10 -0.00407 0.00749 -0.01169
Ba11 0.03672 -0.01409 0.00025
Ba12 0.03830 -0.01417 0.00047
Pb1 0.01138 -0.00534 -0.00143
Pb2 -0.32615 0.01135 0.01202

Pb2 moved by -0.01500 0.00000 0.00000; energy -144137.153226
O1 0.00401 -0.00215 -0.00029
O2 0.00417 -0.00289 -0.00299
O3 0.00533 -0.00187 0.00455
O4 0.00900 0.00071 -0.00229
O5 0.01427 -0.00376 -0.00596
O6 0.00930 -0.00077 0.00361
O7 -0.00034 0.01081 -0.00573
O8 -0.00241 0.00590 0.00286
O9 -0.00191 -0.00729 0.00533
O10 -0.00804 -0.00181 -0.00032
O11 -0.00410 0.00235 0.00043
O12 -0.00355 0.00179 -0.00421
O13 0.00472 -0.00765 0.00279
O14 0.00496 -0.00623 -0.00026
O15 0.01051 0.00374 0.00073
O16 0.01181 0.00356 0.00186
O17 0.00672 -0.00814 -0.00097
O18 0.00396 -0.00567 0.00195
O19 -0.00386 0.00226 -0.00574
O20 -0.00399 0.00223 0.00022
O21 -0.00780 -0.00252 0.00035
O22 -0.00285 -0.00639 0.00552
O23 -0.00203 0.00704 0.00336
O24 -0.00101 0.01052 -0.00521
O25 0.01024 -0.00184 0.00377
O26 0.01382 -0.00224 -0.00481
O27 0.00849 0.00052 -0.00232
O28 0.00673 -0.00232 0.00479
O29 0.00577 -0.00419 -0.00466
O30 0.00365 -0.00111 -0.00081
O31 -0.01989 0.01867 -0.01769
O32 -0.03842 0.01590 0.03103
O33 -0.05022 -0.02810 -0.01028
O34 -0.05873 -0.03427 -0.00980
O35 -0.04011 0.02040 0.03525
O36 -0.01912 0.01640 -0.01619
Si1 -0.01351 0.01579 -0.01369
Si2 0.01073 -0.00426 -0.00084
Si3 -0.01751 0.01735 -0.01371
Ti1 -0.04268 -0.02343 0.00623
Ti2 -0.03965 -0.02510 0.00595
Ge1 -0.01172 0.00227 0.00080
Ge2 0.01127 -0.00442 -0.00014
Ge3 -0.01151 0.00274 0.00110
Zr1 -0.01093 0.02269 0.01947
Zr2 -0.00702 0.01737 0.01835
Ba1 0.00405 -0.00732 0.01219
Ba2 0.00277 -0.00780 -0.02302
Ba3 -0.00378 0.00075 0.00033
Ba4 -0.00418 0.00187 0.00004
Ba5 0.01400 -0.00538 0.00041
Ba6 0.01393 -0.00578 0.00014
Ba7 -0.00328 0.00155 0.00008
Ba8 -0.00496 0.00142 -0.00007
Ba9 0.00185 -0.00678 -0.02166
Ba10 0.00483 -0.00810 0.01114
Ba11 -0.03755 0.01397 -0.00030
Ba12 -0.03725 0.01439 -0.00044
Pb1 -0.01217 0.00539 0.00134
Pb2 0.32518 -0.01077 -0.01160

Pb2 moved by 0.00477 0.01422 0.00000; energy -144137.153335
O1 -0.00005 0.00054 0.00189
O2 0.00006 -0.00114 -0.00365
O3 0.00705 0.00156 0.00796
O4 0.00388 0.00072 -0.00257
O5 -0.00962 0.00618 0.00711
O6 -0.00629 0.00489 -0.00524
O7 -0.00258 -0.01461 0.00569
O8 -0.00208 -0.00770 -0.00366
O9 -0.00062 -0.00749 0.00769
O10 -0.00238 -0.00346 -0.00504
O11 0.00022 -0.00113 0.00151
O12 -0.00069 0.00046 -0.00485
O13 0.00309 -0.00584 0.00019
O14 0.00484 -0.00654 0.00013
O15 -0.00905 -0.00812 -0.00254
O16 -0.00831 -0.00910 -0.00176
O17 0.00657 -0.00851 -0.00068
O18 0.00261 -0.00368 -0.00087
O19 -0.00123 0.00114 -0.00604
O20 0.00007 -0.00056 0.00179
O21 -0.00189 -0.00444 -0.00410
O22 -0.00154 -0.00663 0.00794
O23 -0.00208 -0.00819 -0.00312
O24 -0.00153 -0.01660 0.00692
O25 -0.00566 0.00432 -0.00558
O26 -0.01043 0.00716 0.00737
O27 0.00290 0.00035 -0.00246
O28 0.00833 0.00100 0.00797
O29 0.00166 -0.00254 -0.00521
O30 -0.00041 0.00154 0.00140
O31 -0.00904 0.02877 -0.01959
O32 -0.00763 0.02471 0.01713
O33 0.04576 0.05103 0.01102
O34 0.04311 0.05012 0.00970
O35 -0.00949 0.02843 0.02078
O36 -0.00668 0.02573 -0.01665
Si1 -0.01151 0.01997 -0.01738
Si2 0.00196 0.00302 0.00436
Si3 -0.01531 0.02135 -0.01698
Ti1 0.04206 0.02958 -0.00906
Ti2 0.04324 0.02706 -0.00683
Ge1 -0.00020 -0.00517 0.00218
Ge2 0.00189 0.00458 0.00276
Ge3 0.00026 -0.00483 0.00246
Zr1 -0.01002 0.01654 0.01715
Zr2 -0.00584 0.01091 0.01587
Ba1 0.00599 -0.00124 -0.01667
Ba2 0.00666 -0.00863 0.02060
Ba3 0.00076 0.00178 -0.00365
Ba4 -0.00086 0.00294 0.00160
Ba5 -0.00149 0.03822 0.00194
Ba6 -0.00218 0.03781 0.00294
Ba7 0.00007 0.00254 0.00147
Ba8 -0.00049 0.00240 -0.00415
Ba9 0.00520 -0.00834 0.02034
Ba10 0.00647 -0.00150 -0.01769
Ba11 -0.00126 -0.01427 0.00100
Ba12 -0.00116 -0.01364 0.00108
Pb1 -0.00150 0.01225 0.00026
Pb2 -0.09359 -0.29568 -0.03418

Pb2 moved by -0.00477 -0.01422 0.00000; energy -144137.153334
O1 0.00045 -0.00170 -0.00134
O2 -0.00171 0.00265 0.00569
O3 -0.00862 -0.00122 -0.00847
O4 -0.00309 -0.00052 0.00257
O5 0.01010 -0.00708 -0.00716
O6 0.00537 -0.00382 0.00502
O7 0.00263 0.01488 -0.00585
O8 0.00223 0.00779 0.00306
O9 0.00102 0.00653 -0.00796
O10 0.00173 0.00393 0.00444
O11 0.00022 0.00089 -0.00133
O12 0.00135 -0.00062 0.00603
O13 -0.00256 0.00358 0.00090
O14 -0.00642 0.00851 0.00093
O15 0.00774 0.00833 0.00137
O16 0.00914 0.00823 0.00263
O17 -0.00456 0.00657 0.00030
O18 -0.00327 0.00549 0.00015
O19 0.00080 -0.00082 0.00537
O20 -0.00006 0.00075 -0.00174
O21 0.00207 0.00388 0.00485
O22 0.00072 0.00734 -0.00773
O23 0.00193 0.00898 0.00354
O24 0.00213 0.01492 -0.00539
O25 0.00642 -0.00497 0.00526
O26 0.00926 -0.00583 -0.00604
O27 -0.00397 -0.00078 0.00250
O28 -0.00726 -0.00185 -0.00790
O29 -0.00011 0.00104 0.00382
O30 0.00009 -0.00075 -0.00185
O31 0.00824 -0.02750 0.01811
O32 0.00917 -0.02728 -0.01961
O33 -0.03970 -0.04794 -0.01073
O34 -0.04947 -0.05377 -0.00993
O35 0.00829 -0.02584 -0.01847
O36 0.00846 -0.02703 0.01753
Si1 0.01476 -0.02129 0.01756
Si2 -0.00260 -0.00373 -0.00451
Si3 0.01141 -0.01925 0.01714
Ti1 -0.04386 -0.02675 0.00679
Ti2 -0.04028 -0.02830 0.00641
Ge1 -0.00009 0.00487 -0.00240
Ge2 -0.00217 -0.00473 -0.00363
Ge3 0.00031 0.00583 -0.00216
Zr1 0.00598 -0.01099 -0.01561
Zr2 0.01074 -0.01556 -0.01840
Ba1 -0.00620 0.00220 0.01752
Ba2 -0.00573 0.00780 -0.02123
Ba3 0.00051 -0.00248 0.00397
Ba4 0.00011 -0.00283 -0.00148
Ba5 0.00184 -0.03842 -0.00171
Ba6 0.00208 -0.03834 -0.00263
Ba7 0.00119 -0.00297 -0.00152
Ba8 -0.00057 -0.00180 0.00354
Ba9 -0.00647 0.00886 -0.01958
Ba10 -0.00578 0.00097 0.01718
Ba11 0.00113 0.01386 -0.00104
Ba12 0.00149 0.01416 -0.00106
Pb1 0.00072 -0.01220 -0.00035
Pb2 0.09271 0.29612 0.03459

Pb2 moved by 0.00237 0.00695 0.01308; energy -144137.152907
O1 0.00112 0.00012 -0.00110
O2 0.00224 -0.00603 -0.01093
O3 -0.00520 0.00291 -0.00430
O4 0.01072 0.00133 -0.00475
O5 -0.00489 0.00468 0.00669
O6 -0.00503 0.00254 -0.00174
O7 -0.00056 -0.00796 0.00521
O8 -0.00143 -0.00449 -0.00258
O9 0.00144 0.00504 -0.00660
O10 -0.00711 -0.00880 -0.00724
O11 -0.00009 0.00100 -0.00428
O12 -0.00233 -0.00004 -0.01169
O13 0.00476 -0.01027 0.00488
O14 -0.00530 0.00658 0.00292
O15 -0.00632 -0.00500 -0.00028
O16 -0.00549 -0.00580 0.00055
O17 -0.00328 0.00448 0.00217
O18 0.00413 -0.00823 0.00379
O19 -0.00246 0.00127 -0.01330
O20 -0.00006 0.00200 -0.00423
O21 -0.00704 -0.01009 -0.00596
O22 0.00091 0.00602 -0.00620
O23 -0.00136 -0.00462 -0.00183
O24 0.00026 -0.00949 0.00632
O25 -0.00424 0.00180 -0.00189
O26 -0.00577 0.00562 0.00701
O27 0.00992 0.00110 -0.00449
O28 -0.00392 0.00227 -0.00385
O29 0.00384 -0.00731 -0.01262
O30 0.00069 0.00113 -0.00162
O31 0.00872 -0.00751 0.02423
O32 -0.03063 0.03188 0.06604
O33 0.02845 0.02985 0.02246
O34 0.02806 0.03019 0.02287
O35 -0.03660 0.03983 0.07423
O36 0.00916 -0.00803 0.02397
Si1 0.01168 -0.01401 0.01408
Si2 0.00609 0.00334 0.00758
Si3 0.00801 -0.01204 0.01392
Ti1 0.02550 0.01833 -0.00722
Ti2 0.02739 0.01614 -0.00526
Ge1 -0.00358 -0.00368 0.00402
Ge2 0.00531 0.00372 0.00631
Ge3 -0.00297 -0.00327 0.00434
Zr1 -0.02042 0.03940 0.03856
Zr2 -0.01701 0.03351 0.03818
Ba1 -0.00966 -0.01240 0.00933
Ba2 0.02271 0.00733 0.03376
Ba3 0.00267 0.00050 0.00120
Ba4 -0.00216 0.00043 0.00353
Ba5 -0.00214 0.01825 -0.00837
Ba6 -0.00223 0.01843 -0.00801
Ba7 -0.00124 0.00006 0.00344
Ba8 0.00151 0.00114 0.00071
Ba9 0.02165 0.00790 0.03470
Ba10 -0.00865 -0.01295 0.00725
Ba11 -0.00073 -0.00736 -0.01127
Ba12 -0.00063 -0.00680 -0.01122
Pb1 -0.00007 0.00549 -0.01208
Pb2 -0.03635 -0.17948 -0.31934

Pb2 moved by -0.00237 -0.00695 -0.01308; energy -144137.152902
O1 -0.00073 -0.00131 0.00166
O2 -0.00383 0.00751 0.01296
O3 0.00361 -0.00261 0.00375
O4 -0.01000 -0.00114 0.00477
O5 0.00544 -0.00561 -0.00678
O6 0.00410 -0.00146 0.00144
O7 0.00053 0.00826 -0.00535
O8 0.00157 0.00457 0.00210
O9 -0.00103 -0.00600 0.00637
O10 0.00643 0.00919 0.00667
O11 0.00052 -0.00127 0.00450
O12 0.00296 -0.00013 0.01296
O13 -0.00425 0.00811 -0.00387
O14 0.00369 -0.00461 -0.00187
O15 0.00493 0.00519 -0.00091
O16 0.00640 0.00496 0.00034
O17 0.00532 -0.00643 -0.00254
O18 -0.00476 0.00996 -0.00444
O19 0.00206 -0.00093 0.01254
O20 0.00007 -0.00177 0.00423
O21 0.00725 0.00961 0.00667
O22 -0.00174 -0.00530 0.00638
O23 0.00122 0.00541 0.00214
O24 0.00042 0.00779 -0.00482
O25 0.00502 -0.00246 0.00165
O26 0.00451 -0.00427 -0.00564
O27 -0.01092 -0.00153 0.00451
O28 0.00501 -0.00308 0.00396
O29 -0.00234 0.00584 0.01124
O30 -0.00102 -0.00032 0.00118
O31 -0.00887 0.00877 -0.02468
O32 0.03613 -0.03804 -0.07357
O33 -0.02607 -0.02929 -0.02348
O34 -0.03056 -0.03123 -0.02179
O35 0.03142 -0.03357 -0.06691
O36 -0.00797 0.00671 -0.02403
Si1 -0.00835 0.01265 -0.01381
Si2 -0.00669 -0.00400 -0.00787
Si3 -0.01198 0.01417 -0.01386
Ti1 -0.02764 -0.01561 0.00487
Ti2 -0.02411 -0.01729 0.00493
Ge1 0.00329 0.00344 -0.00418
Ge2 -0.00563 -0.00394 -0.00705
Ge3 0.00353 0.00420 -0.00409
Zr1 0.01659 -0.03420 -0.03723
Zr2 0.02169 -0.03782 -0.04048
Ba1 0.00949 0.01352 -0.00837
Ba2 -0.02228 -0.00836 -0.03487
Ba3 -0.00140 -0.00118 -0.00091
Ba4 0.00140 -0.00030 -0.00345
Ba5 0.00242 -0.01793 0.00873
Ba6 0.00220 -0.01948 0.00817
Ba7 0.00250 -0.00052 -0.00345
Ba8 -0.00256 -0.00056 -0.00129
Ba9 -0.02243 -0.00720 -0.03344
Ba10 0.00931 0.01227 -0.00789
Ba11 0.00059 0.00691 0.01118
Ba12 0.00097 0.00735 0.01128
Pb1 -0.00072 -0.00544 0.01200
Pb2 0.03524 0.17977 0.31971
```

The force constants are Φ(iα, jβ) = −ΔF(jβ)/Δu(iα), with the forces at rest taken off. In the first cell the force on O1 changes by -0.11369 eV/Å along its shift, so its spring that way is 0.11369/0.015 = 7.580 eV/Å² from this one sense. The two senses are averaged, and symmetry supplies the other atoms.

An exact Φ is symmetric, and each row sums to zero over the atoms, since moving the whole crystal costs nothing. The raw one is asymmetric by 0.00067 eV/Å² in root mean square and 0.022 at most, and its sums miss zero by up to 0.0011. Both faults were taken out. That repair, weighted by the masses and applied to a mode's eigenvector, measures the mode's noise, which is taken as no less than the root-mean-square asymmetry divided by the mode's mean mass, weighted by the squared displacements. For the lowest mode its size is 0.000162 eV/Å²/amu, which is worth 521.47 × √0.000162 = 6.6 cm⁻¹. A mode whose frequency is under its own noise can't be told from zero.

Each site's own block of Φ gives the springs that hold it when all other atoms stand still, and the frequencies at which it would rattle alone:

| Site | Atoms | Principal springs (eV/Å²) | Lone frequencies (cm⁻¹) |
| --- | --- | --- | --- |
| O1 | 1 | 4.99 5.85 30.76 | 291 315 723 |
| O2 | 1 | 4.60 5.98 28.98 | 280 319 702 |
| O3 | 1 | 5.51 7.08 35.89 | 306 347 781 |
| O4 | 1 | 4.51 5.31 30.58 | 277 301 721 |
| O5 | 1 | 4.83 6.08 25.15 | 286 322 654 |
| O6 | 1 | 4.63 6.11 26.21 | 280 322 667 |
| O7 | 1 | 4.86 6.09 27.12 | 287 322 679 |
| O8 | 1 | 5.56 7.39 30.87 | 307 354 724 |
| O9 | 1 | 5.74 7.15 37.36 | 312 349 797 |
| O10 | 1 | 5.63 6.86 35.15 | 309 341 773 |
| O11 | 1 | 6.13 6.20 36.42 | 323 325 787 |
| O12 | 1 | 5.63 7.31 33.41 | 309 353 754 |
| O13 | 1 | 3.46 4.23 20.59 | 243 268 592 |
| O14 | 1 | 4.34 4.93 33.25 | 272 289 752 |
| O15 | 1 | 4.50 5.51 16.88 | 277 306 536 |
| O16 | 1 | 4.34 5.64 16.17 | 272 310 524 |
| O17 | 1 | 4.17 4.83 34.46 | 266 286 765 |
| O18 | 1 | 3.58 4.46 19.46 | 247 275 575 |
| O19 | 1 | 4.46 6.10 28.46 | 275 322 695 |
| O20 | 1 | 5.01 5.76 30.77 | 292 313 723 |
| O21 | 1 | 4.43 5.29 32.09 | 274 300 739 |
| O22 | 1 | 5.64 6.81 35.84 | 310 340 780 |
| O23 | 1 | 4.72 5.89 26.58 | 283 316 672 |
| O24 | 1 | 5.13 5.94 24.43 | 295 318 644 |
| O25 | 1 | 4.70 6.07 25.51 | 283 321 658 |
| O26 | 1 | 5.04 6.31 23.77 | 293 328 636 |
| O27 | 1 | 4.50 5.49 30.91 | 276 306 725 |
| O28 | 1 | 5.66 7.14 35.75 | 310 348 779 |
| O29 | 1 | 4.71 6.18 27.79 | 283 324 687 |
| O30 | 1 | 5.04 5.89 30.11 | 293 316 715 |
| O31 | 1 | 3.93 4.92 33.67 | 258 289 756 |
| O32 | 1 | 3.74 4.24 20.30 | 252 269 587 |
| O33 | 1 | 4.44 5.44 16.99 | 275 304 537 |
| O34 | 1 | 4.30 5.43 16.63 | 270 304 532 |
| O35 | 1 | 3.54 4.14 20.88 | 245 265 596 |
| O36 | 1 | 4.05 5.17 32.57 | 262 296 744 |
| Si1 | 1 | 35.39 37.51 57.13 | 585 603 744 |
| Si2 | 1 | 33.79 36.09 56.19 | 572 591 738 |
| Si3 | 1 | 34.75 37.29 58.55 | 580 601 753 |
| Ti1 | 1 | 18.60 28.34 31.91 | 325 401 426 |
| Ti2 | 1 | 17.41 28.34 32.23 | 315 401 428 |
| Ge1 | 1 | 22.44 26.70 50.45 | 290 316 435 |
| Ge2 | 1 | 22.58 27.23 50.69 | 291 319 436 |
| Ge3 | 1 | 21.30 26.08 49.93 | 282 312 432 |
| Zr1 | 1 | 21.36 22.15 25.02 | 252 257 273 |
| Zr2 | 1 | 21.15 22.82 24.04 | 251 261 268 |
| Ba1 | 1 | 4.27 4.91 7.43 | 92 99 121 |
| Ba2 | 1 | 5.91 7.92 8.48 | 108 125 130 |
| Ba3 | 1 | 4.12 5.09 7.26 | 90 100 120 |
| Ba4 | 1 | 5.97 7.47 8.02 | 109 122 126 |
| Ba5 | 1 | 4.98 6.69 7.76 | 99 115 124 |
| Ba6 | 1 | 5.30 6.95 7.86 | 102 117 125 |
| Ba7 | 1 | 6.02 7.74 8.05 | 109 124 126 |
| Ba8 | 1 | 4.16 5.25 7.41 | 91 102 121 |
| Ba9 | 1 | 6.35 7.72 8.56 | 112 124 130 |
| Ba10 | 1 | 4.40 5.04 6.71 | 93 100 115 |
| Ba11 | 1 | 5.53 6.83 7.84 | 105 116 125 |
| Ba12 | 1 | 5.55 7.15 7.89 | 105 119 125 |
| Pb1 | 1 | 20.07 21.66 23.76 | 162 169 177 |
| Pb2 | 1 | 19.22 21.40 25.30 | 159 168 182 |

### The modes

Dividing Φ by the square roots of the two masses gives the dynamical matrix, whose eigenvalues are the squared frequencies. Three are the crystal's rigid translations, which leaves 177 optical modes. The matrix was first split by the point group's representations, so that each mode has a label however close two frequencies lie. By symmetry the optical modes are 177A, allowed in both Raman and infrared spectra.

For the highest mode the eigenvalue is 3.8453 eV/Å²/amu, and 521.47 × √3.8453 = 1022.6 cm⁻¹. These are transverse frequencies, without the field of a long polar wave. The number of atoms that take part is the inverse of the sum of the squares of their shares of the kinetic energy.

| Mode | cm⁻¹ | THz | Symmetry | Allowed in | Atoms taking part | Kinetic energy and motion |
| --- | --- | --- | --- | --- | --- | --- |
| 1 | 51.4 | 1.54 | A | Raman and infrared | 24.8 | O 65%, Ba 25% |
| 2 | 54.3 | 1.63 | A | Raman and infrared | 6.2 | Ba 84% |
| 3 | 58.7 | 1.76 | A | Raman and infrared | 8.7 | Ba 83% |
| 4 | 65.3 | 1.96 | A | Raman and infrared | 15.8 | Ba 75% |
| 5 | 66.1 | 1.98 | A | Raman and infrared | 8.1 | Ba 85% |
| 6 | 67.9 | 2.04 | A | Raman and infrared | 11.9 | Ba 76% |
| 7 | 73.6 | 2.21 | A | Raman and infrared | 8.3 | Ba 88% |
| 8 | 76.7 | 2.30 | A | Raman and infrared | 13.9 | Ba 84% |
| 9 | 78.6 | 2.36 | A | Raman and infrared | 8.1 | Ba 75%, O 15% |
| 10 | 78.9 | 2.37 | A | Raman and infrared | 10.0 | Ba 77% |
| 11 | 79.7 | 2.39 | A | Raman and infrared | 12.1 | Ba 75% |
| 12 | 83.0 | 2.49 | A | Raman and infrared | 8.0 | Ba 85% |
| 13 | 84.4 | 2.53 | A | Raman and infrared | 10.7 | Ba 87% |
| 14 | 85.8 | 2.57 | A | Raman and infrared | 13.4 | Ba 84% |
| 15 | 86.2 | 2.58 | A | Raman and infrared | 9.9 | Ba 92% |
| 16 | 87.3 | 2.62 | A | Raman and infrared | 14.8 | Ba 71%, Pb 17% |
| 17 | 88.3 | 2.65 | A | Raman and infrared | 10.3 | Ba 85% |
| 18 | 90.1 | 2.70 | A | Raman and infrared | 9.6 | Ba 83% |
| 19 | 92.8 | 2.78 | A | Raman and infrared | 12.2 | Ba 64%, Pb 22% |
| 20 | 95.8 | 2.87 | A | Raman and infrared | 11.3 | Ba 73%, O 19% |
| 21 | 97.1 | 2.91 | A | Raman and infrared | 12.1 | Ba 80% |
| 22 | 97.8 | 2.93 | A | Raman and infrared | 14.1 | Ba 72%, Pb 17% |
| 23 | 98.8 | 2.96 | A | Raman and infrared | 11.1 | Ba 80% |
| 24 | 99.6 | 2.99 | A | Raman and infrared | 9.4 | Ba 87% |
| 25 | 100.6 | 3.01 | A | Raman and infrared | 8.8 | Ba 79% |
| 26 | 103.9 | 3.11 | A | Raman and infrared | 14.5 | Ba 84% |
| 27 | 106.1 | 3.18 | A | Raman and infrared | 17.9 | Ba 62%, O 30% |
| 28 | 107.6 | 3.23 | A | Raman and infrared | 10.9 | Ba 84% |
| 29 | 108.6 | 3.26 | A | Raman and infrared | 9.9 | Ba 82% |
| 30 | 111.0 | 3.33 | A | Raman and infrared | 12.2 | Ba 91% |
| 31 | 112.9 | 3.38 | A | Raman and infrared | 18.2 | Ba 63% |
| 32 | 114.1 | 3.42 | A | Raman and infrared | 16.4 | Ba 64% |
| 33 | 115.6 | 3.46 | A | Raman and infrared | 10.3 | Ba 72% |
| 34 | 116.4 | 3.49 | A | Raman and infrared | 10.7 | Ba 44%, Pb 37% |
| 35 | 119.2 | 3.57 | A | Raman and infrared | 10.2 | Ba 83% |
| 36 | 122.6 | 3.68 | A | Raman and infrared | 19.7 | Ba 52%, O 32% |
| 37 | 123.9 | 3.71 | A | Raman and infrared | 24.4 | O 53%, Zr 18%, Ba 17% |
| 38 | 124.9 | 3.74 | A | Raman and infrared | 14.1 | Ba 57%, O 24% |
| 39 | 125.0 | 3.75 | A | Raman and infrared | 22.9 | O 28%, Ba 24%, Pb 20% |
| 40 | 128.1 | 3.84 | A | Raman and infrared | 19.9 | O 34%, Ba 32%, Pb 18% |
| 41 | 128.4 | 3.85 | A | Raman and infrared | 20.7 | Ba 44%, O 30%, Pb 17% |
| 42 | 130.9 | 3.92 | A | Raman and infrared | 27.7 | Ba 47%, O 31% |
| 43 | 136.5 | 4.09 | A | Raman and infrared | 16.4 | O 57%, Ba 24% |
| 44 | 141.8 | 4.25 | A | Raman and infrared | 16.6 | Ba 49%, O 23%, Pb 22% |
| 45 | 144.5 | 4.33 | A | Raman and infrared | 30.7 | O 38%, Ba 35% |
| 46 | 144.9 | 4.34 | A | Raman and infrared | 37.9 | O 52%, Ba 25% |
| 47 | 148.2 | 4.44 | A | Raman and infrared | 33.7 | O 65% |
| 48 | 150.5 | 4.51 | A | Raman and infrared | 24.0 | O 41%, Ge 24%, Ba 18% |
| 49 | 153.6 | 4.61 | A | Raman and infrared | 35.8 | O 62%, Ba 23% |
| 50 | 156.2 | 4.68 | A | Raman and infrared | 24.7 | O 38%, Ba 28%, Pb 20% |
| 51 | 157.4 | 4.72 | A | Raman and infrared | 31.5 | O 49%, Ba 25%, Ge 16% |
| 52 | 161.0 | 4.83 | A | Raman and infrared | 35.5 | O 54% |
| 53 | 162.5 | 4.87 | A | Raman and infrared | 31.7 | O 52%, Ba 16% |
| 54 | 165.1 | 4.95 | A | Raman and infrared | 35.2 | O 62% |
| 55 | 170.0 | 5.10 | A | Raman and infrared | 35.8 | O 56% |
| 56 | 170.8 | 5.12 | A | Raman and infrared | 33.9 | O 60% |
| 57 | 173.0 | 5.19 | A | Raman and infrared | 26.8 | O 57%, Ge 23% |
| 58 | 175.7 | 5.27 | A | Raman and infrared | 29.8 | O 73% |
| 59 | 176.2 | 5.28 | A | Raman and infrared | 26.0 | O 47%, Ti 17% |
| 60 | 177.4 | 5.32 | A | Raman and infrared | 36.6 | O 66% |
| 61 | 179.7 | 5.39 | A | Raman and infrared | 36.2 | O 63% |
| 62 | 181.7 | 5.45 | A | Raman and infrared | 24.0 | O 74% |
| 63 | 183.4 | 5.50 | A | Raman and infrared | 24.4 | O 58% |
| 64 | 186.2 | 5.58 | A | Raman and infrared | 33.3 | O 70% |
| 65 | 186.9 | 5.60 | A | Raman and infrared | 27.7 | O 70% |
| 66 | 191.3 | 5.74 | A | Raman and infrared | 31.0 | O 75% |
| 67 | 194.3 | 5.83 | A | Raman and infrared | 31.0 | O 74% |
| 68 | 194.5 | 5.83 | A | Raman and infrared | 33.6 | O 78% |
| 69 | 198.9 | 5.96 | A | Raman and infrared | 31.3 | O 65% |
| 70 | 199.6 | 5.98 | A | Raman and infrared | 22.1 | O 74% |
| 71 | 203.2 | 6.09 | A | Raman and infrared | 32.9 | O 72% |
| 72 | 204.0 | 6.11 | A | Raman and infrared | 28.9 | O 71% |
| 73 | 209.8 | 6.29 | A | Raman and infrared | 31.3 | O 71% |
| 74 | 212.3 | 6.36 | A | Raman and infrared | 33.2 | O 81% |
| 75 | 219.8 | 6.59 | A | Raman and infrared | 29.3 | O 73% |
| 76 | 220.0 | 6.59 | A | Raman and infrared | 23.3 | O 67%, Ge 22% |
| 77 | 224.5 | 6.73 | A | Raman and infrared | 24.6 | O 76% |
| 78 | 228.4 | 6.85 | A | Raman and infrared | 30.4 | O 78% |
| 79 | 229.9 | 6.89 | A | Raman and infrared | 26.2 | O 74% |
| 80 | 231.4 | 6.94 | A | Raman and infrared | 24.3 | O 77% |
| 81 | 233.2 | 6.99 | A | Raman and infrared | 27.1 | O 76% |
| 82 | 236.1 | 7.08 | A | Raman and infrared | 24.8 | O 75% |
| 83 | 238.9 | 7.16 | A | Raman and infrared | 20.9 | O 81% |
| 84 | 241.8 | 7.25 | A | Raman and infrared | 23.2 | O 76% |
| 85 | 243.9 | 7.31 | A | Raman and infrared | 29.1 | O 72% |
| 86 | 249.7 | 7.49 | A | Raman and infrared | 21.6 | O 61%, Zr 20% |
| 87 | 252.4 | 7.57 | A | Raman and infrared | 13.9 | O 63%, Zr 31% |
| 88 | 256.5 | 7.69 | A | Raman and infrared | 23.9 | O 66% |
| 89 | 261.6 | 7.84 | A | Raman and infrared | 16.2 | O 85% |
| 90 | 265.4 | 7.96 | A | Raman and infrared | 21.4 | O 78% |
| 91 | 266.0 | 7.97 | A | Raman and infrared | 19.3 | O 83% |
| 92 | 267.5 | 8.02 | A | Raman and infrared | 20.0 | O 78% |
| 93 | 269.0 | 8.07 | A | Raman and infrared | 17.4 | O 76%, Zr 17% |
| 94 | 274.3 | 8.22 | A | Raman and infrared | 14.4 | O 57%, Zr 26% |
| 95 | 278.4 | 8.35 | A | Raman and infrared | 22.7 | O 75% |
| 96 | 281.8 | 8.45 | A | Raman and infrared | 18.8 | O 69%, Zr 22% |
| 97 | 282.4 | 8.47 | A | Raman and infrared | 21.5 | O 76%, Zr 18% |
| 98 | 284.0 | 8.51 | A | Raman and infrared | 22.3 | O 80% |
| 99 | 288.7 | 8.65 | A | Raman and infrared | 17.1 | O 84% |
| 100 | 291.4 | 8.74 | A | Raman and infrared | 18.6 | O 76%, Zr 18% |
| 101 | 297.9 | 8.93 | A | Raman and infrared | 18.9 | O 85% |
| 102 | 305.3 | 9.15 | A | Raman and infrared | 21.9 | O 82% |
| 103 | 305.6 | 9.16 | A | Raman and infrared | 16.7 | O 79% |
| 104 | 310.9 | 9.32 | A | Raman and infrared | 11.2 | O 86% |
| 105 | 312.6 | 9.37 | A | Raman and infrared | 8.9 | O 65%, Ti 24% |
| 106 | 316.8 | 9.50 | A | Raman and infrared | 11.0 | O 60%, Ti 22% |
| 107 | 318.1 | 9.54 | A | Raman and infrared | 22.6 | O 83% |
| 108 | 324.8 | 9.74 | A | Raman and infrared | 23.4 | O 84% |
| 109 | 326.5 | 9.79 | A | Raman and infrared | 16.2 | O 88% |
| 110 | 328.4 | 9.85 | A | Raman and infrared | 21.1 | O 90% |
| 111 | 331.2 | 9.93 | A | Raman and infrared | 23.2 | O 86% |
| 112 | 332.1 | 9.96 | A | Raman and infrared | 18.4 | O 75% |
| 113 | 336.4 | 10.09 | A | Raman and infrared | 22.4 | O 81% |
| 114 | 347.5 | 10.42 | A | Raman and infrared | 24.0 | O 76% |
| 115 | 352.8 | 10.58 | A | Raman and infrared | 25.7 | O 76% |
| 116 | 353.8 | 10.61 | A | Raman and infrared | 14.3 | O 75% |
| 117 | 361.9 | 10.85 | A | Raman and infrared | 18.1 | O 89% |
| 118 | 366.0 | 10.97 | A | Raman and infrared | 21.6 | O 83% |
| 119 | 369.0 | 11.06 | A | Raman and infrared | 15.9 | O 87% |
| 120 | 375.0 | 11.24 | A | Raman and infrared | 21.8 | O 84% |
| 121 | 376.6 | 11.29 | A | Raman and infrared | 27.0 | O 89% |
| 122 | 383.9 | 11.51 | A | Raman and infrared | 25.0 | O 82% |
| 123 | 388.4 | 11.64 | A | Raman and infrared | 22.3 | O 85% |
| 124 | 390.7 | 11.71 | A | Raman and infrared | 26.5 | O 79% |
| 125 | 397.5 | 11.92 | A | Raman and infrared | 23.5 | O 88% |
| 126 | 403.0 | 12.08 | A | Raman and infrared | 21.4 | O 76% |
| 127 | 406.6 | 12.19 | A | Raman and infrared | 23.6 | O 81% |
| 128 | 414.4 | 12.42 | A | Raman and infrared | 29.4 | O 77% |
| 129 | 416.3 | 12.48 | A | Raman and infrared | 18.9 | O 78% |
| 130 | 421.1 | 12.62 | A | Raman and infrared | 13.1 | O 83% |
| 131 | 424.5 | 12.73 | A | Raman and infrared | 22.7 | O 91% |
| 132 | 433.0 | 12.98 | A | Raman and infrared | 15.2 | O 94% |
| 133 | 440.0 | 13.19 | A | Raman and infrared | 23.4 | O 87% |
| 134 | 458.3 | 13.74 | A | Raman and infrared | 13.4 | O 70%, Si 28% |
| 135 | 463.3 | 13.89 | A | Raman and infrared | 10.3 | O 67%, Si 30% |
| 136 | 468.2 | 14.04 | A | Raman and infrared | 11.7 | O 75%, Si 24% |
| 137 | 476.1 | 14.27 | A | Raman and infrared | 16.8 | O 74%, Si 22% |
| 138 | 477.9 | 14.33 | A | Raman and infrared | 13.6 | O 71%, Si 24% |
| 139 | 496.8 | 14.89 | A | Raman and infrared | 5.1 | O 96% |
| 140 | 507.4 | 15.21 | A | Raman and infrared | 7.4 | O 78%, Si 21% |
| 141 | 521.8 | 15.64 | A | Raman and infrared | 15.6 | O 87% |
| 142 | 524.3 | 15.72 | A | Raman and infrared | 9.0 | O 59%, Si 40% |
| 143 | 529.3 | 15.87 | A | Raman and infrared | 12.0 | O 63%, Si 34% |
| 144 | 542.4 | 16.26 | A | Raman and infrared | 5.2 | O 57%, Si 38% |
| 145 | 561.4 | 16.83 | A | Raman and infrared | 4.4 | O 97% |
| 146 | 568.2 | 17.03 | A | Raman and infrared | 6.9 | O 88% |
| 147 | 581.3 | 17.43 | A | Raman and infrared | 5.4 | O 96% |
| 148 | 601.1 | 18.02 | A | Raman and infrared | 7.6 | O 93% |
| 149 | 624.7 | 18.73 | A | Raman and infrared | 14.3 | O 92% |
| 150 | 646.2 | 19.37 | A | Raman and infrared | 8.2 | O 91% |
| 151 | 648.0 | 19.43 | A | Raman and infrared | 8.3 | O 92% |
| 152 | 669.7 | 20.08 | A | Raman and infrared | 5.9 | O 93% |
| 153 | 675.9 | 20.26 | A | Raman and infrared | 7.1 | O 92% |
| 154 | 679.9 | 20.38 | A | Raman and infrared | 13.7 | O 83% |
| 155 | 702.6 | 21.06 | A | Raman and infrared | 12.4 | O 84% |
| 156 | 718.0 | 21.53 | A | Raman and infrared | 9.0 | O 75%, Ti 22% |
| 157 | 748.4 | 22.44 | A | Raman and infrared | 10.8 | O 84% |
| 158 | 760.5 | 22.80 | A | Raman and infrared | 9.0 | O 81% |
| 159 | 769.1 | 23.06 | A | Raman and infrared | 8.8 | O 83% |
| 160 | 775.3 | 23.24 | A | Raman and infrared | 12.0 | O 84% |
| 161 | 785.6 | 23.55 | A | Raman and infrared | 8.9 | O 87% |
| 162 | 798.6 | 23.94 | A | Raman and infrared | 5.8 | O 86% |
| 163 | 803.6 | 24.09 | A | Raman and infrared | 18.3 | O 87% |
| 164 | 806.7 | 24.18 | A | Raman and infrared | 8.3 | O 89% |
| 165 | 813.0 | 24.37 | A | Raman and infrared | 5.7 | O 70%, Si 30%; stretches Si–O |
| 166 | 822.0 | 24.64 | A | Raman and infrared | 15.0 | O 82% |
| 167 | 843.3 | 25.28 | A | Raman and infrared | 4.5 | O 78%, Si 21%; stretches Si–O |
| 168 | 845.4 | 25.34 | A | Raman and infrared | 4.6 | O 84%; stretches Si–O |
| 169 | 856.4 | 25.67 | A | Raman and infrared | 3.9 | O 76%, Si 22%; stretches Si–O |
| 170 | 862.3 | 25.85 | A | Raman and infrared | 5.0 | O 87%; stretches Si–O |
| 171 | 872.6 | 26.16 | A | Raman and infrared | 6.1 | O 89%; stretches Si–O |
| 172 | 880.0 | 26.38 | A | Raman and infrared | 6.8 | O 84%; stretches Si–O |
| 173 | 881.1 | 26.42 | A | Raman and infrared | 6.3 | O 83%, Si 16%; stretches Si–O |
| 174 | 891.9 | 26.74 | A | Raman and infrared | 9.1 | O 76%, Si 23%; stretches Si–O |
| 175 | 991.9 | 29.74 | A | Raman and infrared | 2.6 | O 52%, Si 47%; stretches Si–O |
| 176 | 1007.8 | 30.21 | A | Raman and infrared | 3.0 | O 52%, Si 48%; stretches Si–O |
| 177 | 1022.6 | 30.66 | A | Raman and infrared | 3.0 | O 52%, Si 48%; stretches Si–O |

The eigenvectors of the lowest and highest modes follow, weighted by mass and of unit length, with one partner of any degenerate set:

| Atom | 51 cm⁻¹ (A) | 54 cm⁻¹ (A) | 59 cm⁻¹ (A) | 1008 cm⁻¹ (A) | 1023 cm⁻¹ (A) |
| --- | --- | --- | --- | --- | --- |
| O1 | -0.058 0.042 0.029 | -0.006 -0.032 -0.020 | 0.039 0.040 0.011 | -0.021 0.001 -0.004 | -0.014 -0.006 -0.003 |
| O2 | -0.003 0.107 -0.104 | 0.007 -0.034 0.035 | 0.024 0.055 -0.034 | 0.004 -0.021 -0.016 | -0.002 -0.003 -0.001 |
| O3 | 0.002 -0.031 -0.037 | -0.029 -0.019 0.054 | 0.008 0.023 0.067 | 0.337 0.275 0.235 | 0.074 0.052 0.048 |
| O4 | 0.019 -0.007 -0.062 | 0.017 -0.017 0.039 | 0.010 0.007 -0.059 | -0.014 -0.013 0.002 | -0.002 0.001 -0.003 |
| O5 | 0.007 0.009 0.055 | 0.052 0.028 -0.020 | -0.005 -0.055 0.008 | -0.010 0.008 0.010 | -0.006 0.003 0.001 |
| O6 | 0.010 -0.005 -0.062 | 0.012 0.007 0.024 | 0.002 -0.032 -0.027 | -0.002 -0.015 0.013 | 0.000 -0.002 -0.001 |
| O7 | 0.013 0.006 0.044 | 0.018 -0.006 -0.011 | 0.043 0.052 0.009 | 0.004 -0.003 0.001 | 0.012 -0.008 0.011 |
| O8 | 0.008 -0.020 -0.051 | 0.004 -0.006 0.022 | 0.009 0.031 -0.016 | 0.001 -0.004 -0.010 | -0.006 0.019 0.027 |
| O9 | -0.008 0.029 -0.091 | -0.017 -0.008 -0.070 | -0.029 -0.016 0.039 | 0.078 0.066 -0.054 | -0.381 -0.282 0.252 |
| O10 | -0.004 -0.003 -0.068 | 0.020 -0.001 0.047 | 0.010 -0.029 -0.057 | -0.003 -0.006 -0.004 | 0.024 0.019 0.003 |
| O11 | 0.062 -0.053 0.017 | 0.001 0.027 -0.003 | -0.044 -0.048 0.022 | 0.006 0.004 -0.002 | 0.012 0.049 0.014 |
| O12 | 0.006 -0.106 -0.081 | 0.025 0.055 0.037 | -0.012 -0.045 -0.027 | 0.002 -0.004 0.002 | -0.004 0.020 -0.014 |
| O13 | -0.019 0.165 0.136 | 0.016 -0.044 -0.019 | 0.035 0.026 0.006 | 0.000 0.001 -0.001 | -0.002 0.004 -0.001 |
| O14 | -0.174 0.071 -0.141 | 0.063 -0.024 0.058 | 0.075 0.062 -0.002 | 0.009 -0.002 -0.008 | 0.010 -0.007 -0.006 |
| O15 | 0.042 -0.044 0.004 | 0.016 0.013 -0.017 | 0.005 0.027 0.053 | 0.003 0.000 -0.004 | 0.004 0.000 -0.001 |
| O16 | -0.030 0.043 0.004 | 0.031 0.005 0.020 | 0.019 -0.027 -0.052 | -0.002 0.000 -0.001 | -0.004 0.000 0.004 |
| O17 | 0.202 -0.076 0.162 | 0.027 0.053 -0.020 | -0.059 -0.059 0.015 | -0.005 0.004 0.001 | -0.010 0.004 0.008 |
| O18 | 0.028 -0.166 -0.128 | 0.022 0.051 0.046 | -0.010 -0.017 -0.002 | 0.002 -0.004 -0.001 | 0.000 -0.002 0.001 |
| O19 | 0.000 0.118 0.100 | 0.013 -0.035 -0.027 | 0.021 0.059 0.034 | 0.004 -0.020 0.015 | 0.001 -0.008 0.006 |
| O20 | -0.065 0.049 -0.029 | -0.006 -0.039 0.008 | 0.039 0.047 -0.009 | -0.022 0.001 0.005 | -0.012 -0.013 0.000 |
| O21 | 0.022 -0.011 0.071 | 0.021 -0.025 -0.043 | 0.008 0.013 0.065 | -0.015 -0.014 -0.002 | -0.007 -0.003 0.002 |
| O22 | -0.010 -0.029 0.058 | -0.032 -0.007 -0.061 | 0.012 0.018 -0.068 | 0.351 0.263 -0.227 | 0.081 0.051 -0.052 |
| O23 | 0.005 0.006 0.055 | 0.017 0.004 -0.020 | -0.001 -0.035 0.026 | -0.001 -0.015 -0.013 | 0.002 -0.004 -0.002 |
| O24 | 0.009 0.004 -0.047 | 0.049 0.035 0.010 | -0.004 -0.057 -0.008 | -0.010 0.007 -0.009 | -0.008 0.006 -0.007 |
| O25 | -0.001 -0.002 0.058 | 0.016 -0.010 -0.018 | 0.006 0.022 0.018 | -0.002 -0.003 0.005 | 0.002 0.014 -0.010 |
| O26 | 0.014 -0.003 -0.054 | 0.027 0.000 0.021 | 0.044 0.053 -0.012 | 0.002 -0.002 0.000 | 0.012 -0.008 -0.008 |
| O27 | -0.005 -0.006 0.067 | 0.032 -0.019 -0.032 | 0.002 -0.009 0.050 | -0.001 -0.004 0.003 | 0.010 0.010 0.000 |
| O28 | -0.006 0.020 0.065 | -0.011 -0.006 0.058 | -0.022 -0.033 -0.030 | 0.064 0.059 0.043 | -0.311 -0.248 -0.199 |
| O29 | 0.009 -0.090 0.094 | 0.026 0.046 -0.032 | -0.016 -0.036 0.020 | 0.002 -0.004 -0.003 | -0.001 0.018 0.014 |
| O30 | 0.046 -0.043 -0.026 | -0.003 0.010 0.007 | -0.040 -0.034 -0.011 | 0.004 0.009 0.000 | 0.025 0.001 0.006 |
| O31 | -0.181 0.084 0.170 | 0.081 -0.021 -0.069 | 0.079 0.064 0.001 | 0.005 0.002 0.004 | 0.006 -0.001 -0.001 |
| O32 | -0.026 0.164 -0.137 | 0.015 -0.045 0.022 | 0.036 0.028 -0.011 | 0.001 0.001 0.002 | -0.002 0.005 -0.001 |
| O33 | -0.030 0.039 0.007 | 0.037 0.011 -0.019 | 0.017 -0.027 0.048 | -0.001 0.001 0.001 | -0.004 0.000 -0.005 |
| O34 | 0.043 -0.037 -0.014 | 0.017 0.013 0.031 | 0.006 0.026 -0.058 | 0.003 0.000 0.005 | 0.002 -0.001 0.001 |
| O35 | 0.036 -0.179 0.139 | 0.029 0.063 -0.045 | -0.018 -0.025 0.000 | 0.002 -0.004 0.001 | 0.000 -0.004 -0.002 |
| O36 | 0.211 -0.074 -0.182 | 0.033 0.057 0.015 | -0.042 -0.051 -0.016 | -0.004 0.003 0.000 | -0.009 0.000 -0.004 |
| Si1 | -0.096 0.021 0.019 | 0.007 -0.014 -0.007 | 0.061 0.049 0.001 | -0.535 -0.417 -0.002 | -0.122 -0.079 0.005 |
| Si2 | 0.014 -0.056 -0.057 | 0.013 0.021 0.028 | -0.005 -0.022 -0.019 | -0.001 0.009 0.008 | -0.005 -0.063 -0.027 |
| Si3 | 0.100 -0.021 -0.022 | 0.006 0.029 -0.002 | -0.061 -0.042 0.001 | -0.108 -0.098 0.008 | 0.535 0.409 -0.042 |
| Ti1 | -0.053 0.050 0.015 | 0.044 0.000 -0.020 | 0.028 -0.065 0.005 | 0.008 -0.008 -0.001 | 0.007 -0.008 0.003 |
| Ti2 | 0.070 -0.053 -0.015 | 0.004 -0.003 0.009 | 0.015 0.031 -0.002 | -0.005 0.007 -0.001 | -0.010 0.010 -0.001 |
| Ge1 | 0.020 0.050 -0.105 | 0.008 -0.014 0.046 | 0.014 0.020 -0.031 | 0.012 0.013 -0.001 | 0.003 0.001 0.001 |
| Ge2 | 0.009 0.074 0.095 | 0.022 -0.045 -0.034 | 0.010 0.037 0.026 | 0.012 0.014 0.001 | 0.003 0.006 0.000 |
| Ge3 | -0.014 -0.048 0.108 | 0.031 0.006 -0.028 | -0.001 -0.007 0.024 | 0.002 0.002 -0.001 | -0.012 -0.011 -0.001 |
| Zr1 | -0.003 0.058 0.020 | 0.050 -0.041 0.008 | 0.028 0.048 -0.009 | 0.002 0.003 0.000 | 0.004 -0.007 0.000 |
| Zr2 | 0.027 -0.064 -0.015 | 0.049 0.026 0.016 | -0.002 -0.041 -0.004 | -0.004 0.009 0.000 | -0.002 0.002 -0.001 |
| Ba1 | -0.047 0.061 -0.200 | -0.408 -0.112 -0.359 | 0.117 0.224 0.074 | 0.005 -0.006 -0.001 | 0.002 0.000 0.004 |
| Ba2 | 0.017 0.077 -0.068 | -0.004 -0.136 0.087 | 0.091 0.122 -0.110 | -0.004 0.007 -0.001 | -0.002 0.000 0.001 |
| Ba3 | -0.013 -0.047 -0.053 | -0.198 0.040 0.243 | -0.412 -0.119 0.218 | 0.000 -0.003 0.004 | -0.006 0.004 0.000 |
| Ba4 | 0.029 -0.086 -0.029 | 0.062 -0.015 0.020 | -0.088 -0.091 -0.086 | 0.001 0.002 0.001 | 0.004 -0.007 -0.001 |
| Ba5 | 0.049 -0.017 0.160 | 0.086 0.037 0.114 | 0.031 -0.028 -0.219 | 0.001 0.000 0.002 | -0.001 -0.001 -0.006 |
| Ba6 | -0.002 0.025 -0.106 | 0.096 0.008 0.036 | 0.095 0.020 0.232 | 0.001 0.001 0.006 | -0.001 0.000 0.002 |
| Ba7 | -0.003 0.065 0.045 | 0.014 -0.094 -0.039 | 0.085 0.087 0.072 | -0.004 0.007 0.001 | -0.002 0.001 0.000 |
| Ba8 | -0.145 0.052 0.162 | -0.338 -0.062 0.250 | 0.113 0.166 0.016 | 0.005 -0.006 0.001 | 0.002 0.001 -0.003 |
| Ba9 | -0.006 -0.120 0.033 | 0.076 0.034 -0.019 | -0.077 -0.142 0.085 | 0.000 0.002 -0.001 | 0.004 -0.006 0.000 |
| Ba10 | -0.104 -0.020 0.057 | -0.235 0.136 -0.263 | -0.324 -0.236 -0.214 | 0.000 -0.003 -0.004 | -0.006 0.005 -0.001 |
| Ba11 | -0.050 0.005 0.124 | 0.109 0.020 -0.031 | 0.095 0.001 -0.183 | 0.001 0.001 -0.007 | -0.001 0.000 -0.001 |
| Ba12 | 0.108 -0.006 -0.164 | 0.080 0.044 -0.059 | 0.013 -0.033 0.132 | 0.002 0.000 -0.002 | -0.001 -0.001 0.007 |
| Pb1 | 0.021 -0.002 0.011 | 0.105 0.035 0.052 | 0.054 0.003 0.014 | 0.000 0.000 0.001 | 0.000 0.000 0.000 |
| Pb2 | 0.027 0.001 -0.023 | 0.122 0.054 -0.046 | 0.041 0.003 -0.021 | 0.000 0.000 -0.001 | 0.001 0.000 0.001 |

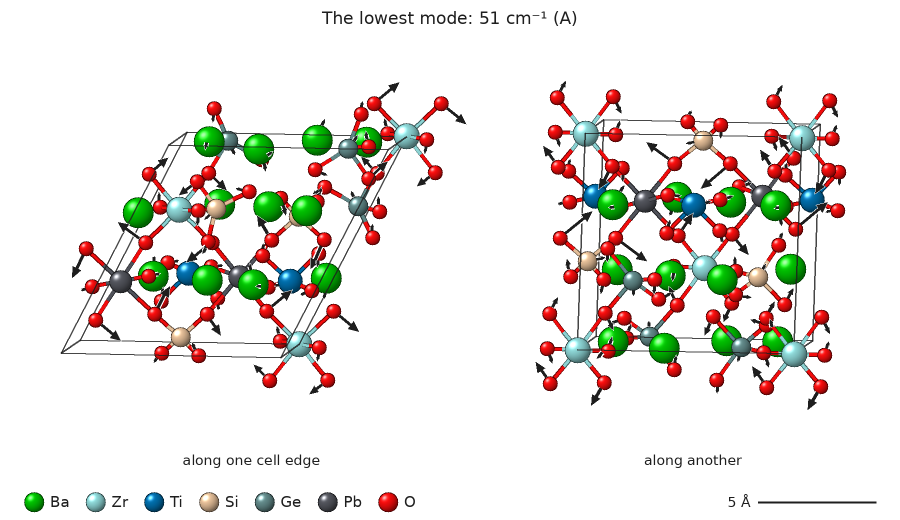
The lowest mode of polymorph F1 of Ba12Zr2Ti2Si3Ge3Pb2O36, at 51 cm⁻¹ (A). Its kinetic energy and motion: O 65%, Ba 25%. The arrows give the atoms' displacements, much enlarged and seen along two edges of the cell. Those under 15% of the largest are left out.

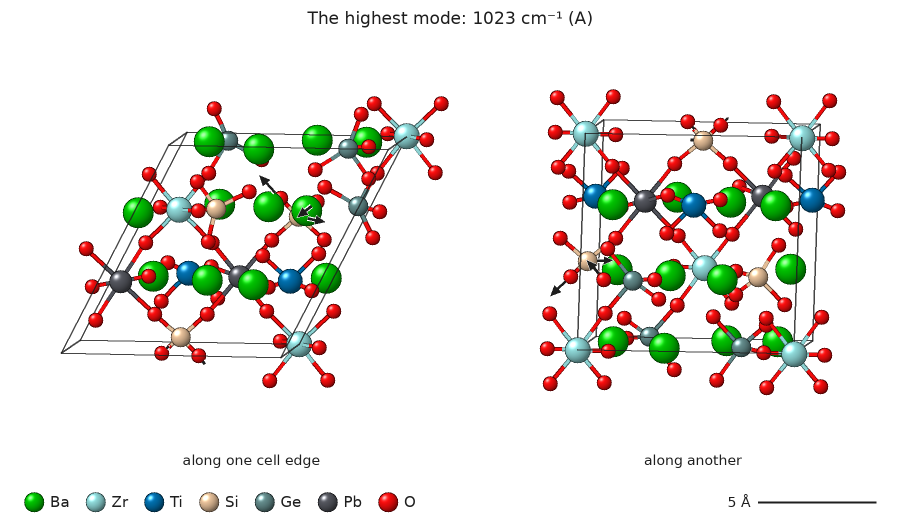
The highest mode of polymorph F1 of Ba12Zr2Ti2Si3Ge3Pb2O36, at 1023 cm⁻¹ (A). Its kinetic energy and motion: O 52%, Si 48%; stretches Si–O. The arrows give the atoms' displacements, much enlarged and seen along two edges of the cell. Those under 15% of the largest are left out.

### Convergence and error bars

To test the settings, a mode was frozen in, by 0.03 Å for the atom that moves most, in both senses. The table has its normal coordinate Q in Å √amu, and the returned forces projected on it, in eV/(Å √amu). The frequency is 521.47 times the root of (F₋ − F₊)/2Q.

| Mode | k-mesh | Cutoff (eV) | Q | F₊ | F₋ | cm⁻¹ |
| --- | --- | --- | --- | --- | --- | --- |
| 54 cm⁻¹ (A) | 3×3×3 | 500 | 0.63363 | -0.006897 | 0.006878 | 54.37 |
| 54 cm⁻¹ (A) | 4×4×4 | 500 | 0.63363 | -0.006897 | 0.006878 | 54.37 |
| 54 cm⁻¹ (A) | 3×3×3 | 650 | 0.63363 | -0.006890 | 0.006944 | 54.49 |
| 1023 cm⁻¹ (A) | 3×3×3 | 500 | 0.22352 | -0.898442 | 0.843718 | 1029.43 |
| 1023 cm⁻¹ (A) | 4×4×4 | 500 | 0.22352 | -0.898441 | 0.843718 | 1029.43 |
| 1023 cm⁻¹ (A) | 3×3×3 | 650 | 0.22352 | -0.898610 | 0.844004 | 1029.57 |

So the mode at 54 cm⁻¹ (A) moves by 0.00 for the finer mesh, 0.12 for the higher cutoff, 0.10 for freezing the mode in place of single atoms and 0.14 for the noise in the force constants, which add in quadrature to ±0.3 cm⁻¹.

So the mode at 1023 cm⁻¹ (A) moves by 0.00 for the finer mesh, 0.13 for the higher cutoff, 6.85 for freezing the mode in place of single atoms and 0.04 for the noise in the force constants, which add in quadrature to ±6.9 cm⁻¹.

A frozen mode moves its atoms further than the force constants' step does, so in a stiff bond the change from freezing it is largely that longer step's anharmonicity, and overstates the error.

The error bars are numerical, and rounded up. They leave out the functional's own error, which is usually the larger, and all effects of temperature.

### Against the learned potential

The search for structures calculated the same modes in its learned interatomic potential, which is neither PET-MAD nor PET-OMat, and returned the frequencies in the last column.

| Place | DFT (cm⁻¹) | Potential (cm⁻¹) |
| --- | --- | --- |
| 1 | 51 | 50 |
| 2 | 54 | 52 |
| 3 | 59 | 57 |
| 4 | 65 | 66 |
| 5 | 66 | 67 |
| 6 | 68 | 69 |
| 7 | 74 | 74 |
| 8 | 77 | 77 |
| 9 | 79 | 79 |
| 10 | 79 | 79 |
| 11 | 80 | 81 |
| 12 | 83 | 84 |
| 13 | 84 | 85 |
| 14 | 86 | 87 |
| 15 | 86 | 87 |
| 16 | 87 | 88 |
| 17 | 88 | 89 |
| 18 | 90 | 91 |
| 19 | 93 | 94 |
| 20 | 96 | 98 |
| 21 | 97 | 98 |
| 22 | 98 | 99 |
| 23 | 99 | 101 |
| 24 | 100 | 101 |
| 25 | 101 | 102 |
| 26 | 104 | 105 |
| 27 | 106 | 106 |
| 28 | 108 | 109 |
| 29 | 109 | 110 |
| 30 | 111 | 113 |
| 31 | 113 | 114 |
| 32 | 114 | 116 |
| 33 | 116 | 118 |
| 34 | 116 | 119 |
| 35 | 119 | 121 |
| 36 | 123 | 123 |
| 37 | 124 | 125 |
| 38 | 125 | 126 |
| 39 | 125 | 128 |
| 40 | 128 | 130 |
| 41 | 128 | 131 |
| 42 | 131 | 135 |
| 43 | 137 | 139 |
| 44 | 142 | 143 |
| 45 | 144 | 147 |
| 46 | 145 | 147 |
| 47 | 148 | 150 |
| 48 | 151 | 153 |
| 49 | 154 | 156 |
| 50 | 156 | 159 |
| 51 | 157 | 161 |
| 52 | 161 | 164 |
| 53 | 163 | 166 |
| 54 | 165 | 169 |
| 55 | 170 | 174 |
| 56 | 171 | 175 |
| 57 | 173 | 177 |
| 58 | 176 | 180 |
| 59 | 176 | 181 |
| 60 | 177 | 182 |
| 61 | 180 | 184 |
| 62 | 182 | 186 |
| 63 | 183 | 188 |
| 64 | 186 | 191 |
| 65 | 187 | 192 |
| 66 | 191 | 196 |
| 67 | 194 | 197 |
| 68 | 195 | 200 |
| 69 | 199 | 203 |
| 70 | 200 | 204 |
| 71 | 203 | 207 |
| 72 | 204 | 208 |
| 73 | 210 | 214 |
| 74 | 212 | 217 |
| 75 | 220 | 225 |
| 76 | 220 | 225 |
| 77 | 224 | 228 |
| 78 | 228 | 233 |
| 79 | 230 | 234 |
| 80 | 231 | 236 |
| 81 | 233 | 237 |
| 82 | 236 | 241 |
| 83 | 239 | 244 |
| 84 | 242 | 247 |
| 85 | 244 | 249 |
| 86 | 250 | 254 |
| 87 | 252 | 258 |
| 88 | 256 | 261 |
| 89 | 262 | 268 |
| 90 | 265 | 270 |
| 91 | 266 | 273 |
| 92 | 267 | 274 |
| 93 | 269 | 276 |
| 94 | 274 | 281 |
| 95 | 278 | 285 |
| 96 | 282 | 288 |
| 97 | 282 | 288 |
| 98 | 284 | 290 |
| 99 | 289 | 296 |
| 100 | 291 | 298 |
| 101 | 298 | 306 |
| 102 | 305 | 311 |
| 103 | 306 | 312 |
| 104 | 311 | 317 |
| 105 | 313 | 319 |
| 106 | 317 | 321 |
| 107 | 318 | 325 |
| 108 | 325 | 331 |
| 109 | 327 | 333 |
| 110 | 328 | 335 |
| 111 | 331 | 339 |
| 112 | 332 | 340 |
| 113 | 336 | 343 |
| 114 | 347 | 352 |
| 115 | 353 | 360 |
| 116 | 354 | 361 |
| 117 | 362 | 369 |
| 118 | 366 | 373 |
| 119 | 369 | 377 |
| 120 | 375 | 382 |
| 121 | 377 | 385 |
| 122 | 384 | 392 |
| 123 | 388 | 395 |
| 124 | 391 | 398 |
| 125 | 397 | 404 |
| 126 | 403 | 409 |
| 127 | 407 | 414 |
| 128 | 414 | 423 |
| 129 | 416 | 425 |
| 130 | 421 | 430 |
| 131 | 425 | 434 |
| 132 | 433 | 441 |
| 133 | 440 | 449 |
| 134 | 458 | 469 |
| 135 | 463 | 475 |
| 136 | 468 | 480 |
| 137 | 476 | 487 |
| 138 | 478 | 488 |
| 139 | 497 | 514 |
| 140 | 507 | 515 |
| 141 | 522 | 525 |
| 142 | 524 | 537 |
| 143 | 529 | 541 |
| 144 | 542 | 553 |
| 145 | 561 | 571 |
| 146 | 568 | 576 |
| 147 | 581 | 593 |
| 148 | 601 | 618 |
| 149 | 625 | 643 |
| 150 | 646 | 665 |
| 151 | 648 | 667 |
| 152 | 670 | 689 |
| 153 | 676 | 695 |
| 154 | 680 | 698 |
| 155 | 703 | 719 |
| 156 | 718 | 734 |
| 157 | 748 | 762 |
| 158 | 760 | 776 |
| 159 | 769 | 787 |
| 160 | 775 | 792 |
| 161 | 786 | 802 |
| 162 | 799 | 815 |
| 163 | 804 | 816 |
| 164 | 807 | 819 |
| 165 | 813 | 825 |
| 166 | 822 | 836 |
| 167 | 843 | 854 |
| 168 | 845 | 856 |
| 169 | 856 | 868 |
| 170 | 862 | 875 |
| 171 | 873 | 888 |
| 172 | 880 | 892 |
| 173 | 881 | 894 |
| 174 | 892 | 905 |
| 175 | 992 | 1001 |
| 176 | 1008 | 1019 |
| 177 | 1023 | 1034 |

Paired in order of frequency, the learned potential's 177 optical modes differ from DFT's by 8 cm⁻¹ in root mean square, and by 20 at most. Above 100 cm⁻¹ the potential is 2.0% higher at the median. Its lowest is 50 cm⁻¹ and its highest 1034. Each method is on its own relaxed cell.

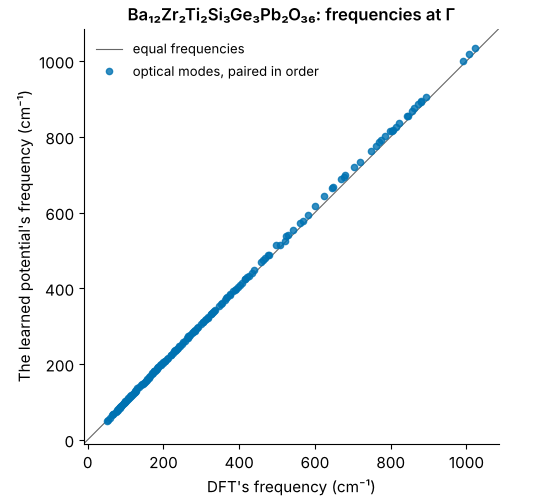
The optical frequencies at Γ of polymorph F1 of Ba12Zr2Ti2Si3Ge3Pb2O36, in the learned potential against DFT, paired in order of frequency and not by symmetry. An imaginary frequency is drawn as negative.

```
Our DFT code, r²SCAN+rVV10, a relaxation of the cell and the atoms: 60 atoms (P1 at rest), 3×3×3 k-points, 500 eV, 12 s on one NVIDIA H100 GPU
Our DFT code, r²SCAN+rVV10, the forces and stress at rest: 60 atoms (P1 at rest), 3×3×3 k-points, 500 eV, 5 s on one NVIDIA H100 GPU
Our DFT code, r²SCAN+rVV10, the forces of a displaced cell: 60 atoms (P1 at rest), 3×3×3 k-points, 500 eV, 5 s (median of 360 runs) on one NVIDIA H100 GPU
Our DFT code, r²SCAN+rVV10, the forces of a frozen mode: 60 atoms (P1 at rest), 3×3×3 k-points, 500 eV, 5 s (median of 4 runs) on one NVIDIA H100 GPU
Our DFT code, r²SCAN+rVV10, the forces of a frozen mode: 60 atoms (P1 at rest), 4×4×4 k-points, 500 eV, 7 s (median of 4 runs) on one NVIDIA H100 GPU
Our DFT code, r²SCAN+rVV10, the forces of a frozen mode: 60 atoms (P1 at rest), 3×3×3 k-points, 650 eV, 6 s (median of 4 runs) on one NVIDIA H100 GPU
```

### Limits

Only Γ was calculated, so these modes say nothing of distortions that enlarge the cell. They are harmonic, at 0 K.

## Permittivity and Born charges: polymorph F1 of Ba12Zr2Ti2Si3Ge3Pb2O36

The state of this polymorph that was run is F1-1.

### The electrons' response

A steady field polarises the electrons while the nuclei stay where they are. Density-functional perturbation theory gives that response, local fields included, here in r²SCAN in our DFT code, starting from a mesh of 2×3×2 k-points. The cell is the one that was relaxed for the vibrations, in r²SCAN+rVV10, and the axes are its Cartesian ones. The gap in this run is 2.73 eV.

It returned the following, as our script lays it out, with the sites numbered from 0 in the order O1, O2, O3, O4, O5, O6, O7, O8, O9, O10, O11, O12, O13, O14, O15, O16, O17, O18, O19, O20, O21, O22, O23, O24, O25, O26, O27, O28, O29, O30, O31, O32, O33, O34, O35, O36, Si1, Si2, Si3, Ti1, Ti2, Ge1, Ge2, Ge3, Zr1, Zr2, Ba1, Ba2, Ba3, Ba4, Ba5, Ba6, Ba7, Ba8, Ba9, Ba10, Ba11, Ba12, Pb1, Pb2.

```
  ε∞ (high-frequency dielectric tensor):
        4.107101    -0.014086     0.002011
       -0.014086     4.088271    -0.000244
        0.002011    -0.000244     3.996048
  Born effective charges Z* (e; rows j = field, columns β = displacement):
    site 0:
         -1.843823    -0.010000     0.101568
          0.150723    -2.504991    -0.019664
          0.058942    -0.146089    -1.850091
    site 1:
         -2.282587     0.554638     0.705866
          0.508808    -2.253577    -0.867038
          0.702856    -0.960271    -3.136501
    site 2:
         -2.041293    -0.104553    -0.360395
         -0.134954    -2.229307    -0.211972
         -0.444214    -0.285199    -2.142951
    site 3:
         -3.447782    -0.966291     0.101704
         -0.935067    -2.253390     0.053029
          0.259575     0.145106    -1.823389
    site 4:
         -2.031086     0.591232     0.473816
          0.597667    -2.626828    -0.769583
          0.356929    -0.538696    -2.075685
    site 5:
         -2.234533     0.252239    -0.352942
          0.118758    -1.953295     0.152852
         -0.275833     0.290797    -2.593629
    site 6:
         -2.065653     0.551627    -0.409379
          0.533523    -2.622773     0.668551
         -0.282395     0.450306    -2.020583
    site 7:
         -2.277560     0.135232     0.350292
          0.086365    -1.850120    -0.072306
          0.263261    -0.074900    -2.629236
    site 8:
         -2.053502    -0.008989     0.313470
         -0.014295    -2.157998     0.218991
          0.427176     0.271794    -2.174202
    site 9:
         -3.404751    -0.853497    -0.133717
         -0.808736    -2.126090    -0.071282
         -0.272657    -0.142838    -1.819468
    site 10:
         -1.869058     0.039696    -0.082139
          0.161941    -2.630481    -0.066931
         -0.045689     0.029935    -1.903339
    site 11:
         -2.307965     0.497867    -0.683103
          0.474330    -2.130042     0.750944
         -0.683472     0.801883    -3.014612
    site 12:
         -2.203305     0.562152    -0.603055
          0.422434    -2.571702     0.948216
         -0.552912     1.024238    -2.848265
    site 13:
         -2.063804     0.481659     0.470148
          0.569621    -2.511625    -0.542172
          0.534244    -0.580235    -2.259668
    site 14:
         -3.268228    -1.074886    -0.166183
         -1.112207    -2.556633    -0.153264
         -0.136856    -0.138259    -1.767377
    site 15:
         -3.261950    -1.074249    -0.199114
         -1.113069    -2.541203    -0.151554
         -0.207878    -0.166030    -1.775067
    site 16:
         -2.060777     0.499422     0.493707
          0.574892    -2.535313    -0.592829
          0.521819    -0.603890    -2.249127
    site 17:
         -2.209341     0.514954    -0.532243
          0.441008    -2.628678     0.986001
         -0.552693     1.033834    -2.861804
    site 18:
         -2.306042     0.570163    -0.711230
          0.499887    -2.195503     0.844369
         -0.679488     0.955701    -3.140575
    site 19:
         -1.869667    -0.006800    -0.095085
          0.159175    -2.457871     0.016476
         -0.053257     0.148636    -1.850648
    site 20:
         -3.542888    -0.977493    -0.078554
         -0.896596    -2.213755    -0.030400
         -0.245779    -0.146029    -1.782355
    site 21:
         -2.132819    -0.093728     0.318773
         -0.110313    -2.138655     0.262846
          0.435887     0.294626    -2.108376
    site 22:
         -2.222171     0.255659     0.345962
          0.136425    -1.961305    -0.135208
          0.273497    -0.253442    -2.577587
    site 23:
         -2.100486     0.620899    -0.468196
          0.641712    -2.770111     0.790882
         -0.347114     0.555863    -2.009344
    site 24:
         -2.223246     0.250024    -0.345526
          0.138895    -1.969876     0.178438
         -0.281166     0.313880    -2.609553
    site 25:
         -2.094646     0.598236     0.473783
          0.602934    -2.751163    -0.798827
          0.380546    -0.590541    -2.111749
    site 26:
         -3.457006    -0.956172     0.072732
         -0.912710    -2.193675     0.027845
          0.208574     0.118785    -1.827851
    site 27:
         -2.080824    -0.107590    -0.320226
         -0.124113    -2.226211    -0.236951
         -0.406978    -0.290954    -2.141064
    site 28:
         -2.296916     0.532879     0.702054
          0.494423    -2.205131    -0.832473
          0.704774    -0.948658    -3.159900
    site 29:
         -1.851902     0.000268     0.096916
          0.163352    -2.441761    -0.048660
          0.051257    -0.158828    -1.880741
    site 30:
         -2.063821     0.475290    -0.522592
          0.540368    -2.510415     0.647556
         -0.503409     0.612516    -2.272467
    site 31:
         -2.234200     0.583114     0.558957
          0.466405    -2.636985    -0.947675
          0.531251    -1.029280    -2.785250
    site 32:
         -3.376733    -1.104355     0.202646
         -1.087652    -2.498567     0.157317
          0.205478     0.180378    -1.747013
    site 33:
         -3.345006    -1.052970     0.156656
         -1.063505    -2.463274     0.110951
          0.131064     0.118519    -1.770250
    site 34:
         -2.252037     0.599026     0.588384
          0.467864    -2.575943    -0.952938
          0.562492    -1.054346    -2.840272
    site 35:
         -2.098253     0.472667    -0.530672
          0.538513    -2.498144     0.597377
         -0.531331     0.599366    -2.292317
    site 36:
          3.183955    -0.229685     0.072474
         -0.324019     3.509180    -0.122411
         -0.034816    -0.015569     3.135658
    site 37:
          3.694685    -0.011542     0.149941
         -0.173196     3.343947     0.046316
          0.225944    -0.042474     3.646310
    site 38:
          3.163734    -0.267903     0.068978
         -0.371178     3.522521    -0.011043
         -0.030857     0.011050     3.192147
    site 39:
          5.298686     0.198802     0.096157
          0.416561     5.051679    -0.157445
          0.076187    -0.200834     3.220476
    site 40:
          5.326122     0.086822     0.028518
          0.412599     5.100159     0.041334
         -0.004241     0.019941     3.340487
    site 41:
          3.842092     0.006916    -0.286873
         -0.157339     3.556192     0.180366
         -0.342708     0.179313     3.809244
    site 42:
          3.879822     0.027447     0.302604
         -0.171761     3.515967    -0.172209
          0.310566    -0.193213     3.773533
    site 43:
          3.864311     0.048049    -0.325238
         -0.148929     3.561884     0.221187
         -0.336829     0.208529     3.895313
    site 44:
          5.911120    -0.407787    -0.017549
         -0.026328     5.473719     0.034322
         -0.032461     0.186765     5.992501
    site 45:
          5.798906    -0.545134     0.008948
         -0.129823     5.482443    -0.005230
          0.003021     0.068307     6.162232
    site 46:
          2.695424     0.044237    -0.038469
          0.044560     2.851071    -0.150820
          0.008525    -0.061882     2.912704
    site 47:
          2.733695    -0.159601    -0.043219
         -0.128278     2.626956     0.037742
          0.056312     0.076197     2.835396
    site 48:
          2.629894     0.043236     0.024685
          0.119214     2.844478     0.071828
         -0.026413    -0.010172     2.964267
    site 49:
          2.684317    -0.106723     0.044880
         -0.089575     2.670571    -0.027427
         -0.016755    -0.048241     2.865122
    site 50:
          2.821816    -0.112342    -0.159995
         -0.130927     3.022733     0.093645
          0.039526    -0.090109     2.487126
    site 51:
          2.838621    -0.090230    -0.185350
         -0.144241     3.015391     0.059750
         -0.005329    -0.149807     2.474792
    site 52:
          2.714828    -0.090362     0.078802
         -0.081890     2.582550    -0.036944
         -0.039731    -0.041035     2.860800
    site 53:
          2.662327     0.063629     0.059130
          0.096089     2.848779     0.060988
         -0.015997    -0.013845     2.901329
    site 54:
          2.737215    -0.123131    -0.075632
         -0.136668     2.624654     0.059742
          0.039538     0.053331     2.838190
    site 55:
          2.721162     0.032833    -0.011715
          0.019412     2.794392    -0.043556
          0.065366    -0.012533     2.942103
    site 56:
          2.795313    -0.058740     0.143442
         -0.082398     2.973735    -0.076183
         -0.043083     0.142758     2.461529
    site 57:
          2.820551    -0.084339     0.152671
         -0.130307     2.949421    -0.052479
         -0.045017     0.136160     2.452184
    site 58:
          4.771571     0.231562    -0.178754
          0.100916     4.782358    -0.328739
          0.162517    -0.127173     4.356293
    site 59:
          4.885494     0.256618     0.158476
          0.040697     4.687614     0.366351
         -0.119767     0.086856     4.332568
  Z* charge neutrality: 0.02120455 e pre-enforcement
  ε∞ is read to err by 0.011319, Z* by 0.002610 e
```

This build chooses its own k-points for the field. Its relative estimates, times the values, put the error of ε∞ at 0.0113 and that of the charges at 0.00261 e.

The principal values of the electronic permittivity ε∞ are 3.996, 4.081 and 4.115, with a mean of 4.064. Their square roots, 1.999, 2.020 and 2.028, are the refractive indices well below the gap and above the vibrations.

### Born charges

A Born charge Z*(αβ) is the dipole along α that appears for each Å that the atom moves along β, which is also the force along β in a field along α. The charges have to sum to zero over the cell. Our DFT code's raw ones missed that by 0.021 e, which it took off itself. The printed tensors come to the following in e, for one atom of each site:

| Site | Atoms | Mean | Principal values of the symmetric part |
| --- | --- | --- | --- |
| O1 | 1 | -2.066 | -2.52 -1.91 -1.77 |
| O2 | 1 | -2.558 | -4.13 -1.89 -1.66 |
| O3 | 1 | -2.138 | -2.66 -2.08 -1.67 |
| O4 | 1 | -2.508 | -3.99 -1.80 -1.73 |
| O5 | 1 | -2.245 | -3.44 -1.67 -1.63 |
| O6 | 1 | -2.260 | -2.87 -2.06 -1.85 |
| O7 | 1 | -2.236 | -3.29 -1.73 -1.68 |
| O8 | 1 | -2.252 | -2.82 -2.11 -1.82 |
| O9 | 1 | -2.129 | -2.58 -2.12 -1.69 |
| O10 | 1 | -2.450 | -3.84 -1.79 -1.72 |
| O11 | 1 | -2.134 | -2.64 -1.95 -1.81 |
| O12 | 1 | -2.484 | -3.90 -1.89 -1.66 |
| O13 | 1 | -2.541 | -4.02 -1.89 -1.71 |
| O14 | 1 | -2.278 | -3.36 -1.83 -1.64 |
| O15 | 1 | -2.531 | -4.08 -1.79 -1.73 |
| O16 | 1 | -2.526 | -4.08 -1.76 -1.74 |
| O17 | 1 | -2.282 | -3.41 -1.80 -1.64 |
| O18 | 1 | -2.567 | -4.05 -1.92 -1.73 |
| O19 | 1 | -2.547 | -4.11 -1.91 -1.62 |
| O20 | 1 | -2.059 | -2.48 -1.91 -1.79 |
| O21 | 1 | -2.513 | -4.04 -1.77 -1.73 |
| O22 | 1 | -2.127 | -2.64 -2.04 -1.70 |
| O23 | 1 | -2.254 | -2.84 -2.07 -1.85 |
| O24 | 1 | -2.293 | -3.55 -1.72 -1.61 |
| O25 | 1 | -2.268 | -2.89 -2.06 -1.85 |
| O26 | 1 | -2.319 | -3.56 -1.74 -1.65 |
| O27 | 1 | -2.493 | -3.97 -1.82 -1.70 |
| O28 | 1 | -2.149 | -2.65 -2.07 -1.72 |
| O29 | 1 | -2.554 | -4.11 -1.90 -1.65 |
| O30 | 1 | -2.058 | -2.47 -1.91 -1.79 |
| O31 | 1 | -2.282 | -3.42 -1.79 -1.64 |
| O32 | 1 | -2.552 | -4.02 -1.91 -1.72 |
| O33 | 1 | -2.541 | -4.15 -1.77 -1.71 |
| O34 | 1 | -2.526 | -4.07 -1.77 -1.74 |
| O35 | 1 | -2.556 | -4.06 -1.91 -1.69 |
| O36 | 1 | -2.296 | -3.41 -1.82 -1.66 |
| Si1 | 1 | 3.276 | 3.02 3.13 3.68 |
| Si2 | 1 | 3.562 | 3.31 3.50 3.87 |
| Si3 | 1 | 3.293 | 2.98 3.19 3.71 |
| Ti1 | 1 | 4.524 | 3.20 4.87 5.51 |
| Ti2 | 1 | 4.589 | 3.34 4.94 5.49 |
| Ge1 | 1 | 3.736 | 3.43 3.58 4.19 |
| Ge2 | 1 | 3.723 | 3.40 3.59 4.18 |
| Ge3 | 1 | 3.774 | 3.42 3.64 4.26 |
| Zr1 | 1 | 5.792 | 5.37 5.94 6.07 |
| Zr2 | 1 | 5.815 | 5.27 6.01 6.16 |
| Ba1 | 1 | 2.820 | 2.68 2.78 3.00 |
| Ba2 | 1 | 2.732 | 2.52 2.81 2.87 |
| Ba3 | 1 | 2.813 | 2.60 2.86 2.97 |
| Ba4 | 1 | 2.740 | 2.58 2.76 2.88 |
| Ba5 | 1 | 2.777 | 2.48 2.77 3.08 |
| Ba6 | 1 | 2.776 | 2.44 2.81 3.07 |
| Ba7 | 1 | 2.719 | 2.54 2.75 2.87 |
| Ba8 | 1 | 2.804 | 2.63 2.86 2.92 |
| Ba9 | 1 | 2.733 | 2.53 2.79 2.88 |
| Ba10 | 1 | 2.819 | 2.71 2.80 2.95 |
| Ba11 | 1 | 2.744 | 2.45 2.78 3.00 |
| Ba12 | 1 | 2.741 | 2.44 2.77 3.01 |
| Pb1 | 1 | 4.637 | 4.25 4.67 4.99 |
| Pb2 | 1 | 4.635 | 4.22 4.69 4.99 |

The mean Born charges are -2.35 on O (nominally -2), +3.38 on Si (nominally +4), +4.56 on Ti (nominally +4), +3.74 on Ge (nominally +4), +5.80 on Zr (nominally +4), +2.77 on Ba (nominally +2) and +4.64 on Pb (nominally +4). A Born charge differs from the ion's own charge because electrons shift along the bonds as their lengths change. The nominal charges are only those assumed for the formula, and needn't be the ions' own.

### The lattice's part

In a slow field the ions move too, along the modes that were calculated for the vibrations at Γ. A mode with the mass-weighted eigenvector e has the dipole p(α) = Σ Z*(αβ) e(β)/√m, summed over the atoms, and adds 4π(e²/4πε₀) p(α) p(β)/(V ω²) to the permittivity, where e²/4πε₀ = 14.400 eV Å.

For the mode that adds most, at 54 cm⁻¹ (A), |p|² is 0.10532 e²/amu, ω² is 0.01083 eV/Å²/amu and V is 861.43 Å³. So it adds 4π × 14.400 × 0.10532/(861.43 × 0.01083) = 2.043 to the trace, or 0.681 to the mean. All the real modes that carry a dipole follow.

| cm⁻¹ | Symmetry | Dipole p (e/√amu) | Δε xx | yy | zz | yz | xz | xy | Mean |
| --- | --- | --- | --- | --- | --- | --- | --- | --- | --- |
| 51.4 | A | -0.0750 -0.0011 -0.0164 | 0.122 | 0.000 | 0.006 | 0.000 | 0.027 | 0.002 | 0.042 |
| 54.3 | A | -0.3203 -0.0520 0.0020 | 1.990 | 0.053 | 0.000 | -0.002 | -0.013 | 0.323 | 0.681 |
| 58.7 | A | -0.1239 -0.0222 -0.0001 | 0.254 | 0.008 | 0.000 | 0.000 | 0.000 | 0.046 | 0.088 |
| 65.3 | A | -0.0408 0.0059 -0.0149 | 0.022 | 0.000 | 0.003 | -0.001 | 0.008 | -0.003 | 0.009 |
| 66.1 | A | 0.0197 -0.0426 -0.0392 | 0.005 | 0.024 | 0.020 | 0.022 | -0.010 | -0.011 | 0.016 |
| 67.9 | A | -0.0159 0.0544 -0.0657 | 0.003 | 0.037 | 0.053 | -0.044 | 0.013 | -0.011 | 0.031 |
| 73.6 | A | -0.0291 0.0212 0.0370 | 0.009 | 0.005 | 0.014 | 0.008 | -0.011 | -0.007 | 0.009 |
| 76.7 | A | -0.0264 0.0343 0.0230 | 0.007 | 0.011 | 0.005 | 0.008 | -0.006 | -0.009 | 0.008 |
| 78.6 | A | -0.0124 -0.1246 0.0339 | 0.001 | 0.144 | 0.011 | -0.039 | -0.004 | 0.014 | 0.052 |
| 78.9 | A | -0.0286 -0.2073 0.0335 | 0.007 | 0.394 | 0.010 | -0.064 | -0.009 | 0.054 | 0.137 |
| 79.7 | A | -0.0350 0.0625 0.0326 | 0.011 | 0.035 | 0.010 | 0.018 | -0.010 | -0.020 | 0.019 |
| 83.0 | A | 0.0236 0.1131 -0.0416 | 0.005 | 0.106 | 0.014 | -0.039 | -0.008 | 0.022 | 0.042 |
| 84.4 | A | -0.0295 0.0823 0.0608 | 0.007 | 0.054 | 0.030 | 0.040 | -0.014 | -0.019 | 0.030 |
| 85.8 | A | -0.1624 0.1097 -0.0047 | 0.204 | 0.093 | 0.000 | -0.004 | 0.006 | -0.138 | 0.099 |
| 86.2 | A | -0.0190 0.0144 -0.0381 | 0.003 | 0.002 | 0.011 | -0.004 | 0.006 | -0.002 | 0.005 |
| 87.3 | A | 0.0523 -0.0154 -0.1126 | 0.020 | 0.002 | 0.095 | 0.013 | -0.044 | -0.006 | 0.039 |
| 88.3 | A | 0.0256 -0.0178 0.0465 | 0.005 | 0.002 | 0.016 | -0.006 | 0.009 | -0.003 | 0.008 |
| 90.1 | A | -0.0095 0.0596 0.0132 | 0.001 | 0.025 | 0.001 | 0.006 | -0.001 | -0.004 | 0.009 |
| 92.8 | A | -0.1739 0.1308 -0.0970 | 0.201 | 0.114 | 0.062 | -0.084 | 0.112 | -0.151 | 0.126 |
| 95.8 | A | 0.0231 -0.0391 0.0371 | 0.003 | 0.010 | 0.009 | -0.009 | 0.005 | -0.006 | 0.007 |
| 97.1 | A | -0.0059 0.0755 0.0884 | 0.000 | 0.035 | 0.047 | 0.040 | -0.003 | -0.003 | 0.027 |
| 97.8 | A | -0.0510 0.0432 -0.1967 | 0.016 | 0.011 | 0.231 | -0.051 | 0.060 | -0.013 | 0.086 |
| 98.8 | A | -0.0293 -0.1339 -0.0094 | 0.005 | 0.105 | 0.001 | 0.007 | 0.002 | 0.023 | 0.037 |
| 99.6 | A | 0.0574 -0.1189 -0.0529 | 0.019 | 0.081 | 0.016 | 0.036 | -0.017 | -0.039 | 0.039 |
| 100.6 | A | -0.0475 0.2313 0.0783 | 0.013 | 0.302 | 0.035 | 0.102 | -0.021 | -0.062 | 0.117 |
| 103.9 | A | -0.0301 -0.0495 0.0164 | 0.005 | 0.013 | 0.001 | -0.004 | -0.003 | 0.008 | 0.006 |
| 106.1 | A | -0.0143 -0.1399 -0.0400 | 0.001 | 0.099 | 0.008 | 0.028 | 0.003 | 0.010 | 0.036 |
| 107.6 | A | -0.0640 -0.0198 -0.1601 | 0.020 | 0.002 | 0.126 | 0.016 | 0.051 | 0.006 | 0.050 |
| 108.6 | A | -0.0381 0.0692 0.1189 | 0.007 | 0.023 | 0.068 | 0.040 | -0.022 | -0.013 | 0.033 |
| 111.0 | A | 0.0037 0.1460 0.0582 | 0.000 | 0.099 | 0.016 | 0.039 | 0.001 | 0.003 | 0.038 |
| 112.9 | A | 0.2383 -0.3027 0.0503 | 0.255 | 0.411 | 0.011 | -0.068 | 0.054 | -0.323 | 0.226 |
| 114.1 | A | -0.2920 0.3085 -0.0161 | 0.374 | 0.418 | 0.001 | -0.022 | 0.021 | -0.395 | 0.264 |
| 115.6 | A | -0.0217 0.0106 -0.3174 | 0.002 | 0.000 | 0.431 | -0.014 | 0.029 | -0.001 | 0.144 |
| 116.4 | A | -0.1888 -0.1916 0.0585 | 0.150 | 0.155 | 0.014 | -0.047 | -0.047 | 0.152 | 0.106 |
| 119.2 | A | -0.0644 0.0494 -0.0192 | 0.017 | 0.010 | 0.001 | -0.004 | 0.005 | -0.013 | 0.009 |
| 122.6 | A | -0.0006 -0.1604 -0.3290 | 0.000 | 0.098 | 0.411 | 0.200 | 0.001 | 0.000 | 0.170 |
| 123.9 | A | -0.1399 -0.0082 0.0903 | 0.073 | 0.000 | 0.030 | -0.003 | -0.047 | 0.004 | 0.035 |
| 124.9 | A | 0.1102 -0.0705 0.0621 | 0.044 | 0.018 | 0.014 | -0.016 | 0.025 | -0.028 | 0.026 |
| 125.0 | A | 0.2812 0.4564 -0.2306 | 0.289 | 0.762 | 0.194 | -0.385 | -0.237 | 0.469 | 0.415 |
| 128.1 | A | -0.2953 -0.2015 -0.0301 | 0.303 | 0.141 | 0.003 | 0.021 | 0.031 | 0.207 | 0.149 |
| 128.4 | A | -0.0527 0.0116 0.1557 | 0.010 | 0.000 | 0.084 | 0.006 | -0.028 | -0.002 | 0.031 |
| 130.9 | A | 0.0741 0.0889 0.1252 | 0.018 | 0.026 | 0.052 | 0.037 | 0.031 | 0.022 | 0.032 |
| 136.5 | A | 0.0191 -0.2111 -0.2132 | 0.001 | 0.137 | 0.139 | 0.138 | -0.012 | -0.012 | 0.092 |
| 141.8 | A | -0.3082 0.0448 -0.2760 | 0.270 | 0.006 | 0.216 | -0.035 | 0.242 | -0.039 | 0.164 |
| 144.5 | A | 0.0796 0.1079 -0.8235 | 0.017 | 0.032 | 1.856 | -0.243 | -0.179 | 0.023 | 0.635 |
| 144.9 | A | -0.5025 -0.2587 -0.4277 | 0.687 | 0.182 | 0.498 | 0.301 | 0.585 | 0.354 | 0.456 |
| 148.2 | A | 0.5772 0.1695 -0.2513 | 0.866 | 0.075 | 0.164 | -0.111 | -0.377 | 0.254 | 0.368 |
| 150.5 | A | -0.0733 -0.0914 0.1642 | 0.014 | 0.021 | 0.068 | -0.038 | -0.030 | 0.017 | 0.034 |
| 153.6 | A | 0.2039 0.0120 -0.2200 | 0.101 | 0.000 | 0.117 | -0.006 | -0.109 | 0.006 | 0.073 |
| 156.2 | A | 0.0349 -0.0821 0.3647 | 0.003 | 0.016 | 0.311 | -0.070 | 0.030 | -0.007 | 0.110 |
| 157.4 | A | 0.7273 -0.3697 0.0861 | 1.219 | 0.315 | 0.017 | -0.073 | 0.144 | -0.620 | 0.517 |
| 161.0 | A | 0.4812 0.5814 0.3029 | 0.510 | 0.745 | 0.202 | 0.388 | 0.321 | 0.617 | 0.486 |
| 162.5 | A | 0.8763 -0.1329 0.0045 | 1.661 | 0.038 | 0.000 | -0.001 | 0.009 | -0.252 | 0.566 |
| 165.1 | A | 0.5807 -0.2191 -0.3426 | 0.706 | 0.101 | 0.246 | 0.157 | -0.417 | -0.267 | 0.351 |
| 170.0 | A | -0.3472 0.5376 -0.0224 | 0.238 | 0.571 | 0.001 | -0.024 | 0.015 | -0.369 | 0.270 |
| 170.8 | A | 0.2730 0.1071 -0.2355 | 0.146 | 0.022 | 0.109 | -0.049 | -0.126 | 0.057 | 0.092 |
| 173.0 | A | -0.0033 0.0919 0.1818 | 0.000 | 0.016 | 0.063 | 0.032 | -0.001 | -0.001 | 0.026 |
| 175.7 | A | 0.1527 -0.0410 -0.0816 | 0.043 | 0.003 | 0.012 | 0.006 | -0.023 | -0.012 | 0.020 |
| 176.2 | A | 0.2255 -0.4949 0.2584 | 0.094 | 0.450 | 0.123 | -0.235 | 0.107 | -0.205 | 0.222 |
| 177.4 | A | 0.1840 0.6243 0.0092 | 0.061 | 0.708 | 0.000 | 0.010 | 0.003 | 0.209 | 0.256 |
| 179.7 | A | -0.0447 -0.8143 -0.1291 | 0.004 | 1.173 | 0.029 | 0.186 | 0.010 | 0.064 | 0.402 |
| 181.7 | A | -0.1013 -0.1568 -0.3601 | 0.018 | 0.043 | 0.224 | 0.098 | 0.063 | 0.027 | 0.095 |
| 183.4 | A | 0.0283 0.5879 -0.0081 | 0.001 | 0.587 | 0.000 | -0.008 | 0.000 | 0.028 | 0.196 |
| 186.2 | A | -0.0244 0.0225 -0.1564 | 0.001 | 0.001 | 0.040 | -0.006 | 0.006 | -0.001 | 0.014 |
| 186.9 | A | -0.2058 0.2806 -0.0601 | 0.069 | 0.129 | 0.006 | -0.028 | 0.020 | -0.094 | 0.068 |
| 191.3 | A | 0.0546 -0.0834 0.2312 | 0.005 | 0.011 | 0.083 | -0.030 | 0.020 | -0.007 | 0.033 |
| 194.3 | A | 0.0952 0.0021 -0.1928 | 0.014 | 0.000 | 0.056 | -0.001 | -0.028 | 0.000 | 0.023 |
| 194.5 | A | -0.0418 0.1956 0.1114 | 0.003 | 0.058 | 0.019 | 0.033 | -0.007 | -0.012 | 0.026 |
| 198.9 | A | 0.0928 -0.0428 -0.6449 | 0.012 | 0.003 | 0.601 | 0.040 | -0.086 | -0.006 | 0.205 |
| 199.6 | A | -0.0676 0.0546 0.0056 | 0.007 | 0.004 | 0.000 | 0.000 | -0.001 | -0.005 | 0.004 |
| 203.2 | A | 0.0575 -0.2138 0.2119 | 0.005 | 0.063 | 0.062 | -0.063 | 0.017 | -0.017 | 0.043 |
| 204.0 | A | 0.0626 -0.0485 -0.3133 | 0.005 | 0.003 | 0.135 | 0.021 | -0.027 | -0.004 | 0.048 |
| 209.8 | A | -0.4353 -0.6482 0.1003 | 0.246 | 0.545 | 0.013 | -0.084 | -0.057 | 0.366 | 0.268 |
| 212.3 | A | 0.0413 0.1630 0.1681 | 0.002 | 0.034 | 0.036 | 0.035 | 0.009 | 0.009 | 0.024 |
| 219.8 | A | 0.1675 0.0671 0.0581 | 0.033 | 0.005 | 0.004 | 0.005 | 0.012 | 0.013 | 0.014 |
| 220.0 | A | 0.0077 -0.0204 -0.1012 | 0.000 | 0.000 | 0.012 | 0.002 | -0.001 | 0.000 | 0.004 |
| 224.5 | A | 0.0219 -0.0788 0.3329 | 0.001 | 0.007 | 0.126 | -0.030 | 0.008 | -0.002 | 0.044 |
| 228.4 | A | -0.0164 -0.1002 -0.0829 | 0.000 | 0.011 | 0.008 | 0.009 | 0.001 | 0.002 | 0.006 |
| 229.9 | A | 0.3263 -0.0748 0.3339 | 0.115 | 0.006 | 0.121 | -0.027 | 0.118 | -0.026 | 0.081 |
| 231.4 | A | 0.2304 0.2493 0.0006 | 0.057 | 0.066 | 0.000 | 0.000 | 0.000 | 0.061 | 0.041 |
| 233.2 | A | 0.0025 -0.3350 0.4075 | 0.000 | 0.118 | 0.174 | -0.143 | 0.001 | -0.001 | 0.097 |
| 236.1 | A | -0.3933 0.7181 0.0895 | 0.159 | 0.529 | 0.008 | 0.066 | -0.036 | -0.290 | 0.232 |
| 238.9 | A | -0.5495 0.1158 0.0563 | 0.302 | 0.013 | 0.003 | 0.007 | -0.031 | -0.064 | 0.106 |
| 241.8 | A | 0.1153 -0.2211 0.0725 | 0.013 | 0.048 | 0.005 | -0.016 | 0.008 | -0.025 | 0.022 |
| 243.9 | A | 0.3208 -0.2556 -0.5299 | 0.099 | 0.063 | 0.270 | 0.130 | -0.163 | -0.079 | 0.144 |
| 249.7 | A | -0.0006 -0.0223 0.0607 | 0.000 | 0.000 | 0.003 | -0.001 | 0.000 | 0.000 | 0.001 |
| 252.4 | A | 0.0336 -0.0688 -0.0431 | 0.001 | 0.004 | 0.002 | 0.003 | -0.001 | -0.002 | 0.002 |
| 256.5 | A | -0.3619 -0.1770 -0.0915 | 0.114 | 0.027 | 0.007 | 0.014 | 0.029 | 0.056 | 0.049 |
| 261.6 | A | 0.2865 0.0254 -0.0477 | 0.068 | 0.001 | 0.002 | -0.001 | -0.011 | 0.006 | 0.024 |
| 265.4 | A | -0.4291 -0.1616 -0.0263 | 0.149 | 0.021 | 0.001 | 0.003 | 0.009 | 0.056 | 0.057 |
| 266.0 | A | 0.8570 0.2130 0.1375 | 0.593 | 0.037 | 0.015 | 0.024 | 0.095 | 0.147 | 0.215 |
| 267.5 | A | 0.2649 0.0355 -0.1933 | 0.056 | 0.001 | 0.030 | -0.005 | -0.041 | 0.007 | 0.029 |
| 269.0 | A | -0.5706 -0.0704 0.0479 | 0.257 | 0.004 | 0.002 | -0.003 | -0.022 | 0.032 | 0.088 |
| 274.3 | A | -0.3305 -0.1002 0.4823 | 0.083 | 0.008 | 0.177 | -0.037 | -0.121 | 0.025 | 0.089 |
| 278.4 | A | 0.2684 0.3839 -0.6490 | 0.053 | 0.109 | 0.310 | -0.184 | -0.128 | 0.076 | 0.157 |
| 281.8 | A | 0.8216 0.6107 0.2997 | 0.486 | 0.268 | 0.065 | 0.132 | 0.177 | 0.361 | 0.273 |
| 282.4 | A | 0.4280 -0.3045 0.0796 | 0.131 | 0.066 | 0.005 | -0.017 | 0.024 | -0.093 | 0.067 |
| 284.0 | A | 0.1324 -0.4309 -0.2986 | 0.012 | 0.131 | 0.063 | 0.091 | -0.028 | -0.040 | 0.069 |
| 288.7 | A | 0.1586 0.0876 0.9315 | 0.017 | 0.005 | 0.595 | 0.056 | 0.101 | 0.010 | 0.206 |
| 291.4 | A | -0.0159 -0.0907 -0.1447 | 0.000 | 0.006 | 0.014 | 0.009 | 0.002 | 0.001 | 0.007 |
| 297.9 | A | -0.0914 -0.0102 0.1011 | 0.005 | 0.000 | 0.007 | -0.001 | -0.006 | 0.001 | 0.004 |
| 305.3 | A | -0.1684 -0.3566 0.2121 | 0.017 | 0.078 | 0.028 | -0.046 | -0.022 | 0.037 | 0.041 |
| 305.6 | A | -0.4161 -0.1484 -0.0207 | 0.106 | 0.013 | 0.000 | 0.002 | 0.005 | 0.038 | 0.040 |
| 310.9 | A | -0.4661 0.1825 -0.4728 | 0.128 | 0.020 | 0.132 | -0.051 | 0.130 | -0.050 | 0.093 |
| 312.6 | A | 0.3073 0.2720 0.1919 | 0.055 | 0.043 | 0.022 | 0.031 | 0.034 | 0.049 | 0.040 |
| 316.8 | A | 0.4123 0.3922 -0.0321 | 0.097 | 0.088 | 0.001 | -0.007 | -0.008 | 0.092 | 0.062 |
| 318.1 | A | 0.2397 0.3729 -0.1261 | 0.032 | 0.078 | 0.009 | -0.027 | -0.017 | 0.050 | 0.040 |
| 324.8 | A | -0.4104 -0.0669 0.4013 | 0.091 | 0.002 | 0.087 | -0.015 | -0.089 | 0.015 | 0.060 |
| 326.5 | A | 0.2974 -0.7663 -0.1571 | 0.047 | 0.315 | 0.013 | 0.064 | -0.025 | -0.122 | 0.125 |
| 328.4 | A | -0.2343 -0.0495 -0.0998 | 0.029 | 0.001 | 0.005 | 0.003 | 0.012 | 0.006 | 0.012 |
| 331.2 | A | -0.1713 0.8211 -0.0168 | 0.015 | 0.351 | 0.000 | -0.007 | 0.001 | -0.073 | 0.122 |
| 332.1 | A | 0.3291 -0.5005 0.2107 | 0.056 | 0.130 | 0.023 | -0.055 | 0.036 | -0.085 | 0.070 |
| 336.4 | A | 0.2407 -0.3984 -0.5375 | 0.029 | 0.080 | 0.146 | 0.108 | -0.065 | -0.048 | 0.085 |
| 347.5 | A | -0.3117 0.2050 -0.1956 | 0.046 | 0.020 | 0.018 | -0.019 | 0.029 | -0.030 | 0.028 |
| 352.8 | A | -0.2767 0.2942 0.3568 | 0.035 | 0.040 | 0.058 | 0.048 | -0.045 | -0.037 | 0.044 |
| 353.8 | A | 0.1103 -0.0937 0.1426 | 0.006 | 0.004 | 0.009 | -0.006 | 0.007 | -0.005 | 0.006 |
| 361.9 | A | 0.0305 0.1445 0.2914 | 0.000 | 0.009 | 0.037 | 0.018 | 0.004 | 0.002 | 0.016 |
| 366.0 | A | 0.3072 -0.1803 -0.0328 | 0.040 | 0.014 | 0.000 | 0.003 | -0.004 | -0.024 | 0.018 |
| 369.0 | A | -0.0265 0.1167 -0.2571 | 0.000 | 0.006 | 0.028 | -0.013 | 0.003 | -0.001 | 0.011 |
| 375.0 | A | -0.2341 0.1491 -0.4176 | 0.022 | 0.009 | 0.071 | -0.025 | 0.040 | -0.014 | 0.034 |
| 376.6 | A | -0.0087 0.0632 0.4396 | 0.000 | 0.002 | 0.078 | 0.011 | -0.002 | 0.000 | 0.026 |
| 383.9 | A | 0.0902 -0.0523 -0.8714 | 0.003 | 0.001 | 0.294 | 0.018 | -0.030 | -0.002 | 0.100 |
| 388.4 | A | -0.0120 0.0253 0.1442 | 0.000 | 0.000 | 0.008 | 0.001 | -0.001 | 0.000 | 0.003 |
| 390.7 | A | -0.0146 -0.1006 0.1295 | 0.000 | 0.004 | 0.006 | -0.005 | -0.001 | 0.001 | 0.003 |
| 397.5 | A | 0.1089 0.3420 -0.4716 | 0.004 | 0.042 | 0.080 | -0.058 | -0.019 | 0.013 | 0.042 |
| 403.0 | A | -0.4530 -0.0870 0.1210 | 0.072 | 0.003 | 0.005 | -0.004 | -0.019 | 0.014 | 0.027 |
| 406.6 | A | -0.5823 -0.0298 -0.2570 | 0.117 | 0.000 | 0.023 | 0.003 | 0.052 | 0.006 | 0.047 |
| 414.4 | A | -0.6307 -0.2518 -0.0421 | 0.132 | 0.021 | 0.001 | 0.004 | 0.009 | 0.053 | 0.051 |
| 416.3 | A | -0.4088 -0.2863 0.2068 | 0.055 | 0.027 | 0.014 | -0.020 | -0.028 | 0.039 | 0.032 |
| 421.1 | A | -0.0068 -0.2504 0.1829 | 0.000 | 0.020 | 0.011 | -0.015 | 0.000 | 0.001 | 0.010 |
| 424.5 | A | 0.0398 0.0333 0.0377 | 0.001 | 0.000 | 0.000 | 0.000 | 0.000 | 0.000 | 0.000 |
| 433.0 | A | -0.0162 -0.0947 -0.0707 | 0.000 | 0.003 | 0.002 | 0.002 | 0.000 | 0.000 | 0.001 |
| 440.0 | A | 0.1454 -0.2370 0.1655 | 0.006 | 0.017 | 0.008 | -0.012 | 0.007 | -0.010 | 0.010 |
| 458.3 | A | 0.0284 -0.1184 0.0782 | 0.000 | 0.004 | 0.002 | -0.003 | 0.001 | -0.001 | 0.002 |
| 463.3 | A | -0.0605 -0.0006 -0.3589 | 0.001 | 0.000 | 0.034 | 0.000 | 0.006 | 0.000 | 0.012 |
| 468.2 | A | 0.0012 -0.0592 0.0562 | 0.000 | 0.001 | 0.001 | -0.001 | 0.000 | 0.000 | 0.001 |
| 476.1 | A | 0.2075 0.3093 -0.0741 | 0.011 | 0.024 | 0.001 | -0.006 | -0.004 | 0.016 | 0.012 |
| 477.9 | A | -0.2374 0.0988 -0.2317 | 0.014 | 0.002 | 0.013 | -0.006 | 0.014 | -0.006 | 0.010 |
| 496.8 | A | -1.4086 -0.8973 -0.0253 | 0.459 | 0.186 | 0.000 | 0.005 | 0.008 | 0.293 | 0.215 |
| 507.4 | A | -0.3052 0.4087 0.3976 | 0.021 | 0.037 | 0.035 | 0.036 | -0.027 | -0.028 | 0.031 |
| 521.8 | A | -0.1801 -0.3193 0.0961 | 0.007 | 0.021 | 0.002 | -0.006 | -0.004 | 0.012 | 0.010 |
| 524.3 | A | 0.0515 -0.0193 -0.0598 | 0.001 | 0.000 | 0.001 | 0.000 | -0.001 | 0.000 | 0.000 |
| 529.3 | A | 0.3854 -0.4388 0.0604 | 0.030 | 0.039 | 0.001 | -0.005 | 0.005 | -0.034 | 0.023 |
| 542.4 | A | -0.4141 0.1604 -0.2980 | 0.033 | 0.005 | 0.017 | -0.009 | 0.024 | -0.013 | 0.019 |
| 561.4 | A | -0.6119 1.1353 -0.3391 | 0.068 | 0.234 | 0.021 | -0.070 | 0.038 | -0.126 | 0.107 |
| 568.2 | A | -0.2717 0.1736 0.3763 | 0.013 | 0.005 | 0.025 | 0.012 | -0.018 | -0.008 | 0.014 |
| 581.3 | A | -0.2481 0.2494 1.5532 | 0.010 | 0.011 | 0.408 | 0.065 | -0.065 | -0.010 | 0.143 |
| 601.1 | A | -0.0312 0.0469 -0.4294 | 0.000 | 0.000 | 0.029 | -0.003 | 0.002 | 0.000 | 0.010 |
| 624.7 | A | 0.1518 -0.1304 0.1007 | 0.003 | 0.002 | 0.001 | -0.002 | 0.002 | -0.003 | 0.002 |
| 646.2 | A | 0.3153 0.2063 -0.0743 | 0.014 | 0.006 | 0.001 | -0.002 | -0.003 | 0.009 | 0.007 |
| 648.0 | A | -0.4162 -0.1738 -0.7726 | 0.024 | 0.004 | 0.081 | 0.018 | 0.044 | 0.010 | 0.036 |
| 669.7 | A | 0.4453 0.1634 -0.1805 | 0.025 | 0.003 | 0.004 | -0.004 | -0.010 | 0.009 | 0.011 |
| 675.9 | A | -1.5613 0.5133 0.0222 | 0.305 | 0.033 | 0.000 | 0.001 | -0.004 | -0.100 | 0.113 |
| 679.9 | A | 0.0016 1.1546 0.5705 | 0.000 | 0.165 | 0.040 | 0.081 | 0.000 | 0.000 | 0.068 |
| 702.6 | A | -0.1147 1.1380 -0.3560 | 0.002 | 0.150 | 0.015 | -0.047 | 0.005 | -0.015 | 0.055 |
| 718.0 | A | -0.1447 -0.4147 0.2305 | 0.002 | 0.019 | 0.006 | -0.011 | -0.004 | 0.007 | 0.009 |
| 748.4 | A | -0.8443 -0.0043 -0.2319 | 0.073 | 0.000 | 0.005 | 0.000 | 0.020 | 0.000 | 0.026 |
| 760.5 | A | 0.3287 0.5920 -0.8303 | 0.011 | 0.035 | 0.068 | -0.049 | -0.027 | 0.019 | 0.038 |
| 769.1 | A | -0.0401 -0.8177 0.1580 | 0.000 | 0.065 | 0.002 | -0.012 | -0.001 | 0.003 | 0.022 |
| 775.3 | A | -0.1229 0.2174 -0.0414 | 0.001 | 0.004 | 0.000 | -0.001 | 0.000 | -0.003 | 0.002 |
| 785.6 | A | -0.1606 -0.1158 -0.8600 | 0.002 | 0.001 | 0.068 | 0.009 | 0.013 | 0.002 | 0.024 |
| 798.6 | A | 0.6544 -0.1056 0.1398 | 0.038 | 0.001 | 0.002 | -0.001 | 0.008 | -0.006 | 0.014 |
| 803.6 | A | 0.2676 0.4030 -0.0791 | 0.006 | 0.014 | 0.001 | -0.003 | -0.002 | 0.010 | 0.007 |
| 806.7 | A | 0.1057 -0.0728 -0.2943 | 0.001 | 0.000 | 0.008 | 0.002 | -0.003 | -0.001 | 0.003 |
| 813.0 | A | 0.8705 -1.2349 0.2662 | 0.065 | 0.132 | 0.006 | -0.028 | 0.020 | -0.093 | 0.068 |
| 822.0 | A | 0.3366 -0.0816 -0.5478 | 0.010 | 0.001 | 0.025 | 0.004 | -0.016 | -0.002 | 0.012 |
| 843.3 | A | -0.1980 0.2311 0.8763 | 0.003 | 0.004 | 0.062 | 0.016 | -0.014 | -0.004 | 0.023 |
| 845.4 | A | -0.0206 -0.2316 -0.0234 | 0.000 | 0.004 | 0.000 | 0.000 | 0.000 | 0.000 | 0.001 |
| 856.4 | A | 0.0359 -0.0033 -0.5078 | 0.000 | 0.000 | 0.020 | 0.000 | -0.001 | 0.000 | 0.007 |
| 862.3 | A | -0.1398 -0.0105 0.3005 | 0.002 | 0.000 | 0.007 | 0.000 | -0.003 | 0.000 | 0.003 |
| 872.6 | A | 0.2981 -0.1408 0.3897 | 0.007 | 0.001 | 0.011 | -0.004 | 0.009 | -0.003 | 0.007 |
| 880.0 | A | 0.3685 0.2219 0.2803 | 0.010 | 0.004 | 0.006 | 0.005 | 0.008 | 0.006 | 0.006 |
| 881.1 | A | -0.0542 -0.0119 -0.8377 | 0.000 | 0.000 | 0.052 | 0.001 | 0.003 | 0.000 | 0.017 |
| 891.9 | A | -0.2569 -0.2007 -0.1982 | 0.005 | 0.003 | 0.003 | 0.003 | 0.004 | 0.004 | 0.003 |
| 991.9 | A | -0.2739 0.6706 0.5022 | 0.004 | 0.026 | 0.015 | 0.020 | -0.008 | -0.011 | 0.015 |
| 1007.8 | A | -0.8125 -0.6355 0.0225 | 0.037 | 0.023 | 0.000 | -0.001 | -0.001 | 0.029 | 0.020 |
| 1022.6 | A | 0.5125 0.3396 -0.0966 | 0.014 | 0.006 | 0.001 | -0.002 | -0.003 | 0.010 | 0.007 |

With ε∞, the static permittivity is:

```
21.022   0.288   0.071
 0.288  18.380   0.140
 0.071   0.140  15.959
```

Its principal values are 15.95, 18.36 and 21.05, with a mean of 18.45, of which the lattice gives 78%. It is the value at fixed cell shape, harmonic and at 0 K.

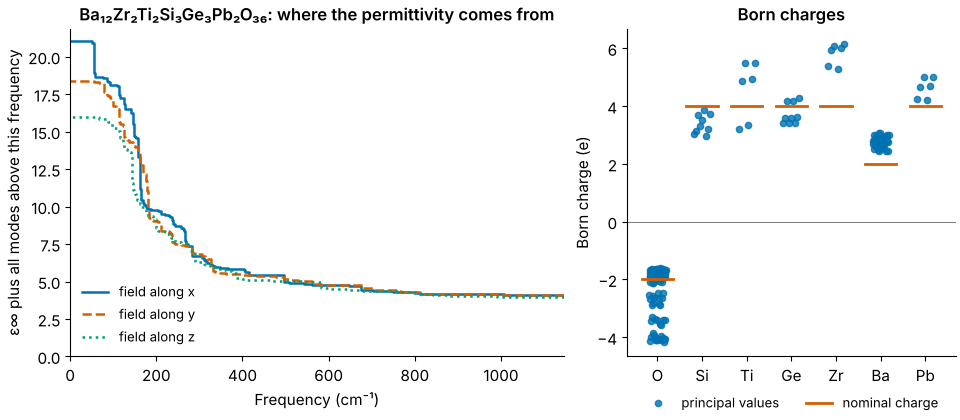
Left: the diagonal entries of the permittivity of polymorph F1 of Ba12Zr2Ti2Si3Ge3Pb2O36, as ε∞ plus what each real polar mode adds, summed from the highest mode down, so that they reach the static values at zero frequency. Right: the three principal values of the Born charge of each site, by element.

### Longitudinal modes

A long longitudinal wave of polarisation carries its own field, which stiffens it. For a wave along the unit vector q, the dynamical matrix gains 4π(e²/4πε₀) (q·p)(q·p)′/(V q·ε∞·q) between any two polar modes. The table has the polar modes' frequencies in cm⁻¹, in order, without that field and for waves along each axis. A row needn't be one mode throughout, since the field mixes them.

| No field | q along x | q along y | q along z |
| --- | --- | --- | --- |
| 51.4 | 51.5 | 51.4 | 51.4 |
| 54.3 | 56.5 | 54.3 | 54.3 |
| 58.7 | 59.4 | 58.7 | 58.7 |
| 65.3 | 65.4 | 65.3 | 65.3 |
| 66.1 | 66.1 | 66.1 | 66.1 |
| 67.9 | 67.9 | 68.0 | 68.0 |
| 73.6 | 73.6 | 73.6 | 73.6 |
| 76.7 | 76.7 | 76.7 | 76.7 |
| 78.6 | 78.6 | 78.6 | 78.6 |
| 78.9 | 79.0 | 79.5 | 79.0 |
| 79.7 | 79.7 | 80.0 | 79.7 |
| 83.0 | 83.0 | 83.2 | 83.1 |
| 84.4 | 84.4 | 84.5 | 84.5 |
| 85.8 | 86.2 | 86.0 | 85.8 |
| 86.2 | 86.3 | 86.2 | 86.2 |
| 87.3 | 87.4 | 87.3 | 87.5 |
| 88.3 | 88.3 | 88.3 | 88.3 |
| 90.1 | 90.1 | 90.2 | 90.1 |
| 92.8 | 93.2 | 93.0 | 92.9 |
| 95.8 | 95.8 | 95.8 | 95.8 |
| 97.1 | 97.1 | 97.1 | 97.1 |
| 97.8 | 97.8 | 97.8 | 98.3 |
| 98.8 | 98.8 | 98.9 | 98.8 |
| 99.6 | 99.7 | 99.7 | 99.7 |
| 100.6 | 100.6 | 101.3 | 100.7 |
| 103.9 | 103.9 | 103.9 | 103.9 |
| 106.1 | 106.1 | 106.3 | 106.1 |
| 107.6 | 107.7 | 107.6 | 107.9 |
| 108.6 | 108.7 | 108.7 | 108.8 |
| 111.0 | 111.0 | 111.1 | 111.0 |
| 112.9 | 113.1 | 113.3 | 112.9 |
| 114.1 | 114.9 | 115.2 | 114.1 |
| 115.6 | 115.6 | 115.6 | 116.3 |
| 116.4 | 116.9 | 117.2 | 116.7 |
| 119.2 | 119.2 | 119.2 | 119.2 |
| 122.6 | 122.6 | 122.8 | 123.4 |
| 123.9 | 123.9 | 123.9 | 124.0 |
| 124.9 | 124.9 | 124.9 | 124.9 |
| 125.0 | 125.6 | 127.0 | 125.8 |
| 128.1 | 128.4 | 128.4 | 128.1 |
| 128.4 | 129.0 | 129.2 | 128.7 |
| 130.9 | 130.9 | 131.1 | 131.0 |
| 136.5 | 136.5 | 137.0 | 136.8 |
| 141.8 | 142.1 | 141.8 | 142.0 |
| 144.5 | 144.5 | 144.5 | 144.8 |
| 144.9 | 145.8 | 145.5 | 147.9 |
| 148.2 | 150.0 | 148.5 | 150.2 |
| 150.5 | 150.6 | 150.6 | 152.3 |
| 153.6 | 153.8 | 153.6 | 154.5 |
| 156.2 | 156.2 | 156.3 | 157.4 |
| 157.4 | 158.8 | 158.0 | 159.0 |
| 161.0 | 161.3 | 162.3 | 162.5 |
| 162.5 | 164.4 | 163.1 | 162.9 |
| 165.1 | 169.3 | 165.5 | 168.1 |
| 170.0 | 170.6 | 170.8 | 170.0 |
| 170.8 | 173.0 | 171.4 | 171.8 |
| 173.0 | 175.3 | 173.1 | 173.8 |
| 175.7 | 176.0 | 175.7 | 175.7 |
| 176.2 | 177.2 | 176.6 | 177.4 |
| 177.4 | 179.7 | 178.3 | 177.6 |
| 179.7 | 181.5 | 181.6 | 179.9 |
| 181.7 | 183.4 | 182.5 | 183.4 |
| 183.4 | 185.9 | 186.2 | 184.1 |
| 186.2 | 186.2 | 186.5 | 186.6 |
| 186.9 | 191.1 | 191.2 | 187.1 |
| 191.3 | 193.2 | 194.0 | 191.9 |
| 194.3 | 194.5 | 194.3 | 194.5 |
| 194.5 | 195.7 | 198.8 | 194.8 |
| 198.9 | 199.2 | 199.4 | 199.6 |
| 199.6 | 199.9 | 200.2 | 202.2 |
| 203.2 | 203.2 | 203.9 | 203.5 |
| 204.0 | 204.0 | 204.3 | 209.0 |
| 209.8 | 212.2 | 212.1 | 210.6 |
| 212.3 | 213.2 | 219.2 | 213.8 |
| 219.8 | 220.0 | 219.9 | 219.8 |
| 220.0 | 220.2 | 220.5 | 220.1 |
| 224.5 | 224.5 | 224.6 | 225.8 |
| 228.4 | 228.4 | 228.5 | 228.4 |
| 229.9 | 230.4 | 229.9 | 230.9 |
| 231.4 | 232.0 | 231.7 | 231.4 |
| 233.2 | 233.2 | 233.8 | 235.7 |
| 236.1 | 236.8 | 238.8 | 236.7 |
| 238.9 | 241.4 | 241.2 | 239.0 |
| 241.8 | 242.2 | 243.2 | 241.8 |
| 243.9 | 245.9 | 249.7 | 248.9 |
| 249.7 | 249.7 | 251.6 | 250.0 |
| 252.4 | 252.4 | 253.1 | 252.5 |
| 256.5 | 257.1 | 257.7 | 256.6 |
| 261.6 | 261.9 | 261.6 | 261.6 |
| 265.4 | 265.5 | 265.5 | 265.4 |
| 266.0 | 267.3 | 266.9 | 266.1 |
| 267.5 | 268.2 | 267.5 | 267.8 |
| 269.0 | 273.1 | 269.1 | 269.1 |
| 274.3 | 276.1 | 274.4 | 275.2 |
| 278.4 | 278.8 | 279.0 | 280.5 |
| 281.8 | 282.3 | 282.3 | 282.4 |
| 282.4 | 284.0 | 283.4 | 282.7 |
| 284.0 | 288.5 | 288.6 | 284.7 |
| 288.7 | 291.4 | 291.1 | 291.3 |
| 291.4 | 297.5 | 293.6 | 297.8 |
| 297.9 | 299.5 | 297.9 | 302.7 |
| 305.3 | 305.4 | 305.6 | 305.6 |
| 305.6 | 307.8 | 306.9 | 306.6 |
| 310.9 | 312.1 | 311.2 | 312.4 |
| 312.6 | 314.9 | 313.2 | 316.7 |
| 316.8 | 317.8 | 317.3 | 317.1 |
| 318.1 | 321.9 | 319.6 | 319.1 |
| 324.8 | 326.0 | 324.8 | 326.2 |
| 326.5 | 328.0 | 328.3 | 328.0 |
| 328.4 | 330.5 | 328.5 | 329.1 |
| 331.2 | 331.5 | 331.9 | 331.2 |
| 332.1 | 335.7 | 335.9 | 332.8 |
| 336.4 | 344.3 | 346.9 | 343.1 |
| 347.5 | 350.9 | 351.6 | 348.3 |
| 352.8 | 353.6 | 353.7 | 353.6 |
| 353.8 | 360.1 | 361.4 | 355.9 |
| 361.9 | 362.0 | 365.1 | 363.2 |
| 366.0 | 369.0 | 368.6 | 366.1 |
| 369.0 | 370.2 | 373.8 | 369.7 |
| 375.0 | 376.5 | 376.4 | 375.6 |
| 376.6 | 377.5 | 381.9 | 378.5 |
| 383.9 | 384.1 | 384.3 | 388.3 |
| 388.4 | 388.4 | 388.4 | 390.5 |
| 390.7 | 390.7 | 391.1 | 394.5 |
| 397.5 | 397.6 | 401.3 | 402.8 |
| 403.0 | 404.0 | 403.6 | 405.4 |
| 406.6 | 409.8 | 406.7 | 414.0 |
| 414.4 | 415.8 | 415.1 | 414.7 |
| 416.3 | 421.1 | 418.5 | 419.6 |
| 421.1 | 424.5 | 424.1 | 424.4 |
| 424.5 | 432.0 | 424.8 | 428.0 |
| 433.0 | 433.0 | 433.2 | 433.3 |
| 440.0 | 440.8 | 441.4 | 441.2 |
| 458.3 | 458.3 | 458.5 | 458.4 |
| 463.3 | 463.3 | 463.3 | 466.0 |
| 468.2 | 468.2 | 468.2 | 468.3 |
| 476.1 | 476.4 | 477.0 | 476.2 |
| 477.9 | 478.4 | 478.1 | 479.1 |
| 496.8 | 506.8 | 503.5 | 496.8 |
| 507.4 | 519.9 | 511.7 | 509.5 |
| 521.8 | 523.7 | 523.1 | 521.9 |
| 524.3 | 524.6 | 524.3 | 524.3 |
| 529.3 | 534.5 | 532.3 | 529.4 |
| 542.4 | 547.2 | 542.7 | 543.1 |
| 561.4 | 566.5 | 568.0 | 562.0 |
| 568.2 | 573.7 | 578.1 | 568.8 |
| 581.3 | 583.6 | 585.8 | 598.6 |
| 601.1 | 601.2 | 601.2 | 615.4 |
| 624.7 | 624.9 | 624.9 | 625.0 |
| 646.2 | 646.5 | 646.5 | 646.2 |
| 648.0 | 649.5 | 648.3 | 657.7 |
| 669.7 | 670.1 | 669.8 | 670.2 |
| 675.9 | 679.9 | 676.4 | 675.9 |
| 679.9 | 702.0 | 688.7 | 685.8 |
| 702.6 | 708.2 | 715.0 | 704.7 |
| 718.0 | 718.7 | 727.0 | 718.8 |
| 748.4 | 756.6 | 748.4 | 748.8 |
| 760.5 | 764.5 | 762.6 | 766.1 |
| 769.1 | 769.1 | 774.6 | 769.6 |
| 775.3 | 775.6 | 779.5 | 775.4 |
| 785.6 | 785.9 | 785.9 | 793.6 |
| 798.6 | 801.5 | 798.7 | 799.0 |
| 803.6 | 804.6 | 804.4 | 803.6 |
| 806.7 | 806.8 | 806.7 | 807.7 |
| 813.0 | 820.4 | 821.9 | 813.7 |
| 822.0 | 832.8 | 837.4 | 825.1 |
| 843.3 | 844.7 | 844.3 | 845.4 |
| 845.4 | 845.4 | 850.9 | 849.8 |
| 856.4 | 856.4 | 856.4 | 859.5 |
| 862.3 | 862.6 | 862.3 | 864.2 |
| 872.6 | 873.8 | 873.0 | 873.8 |
| 880.0 | 881.1 | 881.0 | 880.1 |
| 881.1 | 882.7 | 881.2 | 891.0 |
| 891.9 | 893.3 | 892.7 | 900.9 |
| 991.9 | 992.4 | 995.5 | 995.1 |
| 1007.8 | 1013.5 | 1012.8 | 1007.8 |
| 1022.6 | 1027.0 | 1024.6 | 1022.7 |

The Lyddane–Sachs–Teller relation checks the bookkeeping: the product of the squared frequencies with the field, over that without it, has to equal ε(0)/ε∞ along q. Along x the product is 5.118, and 21.022/4.107 = 5.118. Along y the product is 4.496, and 18.380/4.088 = 4.496. Along z the product is 3.994, and 15.959/3.996 = 3.994.

Over all directions the highest polar vibration reaches 1030 cm⁻¹, against 1023 without the field.

### Error bars

The response was calculated again on the same structure in HSE06, from a mesh of 2×2×2, to see how much rests on the functional. That run printed:

```
  ε∞ (high-frequency dielectric tensor):
        3.880027    -0.024455     0.002337
       -0.024455     3.869043    -0.002205
        0.002337    -0.002205     3.785333
  Born effective charges Z* (e; rows j = field, columns β = displacement):
    site 0:
        -1.83972   -0.01320    0.09476
         0.13755   -2.47303   -0.01975
         0.05514   -0.14064   -1.84132
    site 1:
        -2.27412    0.54431    0.68554
         0.49939   -2.25245   -0.84759
         0.68397   -0.93782   -3.10197
    site 2:
        -2.03873   -0.10394   -0.35296
        -0.13363   -2.21373   -0.20532
        -0.43431   -0.27535   -2.13348
    site 3:
        -3.41563   -0.95624    0.10052
        -0.93218   -2.25837    0.05825
         0.24589    0.14071   -1.82379
    site 4:
        -2.05271    0.60418    0.49117
         0.60914   -2.65590   -0.78865
         0.35910   -0.53851   -2.09535
    site 5:
        -2.22897    0.24787   -0.35347
         0.11594   -1.94847    0.16258
        -0.27789    0.29518   -2.58715
    site 6:
        -2.08494    0.56614   -0.42763
         0.54813   -2.65306    0.69173
        -0.28700    0.45390   -2.04294
    site 7:
        -2.26540    0.13217    0.35108
         0.08297   -1.84242   -0.07890
         0.26914   -0.08306   -2.61875
    site 8:
        -2.04711   -0.01215    0.31152
        -0.01835   -2.14511    0.21350
         0.41781    0.26448   -2.16423
    site 9:
        -3.37168   -0.84768   -0.13282
        -0.80711   -2.12950   -0.07654
        -0.25692   -0.13830   -1.81553
    site 10:
        -1.86009    0.04245   -0.07582
         0.15530   -2.60676   -0.06720
        -0.04180    0.02038   -1.89067
    site 11:
        -2.29382    0.48778   -0.66343
         0.46399   -2.12626    0.73264
        -0.66520    0.78492   -2.97874
    site 12:
        -2.20497    0.56267   -0.60060
         0.43245   -2.57758    0.94948
        -0.55228    1.01534   -2.85576
    site 13:
        -2.07681    0.48025    0.48275
         0.55818   -2.52556   -0.56336
         0.53109   -0.58756   -2.28712
    site 14:
        -3.25459   -1.05631   -0.16755
        -1.08726   -2.55349   -0.15337
        -0.14302   -0.13988   -1.78105
    site 15:
        -3.24608   -1.05626   -0.19963
        -1.09274   -2.54291   -0.15035
        -0.20342   -0.15959   -1.78964
    site 16:
        -2.07065    0.49259    0.50135
         0.55975   -2.54556   -0.60863
         0.52218   -0.61346   -2.27949
    site 17:
        -2.21340    0.52095   -0.53683
         0.44815   -2.63500    0.98635
        -0.54934    1.02744   -2.87050
    site 18:
        -2.29813    0.55989   -0.69239
         0.48936   -2.19688    0.82571
        -0.66008    0.93408   -3.10515
    site 19:
        -1.86355   -0.01068   -0.08963
         0.14462   -2.42955    0.01564
        -0.05066    0.14225   -1.84149
    site 20:
        -3.50889   -0.96671   -0.07734
        -0.89408   -2.21810   -0.03585
        -0.23201   -0.14146   -1.78254
    site 21:
        -2.12711   -0.09539    0.31569
        -0.10878   -2.12842    0.25221
         0.42577    0.28588   -2.10009
    site 22:
        -2.21605    0.25048    0.34590
         0.13064   -1.95538   -0.14380
         0.27512   -0.25922   -2.56853
    site 23:
        -2.11924    0.63383   -0.48246
         0.65269   -2.79626    0.80675
        -0.34671    0.55240   -2.02923
    site 24:
        -2.21830    0.24438   -0.34702
         0.13253   -1.96376    0.18605
        -0.28395    0.31929   -2.60109
    site 25:
        -2.11416    0.61112    0.48944
         0.61511   -2.77841   -0.81661
         0.38033   -0.58699   -2.12881
    site 26:
        -3.42752   -0.94837    0.07250
        -0.91101   -2.19923    0.03434
         0.19812    0.11607   -1.82775
    site 27:
        -2.07763   -0.10948   -0.31538
        -0.12473   -2.21105   -0.22765
        -0.39858   -0.28104   -2.13149
    site 28:
        -2.28983    0.52355    0.68483
         0.48404   -2.20394   -0.81248
         0.68703   -0.92788   -3.12645
    site 29:
        -1.84736   -0.00368    0.09063
         0.15126   -2.41404   -0.04528
         0.04845   -0.15379   -1.86999
    site 30:
        -2.07508    0.47183   -0.52921
         0.52944   -2.51931    0.65722
        -0.50443    0.61714   -2.29739
    site 31:
        -2.23547    0.58335    0.55812
         0.47325   -2.64152   -0.94997
         0.52755   -1.02040   -2.79259
    site 32:
        -3.35999   -1.08397    0.20235
        -1.07107   -2.50074    0.15882
         0.20588    0.17891   -1.76157
    site 33:
        -3.32668   -1.03389    0.15981
        -1.04618   -2.46754    0.11509
         0.13473    0.11947   -1.78367
    site 34:
        -2.25338    0.60273    0.58941
         0.47516   -2.57986   -0.95185
         0.56046   -1.04646   -2.85113
    site 35:
        -2.10741    0.46775   -0.53600
         0.52651   -2.51039    0.61127
        -0.53049    0.60615   -2.31824
    site 36:
         3.20110   -0.20253    0.06622
        -0.28366    3.50712   -0.11296
        -0.02787   -0.01635    3.15822
    site 37:
         3.65956   -0.01338    0.13476
        -0.15684    3.33752    0.04772
         0.19685   -0.03474    3.61307
    site 38:
         3.18110   -0.23523    0.06217
        -0.32363    3.52151   -0.01097
        -0.02853    0.01130    3.21304
    site 39:
         5.29513    0.13222    0.09339
         0.34575    5.10948   -0.15444
         0.06995   -0.19510    3.29620
    site 40:
         5.31763    0.02064    0.02903
         0.33591    5.15629    0.03579
        -0.00067    0.01655    3.41776
    site 41:
         3.81594    0.00722   -0.27554
        -0.13599    3.53904    0.17515
        -0.32119    0.17267    3.77364
    site 42:
         3.85007    0.02678    0.28990
        -0.14863    3.50060   -0.16600
         0.29030   -0.18448    3.73589
    site 43:
         3.83834    0.04804   -0.31302
        -0.12682    3.54399    0.21124
        -0.31861    0.19958    3.85531
    site 44:
         5.85415   -0.39032   -0.01873
        -0.02489    5.45176    0.03411
        -0.02973    0.18103    5.92614
    site 45:
         5.74546   -0.52726    0.00987
        -0.12771    5.46120   -0.00423
        -0.00011    0.06530    6.09573
    site 46:
         2.69679    0.04383   -0.03888
         0.04441    2.83533   -0.14502
         0.01808   -0.05774    2.90479
    site 47:
         2.73078   -0.15532   -0.03686
        -0.12693    2.63181    0.03928
         0.04555    0.06609    2.82946
    site 48:
         2.63718    0.04229    0.02582
         0.11142    2.83094    0.06856
        -0.03612   -0.01226    2.95404
    site 49:
         2.68378   -0.10520    0.04019
        -0.08810    2.67758   -0.02984
        -0.00776   -0.04017    2.85609
    site 50:
         2.82069   -0.10746   -0.14990
        -0.12743    3.01066    0.09765
         0.04158   -0.08497    2.49676
    site 51:
         2.83674   -0.08708   -0.17303
        -0.13987    3.00524    0.06582
        -0.00007   -0.14154    2.48285
    site 52:
         2.71347   -0.08902    0.06994
        -0.08244    2.59342   -0.03744
        -0.02847   -0.03280    2.85300
    site 53:
         2.66837    0.06270    0.05786
         0.09066    2.83375    0.06007
        -0.02587   -0.01672    2.89333
    site 54:
         2.73311   -0.11944   -0.06699
        -0.13419    2.63223    0.05914
         0.03054    0.04429    2.83062
    site 55:
         2.72266    0.03183   -0.01131
         0.01718    2.78252   -0.04423
         0.07322   -0.00693    2.93236
    site 56:
         2.79629   -0.05732    0.13362
        -0.08124    2.96739   -0.08116
        -0.04696    0.13362    2.47120
    site 57:
         2.82014   -0.08060    0.14285
        -0.12651    2.94417   -0.05861
        -0.04651    0.13005    2.46240
    site 58:
         4.78896    0.19936   -0.16444
         0.07708    4.80999   -0.31189
         0.15255   -0.13318    4.42484
    site 59:
         4.89776    0.22287    0.14589
         0.02406    4.71604    0.34780
        -0.10979    0.09390    4.39792
  Z* charge neutrality: 1.055e-5 e pre-enforcement
```

Its mean ε∞ is 3.8448, and its Born charges differ from the first run's by at most 0.078 e.

The mean of ε∞ is 4.06 ± 0.02. Worked out again, it changes by 0.011 with ε∞ raised by the program's estimate of its error. With the field's response in HSE06 instead it is 3.84, which the error bar leaves out.

The mean static permittivity is 18.45 ± 0.11. Worked out again, it changes by 0.099 with every frequency raised by 0.29%, as the tests moved the first frozen mode, with its noise added in quadrature; by 0.012 with the Born charges raised by the program's estimate of their error; by 0.011 with ε∞ raised by the program's estimate of its error. In quadrature those give 0.101. With the field's response in HSE06 instead it is 18.21, which the error bar leaves out.

The error bars are numerical, and rounded up. They leave out the functional's own error, which is usually the larger, and all effects of temperature.

```
Our DFT code, r²SCAN, ε∞ and the Born charges: 60 atoms (P1 at rest), 2×3×2 k-points, 500 eV, 7 s on one NVIDIA H100 GPU
Our DFT code, HSE06, ε∞ and the Born charges: 60 atoms (P1 at rest), 2×2×2 k-points, 500 eV, 3.1 min on one NVIDIA H100 GPU
```

### Limits

The static value is harmonic, at 0 K and fixed cell shape, and leaves out any conduction by ions or electrons.
